# Simulated properties of BaEuZnBr6, polymorph S267 (part 1 of 2)

The nominal charges in BaEuZnBr6 are Ba +2, Eu +2, Zn +2 and Br -1. A structure search gave the polymorphs and their orderings their names. “The learned potential” is the interatomic potential of that search. PET-MAD and PET-OMat are open learned potentials, and are named wherever they're used. Our DFT code, like VASP, is a plane-wave DFT code. These logs supplement a report on the compound, whose other calculations supply the inputs that aren't derived here.

S267, an ordered state, as relaxed in r²SCAN+rVV10 with no U, in fractional coordinates:
P1; a 7.550, b 7.598, c 10.807, α 79.0, β 76.0, γ 89.1
Ba 0.026 0.793 0.327
Ba 0.524 0.306 0.326
Eu 0.985 0.233 0.703
Eu 0.486 0.664 0.701
Zn 0.209 0.263 0.074
Zn 0.832 0.736 0.927
Br 0.279 0.315 0.838
Br 0.755 0.676 0.160
Br 0.754 0.441 0.524
Br 0.252 0.553 0.523
Br 0.900 0.155 0.140
Br 0.140 0.852 0.836
Br 0.642 0.936 0.472
Br 0.143 0.084 0.474
Br 0.657 0.959 0.819
Br 0.402 0.034 0.147
Br 0.735 0.464 0.872
Br 0.279 0.537 0.136
Ba has 8 Br at 3.18–3.43 Å; Eu has 7 Br at 2.90–3.30 Å; Zn has 4 Br at 2.38–2.44 Å.
By those neighbours, the Ba polyhedra share edges with one another and form sheets; the Eu polyhedra share corners and edges with one another and form sheets; no two Zn share an anion. All the bonds between cations and anions together form a three-dimensional network.

A calculation below may use another cell or other axes, or relax the structure again.

## Magnetism of BaEuZnBr6, polymorph S267

The report has this polymorph's magnetic study, which fixed its Hubbard U as follows.

U by element, polymorph S267. The U used comes from the state before the last search, as the mean over that element's sites, and the last column is how far it moves when recalculated in that search's lowest state
element  U used (eV)  from              change (eV)
Eu       2.84         matched to HSE06  0.0

## Charges and bonding of BaEuZnBr6 in polymorph S267

It is one ordered structure, in space group P1.

Bader's analysis divides space at the surfaces across which the electron density has no gradient, so that each nucleus has a basin. The basins were found in the density of all electrons, rebuilt from the projector-augmented waves, with the weights of Yu and Trinkle in critic2. The smooth valence density was then added up in them, since a grid can't resolve the cusps at the nuclei.

The cell has 18 atoms, and these vectors in Å, which fix the axes x, y and z and all fractional coordinates: a₁ = (7.5496, 0.0003, 0.0323); a₂ = (0.1193, 7.5974, 0.0043); a₃ = (2.5673, 2.0110, 10.3034). The density is that of r²SCAN+rVV10 in VASP at 600 eV, on a 3×3×3 mesh of k-points, and is tabulated on a grid of 128×128×192 points. A Hubbard U − J of 5.3 eV on the f shell of Eu is added, as calculated in VASP for this composition, chosen within the range tried to match HSE06's gap, and the structure is kept as it was relaxed, without a U and with the relaxation's own spins. The spins are in the lowest collinear order that was found for a cell of 18 atoms, with all parallel.

```
       N       E                     dE             d eps       ncg     rms          rms(c)
DAV:   1     0.202605116509E+04    0.20261E+04   -0.66556E+04  6555   0.193E+03
DAV:   2     0.287311395201E+03   -0.17387E+04   -0.16156E+04  7260   0.536E+02
DAV:   3    -0.273993829720E+03   -0.56131E+03   -0.52938E+03  9648   0.300E+02
DAV:   4    -0.353874917653E+03   -0.79881E+02   -0.78559E+02 10587   0.149E+02
DAV:   5    -0.359823560876E+03   -0.59486E+01   -0.58798E+01 10947   0.478E+01
DAV:   6    -0.360425303950E+03   -0.60174E+00   -0.59773E+00 11442   0.143E+01    0.525E+01
DAV:   7    -0.338917666181E+03    0.21508E+02   -0.12470E+01 10533   0.544E+01    0.327E+01
DAV:   8    -0.340064009283E+03   -0.11463E+01   -0.51673E+00 11280   0.165E+01    0.268E+01
DAV:   9    -0.339980136243E+03    0.83873E-01   -0.13904E+00 11100   0.538E+00    0.259E+01
DAV:  10    -0.340062803662E+03   -0.82667E-01   -0.48576E-01 11388   0.370E+00    0.170E+01
DAV:  11    -0.340102712592E+03   -0.39909E-01   -0.75605E-01 10254   0.613E+00    0.183E+01
DAV:  12    -0.340183601034E+03   -0.80888E-01   -0.42249E-01 11028   0.348E+00    0.334E+00
DAV:  13    -0.340163933631E+03    0.19667E-01   -0.22536E-01 10650   0.247E+00    0.266E+00
DAV:  14    -0.340168358978E+03   -0.44253E-02   -0.69106E-02 12369   0.101E+00    0.441E-01
DAV:  15    -0.340171220003E+03   -0.28610E-02   -0.36187E-02 12081   0.673E-01    0.292E-01
DAV:  16    -0.340173298442E+03   -0.20784E-02   -0.21201E-02 12378   0.359E-01    0.256E-01
DAV:  17    -0.340174610676E+03   -0.13122E-02   -0.13168E-02 12351   0.289E-01    0.195E-01
DAV:  18    -0.340175381588E+03   -0.77091E-03   -0.83242E-03 12360   0.202E-01    0.225E-01
DAV:  19    -0.340175846164E+03   -0.46458E-03   -0.52844E-03 12369   0.176E-01    0.782E-02
DAV:  20    -0.340176188468E+03   -0.34230E-03   -0.35210E-03 12297   0.113E-01    0.833E-02
DAV:  21    -0.340176412275E+03   -0.22381E-03   -0.22791E-03 11892   0.985E-02    0.732E-02
DAV:  22    -0.340176553064E+03   -0.14079E-03   -0.14223E-03 10848   0.654E-02    0.696E-02
DAV:  23    -0.340176647539E+03   -0.94475E-04   -0.91234E-04  8778   0.579E-02    0.756E-02
DAV:  24    -0.340176702593E+03   -0.55053E-04   -0.56223E-04  7734   0.487E-02    0.564E-02
DAV:  25    -0.340176735418E+03   -0.32825E-04   -0.36186E-04  6528   0.391E-02    0.324E-02
DAV:  26    -0.340176757666E+03   -0.22248E-04   -0.22664E-04  5880   0.333E-02    0.268E-02
DAV:  27    -0.340176773319E+03   -0.15653E-04   -0.15999E-04  5538   0.277E-02    0.226E-02
DAV:  28    -0.340176783356E+03   -0.10038E-04   -0.10458E-04  5205   0.250E-02    0.168E-02
DAV:  29    -0.340176790065E+03   -0.67082E-05   -0.67978E-05  4989   0.243E-02    0.949E-03
DAV:  30    -0.340176794610E+03   -0.45454E-05   -0.44438E-05  4935   0.186E-02
   1 F= -.34017679E+03 E0= -.34017679E+03  d E =-.269647E-27  mag=    14.0000
```

This is critic2's table, with the atoms in order of atomic number. Volumes are in bohr³, each of 0.14818 Å³. The last column has the valence electrons in each basin, and the columns cp, ncp and mult, which label the sites, aren't used. Nor are Pop and Lap, the sums of the whole density and its Laplacian, which the cusps spoil.

```
* Integrated atomic properties
# Integrable properties 1 to 4
# Id   cp   ncp   Name  Z   mult     Volume            Pop             Lap          electrons
  1    1    1      Zn   30  --   9.12824279E+01  2.89918757E+01  7.78764827E-01  1.09947552E+01
  2    2    2      Zn   30  --   9.40946425E+01  2.81261183E+01  2.18797012E-01  1.09773121E+01
  3    3    3      Br   35  --   2.45292503E+02  3.47818101E+01  3.53676947E-01  7.65851179E+00
  4    4    4      Br   35  --   2.52661099E+02  3.41862864E+01  2.49736539E-01  7.64354297E+00
  5    5    5      Br   35  --   2.70137877E+02  3.43231310E+01 -7.50831896E-03  7.77849480E+00
  6    6    6      Br   35  --   2.70013990E+02  3.46776454E+01 -1.11872985E+00  7.77895151E+00
  7    7    7      Br   35  --   2.58676079E+02  3.83463303E+01  1.35904458E+00  7.64323718E+00
  8    8    8      Br   35  --   2.69295950E+02  3.53352876E+01 -1.11073479E+00  7.64969828E+00
  9    9    9      Br   35  --   2.67641711E+02  3.48447336E+01  3.45394962E-01  7.75980160E+00
  10   10   10     Br   35  --   2.70065541E+02  3.52839094E+01  8.15473232E-01  7.76492209E+00
  11   11   11     Br   35  --   2.61168923E+02  3.64102663E+01 -1.74260767E-02  7.64104780E+00
  12   12   12     Br   35  --   2.53186595E+02  3.42268925E+01 -1.16565949E+00  7.62634482E+00
  13   13   13     Br   35  --   2.51882054E+02  3.43711931E+01 -4.73032475E-01  7.65623393E+00
  14   14   14     Br   35  --   2.65073500E+02  3.57281608E+01  4.73718192E-01  7.65464091E+00
  15   15   15     Ba   56  --   1.85688777E+02  5.25601879E+01 -1.50501333E-01  8.42489337E+00
  16   16   16     Ba   56  --   1.85837270E+02  5.43193797E+01  1.57972739E-01  8.42301880E+00
  17   17   17     Eu   63  --   1.45915819E+02  6.91286789E+01 -6.82046008E-01  1.54616465E+01
  18   18   18     Eu   63  --   1.45536480E+02  6.04807812E+01 -2.69406888E-02  1.54629459E+01
------------------------------------------------------------------------------------------------
  Sum                            3.98345124E+03  7.16122668E+02 -1.73100007E-11  1.61999999E+02
```

critic2 took 10.0 s, reading the grids included, with 16 threads (Intel(R) Xeon(R) Processor).

The basins hold 162.000 of the cell's 162 valence electrons, and fill 590.29 of its 590.29 Å³. An atom's charge is the valence count that the calculation gives it, less the electrons N in its basin. Its radius is that of a sphere of the basin's volume.

The moments are sums of VASP's spin density in soft-edged spheres round the atoms, as large as can be without overlapping (radii Eu 1.32 Å). They miss the spin between the spheres, so they can lie below VASP's projected moments.

| Site | Atoms | Fractional position | Valence | N | Charge (e) | Volume (Å³) | Radius (Å) | Moment in a sphere (μB) |
| --- | --- | --- | --- | --- | --- | --- | --- | --- |
| Ba1 | 1 | 0.026 0.793 0.327 | 10 | 8.425 | +1.575 | 27.52 | 1.87 | 0.00 |
| Ba2 | 1 | 0.524 0.306 0.326 | 10 | 8.423 | +1.577 | 27.54 | 1.87 | 0.00 |
| Eu1 | 1 | 0.985 0.233 0.703 | 17 | 15.462 | +1.538 | 21.62 | 1.73 | +6.93 |
| Eu2 | 1 | 0.486 0.664 0.701 | 17 | 15.463 | +1.537 | 21.57 | 1.73 | +6.93 |
| Zn1 | 1 | 0.209 0.263 0.074 | 12 | 10.995 | +1.005 | 13.53 | 1.48 | 0.00 |
| Zn2 | 1 | 0.832 0.736 0.927 | 12 | 10.977 | +1.023 | 13.94 | 1.49 | 0.00 |
| Br1 | 1 | 0.279 0.315 0.838 | 7 | 7.659 | -0.659 | 36.35 | 2.05 | -0.02 |
| Br2 | 1 | 0.755 0.676 0.160 | 7 | 7.644 | -0.644 | 37.44 | 2.08 | 0.00 |
| Br3 | 1 | 0.754 0.441 0.524 | 7 | 7.779 | -0.779 | 40.03 | 2.12 | -0.01 |
| Br4 | 1 | 0.252 0.553 0.523 | 7 | 7.779 | -0.779 | 40.01 | 2.12 | -0.01 |
| Br5 | 1 | 0.900 0.155 0.140 | 7 | 7.643 | -0.643 | 38.33 | 2.09 | 0.00 |
| Br6 | 1 | 0.140 0.852 0.836 | 7 | 7.650 | -0.650 | 39.91 | 2.12 | -0.01 |
| Br7 | 1 | 0.642 0.936 0.472 | 7 | 7.760 | -0.760 | 39.66 | 2.12 | -0.01 |
| Br8 | 1 | 0.143 0.084 0.474 | 7 | 7.765 | -0.765 | 40.02 | 2.12 | -0.01 |
| Br9 | 1 | 0.657 0.959 0.819 | 7 | 7.641 | -0.641 | 38.70 | 2.10 | -0.01 |
| Br10 | 1 | 0.402 0.034 0.147 | 7 | 7.626 | -0.626 | 37.52 | 2.08 | 0.00 |
| Br11 | 1 | 0.735 0.464 0.872 | 7 | 7.656 | -0.656 | 37.33 | 2.07 | -0.01 |
| Br12 | 1 | 0.279 0.537 0.136 | 7 | 7.655 | -0.655 | 39.28 | 2.11 | 0.00 |

For an error bar the charges were found again in r²SCAN+U with lighter settings: 500 eV, a 2×2×1 mesh, a grid of 108×108×150 points and no rVV10.

```
* Integrated atomic properties
# Integrable properties 1 to 4
# Id   cp   ncp   Name  Z   mult     Volume            Pop             Lap          electrons
  1    1    1      Zn   30  --   9.12871611E+01  2.76296688E+01 -1.04966385E-01  1.09940046E+01
  2    2    2      Zn   30  --   9.39877423E+01  2.81565772E+01 -8.20558720E-02  1.09741625E+01
  3    3    3      Br   35  --   2.45157394E+02  3.59775031E+01  1.02276604E+00  7.65919157E+00
  4    4    4      Br   35  --   2.52561158E+02  3.46997355E+01  1.75590073E-01  7.64586713E+00
  5    5    5      Br   35  --   2.70032958E+02  3.41801608E+01  5.93683954E-01  7.77983999E+00
  6    6    6      Br   35  --   2.69871687E+02  3.43028414E+01 -5.68703790E-01  7.78029302E+00
  7    7    7      Br   35  --   2.58698773E+02  3.61329173E+01 -1.39481949E+00  7.64389047E+00
  8    8    8      Br   35  --   2.69356118E+02  3.50602185E+01  4.82118840E-02  7.64961791E+00
  9    9    9      Br   35  --   2.67546300E+02  3.58785756E+01 -7.19249134E-01  7.76153384E+00
  10   10   10     Br   35  --   2.69843853E+02  3.46675532E+01  3.54229480E-02  7.76583021E+00
  11   11   11     Br   35  --   2.61159941E+02  3.44427886E+01  2.63809840E-01  7.64157099E+00
  12   12   12     Br   35  --   2.53183736E+02  3.41794667E+01  9.43209181E-01  7.62738235E+00
  13   13   13     Br   35  --   2.51793452E+02  3.48386926E+01 -6.72187483E-01  7.65693737E+00
  14   14   14     Br   35  --   2.65046522E+02  3.46091846E+01  1.51168201E-01  7.65572081E+00
  15   15   15     Ba   56  --   1.85975027E+02  5.32214877E+01  3.16271944E-01  8.42161033E+00
  16   16   16     Ba   56  --   1.86022335E+02  5.34345662E+01  4.60641471E-02  8.41935463E+00
  17   17   17     Eu   63  --   1.46170246E+02  5.81102539E+01 -1.78362178E-01  1.54610143E+01
  18   18   18     Eu   63  --   1.45756834E+02  5.84446711E+01  1.24146114E-01  1.54621796E+01
------------------------------------------------------------------------------------------------
  Sum                            3.98345124E+03  6.97966863E+02 -5.88483429E-12  1.62000002E+02
```

critic2 took 3.9 s, reading the grids included, with 16 threads (Intel(R) Xeon(R) Processor).

Then they were found with those settings in the hybrid HSE06, with no U.

```
       N       E                     dE             d eps       ncg     rms          rms(c)
DAV:   1    -0.115734162143E+03   -0.11573E+03   -0.44417E+00  2820   0.215E+01    0.545E+00
DAV:   2    -0.115782987114E+03   -0.48825E-01   -0.36901E-01  3300   0.307E+00    0.413E+00
DAV:   3    -0.115782393530E+03    0.59358E-03   -0.32857E-02  3270   0.135E+00    0.298E+00
DAV:   4    -0.115781826483E+03    0.56705E-03   -0.89135E-03  3225   0.652E-01    0.215E+00
DAV:   5    -0.115781636237E+03    0.19025E-03   -0.32036E-03  2385   0.262E-01    0.163E+00
DAV:   6    -0.115781563657E+03    0.72580E-04   -0.14517E-03  2070   0.144E-01    0.124E+00
DAV:   7    -0.115781548477E+03    0.15180E-04   -0.68904E-04  1620   0.151E-01    0.950E-01
DAV:   8    -0.115781561933E+03   -0.13456E-04   -0.45484E-04  1575   0.124E-01    0.717E-01
DAV:   9    -0.115781589330E+03   -0.27397E-04   -0.30829E-04  1545   0.123E-01    0.545E-01
DAV:  10    -0.115781613871E+03   -0.24541E-04   -0.18532E-04  1410   0.109E-01    0.405E-01
DAV:  11    -0.115781637943E+03   -0.24072E-04   -0.14342E-04  1320   0.100E-01    0.301E-01
DAV:  12    -0.115781659098E+03   -0.21156E-04   -0.11289E-04  1320   0.899E-02    0.222E-01
DAV:  13    -0.115781676573E+03   -0.17475E-04   -0.86290E-05  1320   0.809E-02    0.165E-01
DAV:  14    -0.115781690616E+03   -0.14043E-04   -0.67584E-05  1320   0.710E-02
   1 F= -.11578169E+03 E0= -.11578169E+03  d E =-.181976E-35  mag=    14.0000
```

```
* Integrated atomic properties
# Integrable properties 1 to 4
# Id   cp   ncp   Name  Z   mult     Volume            Pop             Lap          electrons
  1    1    1      Zn   30  --   9.03179464E+01  2.76183325E+01 -1.17397711E-01  1.09829947E+01
  2    2    2      Zn   30  --   9.28808471E+01  2.81449549E+01 -8.82989636E-02  1.09628932E+01
  3    3    3      Br   35  --   2.45180361E+02  3.59807619E+01  1.01067722E+00  7.66234882E+00
  4    4    4      Br   35  --   2.52907522E+02  3.47036013E+01  1.60853683E-01  7.64957790E+00
  5    5    5      Br   35  --   2.70042792E+02  3.41828718E+01  5.86115058E-01  7.78235685E+00
  6    6    6      Br   35  --   2.69921685E+02  3.43055198E+01 -5.21481955E-01  7.78278579E+00
  7    7    7      Br   35  --   2.59191816E+02  3.61376229E+01 -1.36997861E+00  7.64849039E+00
  8    8    8      Br   35  --   2.69594570E+02  3.50649691E+01  8.41452733E-02  7.65437602E+00
  9    9    9      Br   35  --   2.67583341E+02  3.58811428E+01 -7.00844285E-01  7.76372917E+00
  10   10   10     Br   35  --   2.69965515E+02  3.46702079E+01  4.08003847E-02  7.76818625E+00
  11   11   11     Br   35  --   2.61224530E+02  3.44471081E+01  2.35083774E-01  7.64583017E+00
  12   12   12     Br   35  --   2.53545982E+02  3.41837665E+01  8.98268742E-01  7.63145250E+00
  13   13   13     Br   35  --   2.51930893E+02  3.48425458E+01 -6.58072973E-01  7.66078682E+00
  14   14   14     Br   35  --   2.65517697E+02  3.46132913E+01  1.57673350E-01  7.65979175E+00
  15   15   15     Ba   56  --   1.85305472E+02  5.32170631E+01  3.02246407E-01  8.41731430E+00
  16   16   16     Ba   56  --   1.85360625E+02  5.34301080E+01  4.61496411E-02  8.41504960E+00
  17   17   17     Eu   63  --   1.46692816E+02  5.81043519E+01 -1.86265745E-01  1.54553502E+01
  18   18   18     Eu   63  --   1.46286828E+02  5.84389637E+01  1.20326712E-01  1.54566872E+01
------------------------------------------------------------------------------------------------
  Sum                            3.98345124E+03  6.97967183E+02 -8.95783447E-13  1.62000002E+02
```

The error bar is the root of the sum of the squares of the two changes in each element's mean. It covers the settings and the choice between these two functionals, and not the choice of how to divide space.

| Element | First run (e) | Lighter settings (e) | HSE06 (e) | ± |
| --- | --- | --- | --- | --- |
| Ba | +1.576 | +1.580 | +1.584 | 0.006 |
| Eu | +1.538 | +1.538 | +1.544 | 0.006 |
| Zn | +1.014 | +1.016 | +1.027 | 0.011 |
| Br | -0.688 | -0.689 | -0.692 | 0.004 |

Hirshfeld's rule divides space otherwise. It shares the density at each point among the atoms in proportion to their free, neutral densities, and usually gives smaller charges. Here it was applied to the smooth valence density of the first run.

```
* Integrated atomic properties
# Integrable properties 1 to 4
# Id   cp   ncp   Name  Z   mult     Volume            Pop             Lap          electrons
  1    1    1      Zn   30  --   1.41694531E+02  2.96862906E+01  4.55745883E-01  1.16737720E+01
  2    2    2      Zn   30  --   1.47530784E+02  2.88251439E+01  5.20932642E-01  1.16612452E+01
  3    3    3      Br   35  --   1.92556795E+02  3.42438391E+01 -9.44494137E-01  7.13495416E+00
  4    4    4      Br   35  --   1.98751759E+02  3.36706329E+01 -9.46900994E-01  7.14088367E+00
  5    5    5      Br   35  --   1.94717010E+02  3.36769738E+01 -1.39711475E+00  7.14869241E+00
  6    6    6      Br   35  --   1.94271964E+02  3.40315185E+01 -1.40450695E+00  7.14921085E+00
  7    7    7      Br   35  --   2.02584417E+02  3.78346640E+01 -9.31343353E-01  7.14388059E+00
  8    8    8      Br   35  --   2.07464661E+02  3.48071038E+01 -9.16913117E-01  7.13358396E+00
  9    9    9      Br   35  --   1.98094602E+02  3.42573344E+01 -1.28657858E+00  7.18891164E+00
  10   10   10     Br   35  --   1.98699165E+02  3.46923061E+01 -1.29152481E+00  7.18971081E+00
  11   11   11     Br   35  --   2.04699320E+02  3.58846115E+01 -9.05037250E-01  7.12787878E+00
  12   12   12     Br   35  --   2.04896254E+02  3.37320201E+01 -8.61832106E-01  7.14348210E+00
  13   13   13     Br   35  --   1.95320845E+02  3.38248036E+01 -9.55019540E-01  7.12362255E+00
  14   14   14     Br   35  --   2.05188047E+02  3.52015828E+01 -9.64084200E-01  7.14053742E+00
  15   15   15     Ba   56  --   3.54799576E+02  5.39020909E+01  3.18219990E+00  9.73237337E+00
  16   16   16     Ba   56  --   3.51229032E+02  5.56632360E+01  3.19033226E+00  9.73254505E+00
  17   17   17     Eu   63  --   2.96710166E+02  7.04169700E+01  2.72379320E+00  1.67156607E+01
  18   18   18     Eu   63  --   2.94242308E+02  6.17715462E+01  2.73234590E+00  1.67190543E+01
------------------------------------------------------------------------------------------------
  Sum                            3.98345124E+03  7.16122668E+02  4.62742289E-10  1.61999999E+02
```

critic2 took 19.3 s, reading the grids included, with 16 threads (Intel(R) Xeon(R) Processor).

| Element | Valence | Mean N | Hirshfeld charge (e) | Bader charge (e) |
| --- | --- | --- | --- | --- |
| Ba | 10 | 9.732 | +0.268 | +1.576 |
| Eu | 17 | 16.717 | +0.283 | +1.538 |
| Zn | 12 | 11.668 | +0.333 | +1.014 |
| Br | 7 | 7.147 | -0.147 | -0.688 |

The nominal charges are oxidation states that were assumed with the composition, and not calculated, so they need not be this structure's. Against them the mean Bader charges are Ba +1.58 for +2 (79%), Eu +1.54 for +2 (77%), Zn +1.01 for +2 (51%) and Br -0.69 for -1 (69%).

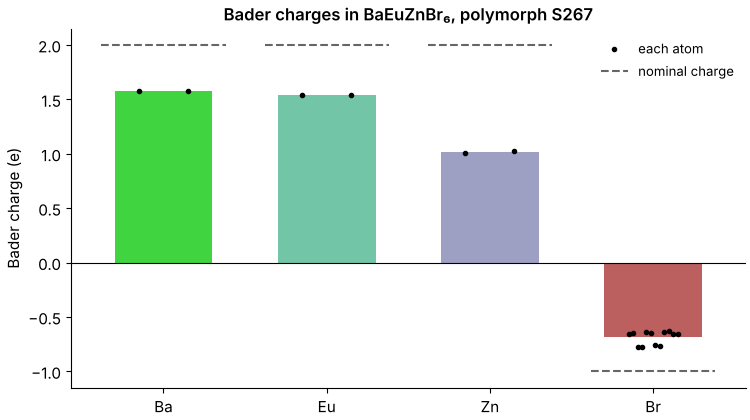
The Bader charge of each atom (dots) and each element's mean (bars), with the assumed nominal charges (dashed).

Neighbours are pairs with no third atom in the sphere that they span, and within 1.2 times either atom's nearest distance, with each distance scaled by the two covalent radii. A contact with under a fifth of the density of the densest one between the same elements is left out, as is one whose line dips twice. Along each pair's straight line the density of all electrons was interpolated, and its least value found. That lies close to the bond critical point of an unbent bond. It is low where closed shells touch, and higher where electrons are shared. Its place divides the distance into two radii.

| Pair | Distance (Å) | In the cell | Least density (e/Å³) | First radius (Å) | Second radius (Å) |
| --- | --- | --- | --- | --- | --- |
| Zn1–Br5 | 2.381 | 1 | 0.466 | 1.05 | 1.33 |
| Zn1–Br10 | 2.395 | 1 | 0.458 | 1.05 | 1.34 |
| Zn2–Br2 | 2.397 | 1 | 0.451 | 1.05 | 1.34 |
| Zn1–Br12 | 2.404 | 1 | 0.444 | 1.06 | 1.35 |
| Zn2–Br6 | 2.407 | 1 | 0.441 | 1.06 | 1.35 |
| Zn2–Br9 | 2.428 | 1 | 0.427 | 1.07 | 1.36 |
| Zn2–Br11 | 2.429 | 1 | 0.420 | 1.07 | 1.36 |
| Zn1–Br1 | 2.439 | 1 | 0.411 | 1.07 | 1.37 |
| Eu1–Br8 | 2.905 | 1 | 0.235 | 1.39 | 1.51 |
| Eu2–Br7 | 2.921 | 1 | 0.226 | 1.40 | 1.52 |
| Eu2–Br1 | 3.025 | 1 | 0.182 | 1.45 | 1.57 |
| Eu1–Br1 | 3.060 | 1 | 0.167 | 1.47 | 1.59 |
| Eu1–Br11 | 3.068 | 1 | 0.165 | 1.47 | 1.60 |
| Eu1–Br3 | 3.115 | 1 | 0.151 | 1.50 | 1.62 |
| Eu1–Br9 | 3.117 | 1 | 0.152 | 1.50 | 1.62 |
| Eu2–Br11 | 3.125 | 1 | 0.150 | 1.50 | 1.62 |
| Eu2–Br6 | 3.134 | 1 | 0.142 | 1.50 | 1.63 |
| Eu2–Br4 | 3.137 | 1 | 0.144 | 1.51 | 1.63 |
| Eu2–Br3 | 3.143 | 1 | 0.145 | 1.51 | 1.63 |
| Eu1–Br4 | 3.193 | 1 | 0.131 | 1.50 | 1.69 |
| Eu2–Br9 | 3.209 | 1 | 0.124 | 1.51 | 1.70 |
| Eu1–Br6 | 3.304 | 1 | 0.103 | 1.55 | 1.75 |
| Ba2–Br7 | 3.177 | 1 | 0.160 | 1.56 | 1.62 |
| Ba1–Br8 | 3.205 | 1 | 0.151 | 1.57 | 1.63 |
| Ba1–Br7 | 3.225 | 1 | 0.148 | 1.58 | 1.64 |
| Ba2–Br8 | 3.249 | 1 | 0.141 | 1.59 | 1.66 |
| Ba1–Br2 | 3.273 | 1 | 0.132 | 1.60 | 1.67 |
| Ba1–Br4 | 3.297 | 1 | 0.127 | 1.62 | 1.68 |
| Ba2–Br2 | 3.298 | 1 | 0.126 | 1.62 | 1.68 |
| Ba2–Br12 | 3.329 | 1 | 0.122 | 1.63 | 1.70 |
| Ba1–Br12 | 3.345 | 1 | 0.113 | 1.64 | 1.71 |
| Ba2–Br3 | 3.359 | 1 | 0.112 | 1.65 | 1.71 |
| Ba1–Br5 | 3.361 | 1 | 0.114 | 1.65 | 1.71 |
| Ba2–Br10 | 3.364 | 1 | 0.114 | 1.65 | 1.72 |
| Ba1–Br10 | 3.368 | 1 | 0.113 | 1.65 | 1.72 |
| Ba2–Br5 | 3.384 | 1 | 0.104 | 1.66 | 1.73 |
| Ba2–Br4 | 3.397 | 1 | 0.105 | 1.66 | 1.73 |
| Ba1–Br3 | 3.435 | 1 | 0.098 | 1.68 | 1.75 |

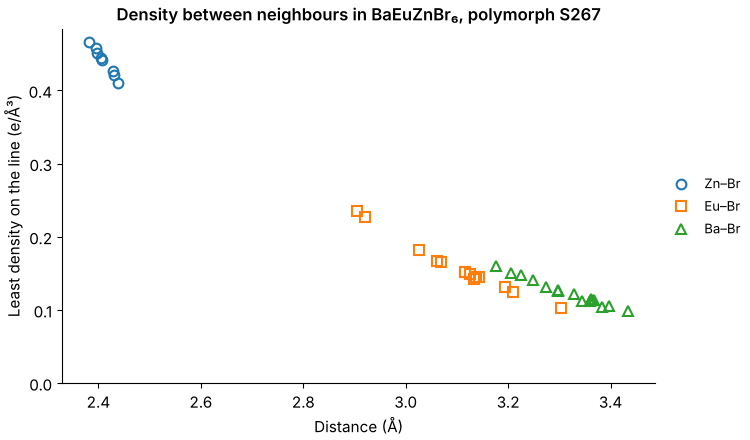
The least electron density on the straight line between each pair of neighbours, against their distance.

This is the density in e/Å³ along the densest contact of each pair of elements, against the share of the way from the first atom to the second.

| Share | Zn–Br, 2.38 Å | Eu–Br, 2.90 Å | Ba–Br, 3.18 Å |
| --- | --- | --- | --- |
| 0.15 | 27.3 | 19.3 | 13.1 |
| 0.20 | 9.67 | 5.83 | 3.52 |
| 0.25 | 3.42 | 2.83 | 1.73 |
| 0.30 | 1.39 | 1.43 | 0.984 |
| 0.35 | 0.717 | 0.71 | 0.534 |
| 0.40 | 0.503 | 0.378 | 0.292 |
| 0.45 | 0.467 | 0.252 | 0.184 |
| 0.50 | 0.519 | 0.24 | 0.16 |
| 0.55 | 0.643 | 0.304 | 0.197 |
| 0.60 | 0.837 | 0.435 | 0.293 |
| 0.65 | 1.11 | 0.656 | 0.467 |
| 0.70 | 1.51 | 0.987 | 0.756 |
| 0.75 | 2.47 | 1.48 | 1.2 |
| 0.80 | 6.49 | 2.73 | 2.05 |
| 0.85 | 26 | 10.2 | 6.51 |

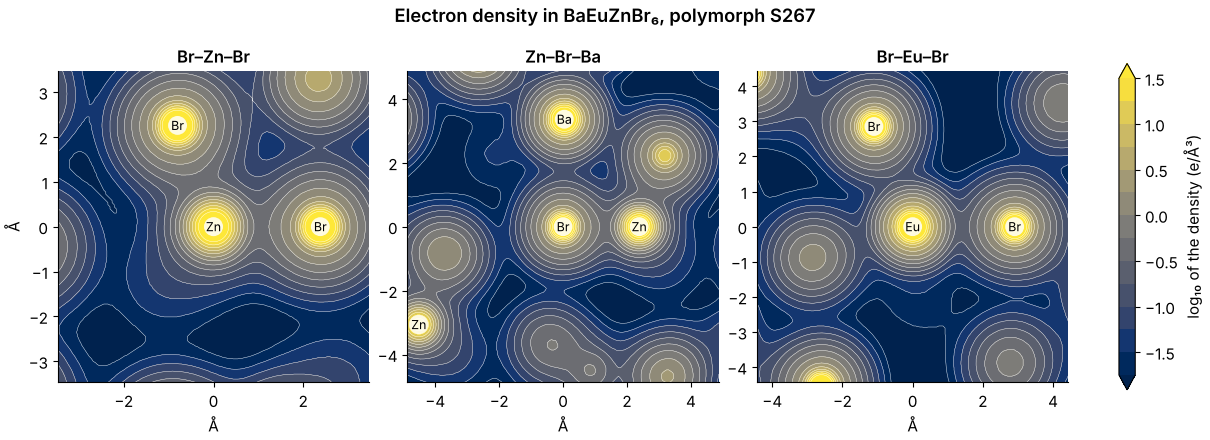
The density of all electrons in planes through Br–Zn–Br, Zn–Br–Ba and Br–Eu–Br, with contours a quarter of a decade apart. Atoms within 0.35 Å of a plane are labelled.

The electron localisation function, ELF, is near 1 where electrons pair, 0.5 in a uniform gas, and near 0 between closed shells. It was found from the smooth valence orbitals, as the mean of the two spins', on a grid of 48×48×70 points, so it is only qualitative near a nucleus, and means nothing inside the cores. These are its values along the same lines.

| Share | Zn–Br | Eu–Br | Ba–Br |
| --- | --- | --- | --- |
| 0.25 | 0.09 | 0.78 | 0.90 |
| 0.30 | 0.16 | 0.71 | 0.88 |
| 0.35 | 0.18 | 0.53 | 0.76 |
| 0.40 | 0.20 | 0.24 | 0.41 |
| 0.45 | 0.32 | 0.11 | 0.14 |
| 0.50 | 0.56 | 0.18 | 0.12 |
| 0.55 | 0.76 | 0.48 | 0.33 |
| 0.60 | 0.83 | 0.76 | 0.68 |
| 0.65 | 0.85 | 0.85 | 0.83 |
| 0.70 | 0.84 | 0.88 | 0.88 |
| 0.75 | 0.80 | 0.87 | 0.88 |

| Pair | Mean ELF where the density is least |
| --- | --- |
| Zn–Br | 0.27 |
| Eu–Br | 0.09 |
| Ba–Br | 0.09 |

Its maxima above 0.6 that lie over 0.45 Å from every nucleus mark bonding pairs, lone pairs, or the closed outer shell of an anion or a cation. One this close to a heavy atom can lie inside its core. In a void with almost no density the function is unreliable. Those over 0.5 Å beyond the nearest atom's covalent radius aren't listed. This is the highest beside each site.

| Nearest site | ELF | Fractional position | Distance (Å) | Next nearest | Its distance (Å) |
| --- | --- | --- | --- | --- | --- |
| Br10 | 0.91 | 0.479 0.000 0.086 | 0.85 | Zn1 | 2.84 |
| Ba1 | 0.91 | 0.000 0.896 0.300 | 0.82 | Br5 | 2.59 |
| Br9 | 0.91 | 0.583 0.000 0.871 | 0.80 | Zn2 | 2.80 |
| Ba2 | 0.91 | 0.479 0.250 0.400 | 0.82 | Br8 | 2.72 |
| Br6 | 0.91 | 0.167 0.875 0.900 | 0.82 | Zn2 | 2.68 |
| Br11 | 0.91 | 0.688 0.396 0.943 | 0.84 | Zn2 | 2.78 |
| Br5 | 0.91 | 0.875 0.146 0.071 | 0.83 | Zn1 | 2.70 |
| Br12 | 0.91 | 0.333 0.604 0.071 | 0.81 | Zn1 | 2.76 |
| Br2 | 0.91 | 0.688 0.750 0.186 | 0.80 | Zn2 | 2.76 |
| Br1 | 0.90 | 0.354 0.229 0.829 | 0.86 | Zn1 | 2.68 |
| Br4 | 0.89 | 0.292 0.604 0.571 | 0.82 | Eu2 | 2.36 |
| Br3 | 0.89 | 0.812 0.375 0.571 | 0.85 | Eu1 | 2.27 |
| Br7 | 0.89 | 0.604 0.896 0.414 | 0.85 | Ba2 | 3.18 |
| Br8 | 0.89 | 0.188 0.979 0.486 | 0.86 | Ba1 | 2.90 |
| Eu2 | 0.80 | 0.458 0.604 0.757 | 0.67 | Br1 | 2.49 |
| Eu1 | 0.80 | 0.958 0.271 0.757 | 0.68 | Br11 | 2.48 |

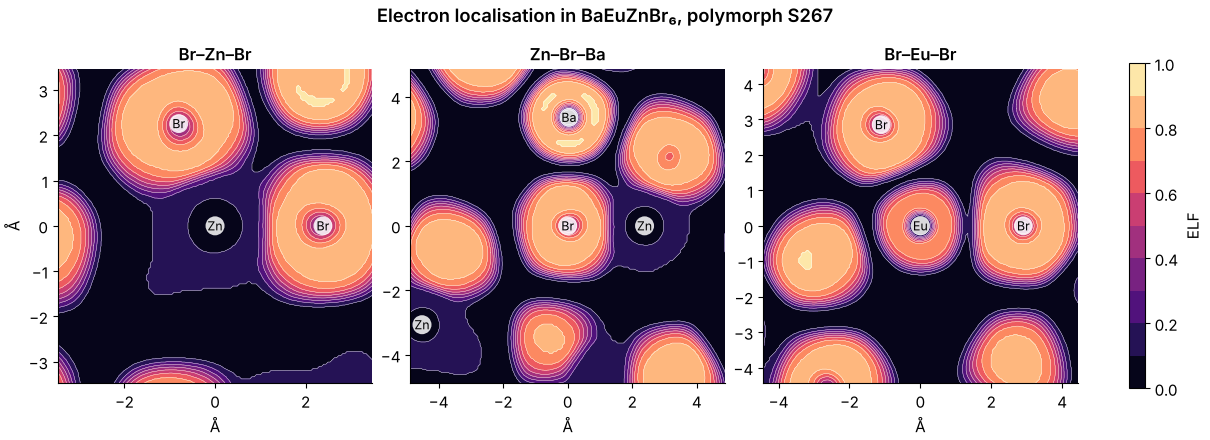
The electron localisation function of the valence electrons in planes through Br–Zn–Br, Zn–Br–Ba and Br–Eu–Br. Atoms within 0.35 Å of a plane are labelled, and values inside their cores mean nothing. Any specks or ragged edges where the density is low are numerical noise.

VASP averages an electron's electrostatic energy in the smooth density over a small sphere round each nucleus. Between atoms of one element, a lower energy tends to bind the core electrons more tightly. It isn't a core level, which also feels exchange and correlation, and the true shape of the atom's own shells inside its sphere. So calculated core levels can split by more or less. These are VASP's values in eV, with the atoms in order of atomic number.

```
 average (electrostatic) potential at core
       1 -72.0239       2 -72.1887       3 -68.4513       4 -68.3262       5 -68.0721
       6 -68.0796       7 -68.2262       8 -68.4354       9 -67.7446      10 -67.7490
      11 -68.4006      12 -68.1424      13 -68.5518      14 -68.3586      15 -90.7571
      16 -90.7840      17 -92.7320      18 -92.7184
```

| Site | Energy at the core (eV) | Below the element's mean (eV) | Madelung potential of the Bader charges (V) | Of the nominal charges (V) |
| --- | --- | --- | --- | --- |
| Ba1 | -90.757 | -0.01 | -10.55 | -13.87 |
| Ba2 | -90.784 | +0.01 | -10.64 | -14.03 |
| Eu1 | -92.732 | +0.01 | -10.80 | -14.31 |
| Eu2 | -92.718 | -0.01 | -10.88 | -14.47 |
| Zn1 | -72.024 | -0.08 | -9.18 | -16.22 |
| Zn2 | -72.189 | +0.08 | -9.24 | -16.11 |
| Br1 | -68.451 | +0.24 | +5.64 | +9.15 |
| Br2 | -68.326 | +0.11 | +5.13 | +8.43 |
| Br3 | -68.072 | -0.14 | +6.55 | +7.94 |
| Br4 | -68.080 | -0.13 | +6.63 | +8.07 |
| Br5 | -68.226 | +0.01 | +5.16 | +8.71 |
| Br6 | -68.435 | +0.22 | +5.52 | +9.17 |
| Br7 | -67.745 | -0.47 | +5.97 | +7.21 |
| Br8 | -67.749 | -0.46 | +6.39 | +7.97 |
| Br9 | -68.401 | +0.19 | +5.10 | +8.43 |
| Br10 | -68.142 | -0.07 | +4.50 | +7.74 |
| Br11 | -68.552 | +0.34 | +5.90 | +9.65 |
| Br12 | -68.359 | +0.15 | +5.52 | +9.11 |

The Madelung potentials are Ewald sums over point charges at the other nuclei. A higher one binds electrons more tightly, but it leaves out the atom's own charge and the shapes of its neighbours, so it need not follow small shifts. Their energy, E = ½ Σ qV, is -3.68 eV per atom with the Bader charges and -7.77 with the nominal ones.

## Elastic constants of BaEuZnBr6, polymorph S267

The elastic tensor says how hard the crystal is to deform in each way, and so whether it is mechanically stable, how stiff a polycrystal or a film of it would be, and how fast sound travels in it. It is found here by straining the cell a little, relaxing the atoms and reading the stress.

### The set-up

The calculations are in VASP, with the projector augmented-wave method, plane waves up to 600 eV and r²SCAN+rVV10 with a Hubbard U of 5.3 eV on Eu's f shell (fitted to HSE06's gap). The cell has 18 atoms, and its k-mesh is 4×4×3, centred on Γ. There is no spin–orbit coupling. Every distorted cell keeps that mesh and the same Fourier grids, of which the finer is 160×160×240, so that the errors of the grids cancel between cells. VASP calculates one fixed geometry at a time, which is called a point, and a quasi-Newton optimiser outside it moves the atoms between points, with a first guess at the curvatures that it corrects as it goes. The U comes from a separate calculation on this compound, and is held fixed as the cell is strained. No error bar here covers its uncertainty. The spins are in the lowest collinear order that was found for this structure. The cell's moment is 14.00 μB, and the moments within the atoms' spheres are 6.93, 6.93 μB on Eu.

The U and these settings move the minimum a little, so the cell was relaxed again, from where an earlier relaxation had ended, and then the atoms alone. The points' volumes were 594.23, 606.19, 594.42, 594.51, 594.51, 594.51, 594.51, 594.51, 594.51, 594.51, 594.51, 594.51, 594.51, 594.51, 594.51, 594.51, 594.51 and 594.51 Å³. The second is a deliberate change, which tests the stress against the energy. A soft crystal's stress depends strongly on where its atoms sit, so the limit on forces is 3 meV/Å, or 6 after eight points. VASP's input for the last of these points was:

```
ENCUT = 600
PREC = Normal
LASPH = True
GGA_COMPAT = False
LMAXMIX = 6
LREAL = False
ISIF = 2
ALGO = Normal
EDIFF = 9e-07
NELM = 100
NELMIN = 5
NBANDS = 110
ISMEAR = 0
SIGMA = 0.03
NGXF = 160
NGYF = 160
NGZF = 240
NGX = 48
NGY = 48
NGZ = 72
AMIX = 0.2
AMIX_MAG = 0.6
BMIX_MAG = 0.3
AMIN = 0.03
ISPIN = 2
MAGMOM = 0.0 0.0 0.0 0.0 0.0 0.0 0.0 0.0 0.0 0.0 0.0 0.0 0.0 0.0 0.0 0.0 6.527 6.526
LDAU = True
LDAUTYPE = 2
LDAUL = -1 -1 -1 3
LDAUU = 0.0 0.0 0.0 5.3
LDAUJ = 0 0 0 0
METAGGA = R2SCAN
LUSE_VDW = True
IVDW_NL = 2
BPARAM = 11.95
CPARAM = 0.0093
```

At the first point the electrons settled in these cycles, whose columns are the step, the energy in eV, its change, the change of the band energy, the number of evaluations, and the residuals of the orbitals and of the density:

```
DAV:   1     0.184140235469E+04    0.18414E+04   -0.67078E+04 13245   0.178E+03
DAV:   2     0.152614727658E+03   -0.16888E+04   -0.15389E+04 14895   0.479E+02
DAV:   3    -0.319765422059E+03   -0.47238E+03   -0.45806E+03 19500   0.248E+02
DAV:   4    -0.357601825952E+03   -0.37836E+02   -0.37395E+02 21120   0.919E+01
DAV:   5    -0.359651490124E+03   -0.20497E+01   -0.20320E+01 21615   0.235E+01
DAV:   6    -0.359836454481E+03   -0.18496E+00   -0.18433E+00 23025   0.692E+00    0.530E+01
DAV:   7    -0.338948035383E+03    0.20888E+02   -0.11799E+01 20595   0.498E+01    0.329E+01
DAV:   8    -0.340099518881E+03   -0.11515E+01   -0.46305E+00 22455   0.145E+01    0.280E+01
DAV:   9    -0.340077166545E+03    0.22352E-01   -0.10043E+00 22305   0.367E+00    0.260E+01
DAV:  10    -0.340103503023E+03   -0.26336E-01   -0.32113E-01 23940   0.262E+00    0.194E+01
DAV:  11    -0.340123124876E+03   -0.19622E-01   -0.64459E-01 20880   0.543E+00    0.190E+01
DAV:  12    -0.340181381707E+03   -0.58257E-01   -0.36037E-01 22830   0.286E+00    0.495E+00
DAV:  13    -0.340181372541E+03    0.91655E-05   -0.11702E-01 21750   0.155E+00    0.727E-01
DAV:  14    -0.340179705662E+03    0.16669E-02   -0.44312E-02 23280   0.905E-01    0.467E-01
DAV:  15    -0.340181392111E+03   -0.16864E-02   -0.19819E-02 23250   0.404E-01    0.379E-01
DAV:  16    -0.340182528776E+03   -0.11367E-02   -0.10455E-02 24165   0.221E-01    0.204E-01
DAV:  17    -0.340183106066E+03   -0.57729E-03   -0.58838E-03 23355   0.159E-01    0.169E-01
DAV:  18    -0.340183412562E+03   -0.30650E-03   -0.33994E-03 24705   0.103E-01    0.995E-02
DAV:  19    -0.340183567564E+03   -0.15500E-03   -0.19896E-03 23130   0.924E-02    0.529E-02
DAV:  20    -0.340183680402E+03   -0.11284E-03   -0.12030E-03 23460   0.573E-02    0.573E-02
DAV:  21    -0.340183748738E+03   -0.68336E-04   -0.69583E-04 23475   0.428E-02    0.592E-02
DAV:  22    -0.340183790009E+03   -0.41270E-04   -0.42630E-04 22920   0.339E-02    0.278E-02
DAV:  23    -0.340183818592E+03   -0.28583E-04   -0.25649E-04 19275   0.225E-02    0.203E-02
DAV:  24    -0.340183836112E+03   -0.17520E-04   -0.15911E-04 15285   0.165E-02    0.143E-02
DAV:  25    -0.340183846628E+03   -0.10516E-04   -0.10078E-04 13785   0.140E-02    0.684E-03
DAV:  26    -0.340183852794E+03   -0.61665E-05   -0.60344E-05 12420   0.105E-02    0.853E-03
DAV:  27    -0.340183856536E+03   -0.37420E-05   -0.37401E-05 11220   0.896E-03    0.661E-03
DAV:  28    -0.340183858454E+03   -0.19178E-05   -0.23588E-05 10935   0.765E-03    0.571E-03
DAV:  29    -0.340183859658E+03   -0.12040E-05   -0.14493E-05 10920   0.650E-03    0.317E-03
DAV:  30    -0.340183860028E+03   -0.36940E-06   -0.88493E-06 10875   0.568E-03
```

For each point the next listing has VASP's last cycle, its energy in eV and its stress, and then the largest force. The stress is in kbar, in the order xx, yy, zz, xy, yz, zx, and is positive in compression. Below, stresses are multiplied by −0.1, to be in GPa and positive in tension, and are put in the order xx, yy, zz, yz, xz, xy.

```
point 1
DAV:  30    -0.340183860028E+03   -0.36940E-06   -0.88493E-06 10875   0.568E-03
   1 F= -.34018386E+03 E0= -.34018386E+03  d E =-.699877E-11  mag=    14.0000
  in kB      -1.01968    -1.00577    -0.98400     0.07267    -0.04632     0.04935
  largest force 58.2 meV/Å
point 2
DAV:  19    -0.340167595903E+03    0.56865E-07   -0.72699E-06 11985   0.815E-03
   1 F= -.34016760E+03 E0= -.34016760E+03  d E =-.559423E-35  mag=    14.0000
  in kB      -5.47456    -5.48976    -5.49972     0.04972    -0.03662     0.01587
  largest force 62.8 meV/Å
point 3
DAV:  21    -0.340185584557E+03   -0.84828E-06   -0.49971E-06 11040   0.684E-03
   1 F= -.34018558E+03 E0= -.34018558E+03  d E =-.219803E-37  mag=    14.0000
  in kB      -0.96667    -1.09795    -1.13073    -0.06380    -0.01214    -0.04412
  largest force 27.2 meV/Å
point 4
DAV:  15    -0.340185831249E+03   -0.58411E-06   -0.56889E-06 11085   0.684E-03
   1 F= -.34018583E+03 E0= -.34018583E+03  d E =-.261472E-36  mag=    14.0000
  in kB      -1.11814    -1.09129    -1.10505     0.00965     0.00804     0.00784
  largest force 11.3 meV/Å
point 5
DAV:   5    -0.340185832099E+03    0.16043E-08   -0.23848E-07  8985   0.272E-03
   1 F= -.34018583E+03 E0= -.34018583E+03  d E =-.655261E-36  mag=    14.0000
  in kB      -1.12074    -1.09216    -1.10693     0.00978     0.00820     0.00913
  largest force 6.9 meV/Å
point 6
DAV:  12    -0.340185828820E+03   -0.82457E-06   -0.79735E-06 10920   0.720E-03
   1 F= -.34018583E+03 E0= -.34018583E+03  d E =-.851487E-35  mag=    14.0000
  in kB      -1.10204    -1.08235    -1.10958    -0.03530     0.01131     0.00229
  largest force 14.4 meV/Å
point 7
DAV:  11    -0.340185846054E+03   -0.51553E-06   -0.50851E-06 10800   0.603E-03
   1 F= -.34018585E+03 E0= -.34018585E+03  d E =-.554895E-34  mag=    14.0000
  in kB      -1.12067    -1.09442    -1.11361    -0.01451     0.01070     0.00549
  largest force 7.7 meV/Å
point 8
DAV:   9    -0.340185844910E+03   -0.38818E-06   -0.35260E-06 10905   0.865E-03
   1 F= -.34018584E+03 E0= -.34018584E+03  d E =-.131748E-33  mag=    14.0000
  in kB      -1.09526    -1.07786    -1.09482    -0.01399     0.01025     0.00930
  largest force 6.9 meV/Å
point 9
DAV:   6    -0.340185845740E+03   -0.76481E-06   -0.66623E-06 11205   0.799E-03
   1 F= -.34018585E+03 E0= -.34018585E+03  d E =-.154583E-33  mag=    14.0000
  in kB      -1.11641    -1.08922    -1.12993    -0.00481     0.01437    -0.00018
  largest force 8.8 meV/Å
point 10
DAV:   9    -0.340185844201E+03   -0.75524E-06   -0.44724E-06 11370   0.918E-03
   1 F= -.34018584E+03 E0= -.34018584E+03  d E =-.201685E-33  mag=    14.0000
  in kB      -1.14066    -1.11917    -1.15118    -0.00883     0.01514    -0.00381
  largest force 7.3 meV/Å
point 11
DAV:   6    -0.340185845165E+03   -0.61935E-06   -0.65497E-06 10920   0.775E-03
   1 F= -.34018585E+03 E0= -.34018585E+03  d E =-.212766E-33  mag=    14.0000
  in kB      -1.12022    -1.08193    -1.09747    -0.02158     0.00081     0.00257
  largest force 9.0 meV/Å
point 12
DAV:   7    -0.340185843440E+03   -0.44067E-06   -0.45733E-06 10905   0.809E-03
   1 F= -.34018584E+03 E0= -.34018584E+03  d E =-.271735E-33  mag=    14.0000
  in kB      -1.13836    -1.09001    -1.12437    -0.01969     0.00846     0.01779
  largest force 9.3 meV/Å
point 13
DAV:   7    -0.340185839016E+03   -0.67764E-06   -0.52003E-06 10920   0.934E-03
   1 F= -.34018584E+03 E0= -.34018584E+03  d E =-.302722E-33  mag=    14.0000
  in kB      -1.10496    -1.08768    -1.10311    -0.01292     0.02722     0.01889
  largest force 10.3 meV/Å
point 14
DAV:   7    -0.340185841585E+03   -0.60875E-06   -0.63425E-06 11085   0.738E-03
   1 F= -.34018584E+03 E0= -.34018584E+03  d E =-.289561E-33  mag=    14.0000
  in kB      -1.10128    -1.11136    -1.10382    -0.01177     0.02421     0.00707
  largest force 10.8 meV/Å
point 15
DAV:   8    -0.340185839158E+03   -0.74620E-06   -0.30391E-06 11145   0.766E-03
   1 F= -.34018584E+03 E0= -.34018584E+03  d E =-.236509E-33  mag=    14.0000
  in kB      -1.11582    -1.08244    -1.12289    -0.01563    -0.00829    -0.00841
  largest force 7.3 meV/Å
point 16
DAV:   7    -0.340185825208E+03   -0.70372E-06   -0.57562E-06 11625   0.926E-03
   1 F= -.34018583E+03 E0= -.34018583E+03  d E =-.186005E-33  mag=    14.0000
  in kB      -1.14967    -1.07343    -1.12107    -0.01622    -0.01681    -0.01061
  largest force 10.1 meV/Å
point 17
DAV:   6    -0.340185840994E+03   -0.40464E-06   -0.40977E-06 13080   0.682E-03
   1 F= -.34018584E+03 E0= -.34018584E+03  d E =-.192001E-33  mag=    14.0000
  in kB      -1.15226    -1.07815    -1.12801    -0.01729    -0.00097     0.01403
  largest force 5.6 meV/Å
point 18
DAV:   5    -0.340185841637E+03   -0.15867E-07   -0.24100E-07  8580   0.469E-03
   1 F= -.34018584E+03 E0= -.34018584E+03  d E =-.189993E-33  mag=    14.0000
  in kB      -1.15040    -1.08980    -1.13426    -0.01740    -0.00062     0.01230
  largest force 5.4 meV/Å
```

The last point's cell, and its atoms' positions in Å and forces in eV/Å, follow. The atoms are in the order 2 Zn, 12 Br, 2 Ba and 2 Eu.

```
  volume of cell :      594.51
      direct lattice vectors                 reciprocal lattice vectors
     7.567985244 -0.001635119 -0.012878880     0.132079106 -0.002068688 -0.032913981
     0.118288288  7.618114817 -0.004134796    -0.000015317  0.131252379 -0.025664656
     2.599889148  2.015563741 10.306302830     0.000165041  0.000050072  0.096976579

 POSITION                                       TOTAL-FORCE (eV/Angst)
 -----------------------------------------------------------------------------------
      1.80181      2.15272      0.75547        -0.001987     -0.000847     -0.000135
      8.78141      7.48023      9.55903         0.004843      0.001761     -0.001589
      4.33155      4.08627      8.62699        -0.000565      0.000457      0.000784
      6.19232      5.47395      1.64910         0.000568      0.000097      0.000188
      7.12001      4.42180      5.36479         0.000166      0.000473     -0.000155
      3.33372      5.25299      5.35991        -0.000257     -0.000028     -0.000067
      7.19434      1.45945      1.42435         0.001290      0.001284      0.001339
      3.32143      8.17618      8.64195        -0.002070     -0.001664     -0.000192
      6.23606      8.10302      4.84740        -0.000078     -0.000930     -0.000804
      2.36853      1.56349      4.89710        -0.000185      0.000426     -0.001076
      7.20730      8.95809      8.45059        -0.001427     -0.000171     -0.000612
      3.42106      0.55529      1.50790         0.001736      0.000508      0.000518
      7.88297      5.30149      8.97705        -0.001455     -0.001517      0.000209
      2.51950      4.35408      1.40261         0.000576      0.000082      0.000048
      1.14809      6.70055      3.35729        -0.000926      0.000143      0.000369
      4.85062      2.98106      3.34612        -0.000460     -0.000698     -0.000721
      9.30167      3.18744      7.22987        -0.000759     -0.002059     -0.000244
      5.56300      6.48030      7.20606         0.000989      0.002684      0.002139
 -----------------------------------------------------------------------------------
    total drift:                                0.000897      0.002221      0.002759
```

This is the unstrained structure of polymorph S267. Reduced by its symmetry, with the conventional cell in Å and degrees and one atom of each site, it is:

```
P1; a 7.568, b 7.619, c 10.819, α 79.1, β 76.2, γ 89.1
Ba 0.027 0.793 0.326
Ba 0.524 0.305 0.325
Eu 0.984 0.233 0.703
Eu 0.484 0.666 0.700
Zn 0.209 0.263 0.074
Zn 0.830 0.736 0.929
Br 0.280 0.315 0.838
Br 0.752 0.676 0.161
Br 0.755 0.443 0.522
Br 0.253 0.552 0.521
Br 0.900 0.155 0.139
Br 0.137 0.851 0.839
Br 0.647 0.939 0.472
Br 0.148 0.079 0.475
Br 0.655 0.959 0.821
Br 0.401 0.034 0.147
Br 0.735 0.465 0.872
Br 0.278 0.535 0.137
Ba has 8 Br at 3.18–3.44 Å; Eu has 7 Br at 2.92–3.32 Å; Zn has 4 Br at 2.38–2.44 Å.
```

Tensors and directions refer to the frame that has x along a and y in the plane of a and b. In it the conventional cell's vectors, in Å, are:

```
a = 7.5680 -0.0016 -0.0129
b = 0.1183 7.6181 -0.0041
c = 2.5999 2.0156 10.3063
```

### The strained cells

Hooke's law in Voigt's notation is σ = C ε, where the indices 1 to 6 stand for xx, yy, zz, yz, xz and xy, and a shear is the engineering strain, twice the tensor's entry. The symmetry of this cell leaves 21 independent constants. Each strain gives six stresses, and 6 strains fix them all. Each is taken with both signs, and half the difference of the two stresses is used, which cancels the stress at rest and the term of second order. In each run the first point has the atoms carried along by the strain, and the later ones relax them at a fixed cell. The last geometry is calculated again, from its own orbitals, since the stress settles later than the energy. The forces' change between such repeats is their noise, and can take them a little over the limit.

Strain 1 is ε₁ = 1%.

```
point 1
DAV:  31    -0.340174648880E+03   -0.17242E-06   -0.56530E-06 10830   0.525E-03
   1 F= -.34017465E+03 E0= -.34017465E+03  d E =-.173512E-43  mag=    14.0000
  in kB      -6.87358    -3.40297    -3.08352    -0.13167     0.27864     0.10511
  largest force 134.5 meV/Å
point 2
DAV:  15    -0.340178724646E+03   -0.11327E-07   -0.25002E-06 10905   0.642E-03
   1 F= -.34017872E+03 E0= -.34017872E+03  d E =-.171388E-39  mag=    14.0000
  in kB      -4.83195    -3.05859    -2.75070    -0.21448    -0.00773    -0.02573
  largest force 10.4 meV/Å
point 3
DAV:  13    -0.340178700460E+03   -0.66698E-06   -0.64854E-06 10920   0.631E-03
   1 F= -.34017870E+03 E0= -.34017870E+03  d E =-.403524E-38  mag=    14.0000
  in kB      -4.89313    -3.00661    -2.76856    -0.19164    -0.02748    -0.05016
  largest force 19.8 meV/Å
point 4
DAV:  12    -0.340178733140E+03   -0.69382E-06   -0.70421E-06 10920   0.602E-03
   1 F= -.34017873E+03 E0= -.34017873E+03  d E =-.154465E-36  mag=    14.0000
  in kB      -4.91218    -2.99469    -2.77975    -0.20753    -0.01441    -0.04039
  largest force 10.8 meV/Å
point 5
DAV:  14    -0.340178732987E+03   -0.13462E-06   -0.13021E-06 10785   0.355E-03
   1 F= -.34017873E+03 E0= -.34017873E+03  d E =-.182617E-34  mag=    14.0000
  in kB      -4.86932    -3.01257    -2.74187    -0.19934     0.01267    -0.02513
  largest force 11.5 meV/Å
point 6
DAV:  14    -0.340178748474E+03   -0.97412E-07   -0.56653E-07  9960   0.316E-03
   1 F= -.34017875E+03 E0= -.34017875E+03  d E =-.291605E-11  mag=    14.0000
  in kB      -4.86902    -3.02246    -2.75320    -0.20784    -0.00335    -0.02787
  largest force 7.9 meV/Å
point 7
DAV:  14    -0.340178749992E+03   -0.13744E-07   -0.13023E-07  8070   0.276E-03
   1 F= -.34017875E+03 E0= -.34017875E+03  d E =-.338099E-11  mag=    14.0000
  in kB      -4.87622    -3.00435    -2.76829    -0.20390    -0.00905    -0.03237
  largest force 4.0 meV/Å
point 8
DAV:  14    -0.340178751487E+03   -0.89240E-08   -0.10063E-07  7860   0.234E-03
   1 F= -.34017875E+03 E0= -.34017875E+03  d E =-.408261E-11  mag=    14.0000
  in kB      -4.86457    -3.00343    -2.75774    -0.20548    -0.00194    -0.02710
  largest force 3.2 meV/Å
point 9
DAV:  14    -0.340178750500E+03    0.76761E-09   -0.55707E-08  7755   0.175E-03
   1 F= -.34017875E+03 E0= -.34017875E+03  d E =-.453528E-11  mag=    14.0000
  in kB      -4.86605    -3.01028    -2.75211    -0.20667    -0.00029    -0.02791
  largest force 3.0 meV/Å
point 10
DAV:  14    -0.340178750532E+03   -0.17571E-08   -0.32901E-08  7500   0.126E-03
   1 F= -.34017875E+03 E0= -.34017875E+03  d E =-.483229E-11  mag=    14.0000
  in kB      -4.86551    -3.00997    -2.75147    -0.20674    -0.00029    -0.02804
  largest force 2.4 meV/Å
```

The last point's cell, positions and forces are:

```
  volume of cell :      600.46
      direct lattice vectors                 reciprocal lattice vectors
     7.643665100 -0.001635100 -0.012878900     0.130771392 -0.002068689 -0.032913981
     0.119471200  7.618114800 -0.004134800    -0.000015166  0.131252379 -0.025664655
     2.625888000  2.015563700 10.306302800     0.000163408  0.000050072  0.096976579

 POSITION                                       TOTAL-FORCE (eV/Angst)
 -----------------------------------------------------------------------------------
      1.82465      2.15608      0.76424        -0.000106     -0.000558      0.000389
      8.87206      7.47396      9.55183         0.000103      0.000537      0.000192
      4.36355      4.08731      8.63298        -0.000060      0.000278     -0.000032
      6.26439      5.47393      1.64375        -0.000263      0.000066      0.000173
      7.19002      4.42153      5.36738        -0.000089      0.000057     -0.000097
      3.36833      5.25395      5.35960         0.000031      0.000119     -0.000200
      7.28799      1.47391      1.44105         0.000056      0.000081     -0.000052
      3.33906      8.16434      8.62855        -0.000158     -0.000092     -0.000063
      6.29005      8.09692      4.84297        -0.000048      0.000124     -0.000142
      2.38983      1.57213      4.88866        -0.000091      0.000032     -0.000058
      7.29566      8.95245      8.44265        -0.000137     -0.000117      0.000024
      3.44616      0.55607      1.50890        -0.000099      0.000134     -0.000007
      7.95396      5.29752      8.97719        -0.000181      0.000110     -0.000065
      2.55222      4.35731      1.40861        -0.000158     -0.000042     -0.000110
      1.15339      6.70088      3.36434        -0.000157      0.000039     -0.000110
      4.89764      2.98116      3.34416        -0.000078     -0.000003     -0.000087
      9.39650      3.19278      7.22794         0.001518      0.001445     -0.000620
      5.61571      6.47616      7.20881        -0.000084     -0.002209      0.000867
 -----------------------------------------------------------------------------------
    total drift:                                0.011478      0.004839      0.007432
```

Strain 1 reversed is ε₁ = −1%.

```
point 1
DAV:  30    -0.340174844580E+03   -0.54202E-06   -0.89294E-06 10920   0.585E-03
   1 F= -.34017484E+03 E0= -.34017484E+03  d E =-.530385E-18  mag=    14.0000
  in kB       4.99851     1.37798     0.95329     0.12439    -0.30826    -0.09993
  largest force 143.9 meV/Å
point 2
DAV:  14    -0.340178249979E+03   -0.38518E-06   -0.45972E-06 11265   0.876E-03
   1 F= -.34017825E+03 E0= -.34017825E+03  d E =-.596750E-15  mag=    14.0000
  in kB       2.90256     1.02064     0.57280     0.21758    -0.01959     0.00200
  largest force 13.8 meV/Å
point 3
DAV:  12    -0.340178220811E+03   -0.77865E-06   -0.75670E-06 10935   0.715E-03
   1 F= -.34017822E+03 E0= -.34017822E+03  d E =-.959133E-13  mag=    14.0000
  in kB       2.93931     0.90766     0.63522     0.17856     0.07831     0.07815
  largest force 17.5 meV/Å
point 4
DAV:  12    -0.340178322298E+03   -0.67196E-06   -0.63821E-06 10920   0.678E-03
   1 F= -.34017832E+03 E0= -.34017832E+03  d E =-.452534E-11  mag=    14.0000
  in kB       2.96897     0.95086     0.64717     0.19282     0.01216     0.04402
  largest force 13.3 meV/Å
point 5
DAV:  14    -0.340178316393E+03   -0.12652E-06   -0.11260E-06 10650   0.402E-03
   1 F= -.34017832E+03 E0= -.34017832E+03  d E =-.107746E-39  mag=    14.0000
  in kB       2.92832     0.99200     0.61211     0.20988    -0.01943     0.01985
  largest force 10.9 meV/Å
point 6
DAV:  14    -0.340178331546E+03   -0.16253E-07   -0.15133E-07  8490   0.276E-03
   1 F= -.34017833E+03 E0= -.34017833E+03  d E =-.214418E-35  mag=    14.0000
  in kB       2.92369     0.96751     0.61869     0.19575     0.00428     0.03398
  largest force 3.9 meV/Å
point 7
DAV:  14    -0.340178328740E+03   -0.10568E-07   -0.14356E-07  8175   0.284E-03
   1 F= -.34017833E+03 E0= -.34017833E+03  d E =-.283874E-34  mag=    14.0000
  in kB       2.92240     0.96156     0.62965     0.20115     0.00293     0.03174
  largest force 4.3 meV/Å
point 8
DAV:  14    -0.340178332721E+03    0.82582E-09   -0.67466E-08  7815   0.199E-03
   1 F= -.34017833E+03 E0= -.34017833E+03  d E =-.373187E-34  mag=    14.0000
  in kB       2.93481     0.97235     0.63329     0.19730    -0.00079     0.03067
  largest force 3.3 meV/Å
point 9
DAV:  14    -0.340178333463E+03   -0.11356E-07   -0.43413E-08  7770   0.156E-03
   1 F= -.34017833E+03 E0= -.34017833E+03  d E =-.552261E-34  mag=    14.0000
  in kB       2.92222     0.95998     0.62024     0.19804     0.00116     0.03097
  largest force 2.4 meV/Å
point 10
DAV:  14    -0.340178333530E+03   -0.26903E-08   -0.27312E-08  7500   0.106E-03
   1 F= -.34017833E+03 E0= -.34017833E+03  d E =-.667590E-34  mag=    14.0000
  in kB       2.92054     0.95839     0.61837     0.19824     0.00113     0.03106
  largest force 1.7 meV/Å
```

The last point's cell, positions and forces are:

```
  volume of cell :      588.57
      direct lattice vectors                 reciprocal lattice vectors
     7.492305300 -0.001635100 -0.012878900     0.133413240 -0.002068688 -0.032913981
     0.117105400  7.618114800 -0.004134800    -0.000015472  0.131252379 -0.025664655
     2.573890200  2.015563700 10.306302800     0.000166709  0.000050072  0.096976579

 POSITION                                       TOTAL-FORCE (eV/Angst)
 -----------------------------------------------------------------------------------
      1.78122      2.14979      0.74654         0.000006     -0.000131      0.000001
      8.69472      7.48443      9.56477        -0.000180     -0.000128      0.000165
      4.29800      4.08615      8.62159        -0.000013     -0.000120     -0.000017
      6.12213      5.47367      1.65305         0.000011     -0.000057      0.000076
      7.04855      4.42231      5.36290         0.000049     -0.000133      0.000011
      3.29711      5.25185      5.36203         0.000070     -0.000108     -0.000004
      7.10409      1.44788      1.41229        -0.000001     -0.000123      0.000020
      3.30463      8.18823      8.65314        -0.000070     -0.000091      0.000010
      6.17734      8.10654      4.84956         0.000069     -0.000073      0.000072
      2.34437      1.55691      4.90387         0.000035     -0.000099      0.000036
      7.12025      8.96141      8.45817         0.000068     -0.000114     -0.000040
      3.39742      0.55484      1.50703         0.000094     -0.000055      0.000043
      7.81177      5.30412      8.97839         0.000035     -0.000144      0.000029
      2.48798      4.35214      1.39573         0.000042     -0.000054      0.000067
      1.14215      6.70032      3.35102         0.000059     -0.000123     -0.000012
      4.80267      2.98189      3.34801         0.000061     -0.000100     -0.000034
      9.20550      3.18138      7.23232        -0.001006      0.000421     -0.001299
      5.50974      6.48453      7.20318         0.000670      0.001232      0.000876
 -----------------------------------------------------------------------------------
    total drift:                               -0.005360      0.000973     -0.008983
```

Strain 2 is ε₂ = 1%.

```
point 1
DAV:  30    -0.340175036037E+03   -0.28677E-06   -0.82462E-06 10875   0.601E-03
   1 F= -.34017504E+03 E0= -.34017504E+03  d E =-.659399E-16  mag=    14.0000
  in kB      -3.44546    -6.74937    -3.18258    -0.20524     0.01658    -0.14388
  largest force 121.4 meV/Å
point 2
DAV:  14    -0.340179258187E+03   -0.25362E-06   -0.69029E-06 10995   0.938E-03
   1 F= -.34017926E+03 E0= -.34017926E+03  d E =-.186233E-41  mag=    14.0000
  in kB      -3.05995    -4.56803    -2.85745    -0.24829    -0.00590    -0.01194
  largest force 9.4 meV/Å
point 3
DAV:  12    -0.340179276081E+03   -0.80578E-06   -0.81250E-06 10920   0.748E-03
   1 F= -.34017928E+03 E0= -.34017928E+03  d E =-.412993E-37  mag=    14.0000
  in kB      -3.02841    -4.66191    -2.90268    -0.23661     0.00849     0.00911
  largest force 17.2 meV/Å
point 4
DAV:  12    -0.340179293322E+03   -0.53453E-06   -0.52947E-06 10875   0.770E-03
   1 F= -.34017929E+03 E0= -.34017929E+03  d E =-.121119E-33  mag=    14.0000
  in kB      -3.02224    -4.67186    -2.91843    -0.22925    -0.00037    -0.00756
  largest force 7.5 meV/Å
point 5
DAV:  14    -0.340179310617E+03    0.19108E-07   -0.20226E-07  8580   0.450E-03
   1 F= -.34017931E+03 E0= -.34017931E+03  d E =-.232532E-36  mag=    14.0000
  in kB      -3.01913    -4.61796    -2.86913    -0.23333    -0.00679    -0.01126
  largest force 4.6 meV/Å
point 6
DAV:  14    -0.340179306914E+03   -0.12733E-08   -0.12827E-07  8490   0.309E-03
   1 F= -.34017931E+03 E0= -.34017931E+03  d E =-.183927E-35  mag=    14.0000
  in kB      -3.03718    -4.59597    -2.85886    -0.23092    -0.00968    -0.01738
  largest force 5.4 meV/Å
point 7
DAV:  14    -0.340179313349E+03   -0.67848E-09   -0.88012E-08  8010   0.235E-03
   1 F= -.34017931E+03 E0= -.34017931E+03  d E =-.229596E-35  mag=    14.0000
  in kB      -3.02966    -4.59961    -2.87310    -0.23094    -0.00624    -0.00928
  largest force 3.9 meV/Å
point 8
DAV:  14    -0.340179311781E+03   -0.40673E-08   -0.82612E-08  8415   0.238E-03
   1 F= -.34017931E+03 E0= -.34017931E+03  d E =-.243886E-35  mag=    14.0000
  in kB      -3.01809    -4.63204    -2.90176    -0.23583    -0.00283    -0.00535
  largest force 2.7 meV/Å
point 9
DAV:  14    -0.340179311826E+03   -0.33979E-08   -0.39348E-08  7680   0.156E-03
   1 F= -.34017931E+03 E0= -.34017931E+03  d E =-.245201E-35  mag=    14.0000
  in kB      -3.01625    -4.63037    -2.89998    -0.23594    -0.00291    -0.00561
  largest force 2.1 meV/Å
```

The last point's cell, positions and forces are:

```
  volume of cell :      600.46
      direct lattice vectors                 reciprocal lattice vectors
     7.567985200 -0.001651500 -0.012878900     0.132079106 -0.002048206 -0.032913981
     0.118288300  7.694295900 -0.004134800    -0.000015317  0.129952852 -0.025664655
     2.599889100  2.035719300 10.306302800     0.000165042  0.000049576  0.096976579

 POSITION                                       TOTAL-FORCE (eV/Angst)
 -----------------------------------------------------------------------------------
      1.79821      2.17497      0.76123        -0.000269      0.000196     -0.000461
      8.79103      7.55855      9.55649         0.000169      0.000433     -0.000381
      4.33058      4.13724      8.62957         0.000512      0.000587      0.000091
      6.19214      5.52161      1.64887         0.000360     -0.000634     -0.000310
      7.11747      4.47216      5.36291        -0.000382      0.000314     -0.000180
      3.33061      5.29722      5.35628        -0.001172     -0.000332      0.000642
      7.19160      1.46681      1.42425         0.000004      0.000119      0.000047
      3.33162      8.26480      8.64436         0.000437      0.000980      0.000308
      6.22789      8.17233      4.84201        -0.000115     -0.000207      0.000272
      2.36229      1.58382      4.90003         0.000077      0.000319      0.000246
      7.21657      9.03746      8.44570        -0.000540     -0.000255      0.000261
      3.41801      0.57223      1.50750         0.000100      0.000112      0.000098
      7.89649      5.37626      8.96241        -0.000084      0.000314     -0.000784
      2.51066      4.37664      1.42168         0.000509      0.000245      0.000579
      1.15087      6.77361      3.35580         0.000170      0.000170     -0.000070
      4.85577      3.00326      3.35098        -0.000077      0.000197      0.000373
      9.29692      3.22299      7.23029        -0.000574     -0.001571      0.000860
      5.55666      6.54333      7.20323         0.000875     -0.000987     -0.001592
 -----------------------------------------------------------------------------------
    total drift:                               -0.001337      0.002438      0.008730
```

Strain 2 reversed is ε₂ = −1%.

```
point 1
DAV:  30    -0.340174843175E+03   -0.82878E-06   -0.86217E-06 10920   0.653E-03
   1 F= -.34017484E+03 E0= -.34017484E+03  d E =-.300850E-17  mag=    14.0000
  in kB       1.31355     4.96299     1.06534     0.20931    -0.00016     0.18814
  largest force 133.0 meV/Å
point 2
DAV:  14    -0.340178816722E+03   -0.68878E-06   -0.84420E-06 11385   0.766E-03
   1 F= -.34017882E+03 E0= -.34017882E+03  d E =-.278120E-40  mag=    14.0000
  in kB       1.00667     2.59996     0.71960     0.23454     0.08356     0.03630
  largest force 11.2 meV/Å
point 3
DAV:  12    -0.340178815535E+03   -0.71796E-06   -0.72189E-06 10920   0.738E-03
   1 F= -.34017882E+03 E0= -.34017882E+03  d E =-.138226E-38  mag=    14.0000
  in kB       0.96167     2.65588     0.77934     0.21549     0.04188    -0.00656
  largest force 15.7 meV/Å
point 4
DAV:  12    -0.340178848510E+03   -0.49532E-06   -0.47072E-06 10920   0.622E-03
   1 F= -.34017885E+03 E0= -.34017885E+03  d E =-.509133E-38  mag=    14.0000
  in kB       0.95955     2.68152     0.80167     0.21104     0.03722    -0.00027
  largest force 7.7 meV/Å
point 5
DAV:  14    -0.340178855514E+03   -0.51559E-07   -0.34506E-07  9195   0.390E-03
   1 F= -.34017886E+03 E0= -.34017886E+03  d E =-.867048E-38  mag=    14.0000
  in kB       0.97815     2.66065     0.78310     0.22288     0.05355     0.00570
  largest force 5.8 meV/Å
point 6
DAV:  14    -0.340178845573E+03   -0.13122E-07   -0.13697E-07  8595   0.265E-03
   1 F= -.34017885E+03 E0= -.34017885E+03  d E =-.159478E-37  mag=    14.0000
  in kB       0.98546     2.60791     0.75053     0.21422     0.06420     0.01681
  largest force 5.0 meV/Å
point 7
DAV:  14    -0.340178856671E+03   -0.85547E-08   -0.11151E-07  8160   0.269E-03
   1 F= -.34017886E+03 E0= -.34017886E+03  d E =-.319999E-37  mag=    14.0000
  in kB       0.96711     2.62268     0.76528     0.21491     0.05362     0.00814
  largest force 2.3 meV/Å
point 8
DAV:  14    -0.340178856745E+03   -0.45002E-08   -0.43881E-08  7770   0.150E-03
   1 F= -.34017886E+03 E0= -.34017886E+03  d E =-.455340E-37  mag=    14.0000
  in kB       0.96979     2.62556     0.76810     0.21519     0.05380     0.00844
  largest force 1.7 meV/Å
```

The last point's cell, positions and forces are:

```
  volume of cell :      588.57
      direct lattice vectors                 reciprocal lattice vectors
     7.567985200 -0.001618700 -0.012878900     0.132079106 -0.002089584 -0.032913981
     0.118288300  7.541933700 -0.004134800    -0.000015318  0.132578160 -0.025664655
     2.599889100  1.995408100 10.306302800     0.000165042  0.000050578  0.096976579

 POSITION                                       TOTAL-FORCE (eV/Angst)
 -----------------------------------------------------------------------------------
      1.80754      2.13211      0.75048         0.000379      0.000204     -0.000008
      8.77399      7.39594      9.56097        -0.000649     -0.000284     -0.000327
      4.32927      4.03475      8.62540         0.000251      0.000246     -0.000032
      6.19532      5.42752      1.64831        -0.000056     -0.000247      0.000066
      7.12192      4.37248      5.36744        -0.000027      0.000079     -0.000014
      3.33627      5.20984      5.36435        -0.000172      0.000044      0.000086
      7.20064      1.45642      1.43005        -0.000278     -0.000159     -0.000212
      3.30980      8.08312      8.63513         0.000423      0.000250     -0.000055
      6.24120      8.03139      4.85108        -0.000103     -0.000073      0.000076
      2.37230      1.54801      4.89089        -0.000146      0.000001      0.000143
      7.19924      8.87470      8.45553         0.000329     -0.000008     -0.000009
      3.42721      0.54088      1.50826        -0.000123      0.000015     -0.000028
      7.86586      5.22245      8.99529         0.000302      0.000525     -0.000325
      2.53083      4.33374      1.38146        -0.000064     -0.000260      0.000160
      1.14619      6.62842      3.35916         0.000081     -0.000007      0.000046
      4.84581      2.96033      3.34143         0.000030      0.000048     -0.000051
      9.30396      3.15244      7.22920        -0.000360     -0.000862     -0.001086
      5.56805      6.41696      7.20917         0.000183      0.000489      0.001572
 -----------------------------------------------------------------------------------
    total drift:                               -0.001918     -0.002630     -0.004538
```

Strain 3 is ε₃ = 1%.

```
point 1
DAV:  30    -0.340174992686E+03   -0.49018E-06   -0.75733E-06 10920   0.543E-03
   1 F= -.34017499E+03 E0= -.34017499E+03  d E =-.127624E-11  mag=    14.0000
  in kB      -3.10972    -3.16209    -6.74935    -0.03360     0.01773    -0.03196
  largest force 130.8 meV/Å
point 2
DAV:  16    -0.340179517925E+03   -0.46421E-06   -0.88483E-06 11280   0.831E-03
   1 F= -.34017952E+03 E0= -.34017952E+03  d E =-.258388E-34  mag=    14.0000
  in kB      -2.72753    -2.84881    -4.24230    -0.13490     0.21244    -0.25358
  largest force 14.7 meV/Å
point 3
DAV:  11    -0.340179636922E+03   -0.77003E-06   -0.72711E-06 11010   0.792E-03
   1 F= -.34017964E+03 E0= -.34017964E+03  d E =-.152238E-34  mag=    14.0000
  in kB      -2.74163    -2.87167    -4.45907    -0.13519     0.16635    -0.23153
  largest force 12.6 meV/Å
point 4
DAV:  12    -0.340179625686E+03   -0.61211E-06   -0.61238E-06 10920   0.602E-03
   1 F= -.34017963E+03 E0= -.34017963E+03  d E =-.108623E-33  mag=    14.0000
  in kB      -2.74889    -2.86166    -4.46089    -0.11152     0.17496    -0.24778
  largest force 14.2 meV/Å
point 5
DAV:  14    -0.340179647347E+03   -0.11574E-06   -0.11338E-06 10665   0.317E-03
   1 F= -.34017965E+03 E0= -.34017965E+03  d E =-.524766E-33  mag=    14.0000
  in kB      -2.73810    -2.85439    -4.41423    -0.12627     0.18013    -0.25191
  largest force 7.5 meV/Å
point 6
DAV:  14    -0.340179652648E+03   -0.14437E-07   -0.14442E-07  8205   0.313E-03
   1 F= -.34017965E+03 E0= -.34017965E+03  d E =-.395983E-11  mag=    14.0000
  in kB      -2.74669    -2.86319    -4.42985    -0.12308     0.17413    -0.24500
  largest force 5.8 meV/Å
point 7
DAV:  14    -0.340179653826E+03   -0.32996E-08   -0.71758E-08  7935   0.192E-03
   1 F= -.34017965E+03 E0= -.34017965E+03  d E =-.632687E-11  mag=    14.0000
  in kB      -2.74444    -2.86205    -4.42786    -0.12370     0.17768    -0.24758
  largest force 3.8 meV/Å
point 8
DAV:  14    -0.340179653424E+03    0.52933E-09   -0.58055E-08  7860   0.180E-03
   1 F= -.34017965E+03 E0= -.34017965E+03  d E =-.934222E-11  mag=    14.0000
  in kB      -2.73998    -2.85586    -4.42730    -0.12489     0.17394    -0.24749
  largest force 2.6 meV/Å
point 9
DAV:  14    -0.340179653472E+03   -0.67212E-08   -0.40080E-08  7575   0.119E-03
   1 F= -.34017965E+03 E0= -.34017965E+03  d E =-.126420E-10  mag=    14.0000
  in kB      -2.74731    -2.86312    -4.43478    -0.12484     0.17397    -0.24731
  largest force 2.0 meV/Å
```

The last point's cell, positions and forces are:

```
  volume of cell :      600.46
      direct lattice vectors                 reciprocal lattice vectors
     7.567985200 -0.001635100 -0.013007700     0.132079106 -0.002068688 -0.032588100
     0.118288300  7.618114800 -0.004176100    -0.000015317  0.131252380 -0.025410550
     2.599889100  2.015563700 10.409365800     0.000165042  0.000050072  0.096016415

 POSITION                                       TOTAL-FORCE (eV/Angst)
 -----------------------------------------------------------------------------------
      1.79572      2.15985      0.76843        -0.000053     -0.000049     -0.000261
      8.78316      7.47644      9.64772        -0.000137     -0.000028      0.000279
      4.30169      4.11825      8.73942         0.000130      0.000128      0.000014
      6.20988      5.45784      1.63891         0.000244      0.000044     -0.000297
      7.12018      4.42143      5.41672         0.000063      0.000012     -0.000111
      3.33538      5.24416      5.41879        -0.000172      0.000053      0.000166
      7.19496      1.46231      1.46034         0.000067      0.000243      0.000115
      3.31878      8.17713      8.71540         0.000240      0.000167     -0.000125
      6.24177      8.10275      4.90148         0.000052      0.000125     -0.000164
      2.37765      1.55673      4.94767         0.000121     -0.000027     -0.000019
      7.20618      8.95702      8.53833         0.000158      0.000113     -0.000185
      3.41480      0.56149      1.52506         0.000108      0.000110      0.000001
      7.88372      5.29968      9.04632         0.000152      0.000017     -0.000134
      2.52521      4.35457      1.43439         0.000110      0.000125      0.000100
      1.14744      6.69994      3.39369         0.000109      0.000103     -0.000040
      4.85340      2.98035      3.38211         0.000163      0.000024     -0.000052
      9.30215      3.18039      7.28811        -0.001042     -0.000963     -0.001212
      5.56331      6.47807      7.26672        -0.000312     -0.000198      0.001925
 -----------------------------------------------------------------------------------
    total drift:                               -0.004380      0.000159      0.005109
```

Strain 3 reversed is ε₃ = −1%.

```
point 1
DAV:  30    -0.340175138066E+03   -0.89468E-06   -0.82401E-06 10920   0.670E-03
   1 F= -.34017514E+03 E0= -.34017514E+03  d E =-.453964E-15  mag=    14.0000
  in kB       0.92584     1.11130     4.88429    -0.01590    -0.01306     0.05928
  largest force 148.1 meV/Å
point 2
DAV:  19    -0.340179576038E+03   -0.47361E-06   -0.27873E-06 10920   0.628E-03
   1 F= -.34017958E+03 E0= -.34017958E+03  d E =-.536177E-12  mag=    14.0000
  in kB       0.53174     0.69891     2.03727     0.02664    -0.19593     0.28159
  largest force 17.7 meV/Å
point 3
DAV:  14    -0.340179606820E+03   -0.75927E-06   -0.77751E-06 10920   0.668E-03
   1 F= -.34017961E+03 E0= -.34017961E+03  d E =-.320601E-11  mag=    14.0000
  in kB       0.64850     0.80951     2.34311     0.06493    -0.17832     0.27609
  largest force 22.0 meV/Å
point 4
DAV:  13    -0.340179646812E+03   -0.69129E-06   -0.70174E-06 10950   0.643E-03
   1 F= -.34017965E+03 E0= -.34017965E+03  d E =-.831032E-43  mag=    14.0000
  in kB       0.66159     0.80966     2.30738     0.02722    -0.19409     0.28865
  largest force 20.2 meV/Å
point 5
DAV:  14    -0.340179670336E+03   -0.36245E-06   -0.31124E-06 10860   0.494E-03
   1 F= -.34017967E+03 E0= -.34017967E+03  d E =-.958788E-40  mag=    14.0000
  in kB       0.62902     0.79771     2.18407     0.04159    -0.18539     0.28927
  largest force 13.8 meV/Å
point 6
DAV:  14    -0.340179679062E+03   -0.11011E-06   -0.11580E-06 10395   0.417E-03
   1 F= -.34017968E+03 E0= -.34017968E+03  d E =-.154476E-37  mag=    14.0000
  in kB       0.64008     0.79431     2.22673     0.03912    -0.18488     0.28723
  largest force 10.4 meV/Å
point 7
DAV:  14    -0.340179678591E+03   -0.81551E-07   -0.28508E-07  8790   0.364E-03
   1 F= -.34017968E+03 E0= -.34017968E+03  d E =-.177102E-36  mag=    14.0000
  in kB       0.62902     0.78245     2.22805     0.04422    -0.19256     0.29204
  largest force 5.2 meV/Å
point 8
DAV:  14    -0.340179680924E+03   -0.10936E-07   -0.98095E-08  7800   0.235E-03
   1 F= -.34017968E+03 E0= -.34017968E+03  d E =-.215486E-35  mag=    14.0000
  in kB       0.63661     0.80447     2.23123     0.04236    -0.19016     0.28646
  largest force 3.2 meV/Å
point 9
DAV:  14    -0.340179681604E+03   -0.48713E-08   -0.62008E-08  7740   0.203E-03
   1 F= -.34017968E+03 E0= -.34017968E+03  d E =-.467174E-35  mag=    14.0000
  in kB       0.63476     0.79840     2.22379     0.03939    -0.18495     0.28973
  largest force 2.5 meV/Å
point 10
DAV:  14    -0.340179681634E+03   -0.26612E-08   -0.29673E-08  7365   0.125E-03
   1 F= -.34017968E+03 E0= -.34017968E+03  d E =-.480604E-35  mag=    14.0000
  in kB       0.63897     0.80265     2.22787     0.03918    -0.18488     0.28978
  largest force 1.9 meV/Å
```

The last point's cell, positions and forces are:

```
  volume of cell :      588.57
      direct lattice vectors                 reciprocal lattice vectors
     7.567985200 -0.001635100 -0.012750100     0.132079106 -0.002068689 -0.033246445
     0.118288300  7.618114800 -0.004093500    -0.000015317  0.131252379 -0.025923894
     2.599889100  2.015563700 10.203239800     0.000165042  0.000050073  0.097956140

 POSITION                                       TOTAL-FORCE (eV/Angst)
 -----------------------------------------------------------------------------------
      1.80945      2.14545      0.74277         0.000042     -0.000223      0.000131
      8.78092      7.48328      9.46901         0.000223      0.000364     -0.000643
      4.36232      4.05333      8.51535        -0.000250      0.000062     -0.000615
      6.17590      5.49032      1.65762         0.000096     -0.000242      0.000214
      7.12007      4.42217      5.31387         0.000006     -0.000050     -0.000129
      3.33122      5.26224      5.30299         0.000142     -0.000112     -0.000039
      7.19597      1.45785      1.39078         0.000366     -0.000055      0.000176
      3.32332      8.17475      8.56489        -0.000221     -0.000134      0.000061
      6.22663      8.10052      4.79153         0.000288      0.000002      0.000023
      2.35577      1.57392      4.84413         0.000223     -0.000286     -0.000193
      7.20862      8.95795      8.36150         0.000017     -0.000300     -0.000012
      3.42930      0.54955      1.49185         0.000229     -0.000034     -0.000193
      7.88078      5.30268      8.90884        -0.000138     -0.000127      0.000026
      2.51486      4.35400      1.37076         0.000249     -0.000161     -0.000142
      1.14840      6.70143      3.32122         0.000094     -0.000142     -0.000021
      4.84790      2.98235      3.31083         0.000144     -0.000126     -0.000073
      9.30201      3.19457      7.17372        -0.000405      0.000847      0.001692
      5.56194      6.48204      7.14589        -0.001105      0.000718     -0.000264
 -----------------------------------------------------------------------------------
    total drift:                               -0.001375      0.007378     -0.003778
```

Strain 4 is ε₄ = 1.5%.

```
point 1
DAV:  30    -0.340178219547E+03   -0.62971E-06   -0.80220E-06 10785   0.570E-03
   1 F= -.34017822E+03 E0= -.34017822E+03  d E =-.655488E-14  mag=    14.0000
  in kB      -0.64371    -0.98424    -1.01542    -0.23433    -2.73613     0.09100
  largest force 73.4 meV/Å
point 2
DAV:  16    -0.340181811963E+03   -0.40606E-06   -0.50610E-06 11865   0.676E-03
   1 F= -.34018181E+03 E0= -.34018181E+03  d E =-.239095E-36  mag=    14.0000
  in kB      -1.08868    -1.18412    -0.77745    -0.14682    -1.30772     0.01542
  largest force 13.3 meV/Å
point 3
DAV:  11    -0.340181865875E+03   -0.63408E-06   -0.55208E-06 10965   0.672E-03
   1 F= -.34018187E+03 E0= -.34018187E+03  d E =-.174380E-34  mag=    14.0000
  in kB      -1.11627    -1.16473    -0.82158    -0.12020    -1.41817     0.00510
  largest force 10.5 meV/Å
point 4
DAV:  11    -0.340181880301E+03   -0.82365E-06   -0.78089E-06 10935   0.702E-03
   1 F= -.34018188E+03 E0= -.34018188E+03  d E =-.335726E-11  mag=    14.0000
  in kB      -1.09849    -1.17325    -0.79976    -0.09668    -1.41381     0.01802
  largest force 10.8 meV/Å
point 5
DAV:  14    -0.340181883167E+03   -0.59517E-07   -0.57037E-07  9975   0.330E-03
   1 F= -.34018188E+03 E0= -.34018188E+03  d E =-.898288E-11  mag=    14.0000
  in kB      -1.08585    -1.18853    -0.79342    -0.11465    -1.38506     0.02015
  largest force 6.4 meV/Å
point 6
DAV:  14    -0.340181887210E+03   -0.20062E-07   -0.17851E-07  8400   0.295E-03
   1 F= -.34018189E+03 E0= -.34018189E+03  d E =-.360170E-37  mag=    14.0000
  in kB      -1.09932    -1.18850    -0.79388    -0.11478    -1.38682     0.01616
  largest force 5.4 meV/Å
point 7
DAV:  14    -0.340181888949E+03   -0.22646E-08   -0.75543E-08  7965   0.226E-03
   1 F= -.34018189E+03 E0= -.34018189E+03  d E =-.574735E-37  mag=    14.0000
  in kB      -1.09119    -1.17590    -0.79082    -0.11231    -1.38844     0.01533
  largest force 3.1 meV/Å
point 8
DAV:  14    -0.340181889132E+03   -0.32724E-08   -0.50847E-08  7815   0.171E-03
   1 F= -.34018189E+03 E0= -.34018189E+03  d E =-.787997E-37  mag=    14.0000
  in kB      -1.09454    -1.17975    -0.79990    -0.11201    -1.39262     0.01559
  largest force 3.1 meV/Å
point 9
DAV:  14    -0.340181889065E+03   -0.58753E-08   -0.42968E-08  7635   0.141E-03
   1 F= -.34018189E+03 E0= -.34018189E+03  d E =-.101869E-36  mag=    14.0000
  in kB      -1.09783    -1.18377    -0.79633    -0.11385    -1.39113     0.01628
  largest force 2.4 meV/Å
point 10
DAV:  14    -0.340181889111E+03   -0.24938E-08   -0.28329E-08  7320   0.945E-04
   1 F= -.34018189E+03 E0= -.34018189E+03  d E =-.115680E-36  mag=    14.0000
  in kB      -1.09854    -1.18432    -0.79698    -0.11394    -1.39114     0.01628
  largest force 1.9 meV/Å
```

The last point's cell, positions and forces are:

```
  volume of cell :      594.48
      direct lattice vectors                 reciprocal lattice vectors
     7.567985200 -0.001731700 -0.012891200     0.132079106 -0.001821936 -0.032900317
     0.118288300  7.618083800  0.053001100    -0.000015317  0.131452258 -0.026650548
     2.599889100  2.092861000 10.321419500     0.000165042 -0.000677291  0.096981659

 POSITION                                       TOTAL-FORCE (eV/Angst)
 -----------------------------------------------------------------------------------
      1.81034      2.17791      0.78485        -0.000243      0.000029     -0.000297
      8.77783      7.53020      9.60539        -0.000013     -0.000037      0.000255
      4.32185      4.14244      8.67298        -0.000028      0.000036      0.000038
      6.20560      5.49051      1.67868         0.000154     -0.000006     -0.000049
      7.11026      4.45968      5.40753         0.000002      0.000003      0.000017
      3.34029      5.28988      5.39567         0.000079      0.000063      0.000053
      7.20113      1.49475      1.45462         0.000083      0.000032      0.000019
      3.31503      8.22702      8.68050         0.000049     -0.000055     -0.000090
      6.23651      8.13120      4.90217         0.000043      0.000005     -0.000196
      2.34789      1.60898      4.90134        -0.000104      0.000067     -0.000031
      7.19311      9.01167      8.51702         0.000040      0.000054      0.000041
      3.43728      0.58257      1.52562         0.000121      0.000031      0.000083
      7.89076      5.35105      9.01596        -0.000026      0.000026      0.000100
      2.52507      4.38402      1.41938        -0.000035     -0.000045     -0.000066
      1.14940      6.72786      3.40774        -0.000031      0.000011     -0.000090
      4.84821      3.01595      3.37347         0.000026     -0.000043     -0.000113
      9.30288      3.23176      7.24881         0.001822      0.000018      0.000395
      5.56195      6.52546      7.26202        -0.001942     -0.000191     -0.000070
 -----------------------------------------------------------------------------------
    total drift:                               -0.001254     -0.006657      0.008155
```

Strain 4 reversed is ε₄ = −1.5%.

```
point 1
DAV:  30    -0.340178154030E+03   -0.88905E-06   -0.78888E-06 10920   0.605E-03
   1 F= -.34017815E+03 E0= -.34017815E+03  d E =-.933439E-12  mag=    14.0000
  in kB      -1.57634    -1.06534    -1.12487     0.19517     2.73849    -0.08281
  largest force 77.4 meV/Å
point 2
DAV:  15    -0.340181657054E+03   -0.86223E-06   -0.85836E-06 11940   0.764E-03
   1 F= -.34018166E+03 E0= -.34018166E+03  d E =-.506891E-38  mag=    14.0000
  in kB      -1.06442    -0.98763    -1.33836     0.07785     1.34410     0.00002
  largest force 11.8 meV/Å
point 3
DAV:  13    -0.340181726326E+03   -0.58990E-06   -0.56858E-06 10950   0.667E-03
   1 F= -.34018173E+03 E0= -.34018173E+03  d E =-.454944E-37  mag=    14.0000
  in kB      -1.03051    -1.08353    -1.35038     0.05804     1.45897     0.02319
  largest force 18.2 meV/Å
point 4
DAV:  12    -0.340181765332E+03   -0.87277E-06   -0.87798E-06 10875   0.820E-03
   1 F= -.34018177E+03 E0= -.34018177E+03  d E =-.116862E-36  mag=    14.0000
  in kB      -1.05934    -1.06582    -1.34225     0.02822     1.46957     0.01431
  largest force 14.4 meV/Å
point 5
DAV:  14    -0.340181769976E+03   -0.17951E-06   -0.13415E-06 10500   0.408E-03
   1 F= -.34018177E+03 E0= -.34018177E+03  d E =-.634601E-36  mag=    14.0000
  in kB      -1.09956    -1.03614    -1.34242     0.05764     1.44144    -0.00510
  largest force 8.1 meV/Å
point 6
DAV:  14    -0.340181781640E+03   -0.12291E-07   -0.25025E-07  8850   0.339E-03
   1 F= -.34018178E+03 E0= -.34018178E+03  d E =-.771471E-36  mag=    14.0000
  in kB      -1.06850    -1.05051    -1.34985     0.04539     1.44522     0.00676
  largest force 6.3 meV/Å
point 7
DAV:  14    -0.340181777361E+03   -0.45064E-07   -0.14175E-07  8505   0.332E-03
   1 F= -.34018178E+03 E0= -.34018178E+03  d E =-.125617E-35  mag=    14.0000
  in kB      -1.07383    -1.08328    -1.37959     0.03796     1.44210     0.01206
  largest force 4.8 meV/Å
point 8
DAV:  14    -0.340181782144E+03   -0.14259E-07   -0.75145E-08  7890   0.262E-03
   1 F= -.34018178E+03 E0= -.34018178E+03  d E =-.161885E-35  mag=    14.0000
  in kB      -1.07056    -1.06001    -1.35957     0.04253     1.44333     0.00776
  largest force 2.5 meV/Å
point 9
DAV:  14    -0.340181782203E+03   -0.86584E-09   -0.28716E-08  7635   0.122E-03
   1 F= -.34018178E+03 E0= -.34018178E+03  d E =-.192311E-35  mag=    14.0000
  in kB      -1.06808    -1.05767    -1.35722     0.04253     1.44330     0.00782
  largest force 1.6 meV/Å
```

The last point's cell, positions and forces are:

```
  volume of cell :      594.48
      direct lattice vectors                 reciprocal lattice vectors
     7.567985200 -0.001538500 -0.012866600     0.132079106 -0.002315674 -0.032931349
     0.118288300  7.618145800 -0.061270700    -0.000015317  0.131067267 -0.024681650
     2.599889100  1.938266400 10.291186100     0.000165041  0.000777441  0.096982409

 POSITION                                       TOTAL-FORCE (eV/Angst)
 -----------------------------------------------------------------------------------
      1.79506      2.13148      0.72199         0.000109      0.000038     -0.000207
      8.78709      7.41979      9.51383        -0.000053     -0.000861      0.000135
      4.33826      4.02690      8.57886        -0.000038      0.000191      0.000122
      6.18067      5.46025      1.61977         0.000110     -0.000453     -0.000115
      7.12976      4.38642      5.32174        -0.000108     -0.000251     -0.000008
      3.32538      5.21723      5.32455        -0.000080     -0.000153      0.000275
      7.19103      1.43225      1.39936        -0.000196     -0.000171     -0.000138
      3.32621      8.11875      8.60109         0.000395      0.000258      0.000005
      6.23572      8.07630      4.79322        -0.000020     -0.000220      0.000013
      2.39083      1.52009      4.89216        -0.000122     -0.000285      0.000123
      7.22289      8.89742      8.38621         0.000104      0.000435     -0.000052
      3.40647      0.53262      1.48928        -0.000137     -0.000228      0.000102
      7.86938      5.24495      8.94250         0.000435      0.000487     -0.000548
      2.51688      4.32767      1.38268         0.000131     -0.000152     -0.000045
      1.14776      6.67640      3.30607         0.000048     -0.000064      0.000018
      4.85278      2.94899      3.31952         0.000055     -0.000070      0.000007
      9.29622      3.14114      7.21074         0.000249      0.000465      0.001234
      5.56301      6.43522      7.14986        -0.000884      0.001033     -0.000920
 -----------------------------------------------------------------------------------
    total drift:                                0.000114      0.004231     -0.009524
```

Strain 5 is ε₅ = 1.5%.

```
point 1
DAV:  30    -0.340178747613E+03   -0.53540E-06   -0.78761E-06 10560   0.591E-03
   1 F= -.34017875E+03 E0= -.34017875E+03  d E =-.153647E-14  mag=    14.0000
  in kB      -0.89301    -1.26792    -1.11739     0.33135     0.07830    -2.52661
  largest force 86.6 meV/Å
point 2
DAV:  15    -0.340181871114E+03   -0.78463E-06   -0.75646E-06 11370   0.688E-03
   1 F= -.34018187E+03 E0= -.34018187E+03  d E =-.109336E-34  mag=    14.0000
  in kB      -1.12742    -1.09008    -1.47087     0.02436     0.00987    -1.37312
  largest force 20.4 meV/Å
point 3
DAV:  14    -0.340181785875E+03   -0.72175E-06   -0.75188E-06 10920   0.742E-03
   1 F= -.34018179E+03 E0= -.34018179E+03  d E =-.208307E-36  mag=    14.0000
  in kB      -1.18951    -1.03575    -1.43859     0.02208    -0.01767    -1.39904
  largest force 27.1 meV/Å
point 4
DAV:  13    -0.340181900760E+03   -0.50431E-06   -0.51463E-06 10875   0.668E-03
   1 F= -.34018190E+03 E0= -.34018190E+03  d E =-.459653E-36  mag=    14.0000
  in kB      -1.16939    -1.07870    -1.46037     0.01862     0.00145    -1.40964
  largest force 5.0 meV/Å
point 5
DAV:  14    -0.340181883901E+03   -0.43445E-07   -0.63748E-07  9660   0.445E-03
   1 F= -.34018188E+03 E0= -.34018188E+03  d E =-.570046E-36  mag=    14.0000
  in kB      -1.16442    -1.04712    -1.48956     0.01431    -0.00665    -1.40966
  largest force 11.2 meV/Å
point 6
DAV:  14    -0.340181906521E+03   -0.32425E-07   -0.32106E-07  8910   0.298E-03
   1 F= -.34018191E+03 E0= -.34018191E+03  d E =-.563514E-36  mag=    14.0000
  in kB      -1.16681    -1.06522    -1.48170     0.02174    -0.00530    -1.40410
  largest force 4.1 meV/Å
point 7
DAV:  14    -0.340181912289E+03   -0.16320E-07   -0.12455E-07  8160   0.271E-03
   1 F= -.34018191E+03 E0= -.34018191E+03  d E =-.475367E-36  mag=    14.0000
  in kB      -1.16576    -1.06490    -1.47688     0.01889    -0.00843    -1.39686
  largest force 4.7 meV/Å
point 8
DAV:  14    -0.340181912501E+03   -0.10479E-07   -0.81291E-08  7815   0.232E-03
   1 F= -.34018191E+03 E0= -.34018191E+03  d E =-.556605E-36  mag=    14.0000
  in kB      -1.16418    -1.06542    -1.48070     0.02050    -0.00680    -1.39428
  largest force 3.4 meV/Å
point 9
DAV:  14    -0.340181913813E+03   -0.12460E-07   -0.10710E-07  8010   0.245E-03
   1 F= -.34018191E+03 E0= -.34018191E+03  d E =-.574925E-36  mag=    14.0000
  in kB      -1.16452    -1.07719    -1.49340     0.01742    -0.00198    -1.39098
  largest force 2.0 meV/Å
point 10
DAV:  14    -0.340181913934E+03   -0.54588E-08   -0.57655E-08  7635   0.178E-03
   1 F= -.34018191E+03 E0= -.34018191E+03  d E =-.574242E-36  mag=    14.0000
  in kB      -1.16275    -1.07543    -1.49169     0.01739    -0.00207    -1.39079
  largest force 2.0 meV/Å
```

The last point's cell, positions and forces are:

```
  volume of cell :      594.48
      direct lattice vectors                 reciprocal lattice vectors
     7.567888600 -0.001635100  0.043881000     0.132333405 -0.002068688 -0.033906482
     0.118257300  7.618114800 -0.003247600     0.000177178  0.131252379 -0.025665984
     2.677186400  2.015563700 10.325802000    -0.000562314  0.000050072  0.096980796

 POSITION                                       TOTAL-FORCE (eV/Angst)
 -----------------------------------------------------------------------------------
      1.82368      2.15376      0.76522        -0.000711      0.000238      0.000445
      8.84721      7.47781      9.62518        -0.000304      0.000313      0.000126
      4.39725      4.07507      8.65658        -0.000057      0.000065     -0.000144
      6.21045      5.48031      1.69615         0.000078     -0.000038      0.000016
      7.16182      4.41465      5.42077        -0.000106      0.000094      0.000259
      3.37175      5.26442      5.39178        -0.000155     -0.000091      0.000179
      7.21575      1.45981      1.48873         0.000296      0.000083      0.000100
      3.38515      8.17846      8.65222        -0.000019      0.000011      0.000186
      6.24934      8.10672      4.89659        -0.000106      0.000021     -0.000022
      2.37974      1.56709      4.90581        -0.000152      0.000178     -0.000035
      7.27224      8.94303      8.49985        -0.000016      0.000050      0.000196
      3.44560      0.56413      1.52543         0.000311     -0.000165      0.000263
      7.94364      5.29831      9.04866        -0.000353      0.000352     -0.000024
      2.54038      4.35489      1.41692         0.000084     -0.000189      0.000062
      1.17124      6.69897      3.36798        -0.000172     -0.000001      0.000044
      4.87255      2.98509      3.38328        -0.000124      0.000054     -0.000000
      9.35877      3.19420      7.30208         0.000004      0.000139     -0.000956
      5.62336      6.47169      7.25467         0.001500     -0.001114     -0.000694
 -----------------------------------------------------------------------------------
    total drift:                                0.003523      0.003723     -0.003326
```

Strain 5 reversed is ε₅ = −1.5%.

```
point 1
DAV:  31    -0.340178654151E+03   -0.30974E-06   -0.56462E-06 10695   0.463E-03
   1 F= -.34017865E+03 E0= -.34017865E+03  d E =-.128401E-12  mag=    14.0000
  in kB      -1.21569    -0.78667    -0.99460    -0.36976    -0.09449     2.56590
  largest force 94.2 meV/Å
point 2
DAV:  16    -0.340182072056E+03   -0.52421E-06   -0.54676E-06 10920   0.845E-03
   1 F= -.34018207E+03 E0= -.34018207E+03  d E =-.230148E-39  mag=    14.0000
  in kB      -1.03108    -1.04686    -0.67834    -0.05669     0.00149     1.31457
  largest force 16.7 meV/Å
point 3
DAV:  13    -0.340182014106E+03   -0.73374E-06   -0.72843E-06 10950   0.751E-03
   1 F= -.34018201E+03 E0= -.34018201E+03  d E =-.195275E-36  mag=    14.0000
  in kB      -0.96507    -1.06293    -0.69407    -0.06743     0.02328     1.36548
  largest force 24.9 meV/Å
point 4
DAV:  12    -0.340182101806E+03   -0.59522E-06   -0.61718E-06 10785   0.673E-03
   1 F= -.34018210E+03 E0= -.34018210E+03  d E =-.367133E-36  mag=    14.0000
  in kB      -1.00269    -1.04817    -0.68304    -0.05374     0.00937     1.35899
  largest force 5.9 meV/Å
point 5
DAV:  14    -0.340182087165E+03   -0.70620E-07   -0.81981E-07 10335   0.372E-03
   1 F= -.34018209E+03 E0= -.34018209E+03  d E =-.882508E-36  mag=    14.0000
  in kB      -0.99017    -1.05112    -0.63404    -0.05055     0.01494     1.34084
  largest force 12.9 meV/Å
point 6
DAV:  14    -0.340182112410E+03   -0.14668E-07   -0.28208E-07  8730   0.330E-03
   1 F= -.34018211E+03 E0= -.34018211E+03  d E =-.119932E-35  mag=    14.0000
  in kB      -0.99057    -1.03931    -0.64820    -0.05669     0.01058     1.33812
  largest force 4.6 meV/Å
point 7
DAV:  14    -0.340182121478E+03   -0.12236E-07   -0.10920E-07  8175   0.238E-03
   1 F= -.34018212E+03 E0= -.34018212E+03  d E =-.140903E-35  mag=    14.0000
  in kB      -1.01102    -1.05281    -0.65666    -0.05353     0.00501     1.33055
  largest force 2.9 meV/Å
point 8
DAV:  14    -0.340182121589E+03   -0.63301E-08   -0.60614E-08  7770   0.180E-03
   1 F= -.34018212E+03 E0= -.34018212E+03  d E =-.171944E-35  mag=    14.0000
  in kB      -1.01373    -1.05541    -0.65922    -0.05350     0.00503     1.33041
  largest force 2.5 meV/Å
```

The last point's cell, positions and forces are:

```
  volume of cell :      594.48
      direct lattice vectors                 reciprocal lattice vectors
     7.568081800 -0.001635100 -0.069638800     0.131839667 -0.002068688 -0.031925183
     0.118319300  7.618114800 -0.005022000    -0.000207814  0.131252379 -0.025666214
     2.522591800  2.015563700 10.286803600     0.000892416  0.000050073  0.096983272

 POSITION                                       TOTAL-FORCE (eV/Angst)
 -----------------------------------------------------------------------------------
      1.77793      2.15176      0.74850         0.001268     -0.000214     -0.000141
      8.72046      7.48261      9.49108         0.000058     -0.000002     -0.000424
      4.26340      4.10046      8.60025         0.000208      0.000185      0.000270
      6.17483      5.46674      1.59997         0.000208     -0.000257     -0.000111
      7.07824      4.42894      5.30780         0.000041      0.000071      0.000053
      3.29577      5.24024      5.32827         0.000068     -0.000272      0.000129
      7.17216      1.45905      1.36326        -0.000162     -0.000057      0.000034
      3.25944      8.17561      8.62868         0.000463     -0.000169      0.000193
      6.22090      8.09807      4.79784         0.000509     -0.000059      0.000112
      2.35707      1.55961      4.88759         0.000530     -0.000084      0.000285
      7.14345      8.97199      8.40109         0.000229      0.000455      0.000222
      3.39628      0.54678      1.48977        -0.000270     -0.000439      0.000424
      7.82364      5.30468      8.90479         0.000570      0.000079     -0.000240
      2.49728      4.35379      1.38972        -0.000134     -0.000034      0.000006
      1.12397      6.70187      3.34722         0.000229      0.000020      0.000114
      4.82800      2.97669      3.30838         0.000208     -0.000224      0.000076
      9.24498      3.18013      7.15738        -0.002084     -0.000364     -0.001358
      5.50306      6.48939      7.15767        -0.001939      0.001365      0.000356
 -----------------------------------------------------------------------------------
    total drift:                               -0.001263      0.005746      0.008789
```

Strain 6 is ε₆ = 1.5%.

```
point 1
DAV:  31    -0.340177245871E+03    0.36328E-06   -0.50848E-06 10725   0.618E-03
   1 F= -.34017725E+03 E0= -.34017725E+03  d E =-.282384E-42  mag=    14.0000
  in kB      -1.23347    -1.28970    -1.07898    -3.04221    -0.22315     0.36374
  largest force 96.2 meV/Å
point 2
DAV:  15    -0.340180353306E+03   -0.87383E-06   -0.79643E-06 10965   0.707E-03
   1 F= -.34018035E+03 E0= -.34018035E+03  d E =-.929214E-40  mag=    14.0000
  in kB      -1.39037    -1.38494    -1.18742    -1.83423    -0.11912     0.02918
  largest force 32.2 meV/Å
point 3
DAV:  16    -0.340180131524E+03   -0.46829E-06   -0.46817E-06 10965   0.594E-03
   1 F= -.34018013E+03 E0= -.34018013E+03  d E =-.120311E-38  mag=    14.0000
  in kB      -1.34538    -1.42069    -1.22542    -1.85747    -0.07424     0.04047
  largest force 40.3 meV/Å
point 4
DAV:  15    -0.340180415890E+03   -0.73263E-06   -0.56173E-06 10920   0.629E-03
   1 F= -.34018042E+03 E0= -.34018042E+03  d E =-.123851E-37  mag=    14.0000
  in kB      -1.37922    -1.38190    -1.17953    -1.88808    -0.07973     0.03563
  largest force 13.3 meV/Å
point 5
DAV:  14    -0.340180338910E+03   -0.37607E-06   -0.44314E-06 10860   0.553E-03
   1 F= -.34018034E+03 E0= -.34018034E+03  d E =-.395525E-37  mag=    14.0000
  in kB      -1.35522    -1.41001    -1.20383    -1.93492    -0.04653     0.04478
  largest force 25.1 meV/Å
point 6
DAV:  14    -0.340180426981E+03   -0.12904E-06   -0.12844E-06 10335   0.405E-03
   1 F= -.34018043E+03 E0= -.34018043E+03  d E =-.111439E-36  mag=    14.0000
  in kB      -1.36311    -1.39219    -1.19796    -1.91217    -0.07293     0.03879
  largest force 4.4 meV/Å
point 7
DAV:  14    -0.340180431653E+03   -0.32085E-07   -0.10125E-07  8145   0.226E-03
   1 F= -.34018043E+03 E0= -.34018043E+03  d E =-.216094E-36  mag=    14.0000
  in kB      -1.36037    -1.39609    -1.19998    -1.91900    -0.06515     0.03489
  largest force 5.7 meV/Å
point 8
DAV:  14    -0.340180436754E+03   -0.47172E-07   -0.93667E-08  7860   0.241E-03
   1 F= -.34018044E+03 E0= -.34018044E+03  d E =-.356863E-36  mag=    14.0000
  in kB      -1.37680    -1.40107    -1.21680    -1.91639    -0.07370     0.03426
  largest force 2.6 meV/Å
point 9
DAV:  14    -0.340180436788E+03   -0.55134E-08   -0.51128E-08  7680   0.178E-03
   1 F= -.34018044E+03 E0= -.34018044E+03  d E =-.544458E-36  mag=    14.0000
  in kB      -1.36575    -1.39072    -1.20595    -1.91676    -0.07419     0.03436
  largest force 3.0 meV/Å
```

The last point's cell, positions and forces are:

```
  volume of cell :      594.48
      direct lattice vectors                 reciprocal lattice vectors
     7.567972900  0.055124800 -0.012878900     0.132102053 -0.003059454 -0.032913981
     0.175424200  7.619002000 -0.004134800    -0.000999767  0.131259877 -0.025664655
     2.615005800  2.035062900 10.306302800     0.000164675  0.000048837  0.096976579

 POSITION                                       TOTAL-FORCE (eV/Angst)
 -----------------------------------------------------------------------------------
      1.82124      2.16373      0.75574         0.000211      0.000127     -0.000052
      8.83131      7.54913      9.56095        -0.000644      0.000616     -0.000022
      4.35880      4.12584      8.62847         0.000017      0.000198     -0.000058
      6.24016      5.51414      1.65094         0.000220      0.000036     -0.000032
      7.15408      4.47212      5.35855         0.000009      0.000102     -0.000065
      3.36846      5.27477      5.36955        -0.000264     -0.000004      0.000336
      7.21300      1.51776      1.42354         0.000117      0.000105     -0.000028
      3.37669      8.20482      8.65557        -0.000302      0.000486      0.000167
      6.29327      8.14707      4.85313         0.000092      0.000046     -0.000042
      2.37995      1.58315      4.88616         0.000063      0.000016     -0.000074
      7.26896      9.01915      8.43288        -0.000170      0.000285     -0.000104
      3.43851      0.57218      1.51545         0.000130      0.000122      0.000186
      7.92574      5.36861      8.97992         0.000133      0.000255     -0.000299
      2.54783      4.36825      1.39421         0.000125     -0.000014      0.000091
      1.20090      6.71099      3.35549         0.000191      0.000204     -0.000146
      4.87164      3.02042      3.34487         0.000044      0.000223      0.000124
      9.32962      3.25038      7.23211         0.000787     -0.002321      0.001742
      5.60538      6.52020      7.20606        -0.000759     -0.000481     -0.001726
 -----------------------------------------------------------------------------------
    total drift:                                0.000232      0.005253     -0.001684
```

Strain 6 reversed is ε₆ = −1.5%.

```
point 1
DAV:  33    -0.340177601019E+03    0.17943E-06   -0.14871E-06 12345   0.919E-03
   1 F= -.34017760E+03 E0= -.34017760E+03  d E =-.367953E-13  mag=    14.0000
  in kB      -0.84689    -0.66844    -1.03140     3.00030     0.20403    -0.33744
  largest force 88.2 meV/Å
point 2
DAV:  15    -0.340180696447E+03   -0.83835E-06   -0.80201E-06 11280   0.744E-03
   1 F= -.34018070E+03 E0= -.34018070E+03  d E =-.238289E-12  mag=    14.0000
  in kB      -0.73670    -0.67396    -0.94320     1.75673     0.08685    -0.04095
  largest force 32.2 meV/Å
point 3
DAV:  15    -0.340180494081E+03   -0.76844E-06   -0.74523E-06 11115   0.641E-03
   1 F= -.34018049E+03 E0= -.34018049E+03  d E =-.106181E-10  mag=    14.0000
  in kB      -0.78138    -0.71379    -0.89733     1.82784     0.08965    -0.01154
  largest force 33.7 meV/Å
point 4
DAV:  16    -0.340180763881E+03   -0.59047E-06   -0.47664E-06 10935   0.530E-03
   1 F= -.34018076E+03 E0= -.34018076E+03  d E =-.375349E-42  mag=    14.0000
  in kB      -0.73850    -0.67563    -0.91951     1.83099     0.06001    -0.04672
  largest force 11.2 meV/Å
point 5
DAV:  14    -0.340180696728E+03   -0.50433E-06   -0.48905E-06 10935   0.546E-03
   1 F= -.34018070E+03 E0= -.34018070E+03  d E =-.346852E-39  mag=    14.0000
  in kB      -0.79943    -0.72844    -0.93196     1.87983     0.05560    -0.01899
  largest force 22.1 meV/Å
point 6
DAV:  14    -0.340180774700E+03   -0.21624E-06   -0.21254E-06 10905   0.419E-03
   1 F= -.34018077E+03 E0= -.34018077E+03  d E =-.577109E-38  mag=    14.0000
  in kB      -0.77653    -0.69888    -0.92998     1.85725     0.05486    -0.03709
  largest force 6.3 meV/Å
point 7
DAV:  14    -0.340180751500E+03   -0.62331E-07   -0.55593E-07  9870   0.332E-03
   1 F= -.34018075E+03 E0= -.34018075E+03  d E =-.318245E-36  mag=    14.0000
  in kB      -0.79315    -0.70544    -0.94015     1.87192     0.05003    -0.02765
  largest force 12.7 meV/Å
point 8
DAV:  14    -0.340180771607E+03   -0.18972E-07   -0.16899E-07  8235   0.238E-03
   1 F= -.34018077E+03 E0= -.34018077E+03  d E =-.272167E-35  mag=    14.0000
  in kB      -0.78155    -0.70725    -0.93907     1.86352     0.05833    -0.02984
  largest force 2.6 meV/Å
point 9
DAV:  14    -0.340180771674E+03   -0.82109E-08   -0.57770E-08  7500   0.161E-03
   1 F= -.34018077E+03 E0= -.34018077E+03  d E =-.215766E-34  mag=    14.0000
  in kB      -0.78356    -0.70920    -0.94103     1.86396     0.05851    -0.02963
  largest force 3.1 meV/Å
```

The last point's cell, positions and forces are:

```
  volume of cell :      594.48
      direct lattice vectors                 reciprocal lattice vectors
     7.567997500 -0.058395000 -0.012878900     0.132071019 -0.001078155 -0.032913981
     0.061152400  7.617227600 -0.004134800     0.000969130  0.131259648 -0.025664655
     2.584772400  1.996064500 10.306302800     0.000165427  0.000051313  0.096976579

 POSITION                                       TOTAL-FORCE (eV/Angst)
 -----------------------------------------------------------------------------------
      1.78264      2.14249      0.75621         0.000059     -0.000326     -0.000016
      8.73394      7.41021      9.55623         0.000190     -0.000337     -0.000261
      4.30029      4.04839      8.62685         0.000084     -0.000219      0.000091
      6.14721      5.43245      1.64626        -0.000034     -0.000282     -0.000012
      7.08450      4.37207      5.37092         0.000018     -0.000215      0.000092
      3.29803      5.23071      5.35047        -0.000047     -0.000190      0.000067
      7.17681      1.40304      1.42850        -0.000060     -0.000144      0.000091
      3.26702      8.14601      8.62638         0.000285     -0.000361     -0.000010
      6.17817      8.05804      4.84141         0.000001     -0.000138     -0.000027
      2.35713      1.54431      4.90745         0.000074     -0.000210      0.000156
      7.14657      8.89594      8.46899         0.000129     -0.000280      0.000052
      3.40466      0.53913      1.49924        -0.000088     -0.000113     -0.000074
      7.83838      5.23334      8.97568        -0.000028     -0.000212     -0.000209
      2.49283      4.34088      1.41071         0.000065     -0.000209      0.000070
      1.09578      6.69016      3.35925        -0.000059     -0.000270      0.000108
      4.82970      2.94142      3.34680         0.000050     -0.000273      0.000021
      9.27151      3.12536      7.22635        -0.000344      0.002123     -0.002183
      5.52007      6.44013      7.20588        -0.000294      0.001655      0.002043
 -----------------------------------------------------------------------------------
    total drift:                               -0.002159      0.001597      0.005749
```

### From the stresses to their changes

With a finite basis, VASP's normal stresses carry an offset, which its energies don't, and which falls as one over the volume. It can be read from any strain that changes the volume, provided that both its cells settled and stayed in the same state. Between the two signs, Simpson's rule gives the work per volume as (σ₊ + 4σ₀ + σ₋)·ε/3, and the excess of that over the rise in energy per volume, divided by the change in relative volume, is the offset.

| strain | work (MPa) | rise in energy (MPa) | change in relative volume | offset (GPa) |
| --- | --- | --- | --- | --- |
| 1 | 2.18 | -0.11 | 0.020 | 0.115 |
| 2 | 2.12 | -0.12 | 0.020 | 0.112 |
| 3 | 2.25 | 0.01 | 0.020 | 0.112 |

Their median, 0.112 GPa, times the unstrained volume over the cell's own, is taken off every normal stress from here on. The values span 0.003 GPa. That leaves the unstrained cell with a stress of 0.003 -0.003 0.001 0.000 -0.001 0.002 GPa.

Strain 1. Less the offset, the relaxed stress is 0.375 0.190 0.164 0.000 0.003 0.021 GPa, and the opposite strain's -0.405 -0.209 -0.175 0.000 -0.003 -0.020. Half their difference is 0.390 0.200 0.170 0.000 0.003 0.020 GPa. From the first points, with the atoms clamped, it is 0.595 0.240 0.203 -0.029 -0.010 0.013 GPa. The atoms relaxed away from where the strain put them. Taking half the difference between the two signs, the root mean square and the largest shift of each element are, in mÅ: Zn 9.3 and 10.1; Br 14.0 and 27.9; Ba 6.5 and 8.9; Eu 6.2 and 6.6.

Strain 2. Less the offset, the relaxed stress is 0.191 0.352 0.179 0.000 0.001 0.024 GPa, and the opposite strain's -0.210 -0.376 -0.190 -0.005 -0.001 -0.022. Half their difference is 0.200 0.364 0.185 0.003 0.001 0.023 GPa. From the first points, with the atoms clamped, it is 0.239 0.587 0.214 -0.001 0.017 0.021 GPa. The atoms relaxed away from where the strain put them. Taking half the difference between the two signs, the root mean square and the largest shift of each element are, in mÅ: Zn 9.2 and 10.9; Br 16.4 and 32.8; Ba 8.9 and 10.8; Eu 5.8 and 6.6.

Strain 3. Less the offset, the relaxed stress is 0.164 0.175 0.332 -0.017 0.025 0.012 GPa, and the opposite strain's -0.177 -0.194 -0.336 0.018 -0.029 -0.004. Half their difference is 0.170 0.184 0.334 -0.018 0.027 0.008 GPa. From the first points, with the atoms clamped, it is 0.203 0.215 0.583 -0.002 0.005 0.001 GPa. The atoms relaxed away from where the strain put them. Taking half the difference between the two signs, the root mean square and the largest shift of each element are, in mÅ: Zn 9.5 and 11.3; Br 21.8 and 51.3; Ba 3.3 and 3.6; Eu 14.5 and 16.7.

Strain 4. Less the offset, the relaxed stress is -0.002 0.006 -0.033 0.139 -0.002 0.011 GPa, and the opposite strain's -0.005 -0.006 0.024 -0.144 -0.001 -0.004. Half their difference is 0.002 0.006 -0.028 0.142 0.000 0.008 GPa. From the first points, with the atoms clamped, it is -0.047 -0.004 -0.005 0.274 -0.009 0.021 GPa. The atoms relaxed away from where the strain put them. Taking half the difference between the two signs, the root mean square and the largest shift of each element are, in mÅ: Zn 22.4 and 24.5; Br 19.9 and 27.0; Ba 7.0 and 9.8; Eu 11.2 and 11.7.

Strain 5. Less the offset, the relaxed stress is 0.004 -0.005 0.037 0.000 0.139 -0.002 GPa, and the opposite strain's -0.011 -0.007 -0.046 -0.001 -0.133 0.005. Half their difference is 0.007 0.001 0.042 0.000 0.136 -0.004 GPa. From the first points, with the atoms clamped, it is -0.016 0.024 0.006 -0.009 0.255 -0.035 GPa. The atoms relaxed away from where the strain put them. Taking half the difference between the two signs, the root mean square and the largest shift of each element are, in mÅ: Zn 14.1 and 18.0; Br 16.0 and 27.1; Ba 4.1 and 5.2; Eu 10.6 and 12.7.

Strain 6. Less the offset, the relaxed stress is 0.024 0.027 0.008 0.007 -0.003 0.192 GPa, and the opposite strain's -0.034 -0.041 -0.018 -0.006 0.003 -0.186. Half their difference is 0.029 0.034 0.013 0.007 -0.003 0.189 GPa. From the first points, with the atoms clamped, it is 0.019 0.031 0.002 0.021 -0.035 0.302 GPa. The atoms relaxed away from where the strain put them. Taking half the difference between the two signs, the root mean square and the largest shift of each element are, in mÅ: Zn 6.8 and 8.6; Br 12.0 and 20.5; Ba 3.5 and 3.5; Eu 7.9 and 9.3.

### Checks

The energies give a second estimate of each strain's stiffness, ε·Cε/|ε|², which owes nothing to the stresses. It can be much noisier, since the number of plane waves changes in steps with the cell, and so is only a check against gross errors. The sag is the work done on a cell, by the trapezoid rule, less its rise in energy, as a mean over the two signs. It is near zero if the response is linear, and large if the atoms or electrons fell into another state.

| strain | stiffness from the stresses (GPa) | from the energies (GPa) | mean sag (meV/atom) | largest shift of an atom (mÅ) | largest stress that the fit misses (GPa) |
| --- | --- | --- | --- | --- | --- |
| 1 | 39.0 | 39.3 | -0.003 | 31.0 | 0.001 |
| 2 | 36.4 | 36.4 | 0.000 | 36.1 | 0.001 |
| 3 | 33.4 | 33.3 | 0.002 | 51.7 | 0.001 |
| 4 | 9.4 | 9.6 | -0.003 | 32.0 | 0.001 |
| 5 | 9.1 | 9.2 | -0.002 | 27.3 | 0.001 |
| 6 | 12.6 | 12.5 | 0.001 | 21.1 | 0.001 |

To test the k-mesh, strain 1's relaxed cells were calculated again on a 5×5×4 mesh, without relaxing further. Less the offset, the stress came out, in GPa, as:

```
strain 1          0.3778 0.1920 0.1661 0.0000 0.0028 0.0207
strain 1 reversed -0.4034 -0.2072 -0.1737 -0.0002 -0.0031 -0.0197
```

Divided by the strain's smallest component, 1%, the change in half their difference moves a constant by at most 0.02 GPa.

To test the strain's size, strain 6 was repeated at half of it.

For ε₆ = 0.75%, the points were:

```
point 1
DAV:  30    -0.340183605791E+03   -0.59489E-06   -0.64955E-06 10920   0.717E-03
   1 F= -.34018361E+03 E0= -.34018361E+03  d E =-.271006E-11  mag=    14.0000
  in kB      -1.20688    -1.20643    -1.11351    -1.52954    -0.10995     0.18823
  largest force 47.6 meV/Å
point 2
DAV:  14    -0.340184402882E+03   -0.52217E-06   -0.55266E-06 10875   0.723E-03
   1 F= -.34018440E+03 E0= -.34018440E+03  d E =-.461398E-39  mag=    14.0000
  in kB      -1.27123    -1.26924    -1.17813    -0.92577    -0.04521     0.02297
  largest force 10.9 meV/Å
point 3
DAV:  12    -0.340184392385E+03   -0.60291E-06   -0.59808E-06 10920   0.604E-03
   1 F= -.34018439E+03 E0= -.34018439E+03  d E =-.564541E-38  mag=    14.0000
  in kB      -1.25212    -1.25806    -1.17609    -0.96889    -0.03352     0.02050
  largest force 16.4 meV/Å
point 4
DAV:  11    -0.340184414405E+03   -0.67040E-06   -0.65779E-06 10965   0.748E-03
   1 F= -.34018441E+03 E0= -.34018441E+03  d E =-.467377E-37  mag=    14.0000
  in kB      -1.25753    -1.25025    -1.17251    -0.97716    -0.03020     0.01926
  largest force 7.2 meV/Å
point 5
DAV:  14    -0.340184416350E+03   -0.19152E-07   -0.18035E-07  8820   0.354E-03
   1 F= -.34018442E+03 E0= -.34018442E+03  d E =-.289693E-36  mag=    14.0000
  in kB      -1.26388    -1.26766    -1.17902    -0.96430    -0.02954     0.02444
  largest force 5.2 meV/Å
point 6
DAV:  14    -0.340184419369E+03   -0.34388E-07   -0.11618E-07  8190   0.535E-03
   1 F= -.34018442E+03 E0= -.34018442E+03  d E =-.856791E-36  mag=    14.0000
  in kB      -1.26716    -1.26848    -1.17867    -0.96046    -0.02700     0.02204
  largest force 3.8 meV/Å
point 7
DAV:  14    -0.340184420181E+03   -0.53533E-08   -0.55780E-08  7950   0.176E-03
   1 F= -.34018442E+03 E0= -.34018442E+03  d E =-.161409E-35  mag=    14.0000
  in kB      -1.25321    -1.25617    -1.16808    -0.95753    -0.02454     0.01952
  largest force 3.5 meV/Å
point 8
DAV:  14    -0.340184419823E+03    0.84092E-08   -0.42321E-08  7860   0.174E-03
   1 F= -.34018442E+03 E0= -.34018442E+03  d E =-.281688E-35  mag=    14.0000
  in kB      -1.25024    -1.25060    -1.16704    -0.95907    -0.02914     0.02233
  largest force 2.2 meV/Å
point 9
DAV:  14    -0.340184419869E+03   -0.13260E-08   -0.24209E-08  7650   0.947E-04
   1 F= -.34018442E+03 E0= -.34018442E+03  d E =-.423569E-35  mag=    14.0000
  in kB      -1.25692    -1.25721    -1.17373    -0.95905    -0.02919     0.02240
  largest force 1.8 meV/Å
```

For ε₆ = −0.75%, the points were:

```
point 1
DAV:  30    -0.340183777749E+03   -0.56534E-06   -0.84617E-06 10920   0.555E-03
   1 F= -.34018378E+03 E0= -.34018378E+03  d E =-.728594E-41  mag=    14.0000
  in kB      -1.03409    -0.91497    -1.11649     1.49286     0.10372    -0.16312
  largest force 44.3 meV/Å
point 2
DAV:  13    -0.340184540024E+03   -0.81173E-06   -0.82857E-06 10950   0.779E-03
   1 F= -.34018454E+03 E0= -.34018454E+03  d E =-.297904E-39  mag=    14.0000
  in kB      -0.94586    -0.89410    -1.03922     0.87759     0.05147    -0.01967
  largest force 14.4 meV/Å
point 3
DAV:  13    -0.340184521235E+03   -0.74368E-06   -0.75574E-06 10950   0.642E-03
   1 F= -.34018452E+03 E0= -.34018452E+03  d E =-.277422E-38  mag=    14.0000
  in kB      -0.97429    -0.91675    -1.03430     0.92903     0.04143    -0.00924
  largest force 21.4 meV/Å
point 4
DAV:  12    -0.340184558121E+03   -0.77643E-06   -0.79542E-06 10995   0.639E-03
   1 F= -.34018456E+03 E0= -.34018456E+03  d E =-.585319E-38  mag=    14.0000
  in kB      -0.96584    -0.91052    -1.04708     0.95270     0.03090    -0.01664
  largest force 9.9 meV/Å
point 5
DAV:  14    -0.340184559492E+03   -0.20500E-08   -0.46336E-07  9480   0.353E-03
   1 F= -.34018456E+03 E0= -.34018456E+03  d E =-.522349E-37  mag=    14.0000
  in kB      -0.95230    -0.90074    -1.02754     0.92945     0.04227    -0.01936
  largest force 7.1 meV/Å
point 6
DAV:  14    -0.340184565227E+03   -0.30688E-07   -0.14446E-07  8070   0.360E-03
   1 F= -.34018457E+03 E0= -.34018457E+03  d E =-.233794E-36  mag=    14.0000
  in kB      -0.97609    -0.92888    -1.05262     0.92519     0.03974    -0.01400
  largest force 5.6 meV/Å
point 7
DAV:  14    -0.340184565201E+03    0.12558E-07   -0.85511E-08  7875   0.244E-03
   1 F= -.34018457E+03 E0= -.34018457E+03  d E =-.163492E-35  mag=    14.0000
  in kB      -0.96023    -0.90076    -1.03616     0.92457     0.03357    -0.01398
  largest force 3.9 meV/Å
point 8
DAV:  14    -0.340184566396E+03   -0.56243E-08   -0.47917E-08  7770   0.180E-03
   1 F= -.34018457E+03 E0= -.34018457E+03  d E =-.112817E-34  mag=    14.0000
  in kB      -0.96579    -0.91034    -1.04086     0.92676     0.03825    -0.01726
  largest force 2.7 meV/Å
point 9
DAV:  14    -0.340184566441E+03   -0.23992E-08   -0.26283E-08  7635   0.120E-03
   1 F= -.34018457E+03 E0= -.34018457E+03  d E =-.633936E-34  mag=    14.0000
  in kB      -0.96829    -0.91271    -1.04305     0.92690     0.03834    -0.01715
  largest force 2.3 meV/Å
```

Less the offset, the relaxed stress is 0.013 0.014 0.005 0.003 -0.002 0.096 GPa, and the opposite strain's -0.015 -0.021 -0.008 -0.004 0.002 -0.093. Half their difference is 0.014 0.017 0.007 0.003 -0.002 0.094 GPa. Doubled, that is 0.029 0.034 0.013 0.007 -0.004 0.189 GPa, against the whole strain's 0.029 0.034 0.013 0.007 -0.003 0.189. The difference has a part of 0.0000 GPa that is common to the three normal stresses, and at most 0.0008 GPa besides. The first is read as noise in the pressure, which any strain would have, and over a normal strain of 1% it is 0.00 GPa in a constant. The second holds noise as well as any curvature, and over the whole strain's smallest component, 1.5%, it is 0.05 GPa.

### The tensor

A least-squares fit of a tensor with the crystal's symmetry to all these stresses has 15 to spare. It leaves at most 0.14 GPa unexplained in a constant, and a standard deviation of 0.07 GPa. With the atoms relaxed it is, in GPa:

```
    39.0     20.0     17.0      0.1      0.4      2.0
    20.0     36.4     18.4      0.4      0.1      2.3
    17.0     18.4     33.4     -1.8      2.7      0.9
     0.1      0.4     -1.8      9.4      0.0      0.5
     0.4      0.1      2.7      0.0      9.1     -0.2
     2.0      2.3      0.9      0.5     -0.2     12.6
```

With the atoms clamped it is:

```
    59.5     24.0     20.3     -3.1     -1.1      1.3
    24.0     58.7     21.4     -0.2      1.6      2.1
    20.3     21.4     58.3     -0.3      0.4      0.1
    -3.1     -0.2     -0.3     18.2     -0.6      1.4
    -1.1      1.6      0.4     -0.6     17.0     -2.3
     1.3      2.1      0.1      1.4     -2.3     20.1
```

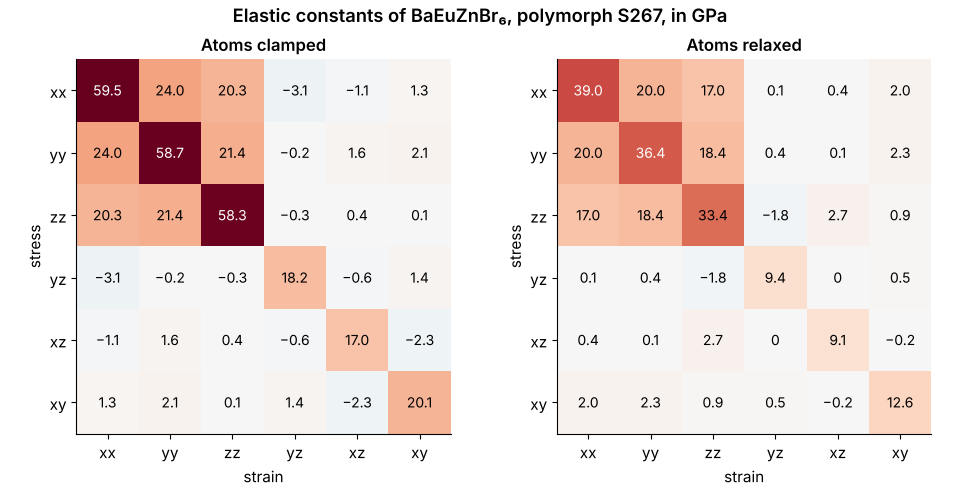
The elastic constants of polymorph S267 in GPa, with the atoms carried along by the strain (left) and after they relax (right). The atoms' own relaxation lowers the six diagonal constants by 34 to 48%.

The error bar of a constant is taken as the root of the summed squares of the fit's scatter, the change with the mesh and the change with the size of the strain, which is √(0.07² + 0.02² + 0.05²) = 0.09 GPa. A constant with an index of 1, 2 or 3 also has the noise in the pressure, which makes √(0.09² + 0.00²) = 0.09 GPa. It covers those alone, as far as the runs here test them. It leaves out the cutoff, the Fourier grids, the limit on forces, the stress left in the unstrained cell, the functional's error and the effect of temperature.

A crystal is mechanically stable if every strain costs energy, which needs all six eigenvalues to be positive in Kelvin's form, where each shear's row and column is multiplied by √2. They are 13.6, 18.0, 18.6, 21.4, 25.6 and 73.9 GPa. It is mechanically stable, since the tensor's least eigenvalue is 13.6 GPa, for a strain in the proportions ε₂ = −0.8, ε₃ = 1, ε₄ = 0.8, ε₅ = −1.17, ε₆ = 0.06. This tests uniform strains only. The atoms relax within each strained cell's own size and symmetry, so an unstable vibration need not show.

### A polycrystal's moduli

The compliance is the tensor's inverse. In 1/TPa it is:

```
   38.45   -15.22   -11.33    -1.77     1.64    -2.39
  -15.22    45.18   -17.82    -4.96     5.68    -4.24
  -11.33   -17.82    47.15     9.95   -13.58     1.12
   -1.77    -4.96     9.95   108.19    -2.96    -3.70
    1.64     5.68   -13.58    -2.96   114.28     1.80
   -2.39    -4.24     1.12    -3.70     1.80    80.58
```

Voigt's bound gives every grain the same strain. With A = C₁₁ + C₂₂ + C₃₃ = 108.9, B = C₁₂ + C₁₃ + C₂₃ = 55.4 and D = C₄₄ + C₅₅ + C₆₆ = 31.1 GPa, the bulk modulus is (A + 2B)/9 = 24.4 GPa and the shear modulus (A − B + 3D)/15 = 9.8 GPa. Reuss's bound gives every grain the same stress. The same sums of the compliance are A′ = 130.79, B′ = -44.37 and D′ = 303.05 per TPa, so the bulk modulus is 1/(A′ + 2B′) = 23.8 GPa and the shear modulus 15/(4A′ − 4B′ + 3D′) = 9.3 GPa.

Hill's means of the two bounds are K = 24.1 GPa and G = 9.6 GPa. Young's modulus is then 9KG/(3K + G) = 25.3 GPa, and Poisson's ratio (3K − 2G)/(6K + 2G) = 0.325. The universal index of anisotropy comes from the ratios of the bounds, as 5 × 9.785/9.318 + 24.417/23.789 − 6 = 0.28, where an isotropic solid has 0.

Pugh's ratio K/G is 2.52. The larger it is, the more easily the crystal shears for its resistance to compression.

### How it depends on direction

Written with four indices, C_ijkl is the entry of Voigt's matrix, and S_ijkl is that of the compliance above, halved for each of its two pairs of indices that is a shear. Along a unit vector n, Young's modulus is 1/(S_ijkl n_i n_j n_k n_l), and the linear compressibility, by which a pressure shortens that direction, is S_ijkk n_i n_j. The shear modulus and Poisson's ratio also depend on a second direction at right angles, so the table has their ranges. The squares of the three sound speeds are the eigenvalues of C_ijkl n_j n_l over the density. The directions are those of the conventional cell.

| direction | Young's modulus (GPa) | linear compressibility (1/TPa) | shear modulus (GPa) | Poisson's ratio | sound speeds (km/s) |
| --- | --- | --- | --- | --- | --- |
| [1 0 0] | 26.0 | 11.91 | 8.7 to 12.4 | 0.29 to 0.40 | 1.39, 1.64, 2.90 |
| [0 1 0] | 22.2 | 12.05 | 9.2 to 12.5 | 0.30 to 0.44 | 1.42, 1.63, 2.81 |
| [0 0 1] | 22.9 | 16.34 | 8.0 to 10.4 | 0.21 to 0.42 | 1.31, 1.51, 2.76 |
| [1 1 0] | 33.2 | 9.27 | 8.8 to 9.2 | 0.18 to 0.51 | 1.38, 1.41, 3.13 |
| [1 −1 0] | 27.1 | 14.78 | 8.4 to 9.2 | 0.19 to 0.41 | 1.37, 1.42, 2.83 |
| [1 0 1] | 25.9 | 11.65 | 8.7 to 12.1 | 0.29 to 0.40 | 1.38, 1.63, 2.90 |
| [1 0 −1] | 17.8 | 19.98 | 9.4 to 10.7 | 0.27 to 0.38 | 1.42, 1.51, 2.53 |
| [0 1 1] | 24.2 | 15.14 | 8.2 to 9.8 | 0.30 to 0.33 | 1.37, 1.45, 2.82 |
| [0 1 −1] | 28.5 | 14.59 | 7.3 to 9.5 | 0.28 to 0.31 | 1.27, 1.43, 2.87 |
| [1 1 1] | 28.1 | 11.18 | 8.8 to 10.1 | 0.26 to 0.42 | 1.38, 1.50, 2.99 |
| [1 1 −1] | 23.2 | 15.82 | 7.3 to 11.4 | 0.27 to 0.36 | 1.25, 1.58, 2.78 |
| [1 −1 1] | 27.6 | 12.45 | 9.1 to 9.8 | 0.22 to 0.43 | 1.43, 1.46, 2.90 |
| [1 −1 −1] | 21.6 | 18.91 | 7.4 to 10.4 | 0.27 to 0.33 | 1.26, 1.50, 2.65 |

Over all directions, given as Cartesian unit vectors, Young's modulus runs from 17.8 GPa along (-0.40, 0.18, 0.90) to 33.4 GPa along (0.75, 0.66, 0.00), and the linear compressibility runs from 9.07 per TPa along (0.77, 0.61, 0.16) to 20.17 per TPa along (-0.43, 0.32, 0.85). The shear modulus runs from 6.9 to 12.7 GPa, and Poisson's ratio from 0.14 to 0.53.

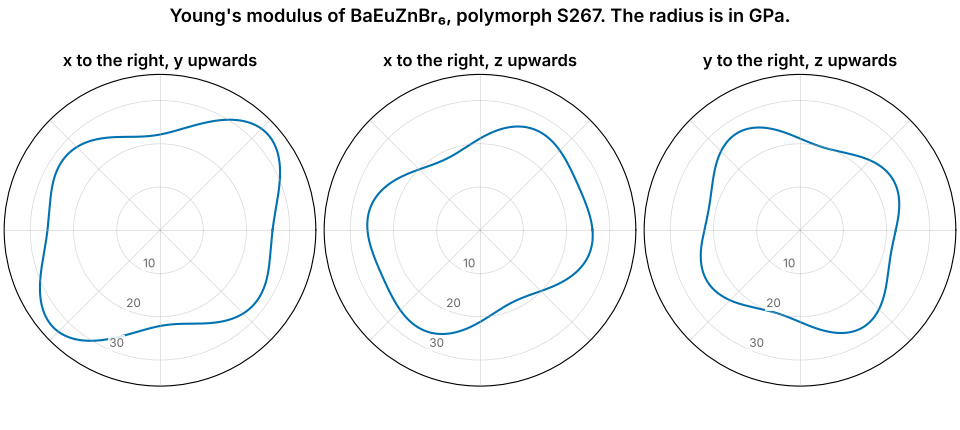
Young's modulus of polymorph S267 along each direction in the three Cartesian planes. An isotropic solid would give three equal circles. Over all directions, in these planes or not, it runs from 17.8 to 33.4 GPa.

### Sound and the Debye temperature

With the standard atomic masses, the cell's 1668.19 u in 594.51 Å³ make a density ρ of 4.659 g/cm³. In a polycrystal the longitudinal speed is √((K + 4G/3)/ρ) = 2.812 km/s and the transverse √(G/ρ) = 1.432 km/s. With these as v_l and v_t, Debye's mean speed is v = [(2/v_t³ + 1/v_l³)/3]^(−1/3) = 1.604 km/s. Averaging the single crystal's own 1/v³ over directions gives 1.596 km/s instead. With 18 atoms in the cell, Debye's wave number is k_D = (6π² N/V)^(1/3) = 1.2148 per Å, and the Debye temperature is ħ k_D v/k_B = 149 K. It governs the lattice's heat capacity at low temperatures, and ignores the optical branches.

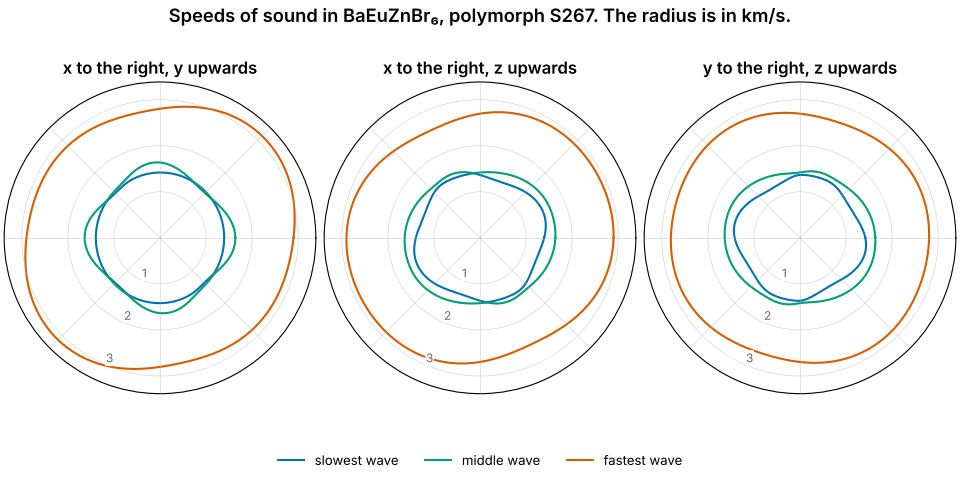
The phase speeds of the three sound waves of polymorph S267 along each direction in the three Cartesian planes. In these planes the slowest falls to 1.23 km/s, and the fastest reaches 3.13 km/s.

For error bars, the working above was repeated on 1,000 tensors. In each, every independent constant was shifted by a Gaussian draw with a standard deviation of 0.09 GPa. The noise in the pressure, 0.00 GPa, was drawn once for all the constants whose indices are both at most 3, and separately for each that has one such index. Half the range that holds the middle 68% of the results gives K = 24.10 ± 0.04 GPa, G = 9.55 ± 0.04 GPa, a Young's modulus of 25.3 ± 0.1 GPa, a Poisson's ratio of 0.325 ± 0.001, a longitudinal speed of 2.812 ± 0.002 km/s, a transverse speed of 1.432 ± 0.003 km/s and a Debye temperature of 148.9 ± 0.3 K. These leave out the uncertainty of Hill's mean itself, which the bounds put within ±0.3 GPa for K and ±0.2 GPa for G.

### Films

A film that is held to a substrate has an equal strain e in its plane and no stress on its faces. Its energy per volume is M e², where M is the plane's biaxial modulus, and its strain along the normal is proportional to e. The tensor gives these for the low-index planes:

| plane | biaxial modulus (GPa) | normal strain over e | energy at a misfit of 2% (meV/atom) |
| --- | --- | --- | --- |
| (1 0 0) | 37.6 | -0.93 | 3.1 |
| (0 1 0) | 32.0 | -1.07 | 2.6 |
| (0 0 1) | 38.3 | -1.10 | 3.2 |
| (1 1 0) | 38.7 | -0.81 | 3.2 |
| (1 0 1) | 33.4 | -0.98 | 2.8 |
| (1 0 −1) | 36.1 | -1.14 | 3.0 |
| (1 −1 0) | 43.4 | -0.89 | 3.6 |
| (0 1 1) | 37.8 | -0.98 | 3.1 |
| (0 1 −1) | 37.1 | -0.96 | 3.1 |
| (1 1 1) | 38.3 | -0.78 | 3.2 |
| (1 1 −1) | 37.6 | -0.95 | 3.1 |
| (1 −1 1) | 40.7 | -0.91 | 3.4 |
| (1 −1 −1) | 43.8 | -0.98 | 3.6 |

### How far to trust it

These are the constants of a perfect crystal at 0 K without vibrations. Warming usually softens a crystal, and pores soften a polycrystal much more. No error bar here covers the functional's own error. The cell has no centre of inversion, so a strain may polarise it. These constants are at zero electric field, and the sound speeds leave out the stiffening that such a polarisation would bring.

## Compression and biaxial strain of BaEuZnBr6, polymorph S267

The elastic constants hold for small strains. These calculations go further, to see how the crystal stiffens under pressure, which of its bonds give way, and what it would cost to hold it to a substrate. They also follow its gap.

### The set-up

The settings and the unstrained structure are those of the elastic constants: VASP with plane waves up to 600 eV and r²SCAN+rVV10 with a Hubbard U of 5.3 eV on Eu's f shell (fitted to HSE06's gap), in a cell of 18 atoms with a 4×4×3 k-mesh. There is no spin–orbit coupling. The spins are in the lowest collinear order that was found for this structure. Normal stresses first have the finite basis's offset taken off, which the strained cells put at 0.112 GPa, with tension positive, times the unstrained volume over the cell's own. The unstrained cell keeps a stress of 0.003 -0.003 0.001 0.000 -0.001 0.002 GPa, with tension positive and in the order xx, yy, zz, yz, xz, xy. All pressures, stresses and energies here are counted from the unstrained cell's. A gap is the least over the k-mesh and the two k-points at which an earlier k-mesh had its band edges, so an edge that moved elsewhere, or to another k-point that was equivalent before the strain, would be missed. That earlier run had no U, so the true gap may be smaller even at rest. The k-points are in the calculated cell's reciprocal vectors. A relaxation starts from a guess in the open learned potential PET-OMat, as far as that stays near the start, and DFT takes it to forces under 10 meV/Å, or 20 after eight points. One that doesn't get there may end by repeating its best geometry. For each point the listings have VASP's last cycle, its energy in eV and its stress, and then the largest force. The stress is in kbar, in the order xx, yy, zz, xy, yz, zx, and is positive in compression, so a tenth of the mean of the first three is a pressure in GPa. The unstrained cell's last point was:

```
DAV:   5    -0.340185841637E+03   -0.15867E-07   -0.24100E-07  8580   0.469E-03
   1 F= -.34018584E+03 E0= -.34018584E+03  d E =-.189993E-33  mag=    14.0000
  in kB      -1.15040    -1.08980    -1.13426    -0.01740    -0.00062     0.01230
```

The levels, in eV, are:

```
on the mesh  k = 0.2500 0.0000 0.3333  spin 1  highest filled 1.5177  lowest empty 4.8881
on the mesh  k = 0.0000 0.0000 0.0000  spin 1  highest filled 1.5168  lowest empty 4.4656
at an edge   k = -0.5000 0.0000 -0.5000  spin 1  highest filled 1.5170  lowest empty 5.1475
at an edge   k = 0.0000 0.0000 0.0000  spin 1  highest filled 1.5169  lowest empty 4.4656
at an edge   k = -0.5000 0.0000 -0.5000  spin 2  highest filled 0.0208  lowest empty 5.3150
at an edge   k = 0.0000 0.0000 0.0000  spin 2  highest filled 0.1645  lowest empty 4.5649
```

The gap is 4.4656 − 1.5177 = 2.9479 eV.

### Under pressure

At each pressure the cell and the atoms relax to the least enthalpy, E + PV. The cell keeps its atoms and whatever symmetry it has, so a transition that needs a larger or less symmetric one would not show. Space groups are those found within 0.01 Å.

At a target of -0.50 GPa the points were:

```
point 1
DAV:  30    -0.340165038228E+03   -0.83288E-06   -0.84204E-06 10740   0.533E-03
   1 F= -.34016504E+03 E0= -.34016504E+03  d E =-.210899E-12  mag=    14.0000
  in kB      -5.93003    -5.89620    -5.93568     0.01456    -0.01947    -0.01798
  largest force 9.3 meV/Å
point 2
DAV:  11    -0.340163995376E+03   -0.86602E-06   -0.61400E-06 11610   0.868E-03
   1 F= -.34016400E+03 E0= -.34016400E+03  d E =-.138731E-40  mag=    14.0000
  in kB      -6.08230    -6.04172    -6.05449    -0.00452    -0.00494     0.00076
  largest force 8.9 meV/Å
```

The last point's cell, positions and forces are:

```
  volume of cell :      608.13
      direct lattice vectors                 reciprocal lattice vectors
     7.618707601 -0.016037134 -0.025404364     0.131144113 -0.001775699 -0.032390847
     0.104608534  7.668071489  0.003167843     0.000189326  0.130418860 -0.025551747
     2.596564092  2.034091728 10.401461872     0.000320247 -0.000044057  0.096069003

 POSITION                                       TOTAL-FORCE (eV/Angst)
 -----------------------------------------------------------------------------------
      1.79432      2.17754      0.77951        -0.001896     -0.000252     -0.001454
      8.82751      7.51325      9.62436        -0.000624      0.001536      0.000758
      4.29966      4.15324      8.73893         0.001106      0.000875     -0.000112
      6.24342      5.47838      1.62665         0.002127     -0.000427      0.000098
      7.14626      4.44769      5.40777        -0.000515      0.000887      0.000304
      3.34013      5.27164      5.40936         0.000411      0.000444     -0.001272
      7.24261      1.46428      1.45944         0.000836      0.000653      0.000128
      3.31384      8.22882      8.70495        -0.001339      0.002195     -0.000148
      6.25658      8.13855      4.89021         0.000767      0.000570     -0.000604
      2.38104      1.57339      4.94474        -0.000001      0.000749     -0.000185
      7.24266      8.99979      8.52886         0.001548      0.003054     -0.002189
      3.41758      0.57134      1.52082         0.000037      0.001091      0.000213
      7.92006      5.33701      9.01919        -0.000439      0.000648      0.000032
      2.52829      4.37150      1.45104        -0.000817     -0.000901      0.002303
      1.13313      6.74933      3.40032         0.000122      0.000832     -0.000116
      4.87614      2.98832      3.37769        -0.000055      0.001247      0.000207
      9.34343      3.19675      7.26809        -0.002911     -0.008130      0.001990
      5.57218      6.51433      7.26109         0.001642     -0.005073      0.000047
 -----------------------------------------------------------------------------------
    total drift:                               -0.009311     -0.012049      0.003545
```

The levels, in eV, are:

```
on the mesh  k = 0.2500 0.0000 0.3333  spin 1  highest filled 1.3100  lowest empty 4.6924
on the mesh  k = 0.0000 0.0000 0.0000  spin 1  highest filled 1.3094  lowest empty 4.2647
at an edge   k = -0.5000 0.0000 -0.5000  spin 1  highest filled 1.3092  lowest empty 4.9792
at an edge   k = 0.0000 0.0000 0.0000  spin 1  highest filled 1.3095  lowest empty 4.2647
at an edge   k = -0.5000 0.0000 -0.5000  spin 2  highest filled -0.1511  lowest empty 5.1319
at an edge   k = 0.0000 0.0000 0.0000  spin 2  highest filled -0.0154  lowest empty 4.3659
```

The gap is 4.2647 − 1.3100 = 2.9547 eV.

At a target of 0.50 GPa the points were:

```
point 1
DAV:  32    -0.340168230305E+03    0.39680E-06   -0.33973E-06  9840   0.495E-03
   1 F= -.34016823E+03 E0= -.34016823E+03  d E =-.243828E-12  mag=    14.0000
  in kB       3.64567     3.70153     3.63484    -0.06860     0.02465     0.02954
  largest force 12.3 meV/Å
point 2
DAV:  10    -0.340167509420E+03   -0.60018E-06   -0.69262E-06 15735   0.114E-02
   1 F= -.34016751E+03 E0= -.34016751E+03  d E =-.103357E-40  mag=    14.0000
  in kB       3.90665     3.97266     3.95532    -0.03460    -0.00091     0.01886
  largest force 11.7 meV/Å
point 3
DAV:  11    -0.340167543399E+03   -0.64345E-06   -0.58315E-06 10905   0.712E-03
   1 F= -.34016754E+03 E0= -.34016754E+03  d E =-.152446E-39  mag=    14.0000
  in kB       3.87099     3.93396     3.89610    -0.00573    -0.00599     0.00928
  largest force 14.8 meV/Å
point 4
DAV:   9    -0.340167917164E+03   -0.32553E-06   -0.88657E-06 13620   0.112E-02
   1 F= -.34016792E+03 E0= -.34016792E+03  d E =-.914249E-39  mag=    14.0000
  in kB       3.80063     3.88068     3.84674    -0.00198     0.00422     0.00381
  largest force 6.0 meV/Å
```

The last point's cell, positions and forces are:

```
  volume of cell :      582.81
      direct lattice vectors                 reciprocal lattice vectors
     7.527434566  0.007185791 -0.001943508     0.132840922 -0.002263360 -0.033400498
     0.126509583  7.575409726 -0.010186286    -0.000132641  0.131973606 -0.025783528
     2.603043327  1.998780325 10.217413922     0.000025136  0.000131141  0.097840066

 POSITION                                       TOTAL-FORCE (eV/Angst)
 -----------------------------------------------------------------------------------
      1.80578      2.13180      0.73790        -0.000719      0.000900     -0.000372
      8.75063      7.44571      9.49182         0.001615     -0.001784     -0.000457
      4.35819      4.02756      8.52702        -0.001367     -0.000424      0.000085
      6.15071      5.46656      1.66450         0.000195     -0.000157     -0.000345
      7.09761      4.39548      5.32446         0.000032     -0.000567      0.000811
      3.32599      5.23774      5.31688        -0.000512     -0.000556      0.000324
      7.15500      1.45288      1.39819        -0.000017     -0.000225     -0.000219
      3.33003      8.13003      8.57666        -0.000561     -0.001260     -0.000354
      6.21019      8.06691      4.80558        -0.000370     -0.000536      0.000389
      2.35139      1.55895      4.84946         0.000079     -0.000474      0.000686
      7.18154      8.91525      8.37662        -0.000694     -0.000853     -0.000278
      3.42304      0.54175      1.49638        -0.000203     -0.000290     -0.000009
      7.85289      5.26625      8.93534         0.000271     -0.000168     -0.000786
      2.51148      4.33980      1.36017        -0.000783     -0.000859      0.000108
      1.15567      6.65832      3.31979        -0.000450     -0.000562      0.000162
      4.82709      2.97309      3.31715        -0.000581     -0.000684      0.000227
      9.26957      3.17723      7.19367         0.004465      0.004060     -0.000002
      5.55602      6.44707      7.15596        -0.000403      0.004437      0.000031
 -----------------------------------------------------------------------------------
    total drift:                                0.010078      0.015111     -0.004547
```

The levels, in eV, are:

```
on the mesh  k = 0.2500 0.0000 0.3333  spin 1  highest filled 1.7041  lowest empty 5.0633
on the mesh  k = 0.0000 0.0000 0.0000  spin 1  highest filled 1.7029  lowest empty 4.6470
at an edge   k = -0.5000 0.0000 -0.5000  spin 1  highest filled 1.7039  lowest empty 5.2944
at an edge   k = 0.0000 0.0000 0.0000  spin 1  highest filled 1.7029  lowest empty 4.6471
at an edge   k = -0.5000 0.0000 -0.5000  spin 2  highest filled 0.1772  lowest empty 5.4721
at an edge   k = 0.0000 0.0000 0.0000  spin 2  highest filled 0.3272  lowest empty 4.7444
```

The gap is 4.6470 − 1.7041 = 2.9429 eV.

At a target of 1.00 GPa the points were:

```
point 1
DAV:  30    -0.340120210983E+03   -0.43331E-06   -0.79934E-06 10920   0.559E-03
   1 F= -.34012021E+03 E0= -.34012021E+03  d E =-.786985E-14  mag=    14.0000
  in kB       8.55012     8.59642     8.56717    -0.17092     0.04420     0.02968
  largest force 14.7 meV/Å
point 2
DAV:  11    -0.340118781011E+03   -0.45022E-06   -0.47084E-06 10920   0.860E-03
   1 F= -.34011878E+03 E0= -.34011878E+03  d E =-.859493E-11  mag=    14.0000
  in kB       8.79673     8.86804     8.80078    -0.01468    -0.00918     0.01646
  largest force 8.0 meV/Å
```

The last point's cell, positions and forces are:

```
  volume of cell :      572.27
      direct lattice vectors                 reciprocal lattice vectors
     7.491640308  0.013370066  0.010909527     0.133535826 -0.002413815 -0.033924600
     0.132155050  7.539403094 -0.016250462    -0.000198907  0.132584164 -0.025896521
     2.609751268  1.982825384 10.131559842    -0.000144109  0.000215257  0.098696478

 POSITION                                       TOTAL-FORCE (eV/Angst)
 -----------------------------------------------------------------------------------
      1.81269      2.11068      0.72184         0.000018      0.000736     -0.000644
      8.72426      7.41551      9.42960        -0.001039     -0.000671     -0.003637
      4.38673      3.97283      8.43097        -0.000329     -0.000295      0.000496
      6.11363      5.45958      1.68120        -0.001728      0.001850     -0.000121
      7.07956      4.37065      5.28693        -0.000739      0.000714     -0.000611
      3.32045      5.22696      5.27587        -0.000673     -0.000502      0.000081
      7.12219      1.44424      1.37555        -0.001386     -0.000131     -0.000512
      3.33824      8.08993      8.51049        -0.000013      0.000256      0.000632
      6.18462      8.03546      4.76709        -0.000523      0.000327     -0.000364
      2.33414      1.55686      4.80307        -0.000214      0.000537     -0.000182
      7.16270      8.87605      8.30426        -0.000948      0.000485     -0.000508
      3.42648      0.52767      1.48609        -0.000562      0.000161      0.001087
      7.82875      5.23580      8.89412        -0.000175     -0.001350      0.000664
      2.50263      4.32542      1.32362        -0.000786      0.000478     -0.000273
      1.16152      6.62256      3.28482        -0.000315      0.000102      0.000607
      4.80644      2.96467      3.29068        -0.000202      0.000475      0.000022
      9.24434      3.16915      7.16031         0.007901     -0.000562      0.000755
      5.55248      6.41636      7.10947         0.001715     -0.002611      0.002508
 -----------------------------------------------------------------------------------
    total drift:                                0.018193     -0.003561      0.001798
```

The levels, in eV, are:

```
on the mesh  k = 0.2500 0.0000 0.3333  spin 1  highest filled 1.8787  lowest empty 5.2285
on the mesh  k = 0.0000 0.0000 0.0000  spin 1  highest filled 1.8770  lowest empty 4.8191
at an edge   k = -0.5000 0.0000 -0.5000  spin 1  highest filled 1.8788  lowest empty 5.4290
at an edge   k = 0.0000 0.0000 0.0000  spin 1  highest filled 1.8769  lowest empty 4.8190
at an edge   k = -0.5000 0.0000 -0.5000  spin 2  highest filled 0.3255  lowest empty 5.6136
at an edge   k = 0.0000 0.0000 0.0000  spin 2  highest filled 0.4814  lowest empty 4.9145
```

The gap is 4.8190 − 1.8788 = 2.9402 eV.

At a target of 1.50 GPa the points were:

```
point 1
DAV:  30    -0.340046799748E+03   -0.60816E-06   -0.87836E-06 10920   0.561E-03
   1 F= -.34004680E+03 E0= -.34004680E+03  d E =-.801559E-21  mag=    14.0000
  in kB      13.47106    13.51693    13.48125    -0.20159     0.03558     0.06193
  largest force 18.6 meV/Å
point 2
DAV:  11    -0.340044717901E+03   -0.80219E-06   -0.76486E-06 11520   0.105E-02
   1 F= -.34004472E+03 E0= -.34004472E+03  d E =-.544651E-14  mag=    14.0000
  in kB      13.77268    13.82554    13.77670    -0.01429    -0.01257     0.01448
  largest force 8.8 meV/Å
```

The last point's cell, positions and forces are:

```
  volume of cell :      562.72
      direct lattice vectors                 reciprocal lattice vectors
     7.461444833  0.016783104  0.023135097     0.134134783 -0.002518326 -0.034450548
     0.135101002  7.509899320 -0.022949752    -0.000218722  0.133082053 -0.026001533
     2.616766626  1.966836215 10.044725169    -0.000309440  0.000309860  0.099574679

 POSITION                                       TOTAL-FORCE (eV/Angst)
 -----------------------------------------------------------------------------------
      1.81406      2.09095      0.70835        -0.001027      0.001654     -0.000402
      8.70203      7.38976      9.36117        -0.002155      0.000497     -0.003348
      4.41726      3.92111      8.33576         0.000035     -0.000484      0.000708
      6.07941      5.45363      1.69393        -0.002127      0.003196     -0.000908
      7.06628      4.34643      5.24841        -0.000710      0.001122     -0.001042
      3.31673      5.21886      5.23400        -0.000468     -0.000795      0.000060
      7.09089      1.43054      1.35229        -0.000882      0.000715     -0.001261
      3.34719      8.05543      8.44224         0.000497      0.000405     -0.000358
      6.15872      8.00712      4.72680        -0.000484      0.000194     -0.000942
      2.31736      1.55606      4.75622         0.000080      0.000686     -0.000504
      7.14940      8.84164      8.22690        -0.000050      0.000332     -0.001082
      3.42659      0.51426      1.47556         0.000029      0.000236      0.000799
      7.80982      5.20842      8.84873         0.000885     -0.001698      0.000874
      2.49140      4.31074      1.29204        -0.001088      0.001134     -0.000881
      1.16426      6.59194      3.25086         0.000356      0.000255      0.000634
      4.78895      2.95578      3.26314        -0.000161      0.000858     -0.000015
      9.22834      3.16152      7.12577         0.006171     -0.001659      0.006099
      5.55104      6.38749      7.06200         0.001098     -0.006648      0.001570
 -----------------------------------------------------------------------------------
    total drift:                                0.002032     -0.006225      0.004048
```

The levels, in eV, are:

```
on the mesh  k = 0.2500 0.0000 0.3333  spin 1  highest filled 2.0409  lowest empty 5.3848
on the mesh  k = 0.0000 0.0000 0.0000  spin 1  highest filled 2.0388  lowest empty 4.9827
at an edge   k = -0.5000 0.0000 -0.5000  spin 1  highest filled 2.0414  lowest empty 5.5534
at an edge   k = 0.0000 0.0000 0.0000  spin 1  highest filled 2.0388  lowest empty 4.9827
at an edge   k = -0.5000 0.0000 -0.5000  spin 2  highest filled 0.4682  lowest empty 5.7426
at an edge   k = 0.0000 0.0000 0.0000  spin 2  highest filled 0.6291  lowest empty 5.0760
```

The gap is 4.9827 − 2.0414 = 2.9413 eV.

At a target of 3.00 GPa the points were:

```
point 1
DAV:  31    -0.339699209786E+03    0.32455E-06   -0.51194E-06 10875   0.501E-03
   1 F= -.33969921E+03 E0= -.33969921E+03  d E =-.313159E-18  mag=    14.0000
  in kB      28.24322    28.37718    28.25312    -0.34546     0.04207    -0.00568
  largest force 40.2 meV/Å
point 2
DAV:  15    -0.339697953316E+03   -0.42863E-06   -0.48914E-06 11355   0.801E-03
   1 F= -.33969795E+03 E0= -.33969795E+03  d E =-.588163E-17  mag=    14.0000
  in kB      28.67241    28.74037    28.58818    -0.03892    -0.07587    -0.02246
  largest force 12.5 meV/Å
point 3
DAV:  12    -0.339692600684E+03   -0.58360E-06   -0.56967E-06 11790   0.915E-03
   1 F= -.33969260E+03 E0= -.33969260E+03  d E =-.123584E-15  mag=    14.0000
  in kB      28.78047    28.82200    28.73894    -0.02255    -0.02355     0.00651
  largest force 11.5 meV/Å
point 4
DAV:  11    -0.339692920838E+03   -0.56156E-06   -0.56483E-06 10995   0.697E-03
   1 F= -.33969292E+03 E0= -.33969292E+03  d E =-.273977E-15  mag=    14.0000
  in kB      28.77296    28.82236    28.78757    -0.02768    -0.00272     0.00180
  largest force 10.5 meV/Å
point 5
DAV:   9    -0.339692858242E+03   -0.76326E-06   -0.69780E-06 12150   0.849E-03
   1 F= -.33969286E+03 E0= -.33969286E+03  d E =-.599142E-15  mag=    14.0000
  in kB      28.71843    28.79050    28.73743    -0.02209    -0.00543    -0.00253
  largest force 6.4 meV/Å
```

The last point's cell, positions and forces are:

```
  volume of cell :      537.43
      direct lattice vectors                 reciprocal lattice vectors
     7.402480767  0.007237467  0.065245596     0.135413249 -0.002518858 -0.036412256
     0.124531729  7.471865569 -0.053754563     0.000101022  0.133644591 -0.026286192
     2.650884594  1.911007756  9.726157548    -0.000907829  0.000755525  0.102914510

 POSITION                                       TOTAL-FORCE (eV/Angst)
 -----------------------------------------------------------------------------------
      1.82145      2.03011      0.65751         0.000891      0.000205     -0.000721
      8.68628      7.32251      9.09745         0.001833     -0.002801      0.000767
      4.55187      3.75009      7.98082        -0.000000     -0.000587      0.000103
      5.96805      5.46896      1.73032         0.001195     -0.001047     -0.000550
      7.05539      4.28226      5.10182         0.000601     -0.000009      0.000324
      3.30352      5.22066      5.07486         0.000201      0.000446      0.000031
      7.02521      1.36772      1.25972        -0.000114      0.000287      0.000596
      3.38746      7.98990      8.17399        -0.000257      0.000129     -0.000754
      6.06365      7.95356      4.56822        -0.000133      0.000115      0.000128
      2.25522      1.57280      4.58854         0.000239      0.001484      0.000467
      7.16230      8.74268      7.92362         0.001044     -0.000537      0.000492
      3.42646      0.46902      1.43263        -0.000194      0.000576      0.000328
      7.77857      5.14234      8.66835         0.000223      0.000046      0.000220
      2.43049      4.26875      1.20459         0.000399      0.000254      0.000226
      1.15136      6.54756      3.12906         0.000001      0.000060     -0.000190
      4.74806      2.92828      3.15907         0.000250      0.000157      0.000118
      9.22736      3.14266      7.00745        -0.002951      0.000516     -0.005655
      5.55831      6.31114      6.88079        -0.003226      0.000705      0.004070
 -----------------------------------------------------------------------------------
    total drift:                               -0.003386     -0.004620     -0.005468
```

The levels, in eV, are:

```
on the mesh  k = 0.5000 0.0000 0.3333  spin 1  highest filled 2.4925  lowest empty 5.8758
on the mesh  k = 0.0000 0.0000 0.0000  spin 1  highest filled 2.4872  lowest empty 5.4576
at an edge   k = -0.5000 0.0000 -0.5000  spin 1  highest filled 2.4929  lowest empty 5.8825
at an edge   k = 0.0000 0.0000 0.0000  spin 1  highest filled 2.4872  lowest empty 5.4576
at an edge   k = -0.5000 0.0000 -0.5000  spin 2  highest filled 0.8956  lowest empty 6.0825
at an edge   k = 0.0000 0.0000 0.0000  spin 2  highest filled 1.0797  lowest empty 5.5392
```

The gap is 5.4576 − 2.4929 = 2.9647 eV.

Together, the points are:

| pressure (GPa) | volume (Å³/atom) | energy (meV/atom) | a, b, c (Å) | space group | gap (eV) | cell's moment (μB) | largest atom's moment (μB) | Ba–Br (Å) | Eu–Br (Å) | Zn–Br (Å) |
| --- | --- | --- | --- | --- | --- | --- | --- | --- | --- | --- |
| -0.496 | 33.785 | 1.21 | 7.6188, 7.6688, 10.9119 | P1 | 2.955 | 14.00 | 6.94 | 3.3388 | 3.1406 | 2.4154 |
| 0.000 | 33.029 | 0.00 | 7.5680, 7.6190, 10.8186 | P1 | 2.948 | 14.00 | 6.93 | 3.3186 | 3.1226 | 2.4096 |
| 0.499 | 32.379 | 1.00 | 7.5274, 7.5765, 10.7316 | P1 | 2.943 | 14.00 | 6.93 | 3.3011 | 3.1062 | 2.4042 |
| 0.999 | 31.793 | 3.73 | 7.4917, 7.5406, 10.6485 | P1 | 2.940 | 14.00 | 6.93 | 3.2854 | 3.0911 | 2.3991 |
| 1.498 | 31.262 | 7.84 | 7.4615, 7.5111, 10.5647 | P1 | 2.941 | 14.00 | 6.93 | 3.2714 | 3.0773 | 2.3943 |
| 2.999 | 29.857 | 27.39 | 7.4028, 7.4731, 10.2605 | P1 | 2.965 | 14.00 | 6.92 | 3.2393 | 3.0432 | 2.3809 |

By 3.00 GPa the crystal's lengths have changed by -3.31% on average, and its mean bond lengths by -2.39% for Ba–Br, -2.54% for Eu–Br and -1.19% for Zn–Br. The columns of bonds follow the same pairs of atoms at every pressure, those that at rest are within 1.2 times an atom's nearest distance and under 1 Å longer than the sum of the covalent radii, or else under 1.1 times that sum, counting only a cation's distances to anions.

The Birch–Murnaghan equation of third order is P = (3K/2)(x⁷ − x⁵)[1 + (3/4)(K′ − 4)(x² − 1)], with x = (V₀/V)^(1/3). With V₀ held at 33.029 Å³/atom, a fit to 6 points gives K = 24.0 ± 0.3 GPa and K′ = 4.25 ± 0.30, where the error bars are the standard errors of the fit. It returns the pressures -0.518 0.000 0.498 0.993 1.483 3.005 GPa, and misses none by more than 0.022. The same equation fitted to the energies, with V₀ free, gives V₀ = 33.034 Å³/atom, K = 23.9 GPa and K′ = 4.44. A single crystal under pressure has the same stress everywhere, so K should equal Reuss's bound from the elastic tensor, which is 23.8 GPa.

The parabola through the three points nearest to zero pressure gives the gap a slope of -11.9 ± 1.2 meV/GPa. Against the logarithm of the volume the slope, which is the gap's deformation potential, is +0.27 ± 0.05 eV. The error bar is the largest change as further points join the fit.

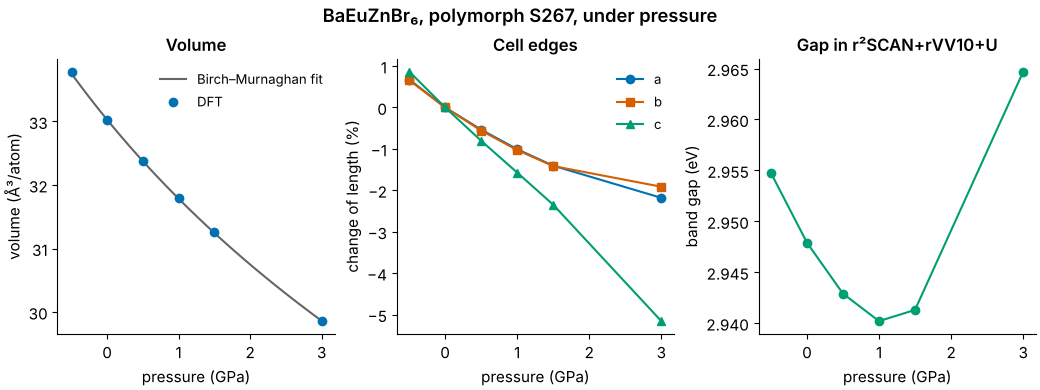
The volume of polymorph S267 against pressure (left), and the change in its cell's edges (middle) and its gap in DFT (right). That is the conventional P1 cell of these runs, whose a, b and c at rest are 7.57, 7.62 and 10.82 Å. At 3.00 GPa the volume is 9.6% smaller than at rest.

### As a strained film

The (0 0 1) planes are the lattice's most widely spaced, with the normal (0.00, 0.00, 1.00), and are the one orientation tried for a film. That plane is stretched or squeezed equally in all directions, as a substrate would hold it, with a positive misfit for a stretch, while the atoms, the thickness and the tilt of the cell's third axis relax. The cell is bulk crystal, with no surface or interface.

At a misfit of -3.0% the points were:

```
point 1
DAV:  30    -0.340044439779E+03   -0.48036E-06   -0.83869E-06 10920   0.555E-03
   1 F= -.34004444E+03 E0= -.34004444E+03  d E =-.164240E-19  mag=    14.0000
  in kB      12.32023    10.61764    -1.96651     0.74990     0.00269     0.07144
  largest force 34.0 meV/Å
point 2
DAV:  14    -0.340045739082E+03   -0.67030E-06   -0.74592E-06 11535   0.888E-03
   1 F= -.34004574E+03 E0= -.34004574E+03  d E =-.699376E-17  mag=    14.0000
  in kB      12.75235    11.04979    -1.17545     0.83513    -0.00865    -0.05438
  largest force 11.7 meV/Å
point 3
DAV:  10    -0.340045800652E+03   -0.78843E-06   -0.71494E-06 10965   0.760E-03
   1 F= -.34004580E+03 E0= -.34004580E+03  d E =-.227426E-15  mag=    14.0000
  in kB      12.83626    11.11509    -1.08161     0.83897    -0.02185    -0.02322
  largest force 18.6 meV/Å
point 4
DAV:  12    -0.340045841814E+03   -0.56428E-06   -0.51214E-06 10920   0.675E-03
   1 F= -.34004584E+03 E0= -.34004584E+03  d E =-.112689E-15  mag=    14.0000
  in kB      12.83019    11.13147    -1.11979     0.85225    -0.00455    -0.00423
  largest force 11.4 meV/Å
point 5
DAV:   8    -0.340045874844E+03   -0.72583E-06   -0.85685E-06 14460   0.100E-02
   1 F= -.34004587E+03 E0= -.34004587E+03  d E =-.142842E-15  mag=    14.0000
  in kB      12.76914    11.08703    -1.15140     0.84659     0.00931    -0.05837
  largest force 10.7 meV/Å
point 6
DAV:  10    -0.340045863845E+03   -0.48349E-06   -0.43424E-06 10965   0.647E-03
   1 F= -.34004586E+03 E0= -.34004586E+03  d E =-.136986E-15  mag=    14.0000
  in kB      12.78257    11.10089    -1.19760     0.83210    -0.03463     0.00069
  largest force 10.7 meV/Å
point 7
DAV:   9    -0.340045877931E+03   -0.81787E-06   -0.67409E-06 12690   0.102E-02
   1 F= -.34004588E+03 E0= -.34004588E+03  d E =-.116917E-15  mag=    14.0000
  in kB      12.77504    11.10674    -1.19134     0.84383    -0.04364    -0.00527
  largest force 5.5 meV/Å
```

The last point's cell, positions and forces are:

```
  volume of cell :      577.30
      direct lattice vectors                 reciprocal lattice vectors
     7.340915190 -0.001591601 -0.037824700     0.136060381 -0.001987507 -0.031437707
     0.114774672  7.389575659  0.029564900    -0.000101897  0.135429271 -0.025474491
     2.487133042  2.002810663 10.637533826     0.000484084 -0.000383466  0.093965767

 POSITION                                       TOTAL-FORCE (eV/Angst)
 -----------------------------------------------------------------------------------
      1.73492      2.12090      0.76625        -0.001574      0.000909     -0.000302
      8.46196      7.27360      9.87662         0.002442     -0.001254     -0.000320
      4.10201      4.06454      8.97602        -0.001216      0.000057     -0.000093
      6.04183      5.28889      1.63083         0.000891     -0.000477      0.000755
      6.88836      4.29796      5.53325        -0.000568      0.000152     -0.000383
      3.22336      5.11250      5.57150        -0.000259     -0.000743     -0.000224
      6.93484      1.43904      1.49218         0.000194      0.000655     -0.000050
      3.19674      7.96049      8.92085        -0.001966     -0.000856      0.000984
      6.08780      7.91711      5.05559         0.001230      0.000356     -0.000181
      2.31931      1.50047      5.06469         0.000979     -0.000984      0.001448
      6.88532      8.76209      8.78415        -0.002225     -0.000156     -0.000291
      3.34063      0.53881      1.56403         0.000488      0.000157      0.000569
      7.60562      5.10666      9.24953        -0.000013      0.000210     -0.000598
      2.46693      4.30560      1.41866        -0.000615     -0.000264      0.000297
      1.10796      6.50022      3.48642        -0.000466     -0.000287      0.000159
      4.68822      2.93695      3.45103        -0.000182      0.000213      0.000100
      9.00281      3.07019      7.40350         0.002001      0.001906     -0.004796
      5.39671      6.32114      7.41836         0.000860      0.000405      0.002926
 -----------------------------------------------------------------------------------
    total drift:                                0.006580     -0.000505      0.009704
```

The levels, in eV, are:

```
on the mesh  k = 0.2500 0.0000 0.3333  spin 1  highest filled 1.8013  lowest empty 5.0416
on the mesh  k = 0.0000 0.0000 0.0000  spin 1  highest filled 1.7995  lowest empty 4.6335
at an edge   k = -0.5000 0.0000 -0.5000  spin 1  highest filled 1.8019  lowest empty 5.3433
at an edge   k = 0.0000 0.0000 0.0000  spin 1  highest filled 1.7994  lowest empty 4.6335
at an edge   k = -0.5000 0.0000 -0.5000  spin 2  highest filled 0.2121  lowest empty 5.4884
at an edge   k = 0.0000 0.0000 0.0000  spin 2  highest filled 0.4217  lowest empty 4.7343
```

The gap is 4.6335 − 1.8019 = 2.8316 eV.

At a misfit of -1.5% the points were:

```
point 1
DAV:  30    -0.340151805939E+03   -0.53443E-06   -0.82763E-06 10920   0.524E-03
   1 F= -.34015181E+03 E0= -.34015181E+03  d E =-.360111E-14  mag=    14.0000
  in kB       5.14971     4.36696    -1.53004     0.41670     0.00936     0.05636
  largest force 17.2 meV/Å
point 2
DAV:  11    -0.340152256689E+03   -0.49182E-06   -0.75162E-06 12735   0.938E-03
   1 F= -.34015226E+03 E0= -.34015226E+03  d E =-.441900E-12  mag=    14.0000
  in kB       5.35531     4.52927    -1.17771     0.38922     0.01199    -0.01427
  largest force 9.6 meV/Å
```

The last point's cell, positions and forces are:

```
  volume of cell :      586.20
      direct lattice vectors                 reciprocal lattice vectors
     7.454442686 -0.001616105 -0.026683489     0.134032702 -0.002026628 -0.032140758
     0.116541224  7.503849506  0.012844150    -0.000062574  0.133309647 -0.025555105
     2.542044814  2.009050455 10.474100732     0.000341534 -0.000168638  0.095423047

 POSITION                                       TOTAL-FORCE (eV/Angst)
 -----------------------------------------------------------------------------------
      1.76324      2.14172      0.76344         0.005503     -0.001562     -0.002277
      8.62784      7.36978      9.71538        -0.004309      0.005615     -0.000009
      4.21234      4.07903      8.80596         0.000769      0.001026     -0.000322
      6.11574      5.38130      1.63691         0.001886     -0.001058     -0.000778
      7.00347      4.35943      5.44908        -0.001933      0.001311     -0.000920
      3.27814      5.18198      5.46676        -0.001006     -0.000359     -0.000575
      7.06095      1.45043      1.45994        -0.000066      0.000472      0.000523
      3.26312      8.06896      8.78267        -0.005594      0.003576     -0.000589
      6.16107      8.01056      4.95212         0.000796      0.000393     -0.001514
      2.34340      1.53018      4.98107         0.000091      0.000272     -0.001233
      7.04928      8.85702      8.61956        -0.004899     -0.001585      0.000491
      3.37743      0.54988      1.53421         0.000143     -0.000221      0.000672
      7.74287      5.20006      9.11359        -0.000322      0.000468     -0.001024
      2.49287      4.33323      1.41301        -0.000432      0.000693     -0.000069
      1.12663      6.60060      3.42237        -0.000491      0.000625      0.000018
      4.76819      2.95917      3.39903        -0.000296      0.000359     -0.000704
      9.15115      3.12698      7.31491         0.005098     -0.004432      0.002313
      5.47944      6.40125      7.31234         0.005062     -0.005593      0.005997
 -----------------------------------------------------------------------------------
    total drift:                                0.008888     -0.008217      0.006483
```

The levels, in eV, are:

```
on the mesh  k = 0.2500 0.0000 0.3333  spin 1  highest filled 1.6556  lowest empty 4.9582
on the mesh  k = 0.0000 0.0000 0.0000  spin 1  highest filled 1.6543  lowest empty 4.5459
at an edge   k = -0.5000 0.0000 -0.5000  spin 1  highest filled 1.6552  lowest empty 5.2369
at an edge   k = 0.0000 0.0000 0.0000  spin 1  highest filled 1.6541  lowest empty 4.5458
at an edge   k = -0.5000 0.0000 -0.5000  spin 2  highest filled 0.0778  lowest empty 5.3939
at an edge   k = 0.0000 0.0000 0.0000  spin 2  highest filled 0.2604  lowest empty 4.6452
```

The gap is 4.5458 − 1.6556 = 2.8902 eV.

At a misfit of +1.5% the points were:

```
point 1
DAV:  30    -0.340154911425E+03   -0.46831E-06   -0.69889E-06 10920   0.496E-03
   1 F= -.34015491E+03 E0= -.34015491E+03  d E =-.312414E-12  mag=    14.0000
  in kB      -6.64703    -5.99945    -0.70750    -0.55868     0.01946    -0.08074
  largest force 18.4 meV/Å
point 2
DAV:  15    -0.340155305188E+03   -0.52700E-06   -0.24695E-06 10920   0.654E-03
   1 F= -.34015531E+03 E0= -.34015531E+03  d E =-.232079E-40  mag=    14.0000
  in kB      -6.80397    -6.19550    -1.13823    -0.50127     0.00902     0.04262
  largest force 7.9 meV/Å
```

The last point's cell, positions and forces are:

```
  volume of cell :      602.37
      direct lattice vectors                 reciprocal lattice vectors
     7.681522525 -0.001654246  0.001592166     0.130189061 -0.002103604 -0.033716819
     0.120043280  7.732380661 -0.018908797     0.000033193  0.129262572 -0.025840040
     2.658062745  2.025750619 10.137057056    -0.000020386  0.000241446  0.098605056

 POSITION                                       TOTAL-FORCE (eV/Angst)
 -----------------------------------------------------------------------------------
      1.84273      2.16691      0.74180        -0.003367     -0.000816      0.003762
      8.94730      7.58021      9.40305         0.001846      0.002440     -0.000417
      4.45163      4.09056      8.44287         0.000132     -0.000671      0.001359
      6.27042      5.56898      1.66188         0.000931     -0.000812     -0.000615
      7.23528      4.48838      5.28369         0.000494     -0.000332     -0.001061
      3.38314      5.33270      5.25716        -0.000245     -0.000963     -0.001206
      7.33114      1.47694      1.39195        -0.000581     -0.000750     -0.001014
      3.38683      8.27861      8.50139         0.004895     -0.003839     -0.000593
      6.30174      8.19807      4.74413        -0.000476     -0.000473      0.000069
      2.38535      1.60742      4.81083         0.000385      0.000665     -0.000575
      7.37684      9.05144      8.28222         0.001374      0.004225      0.001134
      3.46577      0.56549      1.48178        -0.001285      0.000772     -0.000909
      8.02066      5.39777      8.84898         0.000126     -0.000318      0.001240
      2.54516      4.37877      1.38607         0.001171      0.000170     -0.001521
      1.16481      6.80669      3.29258         0.000351     -0.001053      0.002466
      4.92757      3.01027      3.29503         0.000449     -0.000127     -0.000023
      9.45133      3.25036      7.14973        -0.002089      0.006141     -0.004570
      5.64890      6.55874      7.10253        -0.004112     -0.004257      0.002477
 -----------------------------------------------------------------------------------
    total drift:                                0.008621     -0.000313     -0.001085
```

The levels, in eV, are:

```
on the mesh  k = 0.2500 0.0000 0.3333  spin 1  highest filled 1.3896  lowest empty 4.8173
on the mesh  k = 0.0000 0.0000 0.0000  spin 1  highest filled 1.3888  lowest empty 4.3846
at an edge   k = -0.5000 0.0000 -0.5000  spin 1  highest filled 1.3893  lowest empty 5.0555
at an edge   k = 0.0000 0.0000 0.0000  spin 1  highest filled 1.3889  lowest empty 4.3846
at an edge   k = -0.5000 0.0000 -0.5000  spin 2  highest filled -0.0170  lowest empty 5.2259
at an edge   k = 0.0000 0.0000 0.0000  spin 2  highest filled 0.1228  lowest empty 4.4837
```

The gap is 4.3846 − 1.3896 = 2.9950 eV.

At a misfit of +3.0% the points were:

```
point 1
DAV:  31    -0.340067373788E+03   -0.15652E-06   -0.52619E-06 11895   0.820E-03
   1 F= -.34006737E+03 E0= -.34006737E+03  d E =-.143998E-11  mag=    14.0000
  in kB     -11.25797   -10.10750    -0.37535    -1.22067     0.05481    -0.22490
  largest force 39.2 meV/Å
point 2
DAV:  18    -0.340068622274E+03   -0.54108E-06   -0.61251E-06 11310   0.808E-03
   1 F= -.34006862E+03 E0= -.34006862E+03  d E =-.446407E-11  mag=    14.0000
  in kB     -11.87855   -10.71352    -1.09328    -1.01342     0.00687     0.10610
  largest force 19.0 meV/Å
point 3
DAV:  16    -0.340069068672E+03   -0.55904E-06   -0.60069E-06 10920   0.681E-03
   1 F= -.34006907E+03 E0= -.34006907E+03  d E =-.111887E-35  mag=    14.0000
  in kB     -11.80191   -10.63324    -1.17893    -1.08354    -0.00910     0.04853
  largest force 14.8 meV/Å
point 4
DAV:  13    -0.340069084483E+03   -0.63797E-06   -0.62366E-06 10920   0.568E-03
   1 F= -.34006908E+03 E0= -.34006908E+03  d E =-.223498E-34  mag=    14.0000
  in kB     -11.81295   -10.65632    -1.10860    -1.06174     0.00287     0.02589
  largest force 17.7 meV/Å
point 5
DAV:  12    -0.340069083778E+03   -0.72487E-06   -0.71776E-06 10890   0.625E-03
   1 F= -.34006908E+03 E0= -.34006908E+03  d E =-.461598E-33  mag=    14.0000
  in kB     -11.78895   -10.63003    -1.08639    -1.08822     0.01410     0.03180
  largest force 14.6 meV/Å
point 6
DAV:  11    -0.340069100085E+03   -0.67416E-06   -0.66996E-06 10920   0.719E-03
   1 F= -.34006910E+03 E0= -.34006910E+03  d E =-.585072E-32  mag=    14.0000
  in kB     -11.79800   -10.62046    -1.11374    -1.06902     0.00202     0.04028
  largest force 12.4 meV/Å
point 7
DAV:   9    -0.340069095000E+03   -0.84249E-06   -0.75890E-06 10905   0.951E-03
   1 F= -.34006910E+03 E0= -.34006910E+03  d E =-.524668E-32  mag=    14.0000
  in kB     -11.80602   -10.63160    -1.11827    -1.07221     0.00845     0.03418
  largest force 9.1 meV/Å
```

The last point's cell, positions and forces are:

```
  volume of cell :      609.42
      direct lattice vectors                 reciprocal lattice vectors
     7.795037166 -0.001651610  0.016960878     0.128361531 -0.002138247 -0.034575884
     0.121820781  7.846629145 -0.032997870     0.000083694  0.127332345 -0.026065732
     2.717001093  2.037245539  9.960765824    -0.000218293  0.000425466  0.100366412

 POSITION                                       TOTAL-FORCE (eV/Angst)
 -----------------------------------------------------------------------------------
      1.87440      2.18018      0.72863         0.001319      0.000002     -0.000044
      9.11120      7.69305      9.24109        -0.000618     -0.000206      0.000770
      4.57404      4.08995      8.25118         0.000513      0.000735      0.000327
      6.35109      5.66062      1.67515         0.000095     -0.000089      0.000189
      7.35356      4.55442      5.19802         0.000381      0.000106      0.000509
      3.43499      5.41438      5.14795         0.000072     -0.000131      0.000337
      7.45891      1.48530      1.34770         0.000278     -0.000381      0.000342
      3.46109      8.37111      8.36115         0.000509      0.000851      0.000058
      6.37175      8.29772      4.64654         0.000006     -0.000152      0.000632
      2.40627      1.65143      4.72725         0.000285     -0.000201     -0.000247
      7.55478      9.16039      8.10938         0.000329     -0.000253      0.000565
      3.50177      0.57335      1.45499        -0.000400     -0.000083      0.000009
      8.15988      5.50369      8.71574         0.000990     -0.000859      0.000364
      2.56883      4.39909      1.36433         0.000525      0.000145     -0.000386
      1.17941      6.91227      3.22941         0.000454      0.000012      0.000421
      5.00368      3.03669      3.23936         0.000439      0.000027      0.000316
      9.60473      3.32328      7.06618        -0.002295      0.004790      0.003277
      5.73429      6.63310      6.99851        -0.002882     -0.004314     -0.007439
 -----------------------------------------------------------------------------------
    total drift:                               -0.005822      0.014564     -0.003711
```

The levels, in eV, are:

```
on the mesh  k = 0.2500 0.0000 0.3333  spin 1  highest filled 1.2744  lowest empty 4.7566
on the mesh  k = 0.0000 0.0000 0.0000  spin 1  highest filled 1.2741  lowest empty 4.3113
at an edge   k = -0.5000 0.0000 -0.5000  spin 1  highest filled 1.2742  lowest empty 4.9755
at an edge   k = 0.0000 0.0000 0.0000  spin 1  highest filled 1.2741  lowest empty 4.3113
at an edge   k = -0.5000 0.0000 -0.5000  spin 2  highest filled -0.0300  lowest empty 5.1400
at an edge   k = 0.0000 0.0000 0.0000  spin 2  highest filled 0.1143  lowest empty 4.4103
```

The gap is 4.3113 − 1.2744 = 3.0369 eV.

The stress that the unstrained cell keeps does work on any strain, which would favour one sign. So the strain energy is the energy less V₀ σ₀:ε, where ε is the whole strain of the relaxed cell. Together, the points are:

| misfit (%) | energy (meV/atom) | strain energy (meV/atom) | from the elastic tensor (meV/atom) | mean tension in the plane (GPa) | strain along the normal (%) | space group | gap (eV) | cell's moment (μB) | largest atom's moment (μB) |
| --- | --- | --- | --- | --- | --- | --- | --- | --- | --- |
| -3.0 | 7.78 | 7.76 | 7.10 | -1.309 | 3.20 | P1 | 2.832 | 14.00 | 6.93 |
| -1.5 | 1.87 | 1.86 | 1.78 | -0.608 | 1.63 | P1 | 2.890 | 14.00 | 6.93 |
| 0.0 | 0.00 | 0.00 | 0.00 | 0.000 | 0.00 | P1 | 2.948 | 14.00 | 6.93 |
| 1.5 | 1.70 | 1.70 | 1.78 | 0.539 | -1.65 | P1 | 2.995 | 14.00 | 6.94 |
| 3.0 | 6.49 | 6.50 | 7.10 | 1.013 | -3.38 | P1 | 3.037 | 14.00 | 6.94 |

The elastic tensor gives this plane a biaxial modulus M of 38.3 GPa, an energy of M e² per volume, and a strain along the normal of -1.10 e. The strain energies depart from that as the response stops being linear.

A strain can split a band edge or change which band it is, so the gap's slope is given for each side, from the unstrained point and the nearest other. For each 1% by which the misfit rises it is +38.5 ± 0.3 meV when squeezed and +31 ± 2 meV when stretched. The error bar is the change when the further point is used instead.

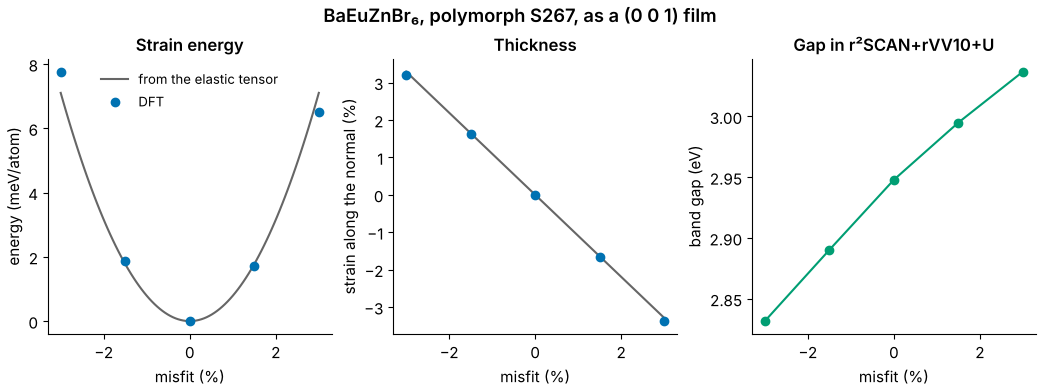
The strain energy of polymorph S267 when its (0 0 1) plane is stretched or squeezed equally in all directions (left), and its strain along the normal (middle) and its gap in DFT (right). The grey lines are what the elastic tensor predicts.

### How far to trust it

The error bars are those of the fits, and leave out the functional's error and the effect of temperature. These runs follow this polymorph alone, in its own cell and symmetry, so they would miss most transitions. A U was fitted to HSE06's gap or a share of it, and is held fixed under strain, so the gap at rest is no independent result, and only its changes are.

## Ideal strength of BaEuZnBr6, polymorph S267

The ideal strength is the highest stress that a perfect crystal bears before it gives way. A real one fails at its flaws far sooner, but the ideal strength sets the limit, and shows which bonds go first and whether shear or tension is the easier way to fail.

The settings and the unstrained structure are those of the elastic constants: VASP with plane waves up to 600 eV and r²SCAN+rVV10 with a Hubbard U of 5.3 eV on Eu's f shell (fitted to HSE06's gap), in a cell of 18 atoms with a 4×4×3 k-mesh. There is no spin–orbit coupling. The spins are in the lowest collinear order that was found for this structure. A load is applied in steps, each to the last one's relaxed cell. One strain is imposed, and the other five and the atoms relax until those stresses match the unstrained cell's, to forces under 10 meV/Å, or 20 after eight points. A relaxation starts from a guess in the open learned potential PET-OMat, where that stays near the start. That guess could break a bond too soon, so where the stress falls by over 3% straight after its highest, the step is done again without it. A load ends once its stress has fallen by about 2% from its highest, or after twelve steps, or at a step that doesn't settle. So only the first peak is found, which may be a slip or a change of structure rather than a fracture. The first pull is across the most widely spaced planes. The shear slides the most widely spaced planes along their shortest repeat, in one sense only. The cell keeps whatever symmetry the load leaves it, so a weaker way of failing that breaks that symmetry, or needs a larger cell, would be missed. The numbers of k-points and of points in the Fourier grids stay as they were, so along a stretch the k-mesh gets finer and the grids coarser.

For each point the listings have VASP's last cycle, its energy in eV and its stress, and then the largest force. The stress is in kbar, in the order xx, yy, zz, xy, yz, zx, and is positive in compression. In the tables it is multiplied by −0.1 and resolved on the load. It is the true stress, and the strain is the engineering one. Normal stresses first have the finite basis's offset taken off, which is 0.112 GPa, with tension positive, times the unstrained volume over the cell's own. The unstrained cell keeps a stress of 0.003 -0.003 0.001 0.000 -0.001 0.002 GPa, with tension positive and in the order xx, yy, zz, yz, xz, xy. Indices are the conventional cell's, and Cartesian directions refer to the frame that has x along a and y in the plane of a and b. The unstrained cell's last point was:

```
DAV:   5    -0.340185841637E+03   -0.15867E-07   -0.24100E-07  8580   0.469E-03
   1 F= -.34018584E+03 E0= -.34018584E+03  d E =-.189993E-33  mag=    14.0000
  in kB      -1.15040    -1.08980    -1.13426    -0.01740    -0.00062     0.01230
```

Gaps are followed on the k-mesh alone, whose points are in the calculated cell's reciprocal vectors, so the true one may be smaller.

The levels, in eV, are:

```
on the mesh  k = 0.2500 0.0000 0.3333  spin 1  highest filled 1.5177  lowest empty 4.8881
on the mesh  k = 0.0000 0.0000 0.0000  spin 1  highest filled 1.5168  lowest empty 4.4656
```

The gap is 4.4656 − 1.5177 = 2.9479 eV.

### The pull across (0 0 1)

In Cartesian axes the pull is along (0.00, 0.00, 1.00). Each step adds a strain of 3% to the last cell.

Step 1:

```
point 1
DAV:  30    -0.340148213934E+03   -0.26035E-06   -0.82390E-06 10785   0.559E-03
   1 F= -.34014821E+03 E0= -.34014821E+03  d E =-.325761E-13  mag=    14.0000
  in kB      -0.87160    -0.83808    -7.80456     0.01691    -0.01301     0.05524
  largest force 21.2 meV/Å
point 2
DAV:  13    -0.340148723616E+03   -0.76648E-06   -0.66461E-06 11850   0.732E-03
   1 F= -.34014872E+03 E0= -.34014872E+03  d E =-.359669E-12  mag=    14.0000
  in kB      -1.11074    -1.06516    -8.01174    -0.01524     0.00882    -0.02333
  largest force 12.5 meV/Å
point 3
DAV:  12    -0.340148732225E+03   -0.59321E-06   -0.59532E-06 10920   0.762E-03
   1 F= -.34014873E+03 E0= -.34014873E+03  d E =-.160403E-11  mag=    14.0000
  in kB      -1.17197    -1.10009    -8.00524    -0.01404    -0.00627    -0.00438
  largest force 17.8 meV/Å
point 4
DAV:  11    -0.340148755505E+03   -0.84579E-06   -0.80804E-06 10920   0.703E-03
   1 F= -.34014876E+03 E0= -.34014876E+03  d E =-.753022E-11  mag=    14.0000
  in kB      -1.16851    -1.10567    -7.99467    -0.01568    -0.00471     0.00331
  largest force 5.5 meV/Å
```

The last point's cell, positions and forces are:

```
  volume of cell :      601.65
      direct lattice vectors                 reciprocal lattice vectors
     7.517485919 -0.006321014 -0.041697470     0.132847163 -0.001897936 -0.031448637
     0.112817240  7.535401493  0.021805200    -0.000029124  0.132780806 -0.025379237
     2.541347800  2.029059644 10.612854782     0.000522011 -0.000280269  0.094153938

 POSITION                                       TOTAL-FORCE (eV/Angst)
 -----------------------------------------------------------------------------------
      1.76613      2.16411      0.78503        -0.001219      0.000328     -0.000635
      8.67842      7.40247      9.82156         0.001773     -0.001944     -0.000326
      4.18848      4.14596      8.95940        -0.001727     -0.000702     -0.000520
      6.18807      5.37879      1.61204        -0.002164      0.001474      0.000909
      7.04802      4.38351      5.51594        -0.000489      0.000082      0.000345
      3.29698      5.19097      5.54332        -0.000769      0.000305     -0.000227
      7.13102      1.46582      1.50199        -0.000896      0.000518     -0.000065
      3.25025      8.10775      8.87872         0.001523     -0.001404      0.001158
      6.20676      8.03689      5.01889        -0.000593      0.000258      0.000303
      2.36682      1.53916      5.04834        -0.001014      0.000339      0.001380
      7.09335      8.89360      8.72790         0.001442      0.001100     -0.000659
      3.38218      0.56672      1.55867        -0.000595      0.000242     -0.000002
      7.79189      5.23263      9.18891        -0.001341     -0.000208      0.000241
      2.51190      4.34618      1.47199        -0.001117      0.000035      0.000174
      1.12129      6.63547      3.48309        -0.000787      0.000399     -0.000226
      4.80714      2.96785      3.44376        -0.000918      0.000158      0.000488
      9.21481      3.13795      7.38137         0.005134      0.000225     -0.001961
      5.50127      6.42745      7.39574         0.003758     -0.001205     -0.000377
 -----------------------------------------------------------------------------------
    total drift:                                0.013053     -0.000402     -0.010486
```

The levels, in eV, are:

```
on the mesh  k = 0.2500 0.0000 0.3333  spin 1  highest filled 1.4106  lowest empty 4.7221
on the mesh  k = 0.0000 0.0000 0.0000  spin 1  highest filled 1.4103  lowest empty 4.3032
```

The gap is 4.3032 − 1.4106 = 2.8926 eV.

Step 2:

```
point 1
DAV:  30    -0.340027805023E+03   -0.85028E-06   -0.86150E-06 10920   0.607E-03
   1 F= -.34002781E+03 E0= -.34002781E+03  d E =-.937897E-15  mag=    14.0000
  in kB      -0.91611    -0.79403   -15.72144     0.06804    -0.09831     0.05211
  largest force 18.8 meV/Å
point 2
DAV:  15    -0.340028283736E+03   -0.56666E-06   -0.33088E-06 10995   0.650E-03
   1 F= -.34002828E+03 E0= -.34002828E+03  d E =-.557401E-11  mag=    14.0000
  in kB      -1.06432    -1.03534   -15.80740    -0.01792     0.00621    -0.02952
  largest force 8.6 meV/Å
```

The last point's cell, positions and forces are:

```
  volume of cell :      609.68
      direct lattice vectors                 reciprocal lattice vectors
     7.466667654 -0.022983982 -0.067338864     0.133652504 -0.001510670 -0.030093327
     0.095365179  7.464176541  0.048844266     0.000186392  0.134135220 -0.025115316
     2.484166068  2.043120708 10.930281382     0.000822568 -0.000608718  0.091415788

 POSITION                                       TOTAL-FORCE (eV/Angst)
 -----------------------------------------------------------------------------------
      1.72397      2.17470      0.82229         0.001076     -0.001885      0.000901
      8.57674      7.32766     10.09424         0.000784     -0.000288     -0.001189
      4.06796      4.18730      9.30509         0.000848      0.001299     -0.001238
      6.15948      5.29478      1.57332         0.001590     -0.000637      0.000712
      6.97463      4.33737      5.68090        -0.000128      0.000362      0.000265
      3.25317      5.14124      5.73423        -0.000882     -0.000989     -0.000409
      7.05822      1.45934      1.57738         0.000520      0.001024      0.000464
      3.18659      8.04541      9.12810        -0.004950      0.003058     -0.002198
      6.14392      7.96226      5.18765         0.001590      0.001149     -0.000500
      2.34805      1.52374      5.20756        -0.000065     -0.000235     -0.002874
      6.99081      8.82715      8.99398        -0.004793     -0.004346      0.001908
      3.33693      0.57700      1.61899         0.000217      0.000203      0.000911
      7.70202      5.16769      9.40903         0.001018      0.000331     -0.000689
      2.48638      4.33602      1.55866        -0.001119     -0.000186     -0.000171
      1.07582      6.58358      3.61449         0.000185      0.000456     -0.000407
      4.75872      2.95249      3.54997        -0.000552     -0.000448     -0.000807
      9.14025      3.09112      7.55235        -0.002266      0.000367      0.000211
      5.43206      6.36999      7.59783         0.006927      0.000765      0.005111
 -----------------------------------------------------------------------------------
    total drift:                               -0.009298      0.008544      0.009377
```

The levels, in eV, are:

```
on the mesh  k = 0.2500 0.0000 0.3333  spin 1  highest filled 1.2934  lowest empty 4.5396
on the mesh  k = 0.0000 0.0000 0.0000  spin 1  highest filled 1.2929  lowest empty 4.1218
```

The gap is 4.1218 − 1.2934 = 2.8284 eV.

Step 3:

```
point 1
DAV:  30    -0.339814619195E+03   -0.58730E-06   -0.67037E-06 10920   0.517E-03
   1 F= -.33981462E+03 E0= -.33981462E+03  d E =-.426034E-13  mag=    14.0000
  in kB      -0.64849    -0.58737   -23.68109     0.03948    -0.07633     0.00918
  largest force 24.5 meV/Å
point 2
DAV:  30    -0.339814619195E+03   -0.58726E-06   -0.67037E-06 10920   0.517E-03
   1 F= -.33981462E+03 E0= -.33981462E+03  d E =-.426034E-13  mag=    14.0000
  in kB      -0.64849    -0.58737   -23.68109     0.03948    -0.07633     0.00918
  largest force 24.5 meV/Å
point 3
DAV:  15    -0.339815398952E+03   -0.49051E-06   -0.34902E-06 10920   0.690E-03
   1 F= -.33981540E+03 E0= -.33981540E+03  d E =-.162574E-41  mag=    14.0000
  in kB      -1.07680    -1.01170   -23.84707    -0.03679     0.01820    -0.04600
  largest force 7.1 meV/Å
```

The last point's cell, positions and forces are:

```
  volume of cell :      619.12
      direct lattice vectors                 reciprocal lattice vectors
     7.423994955 -0.049049570 -0.087037234     0.134353286 -0.000954267 -0.028896580
     0.068692031  7.401499529  0.074956848     0.000603125  0.135353655 -0.024833538
     2.436203524  2.054878382 11.259154022     0.001034583 -0.000908482  0.088758566

 POSITION                                       TOTAL-FORCE (eV/Angst)
 -----------------------------------------------------------------------------------
      1.69315      2.16908      0.86204        -0.001719      0.002948      0.003947
      8.49639      7.24858     10.37147        -0.000935      0.005055      0.002327
      3.97361      4.21505      9.66627         0.001570     -0.001007      0.000033
      6.13102      5.21461      1.52530        -0.000419      0.000882      0.001736
      6.90178      4.28621      5.86636         0.001588     -0.001020     -0.000183
      3.20563      5.10797      5.94081         0.000170      0.000125      0.001291
      6.99969      1.44472      1.66702         0.000272      0.000042      0.000763
      3.12516      7.99420      9.36348        -0.002631      0.001040     -0.000768
      6.05859      7.87964      5.35632         0.000212      0.001393      0.000743
      2.30816      1.52992      5.35939         0.000781     -0.001175      0.000475
      6.90095      8.74979      9.26122        -0.000339     -0.001697     -0.001670
      3.29973      0.57808      1.69708        -0.000950      0.001677      0.000111
      7.62820      5.09897      9.64030         0.001480      0.000483     -0.000772
      2.45123      4.31450      1.66673         0.000145     -0.000583      0.001094
      1.01892      6.54087      3.75463         0.000231      0.000294     -0.001144
      4.71294      2.93534      3.66575        -0.000007     -0.000500     -0.001154
      9.08136      3.04839      7.74056        -0.000746     -0.006910     -0.001424
      5.37344      6.31005      7.81892         0.001297     -0.001044     -0.005404
 -----------------------------------------------------------------------------------
    total drift:                                0.007753     -0.009878     -0.005766
```

The levels, in eV, are:

```
on the mesh  k = 0.5000 0.0000 0.3333  spin 1  highest filled 1.1587  lowest empty 4.6466
on the mesh  k = 0.0000 0.0000 0.0000  spin 1  highest filled 1.1567  lowest empty 3.9185
```

The gap is 3.9185 − 1.1587 = 2.7598 eV.

Step 4:

```
point 1
DAV:  30    -0.339509290810E+03   -0.57862E-06   -0.71429E-06 10920   0.557E-03
   1 F= -.33950929E+03 E0= -.33950929E+03  d E =-.268142E-40  mag=    14.0000
  in kB      -0.51380    -0.41689   -30.93331     0.02708    -0.09207    -0.02195
  largest force 20.3 meV/Å
point 2
DAV:  15    -0.339510188071E+03   -0.61681E-06   -0.56725E-06 11070   0.757E-03
   1 F= -.33951019E+03 E0= -.33951019E+03  d E =-.514709E-33  mag=    14.0000
  in kB      -1.07628    -1.01657   -31.00936    -0.02264     0.00772    -0.03419
  largest force 7.4 meV/Å
```

The last point's cell, positions and forces are:

```
  volume of cell :      630.27
      direct lattice vectors                 reciprocal lattice vectors
     7.390184661 -0.081716918 -0.106868907     0.134910468 -0.000267490 -0.027743064
     0.035594067  7.349505836  0.102227050     0.001152911  0.136399762 -0.024571609
     2.389194056  2.069179703 11.598351171     0.001232923 -0.001204683  0.086180096

 POSITION                                       TOTAL-FORCE (eV/Angst)
 -----------------------------------------------------------------------------------
      1.64817      2.18321      0.92198         0.001238     -0.001960      0.003030
      8.41696      7.18390     10.64112         0.004942     -0.001089      0.000806
      3.89363      4.23691     10.05813         0.002022      0.000808     -0.000277
      6.10038      5.14971      1.45187         0.000418     -0.000153     -0.000496
      6.83785      4.22488      6.05680         0.000598      0.000045      0.000300
      3.15942      5.07855      6.15927        -0.001256     -0.001324      0.001308
      6.94296      1.43126      1.77771         0.001619      0.001188      0.000057
      3.06172      7.94689      9.58632        -0.001757      0.001729     -0.001926
      5.96681      7.78702      5.52232        -0.000301      0.000441      0.001053
      2.27011      1.53420      5.52162        -0.000049     -0.001178      0.000417
      6.81637      8.67769      9.50615        -0.000803     -0.003558     -0.000412
      3.25335      0.59154      1.78717        -0.000185      0.000110      0.001303
      7.56774      5.03748      9.86197         0.002303     -0.000995     -0.002018
      2.41436      4.30119      1.80700        -0.001920     -0.000937      0.001106
      0.96080      6.51253      3.90373         0.001286     -0.000518     -0.000840
      4.66971      2.90911      3.79553        -0.001302      0.000763     -0.001272
      9.03579      3.00333      7.93855        -0.006860      0.001520     -0.002333
      5.31856      6.24333      8.04612         0.000007      0.005110      0.000192
 -----------------------------------------------------------------------------------
    total drift:                               -0.013037      0.001163      0.004834
```

The levels, in eV, are:

```
on the mesh  k = 0.5000 0.0000 0.3333  spin 1  highest filled 1.0083  lowest empty 4.4647
on the mesh  k = 0.0000 0.0000 0.0000  spin 1  highest filled 1.0043  lowest empty 3.6966
```

The gap is 3.6966 − 1.0083 = 2.6883 eV.

Step 5:

```
point 1
DAV:  30    -0.339128580763E+03   -0.70107E-06   -0.85330E-06 10920   0.582E-03
   1 F= -.33912858E+03 E0= -.33912858E+03  d E =-.603191E-11  mag=    14.0000
  in kB      -0.40304    -0.44167   -34.96751    -0.04620    -0.06781    -0.16918
  largest force 16.7 meV/Å
point 2
DAV:  18    -0.339129710958E+03   -0.72531E-06   -0.72127E-06 11190   0.754E-03
   1 F= -.33912971E+03 E0= -.33912971E+03  d E =-.948231E-28  mag=    14.0000
  in kB      -1.07698    -0.96766   -35.26550    -0.00566     0.00936    -0.03090
  largest force 12.6 meV/Å
point 3
DAV:  15    -0.339129965921E+03   -0.79566E-06   -0.65054E-06 10950   0.712E-03
   1 F= -.33912997E+03 E0= -.33912997E+03  d E =-.345201E-24  mag=    14.0000
  in kB      -1.16429    -1.09624   -35.01191    -0.01350    -0.03003    -0.00382
  largest force 21.2 meV/Å
point 4
DAV:  15    -0.339130140670E+03   -0.75906E-06   -0.50445E-06 10920   0.612E-03
   1 F= -.33913014E+03 E0= -.33913014E+03  d E =-.266945E-22  mag=    14.0000
  in kB      -1.14384    -1.10614   -34.94381    -0.01180    -0.03041     0.02128
  largest force 19.0 meV/Å
point 5
DAV:  11    -0.339130161750E+03   -0.88964E-06   -0.76575E-06 10920   0.797E-03
   1 F= -.33913016E+03 E0= -.33913016E+03  d E =-.583383E-22  mag=    14.0000
  in kB      -1.08848    -1.02612   -34.89357    -0.01409    -0.02708    -0.00077
  largest force 9.5 meV/Å
```

The last point's cell, positions and forces are:

```
  volume of cell :      644.24
      direct lattice vectors                 reciprocal lattice vectors
     7.367040619 -0.111632312 -0.126128819     0.135287885  0.000278877 -0.026637759
     0.005134405  7.317039962  0.102680408     0.001668445  0.137000133 -0.023802164
     2.346813862  2.045927361 11.940420667     0.001414723 -0.001175173  0.083672448

 POSITION                                       TOTAL-FORCE (eV/Angst)
 -----------------------------------------------------------------------------------
      1.61938      2.20279      1.00544        -0.001648     -0.000304      0.001217
      8.37850      7.11359     10.83900        -0.001269     -0.000325     -0.001146
      3.82304      4.25147     10.48890        -0.000418     -0.000185     -0.000010
      6.11622      5.12963      1.28451        -0.000102      0.001214     -0.000742
      6.77533      4.14516      6.22644        -0.001233     -0.000838      0.000253
      3.10364      5.02505      6.37874        -0.000803     -0.000968     -0.000474
      6.91187      1.45523      1.94461        -0.000860      0.000397      0.000313
      3.01470      7.90427      9.72903         0.000446     -0.000310      0.000035
      5.87178      7.67048      5.67121        -0.001248     -0.000813     -0.000872
      2.21700      1.49691      5.69474        -0.001208     -0.000797      0.000570
      6.74918      8.59156      9.69247        -0.000969     -0.000595     -0.000436
      3.20616      0.59207      1.89829        -0.001318     -0.000733     -0.000164
      7.52313      4.96850     10.03352        -0.000775      0.000388      0.000426
      2.41039      4.28289      1.98917         0.000105     -0.000470     -0.000484
      0.89755      6.48498      4.02368        -0.000659     -0.000082     -0.000101
      4.61002      2.84379      3.97431        -0.001078     -0.001242      0.000345
      8.97833      2.94225      8.12253         0.006944      0.004784      0.004395
      5.26461      6.16141      8.25615         0.006093      0.000879     -0.003125
 -----------------------------------------------------------------------------------
    total drift:                                0.021724      0.013128      0.000721
```

The levels, in eV, are:

```
on the mesh  k = 0.5000 0.0000 0.0000  spin 1  highest filled 0.8353  lowest empty 4.0738
on the mesh  k = 0.0000 0.0000 0.0000  spin 1  highest filled 0.8333  lowest empty 3.4696
```

The gap is 3.4696 − 0.8353 = 2.6343 eV.

Step 6:

```
point 1
DAV:  30    -0.338636190237E+03   -0.57977E-06   -0.82501E-06 14325   0.871E-03
   1 F= -.33863619E+03 E0= -.33863619E+03  d E =-.851302E-37  mag=    14.0000
  in kB      -5.09882    -5.24515   -48.51745    -0.09144    -0.01558    -0.22263
  largest force 423.5 meV/Å
point 2
DAV:  20    -0.338707200365E+03   -0.70461E-06   -0.61473E-06 11655   0.756E-03
   1 F= -.33870720E+03 E0= -.33870720E+03  d E =-.647474E-23  mag=    14.0000
  in kB      -1.00654    -1.06290   -37.87073     0.06784    -0.09761    -0.01020
  largest force 169.1 meV/Å
point 3
DAV:  22    -0.338732406320E+03   -0.57757E-06   -0.33220E-06 11385   0.809E-03
   1 F= -.33873241E+03 E0= -.33873241E+03  d E =-.547053E-17  mag=    14.0000
  in kB      -0.51562    -0.44658   -33.09464    -0.00245    -0.07141    -0.18729
  largest force 35.2 meV/Å
point 4
DAV:  20    -0.338743287334E+03   -0.60413E-06   -0.70824E-06 10995   0.786E-03
   1 F= -.33874329E+03 E0= -.33874329E+03  d E =-.154253E-15  mag=    14.0000
  in kB      -1.02319    -0.95693   -31.04365    -0.02341    -0.18757    -0.17314
  largest force 48.2 meV/Å
point 5
DAV:  20    -0.338757967942E+03   -0.59217E-06   -0.54468E-06 10935   0.716E-03
   1 F= -.33875797E+03 E0= -.33875797E+03  d E =-.400880E-19  mag=    14.0000
  in kB      -1.75929    -1.93997   -29.64641     0.04215    -0.26658     0.03250
  largest force 107.2 meV/Å
point 6
DAV:  20    -0.338767390059E+03   -0.54843E-06   -0.68666E-06 10980   0.830E-03
   1 F= -.33876739E+03 E0= -.33876739E+03  d E =-.251290E-17  mag=    14.0000
  in kB      -2.44319    -2.81069   -28.09957     0.28135    -0.30416     0.71802
  largest force 221.6 meV/Å
point 7
DAV:  20    -0.338789351279E+03   -0.89828E-06   -0.87699E-06 11745   0.868E-03
   1 F= -.33878935E+03 E0= -.33878935E+03  d E =-.322244E-42  mag=    14.0000
  in kB      -2.10364    -2.32373   -26.55621    -0.05024     0.04541    -0.05577
  largest force 79.1 meV/Å
point 8
DAV:  24    -0.338821560080E+03   -0.69692E-06   -0.52385E-06 10920   0.709E-03
   1 F= -.33882156E+03 E0= -.33882156E+03  d E =-.614059E-43  mag=    14.0000
  in kB      -0.85921    -0.90361   -23.46942     0.01912     0.40206    -0.28822
  largest force 105.6 meV/Å
point 9
DAV:  23    -0.338848151384E+03   -0.56404E-06   -0.48855E-06 11265   0.558E-03
   1 F= -.33884815E+03 E0= -.33884815E+03  d E =-.942711E-12  mag=    14.0000
  in kB      -0.32899     0.39015   -22.17670     0.64441     0.19882    -0.20807
  largest force 87.9 meV/Å
point 10
DAV:  23    -0.338870623753E+03   -0.73625E-06   -0.67616E-06 10920   0.630E-03
   1 F= -.33887062E+03 E0= -.33887062E+03  d E =-.417701E-34  mag=    14.0000
  in kB      -0.64942     0.38950   -18.90531     0.75280     0.75998     0.11154
  largest force 149.0 meV/Å
point 11
DAV:  22    -0.338891288091E+03   -0.41453E-06   -0.53440E-06 11040   0.846E-03
   1 F= -.33889129E+03 E0= -.33889129E+03  d E =-.253642E-34  mag=    14.0000
  in kB      -1.65679    -0.48635   -18.13713     0.41465    -0.05610     0.07154
  largest force 201.8 meV/Å
point 12
DAV:  24    -0.338914532330E+03   -0.54959E-07   -0.54769E-06 15360   0.917E-03
   1 F= -.33891453E+03 E0= -.33891453E+03  d E =-.271937E-37  mag=    14.0000
  in kB      -2.67712    -2.25462   -17.41922     0.27356     0.69038    -0.40164
  largest force 127.3 meV/Å
point 13
DAV:  24    -0.338927437555E+03   -0.57010E-06   -0.60117E-06 10995   0.644E-03
   1 F= -.33892744E+03 E0= -.33892744E+03  d E =-.274167E-16  mag=    14.0000
  in kB      -2.28984    -3.10881   -14.85672     1.89416     1.15427     0.84529
  largest force 236.5 meV/Å
point 14
DAV:  22    -0.338962955929E+03   -0.57077E-06   -0.61407E-06 11565   0.634E-03
   1 F= -.33896296E+03 E0= -.33896296E+03  d E =-.788738E-12  mag=    14.0000
  in kB      -1.49768    -1.44092   -15.47818    -0.20923     1.29684    -0.39092
  largest force 166.7 meV/Å
point 15
DAV:  24    -0.338996896628E+03   -0.75872E-06   -0.55829E-06 11490   0.786E-03
   1 F= -.33899690E+03 E0= -.33899690E+03  d E =-.465201E-41  mag=    14.0000
  in kB      -0.84762    -0.52819   -13.33538    -0.93991     0.55042     0.63376
  largest force 177.1 meV/Å
point 16
DAV:  22    -0.339006516287E+03   -0.85589E-06   -0.69838E-06 13005   0.818E-03
   1 F= -.33900652E+03 E0= -.33900652E+03  d E =-.282115E-31  mag=    14.0000
  in kB      -0.57884    -0.60827   -13.77549    -1.56223    -0.63282     0.82312
  largest force 162.1 meV/Å
point 17
DAV:  22    -0.339003326729E+03   -0.41435E-06   -0.60994E-06 11340   0.748E-03
   1 F= -.33900333E+03 E0= -.33900333E+03  d E =-.278019E-11  mag=    14.0000
  in kB      -2.03240    -2.21398   -15.91587     0.60023    -0.06647    -0.46945
  largest force 173.6 meV/Å
point 18
DAV:  20    -0.339009099203E+03   -0.80522E-06   -0.73946E-06 13155   0.961E-03
   1 F= -.33900910E+03 E0= -.33900910E+03  d E =-.252724E-15  mag=    14.0000
  in kB      -2.65309    -1.91472   -13.47026     0.48809     2.18175     1.11523
  largest force 202.2 meV/Å
```

The last point's cell, positions and forces are:

```
  volume of cell :      645.73
      direct lattice vectors                 reciprocal lattice vectors
     7.070112821  0.250713316 -0.550581533     0.140290185 -0.007690644 -0.018272885
     0.351610523  7.495717537 -0.455286262    -0.005744205  0.132873747 -0.013256818
     1.633661805  1.268710192 12.008477033     0.006214437  0.004685129  0.081934090

 POSITION                                       TOTAL-FORCE (eV/Angst)
 -----------------------------------------------------------------------------------
      1.58837      2.35599      0.97636        -0.069402     -0.018059     -0.007237
      7.75593      7.07154      9.82649         0.064111      0.139869     -0.131150
      3.00086      3.71754     10.61628         0.061562      0.047531      0.169587
      6.33148      6.08838      0.14177         0.025800      0.007489      0.121728
      5.98811      3.54307      6.15915         0.018132      0.056369     -0.024194
      2.37159      4.54517      6.03248        -0.033824      0.012833     -0.037429
      6.91195      2.43900      2.17177         0.061352     -0.007474     -0.012299
      2.83918      7.36733      9.35211        -0.032739      0.025707     -0.020499
      5.51755      6.86765      4.24142         0.043115      0.025790     -0.022059
      2.10483      0.77542      6.12952         0.075063     -0.016124     -0.050580
      6.31071      8.64027      8.52286         0.014528     -0.081836      0.061221
      2.97281      0.47580      1.64467        -0.040448      0.001883     -0.068056
      6.55752      5.06058      9.34976        -0.030827     -0.169701      0.002425
      2.96039      4.28366      1.61863         0.050906     -0.057294     -0.021052
      1.20562      6.47644      3.16327        -0.063331     -0.003495      0.131631
      4.05192      2.41721      4.03152        -0.025025     -0.001603      0.040770
      1.25695      2.54730      8.47019        -0.088412      0.007035     -0.059744
      4.70251      6.21319      7.12580        -0.030560      0.031082     -0.073062
 -----------------------------------------------------------------------------------
    total drift:                               -0.004695      0.003055      0.001815
```

The levels, in eV, are:

```
on the mesh  k = 0.0000 0.0000 0.0000  spin 1  highest filled 0.8891  lowest empty 3.6938
```

The gap is 3.6938 − 0.8891 = 2.8047 eV.

The table follows the longest of each kind of bond that the unstrained crystal has, which are the contacts within 1.2 times an atom's nearest distance and under 1 Å longer than the sum of the covalent radii, or else under 1.1 times that sum, counting only a cation's distances to anions. Together, the steps are:

| strain (%) | stress (GPa) | energy (meV/atom) | volume (Å³/atom) | space group | gap on the mesh (eV) | cell's moment (μB) | largest atom's moment (μB) | longest Ba–Br (Å) | longest Eu–Br (Å) | longest Zn–Br (Å) |
| --- | --- | --- | --- | --- | --- | --- | --- | --- | --- | --- |
| 0.00 | 0.001 | 0.00 | 33.029 | P1 | 2.948 | 14.00 | 6.93 | 3.437 | 3.324 | 2.437 |
| 3.00 | 0.689 | 2.06 | 33.425 | P1 | 2.893 | 14.00 | 6.94 | 3.446 | 3.278 | 2.442 |
| 6.09 | 1.471 | 8.75 | 33.871 | P1 | 2.828 | 14.00 | 6.94 | 3.457 | 3.249 | 2.452 |
| 9.28 | 2.277 | 20.58 | 34.395 | P1 | 2.760 | 14.00 | 6.95 | 3.488 | 3.220 | 2.460 |
| 12.56 | 2.995 | 37.54 | 35.015 | P1 | 2.688 | 14.00 | 6.95 | 3.546 | 3.230 | 2.466 |
| 15.94 | 3.386 | 58.65 | 35.791 | P1 | 2.634 | 14.00 | 6.96 | 3.838 | 3.368 | 2.481 |
| 19.40 | 1.243 | 65.37 | 35.874 | P1 | 2.805 | 14.00 | 6.95 | 5.814 | 4.616 | 2.500 |

At step 6 the atoms were still moving when the relaxation stopped, with a force of 202 meV/Å, so that row is no relaxed state. In the relaxed steps the other five stresses stay within 0.006 GPa of the unstrained cell's. The first step's rise in stress over its strain is 22.9 GPa, where the elastic tensor, calculated separately, gives 21.2 for a very small one. The work of a step is the mean of stress times volume at its two ends, times its logarithmic strain, summed over the components. Up to step 5 that comes to 58.4 meV per atom, against a rise in energy of 58.6.

The stress was at its highest in the last relaxed step, and the next step did not settle, so that stress, 3.39 GPa at a strain of 15.9%, is only a lower bound on this path's strength.

### The pull along [0 1 0]

In Cartesian axes the pull is along (0.02, 1.00, 0.00). Each step adds a strain of 3% to the last cell.

Step 1:

```
point 1
DAV:  30    -0.340151375525E+03   -0.52144E-06   -0.89981E-06 10875   0.677E-03
   1 F= -.34015138E+03 E0= -.34015138E+03  d E =-.893099E-43  mag=    14.0000
  in kB      -0.84305    -6.96701    -0.96482    -0.14138    -0.01833    -0.06955
  largest force 31.5 meV/Å
point 2
DAV:  15    -0.340151823487E+03   -0.48542E-06   -0.43329E-06 10920   0.562E-03
   1 F= -.34015182E+03 E0= -.34015182E+03  d E =-.111443E-35  mag=    14.0000
  in kB      -1.16203    -7.08728    -1.15250    -0.11406     0.02325     0.04345
  largest force 24.4 meV/Å
point 3
DAV:  14    -0.340151883315E+03   -0.78745E-06   -0.77234E-06 10920   0.717E-03
   1 F= -.34015188E+03 E0= -.34015188E+03  d E =-.302674E-33  mag=    14.0000
  in kB      -1.18304    -7.06580    -1.15835    -0.09021    -0.00665    -0.00192
  largest force 29.4 meV/Å
point 4
DAV:  13    -0.340151924376E+03   -0.75568E-06   -0.76342E-06 10920   0.732E-03
   1 F= -.34015192E+03 E0= -.34015192E+03  d E =-.119322E-10  mag=    14.0000
  in kB      -1.15206    -7.11101    -1.14525    -0.11873    -0.00990    -0.00092
  largest force 11.3 meV/Å
point 5
DAV:  11    -0.340151929062E+03   -0.69778E-06   -0.68816E-06 10950   0.703E-03
   1 F= -.34015193E+03 E0= -.34015193E+03  d E =-.417146E-37  mag=    14.0000
  in kB      -1.14873    -7.08554    -1.13572    -0.11256     0.00704     0.00581
  largest force 12.5 meV/Å
point 6
DAV:  11    -0.340151950862E+03   -0.61143E-06   -0.54337E-06 10920   0.599E-03
   1 F= -.34015195E+03 E0= -.34015195E+03  d E =-.144226E-36  mag=    14.0000
  in kB      -1.13708    -7.07493    -1.12076    -0.11085    -0.00265     0.00979
  largest force 9.6 meV/Å
```

The last point's cell, positions and forces are:

```
  volume of cell :      598.71
      direct lattice vectors                 reciprocal lattice vectors
     7.495551871 -0.008657002  0.001845840     0.133418492 -0.001940907 -0.033606508
     0.109761518  7.846842025 -0.017430474     0.000153466  0.127380398 -0.025776300
     2.592914397  2.055894735 10.175184858    -0.000023940  0.000218559  0.098240253

 POSITION                                       TOTAL-FORCE (eV/Angst)
 -----------------------------------------------------------------------------------
      1.77918      2.19121      0.73935        -0.000833     -0.001129     -0.000061
      8.73712      7.71230      9.44955         0.000212      0.000052     -0.000339
      4.36040      4.17125      8.47842        -0.000982     -0.000914     -0.000327
      6.09187      5.63346      1.67023        -0.000801     -0.000753     -0.000097
      7.05359      4.55756      5.29686        -0.000792     -0.000415     -0.000373
      3.29073      5.39048      5.27597        -0.001064     -0.000794     -0.000037
      7.09730      1.44593      1.36677        -0.000507     -0.001180     -0.000262
      3.35464      8.44076      8.56272        -0.000304     -0.000300      0.000099
      6.14111      8.30379      4.76234        -0.000611     -0.000696      0.000261
      2.31625      1.61962      4.85043        -0.000564     -0.000551     -0.000040
      7.16599      9.17941      8.32616        -0.000644     -0.000764     -0.000229
      3.39858      0.58932      1.48721        -0.000594     -0.001177     -0.000215
      7.86907      5.51739      8.85147        -0.000636      0.000022     -0.000111
      2.44913      4.40213      1.41494        -0.000775     -0.001280     -0.000048
      1.14837      6.91141      3.29055        -0.000767     -0.000760     -0.000065
      4.81926      3.03889      3.32002        -0.000678     -0.000782     -0.000228
      9.20700      3.28560      7.17651         0.006215      0.003965     -0.002377
      5.50440      6.65623      7.11689         0.004123      0.007455      0.004449
 -----------------------------------------------------------------------------------
    total drift:                                0.003952      0.009430      0.005765
```

The levels, in eV, are:

```
on the mesh  k = 0.5000 0.0000 0.3333  spin 1  highest filled 1.4586  lowest empty 5.0490
on the mesh  k = 0.0000 0.0000 0.0000  spin 1  highest filled 1.4558  lowest empty 4.4354
```

The gap is 4.4354 − 1.4586 = 2.9768 eV.

Step 2:

```
point 1
DAV:  30    -0.340055623214E+03   -0.34372E-06   -0.68459E-06 10920   0.632E-03
   1 F= -.34005562E+03 E0= -.34005562E+03  d E =-.363646E-36  mag=    14.0000
  in kB      -0.83800   -11.80131    -0.88498    -0.14978    -0.00291     0.06996
  largest force 31.0 meV/Å
point 2
DAV:  18    -0.340056789033E+03   -0.56636E-06   -0.56138E-06 11055   0.602E-03
   1 F= -.34005679E+03 E0= -.34005679E+03  d E =-.176092E-33  mag=    14.0000
  in kB      -1.21828   -12.28092    -1.12140    -0.21411     0.04440     0.04088
  largest force 16.2 meV/Å
point 3
DAV:  14    -0.340057132486E+03   -0.60996E-06   -0.65123E-06 11040   0.671E-03
   1 F= -.34005713E+03 E0= -.34005713E+03  d E =-.863358E-31  mag=    14.0000
  in kB      -1.17816   -12.18560    -1.12911    -0.18017     0.01604    -0.00994
  largest force 19.7 meV/Å
point 4
DAV:  14    -0.340057111309E+03   -0.55593E-06   -0.53922E-06 10980   0.518E-03
   1 F= -.34005711E+03 E0= -.34005711E+03  d E =-.927472E-30  mag=    14.0000
  in kB      -1.12426   -12.20372    -1.13496    -0.21219    -0.02180     0.00956
  largest force 24.6 meV/Å
point 5
DAV:  13    -0.340057152833E+03   -0.54151E-06   -0.45177E-06 11100   0.503E-03
   1 F= -.34005715E+03 E0= -.34005715E+03  d E =-.155521E-29  mag=    14.0000
  in kB      -1.15090   -12.18078    -1.11929    -0.18231     0.01839    -0.00619
  largest force 9.0 meV/Å
```

The last point's cell, positions and forces are:

```
  volume of cell :      601.71
      direct lattice vectors                 reciprocal lattice vectors
     7.425766103 -0.018129287  0.017872720     0.134744713 -0.001788596 -0.034418329
     0.098669881  8.082470511 -0.033732814     0.000364150  0.123611961 -0.025910688
     2.587862355  2.093218584 10.022475180    -0.000239060  0.000419232  0.099749921

 POSITION                                       TOTAL-FORCE (eV/Angst)
 -----------------------------------------------------------------------------------
      1.75972      2.22427      0.70889        -0.000573      0.000919      0.000641
      8.69140      7.94708      9.32430         0.000305     -0.000209     -0.000262
      4.40322      4.24000      8.29723         0.000009      0.001154      0.000497
      5.97827      5.80666      1.69396        -0.000416      0.001372     -0.000175
      6.99167      4.69552      5.21779         0.000089     -0.000242      0.001111
      3.24889      5.53787      5.17854         0.000218      0.000805     -0.000155
      7.00405      1.42956      1.29282        -0.000745      0.000162     -0.001354
      3.39263      8.69361      8.47806        -0.000041      0.000307     -0.001086
      6.04405      8.50926      4.66549         0.000103      0.001249     -0.000619
      2.26457      1.68332      4.79871        -0.000764      0.001025     -0.001636
      7.13245      9.40138      8.17671         0.000043      0.000553      0.000365
      3.37715      0.62378      1.46530         0.000003      0.000800      0.000140
      7.85811      5.73509      8.71422         0.000239      0.000082     -0.000711
      2.37040      4.44169      1.41933        -0.000042      0.001210     -0.000825
      1.14409      7.12776      3.21280         0.000021      0.000522     -0.000290
      4.78834      3.09780      3.28427         0.000136      0.001315     -0.000191
      9.11271      3.39218      7.11600         0.003061     -0.005501      0.006484
      5.44891      6.83121      7.01510        -0.001646     -0.005523     -0.001934
 -----------------------------------------------------------------------------------
    total drift:                                0.000731     -0.020696      0.002501
```

The levels, in eV, are:

```
on the mesh  k = 0.5000 0.0000 0.3333  spin 1  highest filled 1.4160  lowest empty 5.0276
on the mesh  k = 0.0000 0.0000 0.0000  spin 1  highest filled 1.4128  lowest empty 4.4243
```

The gap is 4.4243 − 1.4160 = 3.0083 eV.

Step 3:

```
point 1
DAV:  30    -0.339904777015E+03   -0.50811E-06   -0.82214E-06 10920   0.623E-03
   1 F= -.33990478E+03 E0= -.33990478E+03  d E =-.632431E-35  mag=    14.0000
  in kB      -0.91349   -15.56592    -0.80582    -0.17572     0.01452     0.00948
  largest force 39.1 meV/Å
point 2
DAV:  19    -0.339908289023E+03   -0.48639E-06   -0.51467E-06 11040   0.705E-03
   1 F= -.33990829E+03 E0= -.33990829E+03  d E =-.615953E-33  mag=    14.0000
  in kB      -1.20434   -16.21716    -1.17219    -0.23167     0.08625     0.08605
  largest force 28.9 meV/Å
point 3
DAV:  17    -0.339909293334E+03   -0.65947E-06   -0.71762E-06 10950   0.782E-03
   1 F= -.33990929E+03 E0= -.33990929E+03  d E =-.485273E-32  mag=    14.0000
  in kB      -1.26671   -16.50648    -1.31742    -0.29138     0.05560     0.04694
  largest force 17.5 meV/Å
point 4
DAV:  15    -0.339909774340E+03   -0.59562E-06   -0.61336E-06 10920   0.735E-03
   1 F= -.33990977E+03 E0= -.33990977E+03  d E =-.395708E-28  mag=    14.0000
  in kB      -1.16139   -16.46324    -1.16628    -0.28650    -0.05146     0.01991
  largest force 5.4 meV/Å
```

The last point's cell, positions and forces are:

```
  volume of cell :      604.10
      direct lattice vectors                 reciprocal lattice vectors
     7.359878743 -0.037617432  0.028376689     0.135999927 -0.001487634 -0.035202554
     0.076659281  8.325102386 -0.055650727     0.000713305  0.119938207 -0.026009782
     2.573950215  2.121719718  9.854418449    -0.000387596  0.000681609  0.101431807

 POSITION                                       TOTAL-FORCE (eV/Angst)
 -----------------------------------------------------------------------------------
      1.73154      2.24984      0.66303         0.003324      0.000513     -0.001876
      8.63912      8.17285      9.18215        -0.000038     -0.003596      0.001985
      4.43395      4.29186      8.08798        -0.001513      0.000489      0.001421
      5.84406      5.98411      1.71143        -0.000893     -0.000490      0.000727
      6.92305      4.82715      5.11592        -0.000911      0.001026      0.000245
      3.19658      5.69530      5.06308        -0.000538     -0.000291     -0.000470
      6.90330      1.40224      1.19115        -0.002523     -0.000588     -0.000715
      3.43966      8.90579      8.40918        -0.000631     -0.000977      0.000484
      5.94624      8.71916      4.55779         0.000793      0.000781     -0.000290
      2.22607      1.74573      4.75540        -0.000565      0.002701      0.001207
      7.10744      9.62133      8.00589        -0.000782     -0.003082     -0.000951
      3.34407      0.65257      1.43750         0.000009      0.000219      0.000003
      7.82773      5.94461      8.56505         0.001196     -0.000573     -0.001551
      2.27864      4.46530      1.41986        -0.000947     -0.002048      0.001044
      1.12135      7.35037      3.12056        -0.001136      0.000211     -0.001578
      4.75060      3.14884      3.23151        -0.001009     -0.000231      0.000047
      8.99905      3.51209      7.03366         0.003862      0.003259     -0.001839
      5.38188      6.99370      6.89316         0.002303      0.002677      0.002108
 -----------------------------------------------------------------------------------
    total drift:                                0.003254     -0.002836     -0.012853
```

The levels, in eV, are:

```
on the mesh  k = 0.5000 0.0000 0.3333  spin 1  highest filled 1.3793  lowest empty 5.0187
on the mesh  k = 0.0000 0.0000 0.0000  spin 1  highest filled 1.3760  lowest empty 4.4207
```

The gap is 4.4207 − 1.3793 = 3.0414 eV.

Step 4:

```
point 1
DAV:  34    -0.339716260025E+03    0.24646E-06   -0.15628E-06  9750   0.454E-03
   1 F= -.33971626E+03 E0= -.33971626E+03  d E =-.131857E-25  mag=    14.0000
  in kB      -1.10022   -18.95852    -0.92541    -0.20620     0.01891    -0.02681
  largest force 27.6 meV/Å
point 2
DAV:  18    -0.339718579637E+03   -0.66272E-06   -0.57538E-06 11280   0.809E-03
   1 F= -.33971858E+03 E0= -.33971858E+03  d E =-.468939E-23  mag=    14.0000
  in kB      -1.07449   -19.37342    -1.12824    -0.31453     0.01562     0.05091
  largest force 34.3 meV/Å
point 3
DAV:  16    -0.339719666275E+03    0.42009E-06   -0.50267E-06 11250   0.739E-03
   1 F= -.33971967E+03 E0= -.33971967E+03  d E =-.326126E-22  mag=    14.0000
  in kB      -1.20481   -19.61928    -1.22286    -0.34947     0.04813     0.05514
  largest force 21.8 meV/Å
point 4
DAV:  15    -0.339719737956E+03   -0.46883E-06   -0.43928E-06 10920   0.687E-03
   1 F= -.33971974E+03 E0= -.33971974E+03  d E =-.314555E-20  mag=    14.0000
  in kB      -1.11162   -19.50190    -1.06175    -0.32061    -0.00427     0.00831
  largest force 30.5 meV/Å
point 5
DAV:  17    -0.339719816598E+03   -0.48762E-06   -0.47395E-06 10920   0.547E-03
   1 F= -.33971982E+03 E0= -.33971982E+03  d E =-.533760E-18  mag=    14.0000
  in kB      -1.11689   -19.51440    -1.05324    -0.29933    -0.05227    -0.00459
  largest force 16.6 meV/Å
point 6
DAV:  15    -0.339720129242E+03   -0.55308E-06   -0.59990E-06 10920   0.701E-03
   1 F= -.33972013E+03 E0= -.33972013E+03  d E =-.120842E-17  mag=    14.0000
  in kB      -1.11312   -19.60750    -1.13094    -0.32061    -0.01561     0.01274
  largest force 16.0 meV/Å
point 7
DAV:  13    -0.339720185736E+03   -0.67148E-06   -0.72544E-06 10920   0.653E-03
   1 F= -.33972019E+03 E0= -.33972019E+03  d E =-.147659E-17  mag=    14.0000
  in kB      -1.15736   -19.61505    -1.13825    -0.32698     0.00423     0.02460
  largest force 13.1 meV/Å
point 8
DAV:  12    -0.339720243790E+03   -0.58190E-06   -0.56500E-06 11100   0.687E-03
   1 F= -.33972024E+03 E0= -.33972024E+03  d E =-.167684E-17  mag=    14.0000
  in kB      -1.12329   -19.61795    -1.09384    -0.31874    -0.02164     0.01546
  largest force 9.4 meV/Å
```

The last point's cell, positions and forces are:

```
  volume of cell :      606.64
      direct lattice vectors                 reciprocal lattice vectors
     7.298133260 -0.065643078  0.033645525     0.137176974 -0.001106288 -0.035917266
     0.044784756  8.575572400 -0.093092219     0.001165763  0.116322825 -0.025920401
     2.551952406  2.131631829  9.680884589    -0.000465543  0.001122415  0.103171922

 POSITION                                       TOTAL-FORCE (eV/Angst)
 -----------------------------------------------------------------------------------
      1.68541      2.26954      0.60597        -0.000768      0.001998     -0.001224
      8.58032      8.37351      9.02360         0.000727      0.000191     -0.000790
      4.44229      4.34562      7.86441        -0.000562     -0.001167     -0.000233
      5.68081      6.16271      1.71032        -0.001430     -0.000120     -0.000542
      6.84861      4.95013      4.98611        -0.000537     -0.000581     -0.000192
      3.12765      5.87311      4.93745         0.000200     -0.000332     -0.000279
      6.78500      1.36438      1.04941         0.000081     -0.000397     -0.001428
      3.50444      9.05215      8.38827        -0.001471     -0.000241      0.000201
      5.86682      8.93775      4.42453        -0.000561     -0.000487     -0.000176
      2.22333      1.80246      4.73019        -0.000159      0.000078     -0.000062
      7.10054      9.82863      7.80886        -0.000087      0.000157     -0.000027
      3.29343      0.67603      1.39744        -0.000849     -0.000466     -0.000369
      7.77021      6.13477      8.40379        -0.000309     -0.000228     -0.000366
      2.16431      4.46256      1.44636         0.000694     -0.000399     -0.000925
      1.08177      7.56548      2.98934        -0.000516     -0.000777     -0.000448
      4.71033      3.18980      3.15880        -0.000265     -0.000299     -0.000365
      8.87374      3.63441      6.93272         0.001987      0.000798      0.009196
      5.31474      7.15102      6.73535         0.003827      0.002271     -0.001971
 -----------------------------------------------------------------------------------
    total drift:                                0.004880      0.008552     -0.000030
```

The levels, in eV, are:

```
on the mesh  k = 0.0000 -0.2500 0.3333  spin 1  highest filled 1.3385  lowest empty 4.9134
on the mesh  k = 0.0000 0.0000 0.0000  spin 1  highest filled 1.3360  lowest empty 4.4058
```

The gap is 4.4058 − 1.3385 = 3.0673 eV.

Step 5:

```
point 1
DAV:  30    -0.339429578619E+03   -0.52027E-06   -0.80965E-06 10920   0.673E-03
   1 F= -.33942958E+03 E0= -.33942958E+03  d E =-.382172E-23  mag=    14.0000
  in kB      -7.09713   -32.96155    -6.71269    -0.49914    -0.19755    -0.71749
  largest force 384.3 meV/Å
point 2
DAV:  22    -0.339493238248E+03   -0.84480E-06   -0.65507E-06 11655   0.785E-03
   1 F= -.33949324E+03 E0= -.33949324E+03  d E =-.517153E-15  mag=    14.0000
  in kB      -1.06624   -21.18975    -0.64155     0.01202     0.00914     0.05092
  largest force 87.2 meV/Å
point 3
DAV:  21    -0.339494905780E+03   -0.27624E-06   -0.62469E-06 10920   0.698E-03
   1 F= -.33949491E+03 E0= -.33949491E+03  d E =-.733834E-17  mag=    14.0000
  in kB      -0.56118   -22.18961    -0.56067    -0.52636     0.04646     0.07749
  largest force 88.1 meV/Å
point 4
DAV:  19    -0.339499309816E+03   -0.64501E-06   -0.59741E-06 11370   0.737E-03
   1 F= -.33949931E+03 E0= -.33949931E+03  d E =-.346477E-17  mag=    14.0000
  in kB      -1.26600   -22.66432    -1.33983    -0.35858    -0.00514    -0.01130
  largest force 40.1 meV/Å
point 5
DAV:  19    -0.339504193420E+03   -0.68941E-06   -0.63231E-06 10950   0.756E-03
   1 F= -.33950419E+03 E0= -.33950419E+03  d E =-.416169E-18  mag=    14.0000
  in kB      -1.64551   -21.68287    -1.41190    -0.28119     0.20339     0.02879
  largest force 42.0 meV/Å
point 6
DAV:  20    -0.339515153734E+03   -0.71889E-06   -0.63877E-06 11070   0.783E-03
   1 F= -.33951515E+03 E0= -.33951515E+03  d E =-.125675E-13  mag=    14.0000
  in kB      -2.12885   -19.38686    -1.26057    -0.09128     0.69760     0.20422
  largest force 91.2 meV/Å
point 7
DAV:  21    -0.339527998519E+03   -0.70232E-06   -0.55796E-06 10920   0.738E-03
   1 F= -.33952800E+03 E0= -.33952800E+03  d E =-.353114E-43  mag=    14.0000
  in kB      -2.20365   -15.89830    -0.52667     0.18364     1.39780     0.48521
  largest force 195.0 meV/Å
point 8
DAV:  21    -0.339543330944E+03   -0.55745E-06   -0.53602E-06 10950   0.829E-03
   1 F= -.33954333E+03 E0= -.33954333E+03  d E =-.423596E-35  mag=    14.0000
  in kB      -1.68558   -12.43352     0.42074     0.59251     1.82876     0.90685
  largest force 283.2 meV/Å
point 9
DAV:  21    -0.339573588724E+03   -0.40213E-06   -0.53235E-06 11025   0.667E-03
   1 F= -.33957359E+03 E0= -.33957359E+03  d E =-.704961E-36  mag=    14.0000
  in kB      -1.32593   -11.19875     0.33154     0.65227     1.69728     0.82529
  largest force 237.5 meV/Å
point 10
DAV:  22    -0.339612349856E+03   -0.49177E-06   -0.52867E-06 11025   0.800E-03
   1 F= -.33961235E+03 E0= -.33961235E+03  d E =-.510582E-33  mag=    14.0000
  in kB      -0.33200   -12.17711     0.58622    -0.26288    -0.07118    -0.29556
  largest force 206.6 meV/Å
point 11
DAV:  21    -0.339671423183E+03   -0.49539E-06   -0.65490E-06 10920   0.944E-03
   1 F= -.33967142E+03 E0= -.33967142E+03  d E =-.109262E-10  mag=    14.0000
  in kB      -2.48542   -14.07034    -1.46416    -0.50505    -0.17390    -0.65999
  largest force 126.3 meV/Å
point 12
DAV:  20    -0.339723410501E+03   -0.86102E-06   -0.82741E-06 10920   0.815E-03
   1 F= -.33972341E+03 E0= -.33972341E+03  d E =-.191775E-11  mag=    14.0000
  in kB      -2.93003   -14.62391    -2.62125    -0.10388     0.37510     0.01397
  largest force 116.6 meV/Å
point 13
DAV:  21    -0.339773174281E+03   -0.55695E-06   -0.64132E-06 10920   0.683E-03
   1 F= -.33977317E+03 E0= -.33977317E+03  d E =-.146227E-16  mag=    14.0000
  in kB      -3.03073   -14.29469    -2.26385    -0.25952     0.46287    -0.05181
  largest force 130.2 meV/Å
point 14
DAV:  24    -0.339827650174E+03   -0.57212E-06   -0.57145E-06 14760   0.859E-03
   1 F= -.33982765E+03 E0= -.33982765E+03  d E =-.334892E-29  mag=    14.0000
  in kB      -0.04137   -12.20364     0.50295    -0.21056     0.83666    -0.59719
  largest force 153.9 meV/Å
point 15
DAV:  21    -0.339858870341E+03    0.58965E-06   -0.83563E-06 13125   0.917E-03
   1 F= -.33985887E+03 E0= -.33985887E+03  d E =-.373532E-24  mag=    14.0000
  in kB      -1.95534   -13.06051    -2.02223    -1.01074    -0.58034    -0.16774
  largest force 166.1 meV/Å
point 16
DAV:  22    -0.339874385019E+03   -0.74271E-06   -0.57915E-06 11100   0.658E-03
   1 F= -.33987439E+03 E0= -.33987439E+03  d E =-.127809E-10  mag=    14.0000
  in kB      -2.68629   -11.69294    -1.41650    -0.74818    -0.34458    -0.24104
  largest force 203.8 meV/Å
point 17
DAV:  23    -0.339889377908E+03   -0.67719E-06   -0.53808E-06 11055   0.663E-03
   1 F= -.33988938E+03 E0= -.33988938E+03  d E =-.542967E-22  mag=    14.0000
  in kB      -0.12234    -7.93930     0.49131    -1.99250    -0.07590    -0.48448
  largest force 114.5 meV/Å
point 18
DAV:  21    -0.339902830977E+03   -0.41498E-06   -0.54569E-06 11790   0.743E-03
   1 F= -.33990283E+03 E0= -.33990283E+03  d E =-.760532E-20  mag=    14.0000
  in kB      -0.57306    -9.92817     0.50294    -0.14422    -0.26747     0.23531
  largest force 159.2 meV/Å
```

The last point's cell, positions and forces are:

```
  volume of cell :      590.64
      direct lattice vectors                 reciprocal lattice vectors
     6.864423267  0.093830826 -0.083784985     0.145302590 -0.002115577 -0.033180476
     0.235969185  8.822750103  0.470810716    -0.001976745  0.115156607 -0.032988881
     2.298041648  2.869913163  9.880505624     0.001326334 -0.005505206  0.102499966

 POSITION                                       TOTAL-FORCE (eV/Angst)
 -----------------------------------------------------------------------------------
      1.47451      2.25265      0.82078         0.080137     -0.004346      0.029373
      7.98488      9.51510      9.33647        -0.020949     -0.090303      0.042047
      4.30366      5.63050      8.43659         0.073488      0.021784     -0.032523
      4.80357      6.30048      1.71890         0.038151     -0.012256     -0.064099
      6.30812      5.45770      5.21114         0.010342     -0.053516     -0.037419
      2.93736      6.66352      5.22686         0.032817      0.002401      0.001978
      6.13076      1.43413      0.57595        -0.112624     -0.061153     -0.061612
      3.51143      9.67964      9.56971        -0.040487      0.006439     -0.015333
      6.60330      9.59218      4.83421        -0.039200      0.052753     -0.024922
      3.07019      2.30917      5.70560        -0.044947      0.082891     -0.003613
      6.47768      2.38875      7.80906        -0.008277      0.009581     -0.015275
      2.93742      0.72764      1.94007        -0.004459     -0.011369     -0.022813
      7.44616      7.46024      8.15878         0.014443      0.078316      0.064892
      1.46688      4.05533      2.41304        -0.024975      0.119691      0.101927
      0.83731      7.31244      2.93541         0.010627     -0.048909      0.011709
      4.78790      3.33543      3.21224         0.015846     -0.028924      0.008967
      8.50913      4.67020      7.13267         0.030288     -0.050495     -0.015239
      4.75962      8.47061      6.89948        -0.010222     -0.012585      0.031954
 -----------------------------------------------------------------------------------
    total drift:                                0.010037     -0.000159     -0.006943
```

The levels, in eV, are:

```
on the mesh  k = 0.5000 0.5000 0.0000  spin 1  highest filled 1.5557  lowest empty 5.2836
on the mesh  k = 0.0000 0.0000 0.0000  spin 1  highest filled 1.5532  lowest empty 4.6262
```

The gap is 4.6262 − 1.5557 = 3.0705 eV.

The table follows the longest of each kind of bond that the unstrained crystal has, which are the contacts within 1.2 times an atom's nearest distance and under 1 Å longer than the sum of the covalent radii, or else under 1.1 times that sum, counting only a cation's distances to anions. Together, the steps are:

| strain (%) | stress (GPa) | energy (meV/atom) | volume (Å³/atom) | space group | gap on the mesh (eV) | cell's moment (μB) | largest atom's moment (μB) | longest Ba–Br (Å) | longest Eu–Br (Å) | longest Zn–Br (Å) |
| --- | --- | --- | --- | --- | --- | --- | --- | --- | --- | --- |
| 0.00 | -0.003 | 0.00 | 33.029 | P1 | 2.948 | 14.00 | 6.93 | 3.437 | 3.324 | 2.437 |
| 3.00 | 0.596 | 1.88 | 33.262 | P1 | 2.977 | 14.00 | 6.94 | 3.471 | 3.409 | 2.437 |
| 6.09 | 1.108 | 7.15 | 33.428 | P1 | 3.008 | 14.00 | 6.94 | 3.502 | 3.524 | 2.441 |
| 9.27 | 1.536 | 15.34 | 33.561 | P1 | 3.041 | 14.00 | 6.94 | 3.543 | 3.731 | 2.450 |
| 12.55 | 1.852 | 25.87 | 33.702 | P1 | 3.067 | 14.00 | 6.94 | 3.631 | 4.055 | 2.460 |
| 15.83 | 0.880 | 15.72 | 32.814 | P1 | 3.071 | 14.00 | 6.95 | 5.585 | 4.476 | 2.454 |

At step 5 the atoms were still moving when the relaxation stopped, with a force of 159 meV/Å, so that row is no relaxed state. In the relaxed steps the other five stresses stay within 0.006 GPa of the unstrained cell's. The first step's rise in stress over its strain is 20.0 GPa, where the elastic tensor, calculated separately, gives 22.2 for a very small one. The work of a step is the mean of stress times volume at its two ends, times its logarithmic strain, summed over the components. Up to step 4 that comes to 25.6 meV per atom, against a rise in energy of 25.9.

The stress was at its highest in the last relaxed step, and the next step did not settle, so that stress, 1.85 GPa at a strain of 12.6%, is only a lower bound on this path's strength.

### The pull along [1 0 0]

In Cartesian axes the pull is along (1.00, 0.00, 0.00). Each step adds a strain of 3% to the last cell. At step 4 the stress fell when the relaxation started from the guess, so that run is set aside, and from that step on the listings are of runs without one.

Step 1:

```
point 1
DAV:  30    -0.340145468755E+03   -0.50697E-06   -0.82131E-06 10875   0.568E-03
   1 F= -.34014547E+03 E0= -.34014547E+03  d E =-.498776E-40  mag=    14.0000
  in kB      -8.05243    -0.83548    -0.86333    -0.02295     0.03693    -0.08512
  largest force 20.1 meV/Å
point 2
DAV:  14    -0.340145840570E+03   -0.67366E-06   -0.71238E-06 11160   0.690E-03
   1 F= -.34014584E+03 E0= -.34014584E+03  d E =-.860306E-36  mag=    14.0000
  in kB      -8.07309    -1.07684    -1.10436    -0.01119    -0.00748     0.04253
  largest force 17.6 meV/Å
point 3
DAV:  14    -0.340145843420E+03   -0.36119E-06   -0.46058E-06 10920   0.601E-03
   1 F= -.34014584E+03 E0= -.34014584E+03  d E =-.369465E-34  mag=    14.0000
  in kB      -8.16370    -1.11108    -1.18383    -0.02242    -0.01779     0.04270
  largest force 21.3 meV/Å
point 4
DAV:  12    -0.340145879691E+03   -0.62439E-06   -0.63548E-06 10995   0.750E-03
   1 F= -.34014588E+03 E0= -.34014588E+03  d E =-.573242E-34  mag=    14.0000
  in kB      -8.15394    -1.12631    -1.14272    -0.01439     0.00131     0.01455
  largest force 5.9 meV/Å
```

The last point's cell, positions and forces are:

```
  volume of cell :      599.42
      direct lattice vectors                 reciprocal lattice vectors
     7.795030939 -0.007094145 -0.006759307     0.128256087 -0.002037579 -0.033343085
     0.116498364  7.531239138 -0.012112507     0.000098450  0.132737295 -0.025776872
     2.684424869  1.979729163 10.204813754     0.000085069  0.000156202  0.097940288

 POSITION                                       TOTAL-FORCE (eV/Angst)
 -----------------------------------------------------------------------------------
      1.87150      2.12369      0.75081        -0.000497      0.000973      0.000144
      9.04076      7.35861      9.46046        -0.000660      0.001122      0.000098
      4.47267      3.97710      8.52006         0.000122      0.001075      0.000401
      6.38096      5.43570      1.64995        -0.000583      0.000684     -0.000459
      7.33958      4.35633      5.32717        -0.000558      0.000060      0.000043
      3.44466      5.21309      5.29876        -0.000464     -0.000029      0.000354
      7.47314      1.47861      1.43501        -0.000463      0.000378      0.000311
      3.36521      8.02033      8.52486        -0.000724      0.001642     -0.000263
      6.40075      8.00154      4.78607        -0.000327      0.000361     -0.000406
      2.43361      1.56977      4.82149        -0.000129     -0.000211     -0.000389
      7.47363      8.83718      8.34215        -0.001350      0.000114     -0.000458
      3.49842      0.52831      1.49149        -0.000351      0.000216      0.000069
      8.07894      5.19117      8.93423         0.001197     -0.000317      0.000033
      2.61517      4.32728      1.36430        -0.000376      0.000723     -0.000273
      1.16074      6.61552      3.33786        -0.000715      0.000114     -0.000045
      4.98236      2.94750      3.29780        -0.000539      0.000623     -0.000099
      9.59871      3.16389      7.17292         0.002520     -0.004326      0.003121
      5.73269      6.38924      7.15809         0.003896     -0.003201     -0.002181
 -----------------------------------------------------------------------------------
    total drift:                                0.011828     -0.007832      0.001184
```

The levels, in eV, are:

```
on the mesh  k = 0.0000 0.0000 0.0000  spin 1  highest filled 1.4366  lowest empty 4.4145
```

The gap is 4.4145 − 1.4366 = 2.9779 eV.

Step 2:

```
point 1
DAV:  31    -0.340034293383E+03   -0.36045E-06   -0.57268E-06 10365   0.552E-03
   1 F= -.34003429E+03 E0= -.34003429E+03  d E =-.190994E-35  mag=    14.0000
  in kB     -13.86996    -0.87550    -0.96831    -0.00113    -0.03007    -0.07794
  largest force 13.5 meV/Å
point 2
DAV:  15    -0.340034725408E+03   -0.74538E-06   -0.66996E-06 11025   0.782E-03
   1 F= -.34003473E+03 E0= -.34003473E+03  d E =-.115480E-33  mag=    14.0000
  in kB     -13.89277    -1.01943    -1.02125    -0.02847    -0.00178     0.04624
  largest force 9.5 meV/Å
point 3
DAV:  13    -0.340034714716E+03   -0.75438E-06   -0.69716E-06 10920   0.598E-03
   1 F= -.34003471E+03 E0= -.34003471E+03  d E =-.381968E-33  mag=    14.0000
  in kB     -13.92712    -1.04495    -1.09502    -0.01486     0.00034     0.05264
  largest force 13.9 meV/Å
point 4
DAV:  12    -0.340034737103E+03   -0.57496E-06   -0.57857E-06 10920   0.596E-03
   1 F= -.34003474E+03 E0= -.34003474E+03  d E =-.857129E-33  mag=    14.0000
  in kB     -13.94067    -1.08046    -1.13051    -0.00944    -0.00041     0.02863
  largest force 9.4 meV/Å
```

The last point's cell, positions and forces are:

```
  volume of cell :      602.82
      direct lattice vectors                 reciprocal lattice vectors
     8.028908816 -0.008798206  0.005080328     0.124569134 -0.002083929 -0.033964808
     0.118323367  7.449092321 -0.023080981     0.000163410  0.134161671 -0.025908545
     2.779475623  1.942207674 10.074823512    -0.000062441  0.000308409  0.099215094

 POSITION                                       TOTAL-FORCE (eV/Angst)
 -----------------------------------------------------------------------------------
      1.94943      2.08347      0.73382        -0.000834     -0.000292      0.001268
      9.31628      7.24829      9.34381         0.000014      0.000998      0.000052
      4.65175      3.84976      8.37238        -0.000599      0.000830      0.000003
      6.56616      5.41249      1.65999         0.000211      0.000320     -0.000160
      7.57504      4.30080      5.28571        -0.000184      0.000935      0.000178
      3.56221      5.18183      5.22043         0.001356      0.001415      0.000345
      7.76554      1.49632      1.42971        -0.000601      0.000374     -0.000498
      3.42172      7.86822      8.39540         0.000078      0.000715     -0.000295
      6.56566      7.91060      4.71083        -0.000103      0.000728      0.000089
      2.49291      1.58272      4.73531        -0.000538      0.000995     -0.000050
      7.76782      8.72132      8.19939         0.001014      0.002017     -0.000264
      3.57827      0.49218      1.47329         0.000316      0.000870     -0.000445
      8.29795      5.09002      8.88239        -0.001370      0.001693     -0.000449
      2.70561      4.29368      1.31196        -0.000351      0.000208      0.000076
      1.17541      6.53433      3.30702        -0.000093      0.000888      0.000059
      5.11240      2.91700      3.23743         0.000049      0.001019      0.000077
      9.92032      3.15330      7.11451        -0.000129     -0.007855      0.005162
      5.91581      6.30620      7.09801         0.001765     -0.005859     -0.005149
 -----------------------------------------------------------------------------------
    total drift:                                0.008486     -0.011341     -0.001720
```

The levels, in eV, are:

```
on the mesh  k = 0.0000 0.0000 0.0000  spin 1  highest filled 1.3780  lowest empty 4.3866
```

The gap is 4.3866 − 1.3780 = 3.0086 eV.

Step 3:

```
point 1
DAV:  45    -0.339865257307E+03   -0.30004E-06   -0.12727E-06 10125   0.509E-03
   1 F= -.33986526E+03 E0= -.33986526E+03  d E =-.946087E-36  mag=    14.0000
  in kB     -18.37300    -0.87115    -1.11286     0.02950     0.02576    -0.20045
  largest force 24.1 meV/Å
point 2
DAV:  18    -0.339866535357E+03   -0.79291E-06   -0.52966E-06 10920   0.729E-03
   1 F= -.33986654E+03 E0= -.33986654E+03  d E =-.112022E-10  mag=    14.0000
  in kB     -18.31148    -1.15339    -1.17806    -0.07136    -0.06131     0.06987
  largest force 27.8 meV/Å
point 3
DAV:  15    -0.339866567268E+03   -0.70367E-06   -0.65319E-06 10920   0.570E-03
   1 F= -.33986657E+03 E0= -.33986657E+03  d E =-.123579E-10  mag=    14.0000
  in kB     -18.26599    -1.11255    -1.16945    -0.02773    -0.03062     0.09264
  largest force 26.3 meV/Å
point 4
DAV:  13    -0.339866699475E+03   -0.77073E-06   -0.82636E-06 10920   0.730E-03
   1 F= -.33986670E+03 E0= -.33986670E+03  d E =-.123129E-36  mag=    14.0000
  in kB     -18.24229    -1.08678    -1.14568    -0.01383     0.01022     0.02368
  largest force 9.5 meV/Å
```

The last point's cell, positions and forces are:

```
  volume of cell :      603.63
      direct lattice vectors                 reciprocal lattice vectors
     8.269844324 -0.007566728  0.031337814     0.121051716 -0.002158322 -0.034947548
     0.122894869  7.366884840 -0.029286105     0.000223490  0.135634593 -0.026227643
     2.895444901  1.911757886  9.911207137    -0.000382088  0.000407604  0.100928884

 POSITION                                       TOTAL-FORCE (eV/Angst)
 -----------------------------------------------------------------------------------
      2.03229      2.03453      0.69060        -0.003809      0.000003      0.000152
      9.61799      7.13783      9.23122        -0.001593      0.001255      0.000285
      4.88267      3.69801      8.16848        -0.000480      0.000039     -0.000978
      6.75324      5.39945      1.70308         0.000178     -0.000129     -0.000043
      7.84698      4.27539      5.26009         0.000818     -0.000392      0.000453
      3.69552      5.16480      5.12216         0.001967      0.001090      0.000434
      8.06920      1.50168      1.39405        -0.000633      0.000073     -0.000002
      3.49571      7.70803      8.25144        -0.000207     -0.000185      0.000496
      6.74160      7.85406      4.64544         0.000509      0.000802     -0.000605
      2.53735      1.61683      4.63493        -0.000558      0.000169     -0.000287
      8.10389      8.60280      8.04241         0.001476      0.002105     -0.000793
      3.66123      0.45445      1.45185        -0.000518      0.000878     -0.000398
      8.54255      4.99027      8.84726        -0.002340      0.001376     -0.000971
      2.78156      4.25701      1.23311         0.000044     -0.000022      0.000495
      1.19715      6.46320      3.27106        -0.000237      0.000891      0.000299
      5.22681      2.88987      3.16134         0.000163      0.000366     -0.000582
     10.27900      3.15677      7.07168         0.001157     -0.005091      0.007988
      6.12884      6.23470      7.03910         0.004064     -0.003230     -0.005943
 -----------------------------------------------------------------------------------
    total drift:                                0.011708     -0.009917     -0.000502
```

The levels, in eV, are:

```
on the mesh  k = 0.0000 0.0000 0.0000  spin 1  highest filled 1.3439  lowest empty 4.3880
```

The gap is 4.3880 − 1.3439 = 3.0441 eV.

Step 4:

```
point 1
DAV:  31    -0.339590664973E+03   -0.92605E-08   -0.56415E-06 10350   0.640E-03
   1 F= -.33959066E+03 E0= -.33959066E+03  d E =-.164595E-34  mag=    14.0000
  in kB     -32.11233    -7.28269    -6.33045    -0.14860     0.92041     0.53672
  largest force 396.5 meV/Å
point 2
DAV:  23    -0.339664848005E+03   -0.80738E-06   -0.58449E-06 10920   0.737E-03
   1 F= -.33966485E+03 E0= -.33966485E+03  d E =-.243447E-34  mag=    14.0000
  in kB     -19.43861    -0.97032    -1.01335     0.01227    -0.11181     0.02436
  largest force 71.0 meV/Å
point 3
DAV:  22    -0.339672850363E+03   -0.68786E-06   -0.56304E-06 11340   0.646E-03
   1 F= -.33967285E+03 E0= -.33967285E+03  d E =-.229376E-29  mag=    14.0000
  in kB     -18.09295    -0.95333    -0.59730    -0.12353    -0.15699    -0.03920
  largest force 63.3 meV/Å
point 4
DAV:  20    -0.339678989956E+03   -0.83890E-06   -0.77235E-06 11640   0.781E-03
   1 F= -.33967899E+03 E0= -.33967899E+03  d E =-.230951E-36  mag=    14.0000
  in kB     -17.16698    -1.26864    -1.12789    -0.16474     0.12086     0.01347
  largest force 52.0 meV/Å
point 5
DAV:  16    -0.339681019862E+03   -0.78578E-06   -0.51657E-06 11070   0.753E-03
   1 F= -.33968102E+03 E0= -.33968102E+03  d E =-.407545E-33  mag=    14.0000
  in kB     -16.57716    -1.11670    -1.22104    -0.01903     0.12269    -0.08926
  largest force 18.0 meV/Å
point 6
DAV:  16    -0.339681286732E+03   -0.87664E-06   -0.85475E-06 10920   0.773E-03
   1 F= -.33968129E+03 E0= -.33968129E+03  d E =-.162004E-36  mag=    14.0000
  in kB     -15.82424    -1.01135    -1.01672     0.01385    -0.03767    -0.02212
  largest force 35.1 meV/Å
point 7
DAV:  16    -0.339681315376E+03   -0.67158E-06   -0.58428E-06 10875   0.650E-03
   1 F= -.33968132E+03 E0= -.33968132E+03  d E =-.108554E-36  mag=    14.0000
  in kB     -16.29402    -1.03208    -1.12186    -0.05526     0.00998    -0.04649
  largest force 27.8 meV/Å
point 8
DAV:  13    -0.339681344851E+03   -0.77561E-06   -0.79188E-06 10890   0.675E-03
   1 F= -.33968134E+03 E0= -.33968134E+03  d E =-.790332E-36  mag=    14.0000
  in kB     -16.16917    -1.07521    -1.12873    -0.08100    -0.02015    -0.02257
  largest force 22.3 meV/Å
point 9
DAV:  13    -0.339681502269E+03   -0.72202E-06   -0.72226E-06 11175   0.740E-03
   1 F= -.33968150E+03 E0= -.33968150E+03  d E =-.423511E-36  mag=    14.0000
  in kB     -15.96230    -1.07187    -1.13060    -0.07586    -0.05591    -0.06613
  largest force 10.3 meV/Å
```

The last point's cell, positions and forces are:

```
  volume of cell :      596.26
      direct lattice vectors                 reciprocal lattice vectors
     8.518679433  0.032316414  0.138079833     0.118006545 -0.002654892 -0.037472023
     0.160557238  7.268232767 -0.009328835    -0.000079109  0.137551719 -0.027312273
     3.116558922  1.923527061  9.678356305    -0.001683660  0.000170461  0.103831612

 POSITION                                       TOTAL-FORCE (eV/Angst)
 -----------------------------------------------------------------------------------
      2.12211      1.90814      0.54997         0.003880     -0.000297     -0.005650
     10.05623      7.10045      9.21804        -0.006612      0.001386      0.003422
      5.31556      3.52615      7.81531        -0.000572      0.002114     -0.000987
      6.99774      5.39052      1.91430        -0.000404     -0.004421     -0.002861
      8.33788      4.41753      5.41736         0.000762     -0.004458      0.003833
      3.92607      5.18082      4.96665         0.003309     -0.000145      0.000142
      8.37628      1.43931      1.25814        -0.003287     -0.002087      0.002879
      3.68062      7.53872      8.06381        -0.003720      0.002402     -0.000717
      6.99504      7.95891      4.67165         0.001340      0.000515      0.001586
      2.56335      1.72320      4.52429        -0.000237     -0.001298     -0.000877
      8.61958      8.53163      7.92455        -0.000315      0.001264     -0.001614
      3.71820      0.35604      1.42900         0.004377     -0.000460     -0.000042
      8.89710      4.96084      8.96095        -0.005827      0.003165     -0.002317
      2.76345      4.17056      1.09755         0.001877     -0.002152      0.000492
      1.27682      6.43193      3.26829         0.001268      0.002034     -0.000525
      5.25321      2.84247      2.98691         0.000621     -0.000385      0.001843
     10.79295      3.27837      7.14139        -0.004095      0.003954     -0.005476
      6.46990      6.26108      7.05576         0.007635     -0.001131      0.006868
 -----------------------------------------------------------------------------------
    total drift:                                0.013109      0.002660     -0.021576
```

The levels, in eV, are:

```
on the mesh  k = 0.0000 0.0000 0.0000  spin 1  highest filled 1.4041  lowest empty 4.4761
```

The gap is 4.4761 − 1.4041 = 3.0720 eV.

The table follows the longest of each kind of bond that the unstrained crystal has, which are the contacts within 1.2 times an atom's nearest distance and under 1 Å longer than the sum of the covalent radii, or else under 1.1 times that sum, counting only a cation's distances to anions. Together, the steps are:

| strain (%) | stress (GPa) | energy (meV/atom) | volume (Å³/atom) | space group | gap on the mesh (eV) | cell's moment (μB) | largest atom's moment (μB) | longest Ba–Br (Å) | longest Eu–Br (Å) | longest Zn–Br (Å) |
| --- | --- | --- | --- | --- | --- | --- | --- | --- | --- | --- |
| 0.00 | 0.003 | 0.00 | 33.029 | P1 | 2.948 | 14.00 | 6.93 | 3.437 | 3.324 | 2.437 |
| 3.00 | 0.704 | 2.22 | 33.301 | P1 | 2.978 | 14.00 | 6.93 | 3.440 | 3.335 | 2.440 |
| 6.09 | 1.283 | 8.39 | 33.490 | P1 | 3.009 | 14.00 | 6.93 | 3.511 | 3.351 | 2.444 |
| 9.27 | 1.714 | 17.73 | 33.535 | P1 | 3.044 | 14.00 | 6.93 | 3.632 | 3.372 | 2.446 |
| 12.56 | 1.484 | 28.02 | 33.126 | P1 | 3.072 | 14.00 | 6.94 | 4.231 | 3.464 | 2.447 |

In the relaxed steps the other five stresses stay within 0.010 GPa of the unstrained cell's. The first step's rise in stress over its strain is 23.4 GPa, where the elastic tensor, calculated separately, gives 26.0 for a very small one. The work of a step is the mean of stress times volume at its two ends, times its logarithmic strain, summed over the components. Up to step 3 that comes to 17.5 meV per atom, against a rise in energy of 17.7.

The highest stress is 1.71 GPa, at step 3, so the peak lies at a strain between 6.1 and 12.6%. If the curve bends downwards, no step rises by more than the one before it, so the peak is at most 2 × 1.714 − 1.283 = 2.14 GPa. The strength is then 1.71 to 2.14 GPa. At step 4 the bond that has stretched most in proportion, which need not be the longest, is Ba–Br, from 3.36 Å at rest to 4.23.

### The shear on (0 0 −1) along [1 0 0]

In Cartesian axes the plane's normal is (0.00, 0.00, -1.00), and the side that it faces slides along (1.00, 0.00, 0.00). Each step adds a strain of 4% to the last cell. Step 2, where the stress falls, started without a guess.

Step 1:

```
point 1
DAV:  30    -0.340160360337E+03   -0.64267E-06   -0.80189E-06 10875   0.487E-03
   1 F= -.34016036E+03 E0= -.34016036E+03  d E =-.492977E-12  mag=    14.0000
  in kB      -0.95607    -1.14749    -1.06649     0.03506    -0.03501     3.50873
  largest force 20.9 meV/Å
point 2
DAV:  19    -0.340161926448E+03   -0.72132E-06   -0.36316E-06 12630   0.696E-03
   1 F= -.34016193E+03 E0= -.34016193E+03  d E =-.385586E-43  mag=    14.0000
  in kB      -1.15311    -1.10887    -1.21863    -0.05458    -0.01397     3.20670
  largest force 18.9 meV/Å
point 3
DAV:  13    -0.340161933890E+03   -0.89106E-06   -0.84137E-06 10920   0.720E-03
   1 F= -.34016193E+03 E0= -.34016193E+03  d E =-.493529E-43  mag=    14.0000
  in kB      -1.19347    -1.08318    -1.16837    -0.02617    -0.00249     3.15153
  largest force 27.7 meV/Å
point 4
DAV:  13    -0.340162002548E+03   -0.51263E-06   -0.51207E-06 10920   0.623E-03
   1 F= -.34016200E+03 E0= -.34016200E+03  d E =-.102968E-42  mag=    14.0000
  in kB      -1.14422    -1.09146    -1.15257    -0.03586     0.01550     3.17687
  largest force 9.6 meV/Å
point 5
DAV:  11    -0.340162025995E+03   -0.76205E-06   -0.78235E-06 10920   0.739E-03
   1 F= -.34016203E+03 E0= -.34016203E+03  d E =-.933312E-43  mag=    14.0000
  in kB      -1.14061    -1.07216    -1.12066    -0.01501     0.00974     3.13279
  largest force 13.3 meV/Å
point 6
DAV:   9    -0.340162066386E+03   -0.86505E-06   -0.69651E-06 11160   0.806E-03
   1 F= -.34016207E+03 E0= -.34016207E+03  d E =-.959424E-43  mag=    14.0000
  in kB      -1.14801    -1.08383    -1.13599    -0.01481    -0.00089     3.11580
  largest force 5.3 meV/Å
```

The last point's cell, positions and forces are:

```
  volume of cell :      595.98
      direct lattice vectors                 reciprocal lattice vectors
     7.559373002 -0.004298081 -0.012859807     0.132238219 -0.002004842 -0.027478170
     0.115477024  7.603870241  0.000943169     0.000031207  0.131514679 -0.025611478
     2.184343844  2.017963511 10.364883784     0.000164066 -0.000014455  0.096447853

 POSITION                                       TOTAL-FORCE (eV/Angst)
 -----------------------------------------------------------------------------------
      1.72130      2.14929      0.76694         0.000152     -0.002586      0.000920
      8.40369      7.47252      9.61199         0.000233      0.003436      0.001046
      3.95191      4.13790      8.69898        -0.000097      0.000491     -0.000707
      6.10606      5.43711      1.64153        -0.000261     -0.000182     -0.000056
      6.89277      4.43697      5.38280         0.000165      0.000215     -0.000176
      3.12216      5.20082      5.37297         0.000201      0.000380      0.000604
      7.09822      1.45766      1.42025         0.000224     -0.000164     -0.000067
      2.96916      8.16809      8.73234         0.000498     -0.000678     -0.000786
      6.11673      8.09216      4.88878        -0.000454      0.000515      0.000750
      2.26597      1.52625      4.96919         0.000094     -0.000492      0.000551
      6.84327      8.98590      8.52586         0.001534      0.000642     -0.001064
      3.31812      0.53395      1.53764         0.000273      0.000555      0.000187
      7.53170      5.30019      8.97790        -0.000324      0.000263      0.000020
      2.42623      4.34746      1.43663         0.000416      0.000042     -0.000230
      1.01385      6.69315      3.37449         0.000227      0.000110     -0.000215
      4.71873      2.96302      3.36311         0.000206     -0.000174     -0.000189
      8.98893      3.15096      7.25246        -0.001926     -0.002114      0.004444
      5.24387      6.50443      7.22282        -0.001160     -0.000261     -0.005033
 -----------------------------------------------------------------------------------
    total drift:                                0.010162     -0.003467      0.007898
```

The levels, in eV, are:

```
on the mesh  k = 0.0000 0.0000 0.0000  spin 1  highest filled 1.4844  lowest empty 4.4407
```

The gap is 4.4407 − 1.4844 = 2.9563 eV.

Step 2:

```
point 1
DAV:  30    -0.340065505400E+03   -0.52681E-06   -0.78494E-06 10875   0.616E-03
   1 F= -.34006551E+03 E0= -.34006551E+03  d E =-.625243E-16  mag=    14.0000
  in kB      -1.11738     0.22156    -0.23589    -0.96391    -0.25433     9.87896
  largest force 228.3 meV/Å
point 2
DAV:  21    -0.340100623124E+03   -0.24599E-06   -0.69583E-06 11445   0.868E-03
   1 F= -.34010062E+03 E0= -.34010062E+03  d E =-.982256E-13  mag=    14.0000
  in kB      -0.84865    -1.10026    -1.15993     0.02607    -0.03201     5.29638
  largest force 42.3 meV/Å
point 3
DAV:  17    -0.340104915861E+03   -0.74410E-06   -0.69949E-06 13230   0.927E-03
   1 F= -.34010492E+03 E0= -.34010492E+03  d E =-.329054E-13  mag=    14.0000
  in kB      -1.35942    -1.42042    -1.56480     0.06063     0.06226     4.74327
  largest force 45.2 meV/Å
point 4
DAV:  19    -0.340112071381E+03   -0.71448E-06   -0.68312E-06 11460   0.737E-03
   1 F= -.34011207E+03 E0= -.34011207E+03  d E =-.271071E-16  mag=    14.0000
  in kB      -1.71410    -1.61966    -1.63473     0.04538     0.15644     3.99295
  largest force 78.5 meV/Å
point 5
DAV:  20    -0.340124732731E+03   -0.15367E-06   -0.58053E-06 11310   0.855E-03
   1 F= -.34012473E+03 E0= -.34012473E+03  d E =-.425483E-19  mag=    14.0000
  in kB      -1.83586    -1.67577    -1.50904     0.01968     0.26915     3.22773
  largest force 86.1 meV/Å
point 6
DAV:  20    -0.340144820851E+03   -0.82554E-06   -0.87195E-06 12015   0.877E-03
   1 F= -.34014482E+03 E0= -.34014482E+03  d E =-.292157E-21  mag=    14.0000
  in kB      -1.62351    -1.55197    -1.36761    -0.12955     0.20642     2.17942
  largest force 69.3 meV/Å
point 7
DAV:  21    -0.340158017284E+03   -0.16693E-07   -0.66456E-06 12060   0.879E-03
   1 F= -.34015802E+03 E0= -.34015802E+03  d E =-.131078E-24  mag=    14.0000
  in kB      -0.43317    -0.73484    -0.86699    -0.40167    -0.44205     1.06259
  largest force 98.2 meV/Å
point 8
DAV:  18    -0.340165241745E+03   -0.44298E-06   -0.52371E-06 10920   0.613E-03
   1 F= -.34016524E+03 E0= -.34016524E+03  d E =-.468535E-23  mag=    14.0000
  in kB      -0.37245    -0.77667    -0.97887    -0.11494    -0.49004     0.81745
  largest force 94.8 meV/Å
point 9
DAV:  20    -0.340174814150E+03   -0.29564E-06   -0.63285E-06 14925   0.907E-03
   1 F= -.34017481E+03 E0= -.34017481E+03  d E =-.229967E-27  mag=    14.0000
  in kB      -2.17043    -1.86058    -1.64711    -0.11720     0.01532     1.11389
  largest force 119.3 meV/Å
point 10
DAV:  22    -0.340165433859E+03   -0.65281E-06   -0.71523E-06 10920   0.699E-03
   1 F= -.34016543E+03 E0= -.34016543E+03  d E =-.285448E-19  mag=    14.0000
  in kB      -1.41227    -0.71394    -1.11279     0.68702     0.68861     0.48579
  largest force 189.2 meV/Å
point 11
DAV:  21    -0.340182445207E+03   -0.72833E-06   -0.65105E-06 10920   0.780E-03
   1 F= -.34018245E+03 E0= -.34018245E+03  d E =-.166441E-25  mag=    14.0000
  in kB      -1.34297    -1.33816    -0.89028     0.03015    -0.12480     0.47712
  largest force 67.9 meV/Å
point 12
DAV:  17    -0.340187238467E+03   -0.59049E-06   -0.73363E-06 11145   0.847E-03
   1 F= -.34018724E+03 E0= -.34018724E+03  d E =-.700769E-21  mag=    14.0000
  in kB      -0.56912    -0.75146    -0.78047     0.02857    -0.36775     0.22212
  largest force 56.2 meV/Å
point 13
DAV:  18    -0.340189683222E+03   -0.71635E-06   -0.71351E-06 10980   0.795E-03
   1 F= -.34018968E+03 E0= -.34018968E+03  d E =-.437328E-19  mag=    14.0000
  in kB      -1.20210    -1.07621    -1.31527    -0.02995    -0.00166     0.40842
  largest force 28.1 meV/Å
point 14
DAV:  14    -0.340189980138E+03   -0.74127E-06   -0.72682E-06 10920   0.917E-03
   1 F= -.34018998E+03 E0= -.34018998E+03  d E =-.102167E-18  mag=    14.0000
  in kB      -1.24407    -1.26380    -1.18995     0.02040     0.00353     0.40354
  largest force 12.7 meV/Å
```

The last point's cell, positions and forces are:

```
  volume of cell :      586.70
      direct lattice vectors                 reciprocal lattice vectors
     7.479609070 -0.010191894 -0.012717941     0.133656797 -0.001949902 -0.021979421
     0.108051543  7.492173108 -0.007606232     0.000138963  0.133445022 -0.025213653
     1.749652446  1.975362548 10.464387700     0.000162541  0.000094627  0.095517169

 POSITION                                       TOTAL-FORCE (eV/Angst)
 -----------------------------------------------------------------------------------
      1.60165      2.14974      0.61880         0.002661      0.001218      0.005906
      7.74777      7.28410      9.72556         0.002571      0.011038      0.005011
      3.32210      4.17784      8.68360         0.000009      0.004210      0.000475
      5.95909      5.32104      1.67113        -0.000795      0.000279     -0.004692
      6.55555      4.63202      5.33467        -0.001456     -0.006209      0.003389
      2.81713      4.82458      5.30413        -0.002267      0.004340      0.000600
      6.93390      1.42558      1.40717        -0.007786     -0.000029      0.004578
      2.40728      8.05361      8.94905        -0.004374     -0.000708     -0.003006
      6.59420      8.36814      5.27292        -0.011182      0.002364     -0.005453
      2.75236      1.08226      5.36871        -0.004913     -0.005869      0.003432
      6.18459      8.89626      8.79164         0.006503     -0.004818     -0.001234
      3.17046      0.55375      1.54970        -0.000938     -0.001176      0.001707
      6.93006      5.17178      8.92479         0.005481      0.000619      0.000988
      2.36024      4.27934      1.43214        -0.002248     -0.002263      0.002299
      0.96856      6.60738      3.35476         0.004018     -0.000843     -0.002033
      4.64699      2.85037      3.37471         0.008226     -0.000335     -0.006350
      8.37818      2.83619      7.12905         0.005062      0.003753     -0.003663
      4.70563      6.60212      7.10404         0.001429     -0.005571     -0.001955
 -----------------------------------------------------------------------------------
    total drift:                                0.009114      0.004061     -0.001614
```

The levels, in eV, are:

```
on the mesh  k = 0.0000 0.0000 0.0000  spin 1  highest filled 1.5425  lowest empty 4.5931
```

The gap is 4.5931 − 1.5425 = 3.0506 eV.

The table follows the longest of each kind of bond that the unstrained crystal has, which are the contacts within 1.2 times an atom's nearest distance and under 1 Å longer than the sum of the covalent radii, or else under 1.1 times that sum, counting only a cation's distances to anions. Together, the steps are:

| strain (%) | stress (GPa) | energy (meV/atom) | volume (Å³/atom) | space group | gap on the mesh (eV) | cell's moment (μB) | largest atom's moment (μB) | longest Ba–Br (Å) | longest Eu–Br (Å) | longest Zn–Br (Å) |
| --- | --- | --- | --- | --- | --- | --- | --- | --- | --- | --- |
| 0.00 | 0.001 | 0.00 | 33.029 | P1 | 2.948 | 14.00 | 6.93 | 3.437 | 3.324 | 2.437 |
| 4.00 | 0.312 | 1.32 | 33.110 | P1 | 2.956 | 14.00 | 6.94 | 3.461 | 3.300 | 2.433 |
| 7.93 | 0.040 | -0.23 | 32.594 | P1 | 3.051 | 14.00 | 6.96 | 3.387 | 3.312 | 2.432 |

In the relaxed steps the other five stresses stay within 0.016 GPa of the unstrained cell's. The first step's rise in stress over its strain is 7.8 GPa, where the elastic tensor, calculated separately, gives 8.7 for a very small one. The work of a step is the mean of stress times volume at its two ends, times its logarithmic strain, summed over the components. Up to step 1 that comes to 1.3 meV per atom, against a rise in energy of 1.3.

The highest stress is 0.31 GPa, at step 1, so the peak lies at a strain between 0.0 and 7.9%. If the curve bends downwards, no step rises by more than the one before it, so the peak is at most 2 × 0.312 − 0.001 = 0.62 GPa. The strength is then 0.31 to 0.62 GPa. At step 2 the bond that has stretched most in proportion, which need not be the longest, is Eu–Br, from 2.94 Å at rest to 3.17. By the last relaxed step a new bond has formed, Eu–Br, from 4.70 Å at rest to 3.21, so the structure is rearranging and not only stretching. A contact that was no bond at rest counts as a new one once it comes from beyond 1.25 to within 1.15 times its atom's nearest distance at rest, or from beyond 1.5 to within 1.2, if it is then under 1 Å longer than the sum of the covalent radii.

### All the loads

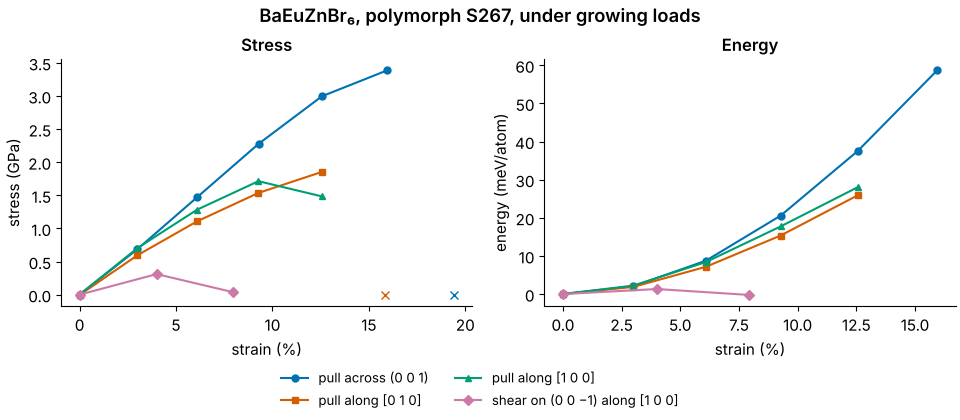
The stress (left) and the energy (right) of polymorph S267 along each load, with the other strains and the atoms relaxed at every step. A curve's peak, which lies near its highest point, is its ideal strength. A curve that ends without a peak gives only a lower bound on its strength. A cross at zero stress marks the strain of a further step, which isn't drawn since its atoms didn't settle.

In the pull across (0 0 1), the atoms were still moving when the last step stopped, with a force of 202 meV/Å. By then one Eu–Br contact had come from 4.70 Å at rest to a bond's 3.37, so the structure may have been changing into another. In the pull along [0 1 0], the atoms were still moving when the last step stopped, with a force of 159 meV/Å. By then one Ba–Br contact had come from 5.07 Å at rest to a bond's 3.31, so the structure may have been changing into another. These strengths are for a perfect crystal at 0 K, with its symmetry kept, and along these loads alone. The weakest direction may be another, and vibrations and flaws would lower them all. Their ranges come from the steps' size alone, and leave out the k-mesh and the functional's error.

## Vibrations at the zone centre, in DFT: polymorph S267 of BaEuZnBr6

### The relaxed cell

A calculation with spin can converge on a state that isn't the lowest. With a U, here 2.84 eV on Eu, several fillings of a partly filled shell can each be self-consistent too. So a single point in r²SCAN+rVV10+U came before the relaxation, on a coarse k-mesh and with scf.lower_state_search set to standard. At that setting our DFT code can try other magnetic orders of the same cell and keep a lower one. It doesn't always try any, and no setting proves that a state is the lowest.

That run ended at an energy of -69661.7394 eV, with a net moment of 14.00 μB in its cell. The magnetic atoms kept the relative signs that they started with. The relaxed cell has a net moment of 14.00 μB, with parallel moments on 2 Eu. The table has each atom that was given a starting moment or ended either run with at least 0.3 μB. These moments needn't add up to the cell's.

| Atom | Start (μB) | After the single point (μB) | Relaxed (μB) |
|---|---:|---:|---:|
| Eu1 | 6.91 | 6.90 | 6.90 |
| Eu2 | 6.91 | 6.90 | 6.90 |

Frequencies are curvatures of the energy at its minimum, and a low one moves a lot with a small error in the structure. So the cell and the atoms were relaxed again with the settings that give the forces: r²SCAN+rVV10 with a Hubbard U of 2.84 eV on Eu in our DFT code, with projector-augmented waves up to 500 eV and a mesh of 3×3×3 k-points through Γ. All the runs here are without spin–orbit coupling. Our DFT code's steps follow, between which the energy can also shift slightly as the basis follows the cell. The aim was forces under 0.004 eV/Å and stresses under 0.01 GPa.

| Step | Energy above the lowest (meV/atom) | Largest force component (eV/Å) | Pressure (GPa) |
| --- | --- | --- | --- |
| 1 | 0.756 | 0.0185 | -0.346 |
| 2 | 0.264 | 0.0499 | 0.086 |
| 3 | 0.028 | 0.0123 | -0.012 |
| 4 | 0.016 | 0.0064 | -0.007 |
| 5 | 0.002 | 0.0050 | -0.001 |
| 6 | 0.000 | 0.0019 | -0.001 |
| 7 | 0.094 | 0.0019 | -0.003 |

The volume went from 33.374 to 32.839 Å³ per atom. The total energy at rest is -3870.0973 eV per atom, which compares only with runs of the same build and settings and the same U. The space group is P1 and the point group 1. The gap on this mesh is 2.49 eV. The primitive cell that it returned, averaged over that symmetry, has these vectors, as rows in Å. They fix the Cartesian axes x, y and z of every tensor below:

```
 7.5543   0.0101   0.0112
 0.1062   7.6035  -0.0071
 2.5827   2.0278  10.2929
```

| Atom | Fractional coordinates in the primitive cell | Moment (μB) |
| --- | --- | --- |
| Zn1 | 0.20958 0.26371 0.07370 | 0.00 |
| Zn2 | 0.83154 0.73624 0.92779 | 0.00 |
| Br1 | 0.28031 0.31480 0.83727 | -0.02 |
| Br2 | 0.75369 0.67656 0.16049 | 0.00 |
| Br3 | 0.75463 0.44185 0.52256 | -0.02 |
| Br4 | 0.25294 0.55309 0.52158 | -0.01 |
| Br5 | 0.90068 0.15553 0.13982 | 0.00 |
| Br6 | 0.13942 0.85184 0.83694 | -0.01 |
| Br7 | 0.64446 0.93775 0.47112 | -0.01 |
| Br8 | 0.14569 0.08257 0.47420 | -0.01 |
| Br9 | 0.65697 0.95883 0.81973 | -0.01 |
| Br10 | 0.40231 0.03453 0.14664 | 0.00 |
| Br11 | 0.73519 0.46449 0.87225 | -0.01 |
| Br12 | 0.27880 0.53693 0.13582 | 0.00 |
| Ba1 | 0.02709 0.79340 0.32642 | 0.00 |
| Ba2 | 0.52423 0.30630 0.32560 | 0.00 |
| Eu1 | 0.98525 0.23344 0.70286 | 6.90 |
| Eu2 | 0.48572 0.66465 0.70051 | 6.90 |

The spins are collinear and parallel, with 14.0 μB in the cell: parallel moments on 2 Eu; started from the lowest order of the magnetic calculations.

The U is the same as in the magnetic calculations, where it is matched to HSE06. A U belongs to its program's projectors, so this one is our DFT code's alone.

### Displaced cells and force constants

Each atom that symmetry doesn't relate to an earlier one was moved by 0.015 Å, in as many directions as its site's symmetry needs, and in both senses unless symmetry turns one into the other. That takes 108 cells, where there would be 108 without symmetry. Our DFT code returned these energies in eV (at zero smearing) and forces along x, y and z in eV/Å, with the shifts in Å:

```
at rest; energy -69661.751613
Zn1 0.00033 0.00111 -0.00021
Zn2 -0.00045 -0.00046 -0.00157
Br1 0.00004 0.00019 -0.00085
Br2 0.00008 0.00030 0.00159
Br3 -0.00022 0.00052 -0.00191
Br4 -0.00083 -0.00028 -0.00093
Br5 0.00010 -0.00033 0.00016
Br6 -0.00042 0.00016 0.00008
Br7 -0.00004 0.00027 -0.00056
Br8 -0.00015 -0.00041 -0.00111
Br9 0.00045 0.00010 0.00002
Br10 -0.00023 -0.00041 0.00025
Br11 0.00097 0.00024 -0.00027
Br12 -0.00005 -0.00031 0.00073
Ba1 0.00025 -0.00083 0.00092
Ba2 -0.00017 0.00043 0.00130
Eu1 0.00039 -0.00023 0.00179
Eu2 -0.00005 -0.00006 0.00054

Zn1 moved by 0.01500 0.00002 0.00002; energy -69661.750746
Zn1 -0.11534 -0.00797 -0.00671
Zn2 0.00100 -0.00053 -0.00016
Br1 0.00175 0.00149 0.00102
Br2 -0.00101 0.00025 0.00175
Br3 -0.00008 0.00061 -0.00205
Br4 -0.00094 -0.00032 -0.00104
Br5 0.06632 0.02009 -0.01667
Br6 -0.00018 -0.00029 -0.00034
Br7 -0.00061 -0.00053 0.00091
Br8 0.00052 -0.00090 -0.00211
Br9 -0.00007 0.00030 0.00014
Br10 0.03805 -0.03588 0.01328
Br11 -0.00017 0.00056 -0.00059
Br12 0.00852 0.01978 0.00519
Ba1 -0.00864 0.00355 0.00072
Ba2 0.01043 0.00021 0.00286
Eu1 0.00049 -0.00007 0.00400
Eu2 -0.00006 -0.00035 -0.00022

Zn1 moved by -0.01500 -0.00002 -0.00002; energy -69661.750718
Zn1 0.11964 0.01388 0.00305
Zn2 -0.00189 -0.00036 -0.00297
Br1 -0.00160 -0.00107 -0.00221
Br2 0.00118 0.00033 0.00142
Br3 -0.00036 0.00044 -0.00176
Br4 -0.00073 -0.00023 -0.00082
Br5 -0.07096 -0.02252 0.01881
Br6 -0.00068 0.00061 0.00050
Br7 0.00054 0.00106 -0.00202
Br8 -0.00083 0.00009 -0.00011
Br9 0.00097 -0.00010 -0.00010
Br10 -0.03713 0.03312 -0.01186
Br11 0.00211 -0.00010 0.00007
Br12 -0.00891 -0.02039 -0.00376
Ba1 0.00917 -0.00520 0.00111
Ba2 -0.01075 0.00064 -0.00022
Eu1 0.00031 -0.00040 -0.00042
Eu2 -0.00009 0.00021 0.00130

Zn1 moved by 0.00021 0.01500 -0.00001; energy -69661.750807
Zn1 -0.01383 -0.10902 0.00409
Zn2 -0.00106 0.00111 -0.00302
Br1 0.00129 0.00189 0.00256
Br2 0.00016 -0.00071 0.00158
Br3 -0.00006 0.00037 -0.00194
Br4 -0.00139 -0.00039 -0.00259
Br5 0.02321 0.00957 -0.00600
Br6 0.00021 -0.00108 0.00048
Br7 0.00032 -0.00006 0.00007
Br8 -0.00037 0.00058 -0.00008
Br9 0.00070 -0.00060 0.00013
Br10 -0.03375 0.03433 -0.01158
Br11 0.00033 0.00078 0.00031
Br12 0.01952 0.06228 0.01329
Ba1 -0.00011 0.00985 0.00016
Ba2 0.00456 -0.00862 0.00198
Eu1 0.00004 -0.00075 0.00225
Eu2 0.00024 0.00046 -0.00167

Zn1 moved by -0.00021 -0.01500 0.00001; energy -69661.750792
Zn1 0.01102 0.10765 -0.00743
Zn2 0.00014 -0.00203 -0.00011
Br1 -0.00122 -0.00149 -0.00374
Br2 0.00003 0.00130 0.00159
Br3 -0.00038 0.00067 -0.00187
Br4 -0.00027 -0.00016 0.00073
Br5 -0.02303 -0.00989 0.00628
Br6 -0.00104 0.00139 -0.00031
Br7 -0.00039 0.00059 -0.00118
Br8 0.00007 -0.00140 -0.00214
Br9 0.00020 0.00080 -0.00008
Br10 0.03510 -0.03639 0.01293
Br11 0.00160 -0.00030 -0.00083
Br12 -0.01794 -0.05838 -0.01029
Ba1 0.00063 -0.01152 0.00172
Ba2 -0.00491 0.00946 0.00062
Eu1 0.00074 0.00031 0.00135
Eu2 -0.00035 -0.00061 0.00275

Zn1 moved by 0.00359 0.00282 0.01429; energy -69661.750936
Zn1 -0.03482 -0.01676 -0.08205
Zn2 0.00112 -0.00171 -0.00654
Br1 -0.00026 0.00471 0.05296
Br2 -0.00043 0.00047 0.00344
Br3 0.00016 0.00064 -0.00490
Br4 -0.00234 0.00063 -0.00622
Br5 0.00279 0.00102 0.00102
Br6 -0.00138 -0.00010 0.00089
Br7 0.00050 0.00130 -0.00264
Br8 -0.00008 -0.00142 -0.00534
Br9 0.00051 -0.00022 0.00134
Br10 0.01778 -0.01723 0.00819
Br11 0.00064 0.00131 0.00090
Br12 0.01039 0.03095 0.00944
Ba1 -0.00358 -0.00123 0.00738
Ba2 0.00612 0.00134 0.00876
Eu1 0.00696 0.00335 0.00784
Eu2 -0.00409 -0.00704 0.00552

Zn1 moved by -0.00359 -0.00282 -0.01429; energy -69661.750911
Zn1 0.03446 0.01803 0.08685
Zn2 -0.00203 0.00078 0.00343
Br1 0.00035 -0.00442 -0.05944
Br2 0.00060 0.00013 -0.00027
Br3 -0.00059 0.00040 0.00109
Br4 0.00068 -0.00118 0.00436
Br5 -0.00194 -0.00146 -0.00082
Br6 0.00054 0.00043 -0.00074
Br7 -0.00057 -0.00077 0.00155
Br8 -0.00024 0.00062 0.00309
Br9 0.00038 0.00043 -0.00129
Br10 -0.01819 0.01620 -0.00787
Br11 0.00130 -0.00084 -0.00143
Br12 -0.01025 -0.03055 -0.00803
Ba1 0.00409 -0.00046 -0.00559
Ba2 -0.00638 -0.00047 -0.00617
Eu1 -0.00619 -0.00379 -0.00426
Eu2 0.00398 0.00691 -0.00446

Zn2 moved by 0.01500 0.00002 0.00002; energy -69661.750867
Zn1 0.00177 0.00048 0.00118
Zn2 -0.09954 -0.01955 -0.00212
Br1 -0.00087 -0.00004 -0.00075
Br2 0.00188 0.00095 0.00083
Br3 -0.00051 0.00106 -0.00261
Br4 -0.00081 0.00030 -0.00074
Br5 0.00045 -0.00078 -0.00027
Br6 0.05446 0.01839 -0.02026
Br7 -0.00074 0.00019 -0.00150
Br8 0.00060 -0.00082 -0.00022
Br9 0.02975 -0.02390 0.01513
Br10 -0.00104 -0.00012 0.00024
Br11 0.01333 0.02266 0.00382
Br12 -0.00116 0.00014 0.00038
Ba1 -0.00013 -0.00111 0.00218
Ba2 0.00038 -0.00022 0.00104
Eu1 -0.00987 0.00367 0.00302
Eu2 0.01205 -0.00129 0.00067

Zn2 moved by -0.01500 -0.00002 -0.00002; energy -69661.750894
Zn1 -0.00112 0.00172 -0.00162
Zn2 0.09583 0.01620 0.00281
Br1 0.00095 0.00042 -0.00093
Br2 -0.00174 -0.00039 0.00168
Br3 0.00007 -0.00002 -0.00121
Br4 -0.00084 -0.00085 -0.00111
Br5 -0.00024 0.00013 0.00059
Br6 -0.05156 -0.01664 0.01840
Br7 0.00067 0.00034 0.00038
Br8 -0.00091 0.00001 -0.00199
Br9 -0.02989 0.02548 -0.01616
Br10 0.00057 -0.00071 0.00025
Br11 -0.01122 -0.02254 -0.00441
Br12 0.00107 -0.00074 0.00106
Ba1 0.00061 -0.00055 -0.00032
Ba2 -0.00069 0.00108 0.00158
Eu1 0.01061 -0.00411 0.00061
Eu2 -0.01218 0.00117 0.00041

Zn2 moved by 0.00021 0.01500 -0.00001; energy -69661.750943
Zn1 0.00028 0.00268 -0.00178
Zn2 -0.01814 -0.08815 0.01444
Br1 -0.00048 -0.00065 -0.00124
Br2 0.00063 0.00186 -0.00004
Br3 -0.00103 0.00003 -0.00400
Br4 -0.00054 -0.00042 -0.00110
Br5 0.00045 -0.00165 0.00052
Br6 0.01942 0.01066 -0.00792
Br7 -0.00004 0.00101 0.00105
Br8 -0.00011 -0.00103 -0.00121
Br9 -0.02447 0.02565 -0.01441
Br10 -0.00007 -0.00132 0.00052
Br11 0.01996 0.04940 0.00713
Br12 -0.00058 -0.00003 0.00146
Ba1 0.00034 -0.00157 0.00111
Ba2 -0.00026 0.00126 -0.00029
Eu1 -0.00009 0.01200 0.00327
Eu2 0.00474 -0.00977 0.00249

Zn2 moved by -0.00021 -0.01500 0.00001; energy -69661.750940
Zn1 0.00041 -0.00045 0.00136
Zn2 0.02015 0.09049 -0.01487
Br1 0.00055 0.00102 -0.00044
Br2 -0.00042 -0.00124 0.00260
Br3 0.00060 0.00102 0.00020
Br4 -0.00111 -0.00014 -0.00075
Br5 -0.00028 0.00100 -0.00022
Br6 -0.02019 -0.01061 0.00808
Br7 -0.00003 -0.00048 -0.00216
Br8 -0.00020 0.00021 -0.00102
Br9 0.02418 -0.02470 0.01358
Br10 -0.00039 0.00049 -0.00003
Br11 -0.01982 -0.05273 -0.00886
Br12 0.00049 -0.00060 -0.00001
Ba1 0.00015 -0.00012 0.00074
Ba2 -0.00009 -0.00037 0.00291
Eu1 0.00084 -0.01247 0.00028
Eu2 -0.00485 0.00966 -0.00141

Zn2 moved by 0.00359 0.00282 0.01429; energy -69661.750765
Zn1 0.00201 -0.00015 -0.00523
Zn2 -0.02857 -0.00730 -0.10924
Br1 -0.00039 0.00052 0.00126
Br2 -0.00096 0.00388 0.07258
Br3 -0.00127 0.00074 -0.00658
Br4 -0.00059 -0.00039 -0.00407
Br5 -0.00078 -0.00053 0.00118
Br6 -0.00765 -0.00168 0.00445
Br7 0.00008 0.00082 -0.00407
Br8 0.00085 -0.00124 -0.00402
Br9 0.02322 -0.01916 0.01457
Br10 -0.00025 -0.00083 0.00157
Br11 0.01175 0.02584 0.00533
Br12 -0.00067 0.00114 0.00201
Ba1 0.00620 0.00280 0.00776
Ba2 -0.00395 -0.00568 0.00679
Eu1 -0.00402 -0.00060 0.00831
Eu2 0.00501 0.00180 0.00740

Zn2 moved by -0.00359 -0.00282 -0.01429; energy -69661.750842
Zn1 -0.00135 0.00238 0.00479
Zn2 0.02922 0.00681 0.10019
Br1 0.00048 -0.00015 -0.00294
Br2 0.00094 -0.00341 -0.06382
Br3 0.00084 0.00031 0.00277
Br4 -0.00107 -0.00016 0.00222
Br5 0.00097 -0.00013 -0.00086
Br6 0.00630 0.00184 -0.00402
Br7 -0.00015 -0.00029 0.00296
Br8 -0.00116 0.00042 0.00179
Br9 -0.02286 0.02004 -0.01465
Br10 -0.00020 0.00000 -0.00108
Br11 -0.01007 -0.02617 -0.00575
Br12 0.00058 -0.00175 -0.00055
Ba1 -0.00571 -0.00447 -0.00589
Ba2 0.00362 0.00654 -0.00417
Eu1 0.00478 0.00013 -0.00469
Eu2 -0.00515 -0.00193 -0.00631

Br1 moved by 0.01500 0.00002 0.00002; energy -69661.751288
Zn1 0.00200 0.00234 -0.00124
Zn2 -0.00137 -0.00098 -0.00170
Br1 -0.04323 -0.02127 -0.00813
Br2 0.00021 0.00037 0.00170
Br3 0.00117 -0.00021 -0.00204
Br4 -0.00091 -0.00132 0.00241
Br5 0.00394 0.00101 -0.00614
Br6 0.00053 0.00320 -0.00006
Br7 0.00042 0.00119 -0.00237
Br8 -0.00062 0.00023 -0.00002
Br9 0.00297 -0.00095 0.00010
Br10 0.00130 -0.00288 0.00468
Br11 0.00993 0.00231 0.00039
Br12 -0.00024 0.00179 0.00335
Ba1 0.00083 -0.00144 0.00047
Ba2 -0.00080 0.00043 0.00084
Eu1 0.01912 0.00651 0.01100
Eu2 0.00473 0.00968 -0.00322

Br1 moved by -0.01500 -0.00002 -0.00002; energy -69661.751283
Zn1 -0.00136 -0.00013 0.00055
Zn2 0.00046 0.00003 -0.00146
Br1 0.04413 0.02189 0.00750
Br2 -0.00005 0.00023 0.00149
Br3 -0.00161 0.00127 -0.00180
Br4 -0.00075 0.00078 -0.00429
Br5 -0.00373 -0.00166 0.00651
Br6 -0.00134 -0.00290 0.00021
Br7 -0.00048 -0.00066 0.00125
Br8 0.00032 -0.00105 -0.00223
Br9 -0.00202 0.00109 -0.00005
Br10 -0.00178 0.00205 -0.00420
Br11 -0.00783 -0.00169 -0.00089
Br12 0.00012 -0.00244 -0.00195
Ba1 -0.00033 -0.00023 0.00140
Ba2 0.00047 0.00044 0.00179
Eu1 -0.01932 -0.00739 -0.00804
Eu2 -0.00489 -0.00962 0.00419

Br1 moved by 0.00021 0.01500 -0.00001; energy -69661.751295
Zn1 0.00162 0.00277 0.00371
Zn2 -0.00068 -0.00130 -0.00102
Br1 -0.02238 -0.04241 0.00893
Br2 0.00014 0.00041 0.00143
Br3 0.00042 -0.00029 -0.00162
Br4 -0.00160 -0.00048 -0.00362
Br5 0.00221 -0.00107 -0.00259
Br6 0.00139 0.01117 -0.00046
Br7 0.00018 0.00168 -0.00308
Br8 -0.00022 -0.00019 -0.00079
Br9 -0.00080 0.00247 -0.00027
Br10 -0.00251 0.00067 -0.00323
Br11 0.00329 0.00135 -0.00011
Br12 0.00143 0.00322 0.00607
Ba1 0.00031 -0.00183 0.00111
Ba2 -0.00056 0.00128 0.00133
Eu1 0.00609 0.00218 0.00417
Eu2 0.01167 0.02035 -0.00997

Br1 moved by -0.00021 -0.01500 0.00001; energy -69661.751293
Zn1 -0.00097 -0.00060 -0.00443
Zn2 -0.00019 0.00038 -0.00215
Br1 0.02190 0.04215 -0.00956
Br2 0.00002 0.00018 0.00176
Br3 -0.00085 0.00133 -0.00220
Br4 -0.00006 -0.00007 0.00175
Br5 -0.00197 0.00044 0.00285
Br6 -0.00238 -0.01108 0.00062
Br7 -0.00025 -0.00112 0.00192
Br8 -0.00009 -0.00063 -0.00144
Br9 0.00176 -0.00232 0.00031
Br10 0.00205 -0.00147 0.00370
Br11 -0.00134 -0.00089 -0.00042
Br12 -0.00151 -0.00383 -0.00456
Ba1 0.00019 0.00016 0.00076
Ba2 0.00022 -0.00041 0.00130
Eu1 -0.00535 -0.00258 -0.00060
Eu2 -0.01119 -0.01965 0.01041

Br1 moved by 0.00359 0.00282 0.01429; energy -69661.750816
Zn1 0.00241 0.00477 0.05798
Zn2 -0.00063 -0.00111 0.00067
Br1 -0.02134 -0.00402 -0.10541
Br2 0.00029 0.00020 0.00089
Br3 -0.00038 -0.00039 0.00056
Br4 0.00296 -0.00471 0.01234
Br5 -0.00681 -0.00259 0.00862
Br6 0.00082 0.00293 -0.00159
Br7 -0.00035 -0.00045 0.00159
Br8 -0.00046 0.00060 0.00113
Br9 0.00049 0.00082 -0.00117
Br10 0.00380 -0.00465 0.00954
Br11 0.00415 0.00115 -0.00126
Br12 0.00261 0.00765 0.01107
Ba1 0.00075 0.00024 -0.00396
Ba2 -0.00059 -0.00139 -0.00390
Eu1 0.01299 0.00361 0.00967
Eu2 -0.00070 -0.00267 0.00324

Br1 moved by -0.00359 -0.00282 -0.01429; energy -69661.750860
Zn1 -0.00178 -0.00250 -0.05357
Zn2 -0.00028 0.00021 -0.00379
Br1 0.02221 0.00440 0.09900
Br2 -0.00012 0.00039 0.00228
Br3 -0.00005 0.00145 -0.00438
Br4 -0.00474 0.00432 -0.01453
Br5 0.00691 0.00191 -0.00821
Br6 -0.00165 -0.00261 0.00176
Br7 0.00028 0.00097 -0.00267
Br8 0.00015 -0.00142 -0.00335
Br9 0.00039 -0.00062 0.00122
Br10 -0.00418 0.00373 -0.00888
Br11 -0.00217 -0.00068 0.00072
Br12 -0.00265 -0.00809 -0.00941
Ba1 -0.00021 -0.00192 0.00581
Ba2 0.00023 0.00226 0.00651
Eu1 -0.01291 -0.00430 -0.00637
Eu2 0.00058 0.00251 -0.00215

Br2 moved by 0.01500 0.00002 0.00002; energy -69661.751359
Zn1 -0.00076 0.00120 -0.00048
Zn2 0.00135 0.00004 -0.00281
Br1 0.00017 0.00024 -0.00068
Br2 -0.03408 -0.01583 -0.00524
Br3 -0.00043 0.00017 -0.00100
Br4 -0.00020 -0.00082 -0.00064
Br5 0.00101 0.00179 -0.00003
Br6 0.00271 0.00128 -0.00459
Br7 -0.00077 0.00101 -0.00053
Br8 0.00080 0.00119 -0.00082
Br9 0.00141 -0.00158 0.00304
Br10 0.00275 -0.00257 0.00066
Br11 0.00077 0.00306 0.00283
Br12 0.00890 0.00028 0.00116
Ba1 0.01334 0.00524 0.00936
Ba2 0.00275 0.00592 -0.00172
Eu1 0.00155 -0.00083 0.00121
Eu2 -0.00128 0.00021 0.00026

Br2 moved by -0.01500 -0.00002 -0.00002; energy -69661.751358
Zn1 0.00143 0.00105 0.00008
Zn2 -0.00227 -0.00096 0.00006
Br1 -0.00009 0.00013 -0.00102
Br2 0.03389 0.01618 0.00744
Br3 0.00000 0.00087 -0.00279
Br4 -0.00145 0.00027 -0.00120
Br5 -0.00085 -0.00243 0.00035
Br6 -0.00357 -0.00095 0.00475
Br7 0.00069 -0.00048 -0.00057
Br8 -0.00110 -0.00198 -0.00139
Br9 -0.00050 0.00179 -0.00297
Br10 -0.00327 0.00182 -0.00017
Br11 0.00120 -0.00254 -0.00331
Br12 -0.00907 -0.00102 0.00027
Ba1 -0.01236 -0.00659 -0.00706
Ba2 -0.00308 -0.00516 0.00440
Eu1 -0.00077 0.00037 0.00236
Eu2 0.00115 -0.00035 0.00080

Br2 moved by 0.00021 0.01500 -0.00001; energy -69661.751364
Zn1 0.00026 0.00011 0.00018
Zn2 0.00024 0.00111 0.00191
Br1 0.00012 0.00030 -0.00099
Br2 -0.01622 -0.03331 0.00168
Br3 -0.00047 0.00040 -0.00233
Br4 -0.00037 -0.00081 -0.00095
Br5 0.00145 0.00912 -0.00008
Br6 0.00141 -0.00042 -0.00206
Br7 -0.00064 0.00152 -0.00024
Br8 0.00110 0.00074 -0.00146
Br9 -0.00125 0.00094 -0.00285
Br10 -0.00232 0.00258 -0.00014
Br11 0.00310 0.00444 0.00565
Br12 0.00135 0.00071 0.00103
Ba1 0.00657 0.00179 0.00403
Ba2 0.00570 0.01103 -0.00603
Eu1 0.00078 -0.00144 0.00198
Eu2 -0.00084 0.00117 0.00068

Br2 moved by -0.00021 -0.01500 0.00001; energy -69661.751354
Zn1 0.00037 0.00211 -0.00058
Zn2 -0.00114 -0.00200 -0.00463
Br1 -0.00003 0.00007 -0.00071
Br2 0.01664 0.03413 0.00057
Br3 0.00004 0.00064 -0.00145
Br4 -0.00129 0.00026 -0.00089
Br5 -0.00113 -0.00963 0.00038
Br6 -0.00228 0.00072 0.00227
Br7 0.00057 -0.00099 -0.00085
Br8 -0.00143 -0.00157 -0.00075
Br9 0.00215 -0.00075 0.00291
Br10 0.00178 -0.00335 0.00062
Br11 -0.00118 -0.00395 -0.00623
Br12 -0.00145 -0.00130 0.00042
Ba1 -0.00599 -0.00348 -0.00213
Ba2 -0.00634 -0.01058 0.00905
Eu1 -0.00001 0.00100 0.00162
Eu2 0.00070 -0.00132 0.00040

Br2 moved by 0.00359 0.00282 0.01429; energy -69661.750841
Zn1 0.00022 0.00093 0.00160
Zn2 -0.00028 -0.00115 0.06443
Br1 0.00019 0.00006 -0.00151
Br2 -0.01729 -0.00944 -0.10265
Br3 0.00106 -0.00040 0.00478
Br4 -0.00053 -0.00059 0.00124
Br5 0.00064 0.00122 -0.00144
Br6 -0.00553 -0.00117 0.00721
Br7 -0.00045 0.00138 0.00325
Br8 -0.00033 0.00111 0.00145
Br9 0.00297 -0.00254 0.00716
Br10 0.00008 -0.00029 -0.00074
Br11 0.00481 0.01052 0.01142
Br12 0.00252 -0.00026 -0.00079
Ba1 0.01105 0.00287 0.00839
Ba2 -0.00019 -0.00115 0.00354
Eu1 0.00175 0.00044 -0.00298
Eu2 -0.00067 -0.00155 -0.00437

Br2 moved by -0.00359 -0.00282 -0.01429; energy -69661.750768
Zn1 0.00045 0.00128 -0.00205
Zn2 -0.00038 0.00042 -0.07321
Br1 -0.00010 0.00031 -0.00016
Br2 0.01671 0.00974 0.11139
Br3 -0.00146 0.00140 -0.00846
Br4 -0.00112 0.00003 -0.00308
Br5 -0.00046 -0.00187 0.00176
Br6 0.00474 0.00151 -0.00712
Br7 0.00037 -0.00078 -0.00430
Br8 0.00004 -0.00191 -0.00367
Br9 -0.00212 0.00280 -0.00724
Br10 -0.00052 -0.00054 0.00123
Br11 -0.00296 -0.01028 -0.01219
Br12 -0.00264 -0.00035 0.00225
Ba1 -0.00996 -0.00427 -0.00622
Ba2 -0.00015 0.00198 -0.00090
Eu1 -0.00100 -0.00088 0.00657
Eu2 0.00057 0.00141 0.00543

Br3 moved by 0.01500 0.00002 0.00002; energy -69661.751298
Zn1 0.00047 0.00127 0.00011
Zn2 -0.00073 -0.00127 -0.00245
Br1 0.00143 0.00080 -0.00148
Br2 -0.00013 0.00005 0.00303
Br3 -0.04180 0.00710 -0.01207
Br4 0.01472 -0.00058 -0.00059
Br5 -0.00030 0.00001 0.00005
Br6 0.00070 -0.00098 0.00025
Br7 -0.00047 -0.00063 -0.00016
Br8 0.00267 -0.00248 -0.00212
Br9 -0.00014 -0.00041 0.00013
Br10 0.00083 0.00066 0.00037
Br11 0.00066 0.00135 0.00236
Br12 0.00048 -0.00079 0.00085
Ba1 0.00354 0.00165 -0.00068
Ba2 0.00475 0.00307 0.00591
Eu1 0.00928 -0.00456 0.00904
Eu2 0.00403 -0.00426 -0.00253

Br3 moved by -0.01500 -0.00002 -0.00002; energy -69661.751306
Zn1 0.00019 0.00095 -0.00054
Zn2 -0.00015 0.00036 -0.00069
Br1 -0.00135 -0.00043 -0.00020
Br2 0.00030 0.00054 0.00016
Br3 0.04117 -0.00590 0.00800
Br4 -0.01637 0.00013 -0.00125
Br5 0.00049 -0.00066 0.00028
Br6 -0.00154 0.00129 -0.00009
Br7 0.00044 0.00114 -0.00094
Br8 -0.00295 0.00161 -0.00010
Br9 0.00104 0.00061 -0.00009
Br10 -0.00130 -0.00150 0.00013
Br11 0.00125 -0.00089 -0.00291
Br12 -0.00058 0.00018 0.00060
Ba1 -0.00295 -0.00319 0.00241
Ba2 -0.00536 -0.00240 -0.00360
Eu1 -0.00804 0.00381 -0.00495
Eu2 -0.00430 0.00433 0.00382

Br3 moved by 0.00021 0.01500 -0.00001; energy -69661.751366
Zn1 0.00042 0.00096 -0.00006
Zn2 0.00009 -0.00097 -0.00140
Br1 -0.00067 -0.00061 -0.00149
Br2 -0.00026 0.00017 0.00077
Br3 0.00583 -0.03369 -0.00378
Br4 -0.00021 -0.00133 -0.00100
Br5 -0.00011 0.00015 0.00013
Br6 -0.00175 0.00111 0.00044
Br7 -0.00256 0.01265 -0.00243
Br8 -0.00224 0.00256 -0.00039
Br9 0.00035 0.00159 -0.00060
Br10 0.00063 0.00059 0.00017
Br11 0.00151 -0.00008 0.00238
Br12 0.00023 -0.00090 0.00083
Ba1 0.00196 0.00333 -0.00184
Ba2 0.00315 0.00290 0.00388
Eu1 -0.00296 0.00411 -0.00097
Eu2 -0.00341 0.00746 0.00535

Br3 moved by -0.00021 -0.01500 0.00001; energy -69661.751353
Zn1 0.00024 0.00126 -0.00035
Zn2 -0.00099 0.00006 -0.00175
Br1 0.00076 0.00098 -0.00021
Br2 0.00043 0.00042 0.00241
Br3 -0.00612 0.03423 -0.00007
Br4 -0.00145 0.00075 -0.00085
Br5 0.00031 -0.00080 0.00019
Br6 0.00090 -0.00078 -0.00028
Br7 0.00239 -0.01198 0.00125
Br8 0.00199 -0.00341 -0.00184
Br9 0.00056 -0.00141 0.00066
Br10 -0.00108 -0.00141 0.00033
Br11 0.00041 0.00053 -0.00293
Br12 -0.00033 0.00029 0.00062
Ba1 -0.00130 -0.00477 0.00346
Ba2 -0.00359 -0.00209 -0.00136
Eu1 0.00384 -0.00460 0.00467
Eu2 0.00302 -0.00728 -0.00393

Br3 moved by 0.00359 0.00282 0.01429; energy -69661.751273
Zn1 0.00025 0.00109 -0.00306
Zn2 -0.00108 -0.00276 -0.00584
Br1 0.00011 0.00047 0.00133
Br2 0.00081 -0.00019 0.00821
Br3 -0.01833 -0.00587 -0.04012
Br4 0.00358 -0.00066 -0.00357
Br5 -0.00029 -0.00035 0.00136
Br6 -0.00131 -0.00009 0.00131
Br7 0.00000 0.00185 -0.00280
Br8 -0.00023 -0.00026 -0.00323
Br9 0.00076 -0.00041 0.00100
Br10 0.00020 0.00004 0.00153
Br11 0.00336 0.00428 0.00931
Br12 0.00030 -0.00016 0.00205
Ba1 0.00048 -0.00141 0.00379
Ba2 0.00524 0.00332 0.00747
Eu1 0.00808 -0.00349 0.01247
Eu2 -0.00193 0.00459 0.00880

Br3 moved by -0.00359 -0.00282 -0.01429; energy -69661.751327
Zn1 0.00041 0.00114 0.00265
Zn2 0.00017 0.00182 0.00274
Br1 -0.00003 -0.00009 -0.00302
Br2 -0.00065 0.00082 -0.00514
Br3 0.01805 0.00712 0.03592
Br4 -0.00523 0.00009 0.00172
Br5 0.00050 -0.00031 -0.00104
Br6 0.00048 0.00040 -0.00116
Br7 -0.00005 -0.00139 0.00172
Br8 -0.00011 -0.00054 0.00104
Br9 0.00014 0.00061 -0.00097
Br10 -0.00068 -0.00089 -0.00103
Br11 -0.00136 -0.00372 -0.00956
Br12 -0.00040 -0.00044 -0.00060
Ba1 0.00006 -0.00020 -0.00203
Ba2 -0.00604 -0.00272 -0.00527
Eu1 -0.00680 0.00272 -0.00850
Eu2 0.00156 -0.00442 -0.00747

Br4 moved by 0.01500 0.00002 0.00002; energy -69661.751288
Zn1 0.00022 0.00054 -0.00166
Zn2 -0.00044 -0.00017 -0.00139
Br1 -0.00005 -0.00058 0.00337
Br2 0.00070 0.00074 0.00166
Br3 0.01532 0.00087 -0.00126
Br4 -0.04258 -0.00206 -0.01458
Br5 0.00083 -0.00147 0.00082
Br6 -0.00097 0.00039 -0.00005
Br7 0.00265 0.00186 -0.00151
Br8 -0.00056 0.00065 -0.00066
Br9 0.00196 0.00163 0.00012
Br10 -0.00073 -0.00097 0.00064
Br11 0.00194 -0.00038 -0.00031
Br12 -0.00024 0.00050 0.00181
Ba1 0.00703 -0.00482 0.00746
Ba2 0.00347 -0.00270 -0.00110
Eu1 0.00333 0.00232 -0.00030
Eu2 0.00813 0.00363 0.00693

Br4 moved by -0.01500 -0.00002 -0.00002; energy -69661.751313
Zn1 0.00042 0.00167 0.00125
Zn2 -0.00047 -0.00075 -0.00175
Br1 0.00011 0.00096 -0.00509
Br2 -0.00054 -0.00015 0.00152
Br3 -0.01576 0.00007 -0.00255
Br4 0.04078 0.00131 0.01259
Br5 -0.00064 0.00083 -0.00050
Br6 0.00013 -0.00008 0.00020
Br7 -0.00269 -0.00128 0.00039
Br8 0.00029 -0.00145 -0.00155
Br9 -0.00104 -0.00141 -0.00008
Br10 0.00027 0.00014 -0.00015
Br11 0.00000 0.00085 -0.00021
Br12 0.00015 -0.00111 -0.00034
Ba1 -0.00683 0.00339 -0.00598
Ba2 -0.00373 0.00344 0.00359
Eu1 -0.00269 -0.00296 0.00407
Eu2 -0.00779 -0.00349 -0.00539

Br4 moved by 0.00021 0.01500 -0.00001; energy -69661.751356
Zn1 0.00028 0.00099 0.00077
Zn2 0.00013 -0.00060 -0.00180
Br1 -0.00101 0.00000 -0.00524
Br2 -0.00045 -0.00022 0.00150
Br3 -0.00036 -0.00049 -0.00200
Br4 -0.00299 -0.03384 0.00193
Br5 -0.00054 0.00050 0.00005
Br6 -0.00097 0.00136 0.00102
Br7 0.00169 0.00306 -0.00139
Br8 0.00229 0.01190 0.00039
Br9 0.00155 0.00157 -0.00019
Br10 -0.00006 0.00039 0.00012
Br11 0.00147 -0.00053 0.00002
Br12 0.00025 -0.00070 0.00126
Ba1 -0.00453 0.00240 -0.00303
Ba2 -0.00225 0.00530 0.00494
Eu1 0.00232 0.00496 -0.00141
Eu2 0.00319 0.00394 0.00309

Br4 moved by -0.00021 -0.01500 0.00001; energy -69661.751363
Zn1 0.00038 0.00123 -0.00117
Zn2 -0.00103 -0.00031 -0.00134
Br1 0.00109 0.00040 0.00354
Br2 0.00062 0.00081 0.00168
Br3 -0.00008 0.00157 -0.00181
Br4 0.00144 0.03375 -0.00376
Br5 0.00075 -0.00116 0.00026
Br6 0.00013 -0.00103 -0.00085
Br7 -0.00171 -0.00250 0.00027
Br8 -0.00270 -0.01283 -0.00267
Br9 -0.00066 -0.00139 0.00023
Br10 -0.00041 -0.00121 0.00038
Br11 0.00047 0.00101 -0.00055
Br12 -0.00034 0.00009 0.00019
Ba1 0.00492 -0.00403 0.00477
Ba2 0.00209 -0.00469 -0.00259
Eu1 -0.00178 -0.00569 0.00530
Eu2 -0.00319 -0.00403 -0.00189

Br4 moved by 0.00359 0.00282 0.01429; energy -69661.751262
Zn1 0.00021 -0.00063 -0.00534
Zn2 -0.00016 -0.00059 -0.00472
Br1 0.00305 -0.00268 0.01263
Br2 0.00040 0.00028 0.00369
Br3 0.00375 0.00036 -0.00448
Br4 -0.02424 -0.00425 -0.04108
Br5 -0.00057 -0.00099 0.00209
Br6 -0.00109 0.00113 0.00172
Br7 0.00077 0.00126 -0.00290
Br8 0.00076 0.00251 -0.00284
Br9 0.00064 0.00057 0.00078
Br10 0.00037 -0.00091 0.00181
Br11 0.00133 0.00004 0.00088
Br12 0.00085 0.00207 0.00486
Ba1 0.00659 -0.00417 0.00850
Ba2 -0.00085 0.00316 0.00600
Eu1 0.00017 -0.00112 0.00748
Eu2 0.00803 0.00397 0.01092

Br4 moved by -0.00359 -0.00282 -0.01429; energy -69661.751299
Zn1 0.00046 0.00285 0.00489
Zn2 -0.00074 -0.00033 0.00159
Br1 -0.00288 0.00294 -0.01402
Br2 -0.00023 0.00032 -0.00051
Br3 -0.00418 0.00070 0.00068
Br4 0.02208 0.00351 0.03883
Br5 0.00076 0.00035 -0.00177
Br6 0.00024 -0.00078 -0.00154
Br7 -0.00086 -0.00074 0.00180
Br8 -0.00105 -0.00332 0.00066
Br9 0.00028 -0.00034 -0.00073
Br10 -0.00083 0.00008 -0.00129
Br11 0.00062 0.00042 -0.00141
Br12 -0.00096 -0.00272 -0.00350
Ba1 -0.00645 0.00277 -0.00696
Ba2 0.00067 -0.00252 -0.00359
Eu1 0.00052 0.00056 -0.00378
Eu2 -0.00746 -0.00375 -0.00932

Br5 moved by 0.01500 0.00002 0.00002; energy -69661.750792
Zn1 0.07142 0.02421 -0.02023
Zn2 -0.00011 -0.00011 -0.00264
Br1 0.00389 0.00222 -0.00943
Br2 0.00103 0.00159 0.00167
Br3 -0.00061 0.00032 -0.00218
Br4 -0.00011 -0.00092 -0.00167
Br5 -0.11040 -0.01935 0.02999
Br6 -0.00084 0.00006 0.00011
Br7 0.00064 0.00224 -0.00494
Br8 0.00086 0.00031 -0.00040
Br9 0.00065 -0.00005 0.00003
Br10 0.01810 -0.00248 0.00176
Br11 0.00262 -0.00171 0.00255
Br12 0.00523 0.00440 0.00133
Ba1 0.00691 -0.00653 0.00366
Ba2 0.00044 -0.00216 -0.00259
Eu1 0.00182 -0.00037 0.00115
Eu2 -0.00153 -0.00168 0.00182

Br5 moved by -0.01500 -0.00002 -0.00002; energy -69661.750814
Zn1 -0.06586 -0.02013 0.01798
Zn2 -0.00080 -0.00082 -0.00050
Br1 -0.00378 -0.00183 0.00767
Br2 -0.00083 -0.00099 0.00150
Br3 0.00017 0.00073 -0.00163
Br4 -0.00157 0.00039 -0.00017
Br5 0.10567 0.01684 -0.02806
Br6 -0.00001 0.00026 0.00006
Br7 -0.00068 -0.00171 0.00384
Br8 -0.00118 -0.00113 -0.00180
Br9 0.00025 0.00026 0.00000
Br10 -0.01843 0.00153 -0.00124
Br11 -0.00070 0.00222 -0.00313
Br12 -0.00528 -0.00495 0.00010
Ba1 -0.00637 0.00471 -0.00168
Ba2 -0.00099 0.00316 0.00540
Eu1 -0.00107 -0.00010 0.00242
Eu2 0.00144 0.00156 -0.00076

Br5 moved by 0.00021 0.01500 -0.00001; energy -69661.751348
Zn1 0.02272 0.01069 -0.00642
Zn2 -0.00090 -0.00177 -0.00141
Br1 0.00142 -0.00058 -0.00349
Br2 0.00214 0.00960 0.00086
Br3 0.00011 0.00098 -0.00210
Br4 -0.00196 0.00056 -0.00151
Br5 -0.01959 -0.03460 0.01533
Br6 -0.00064 0.00091 0.00063
Br7 0.00108 0.00037 -0.00304
Br8 -0.00048 -0.00125 -0.00102
Br9 0.00053 0.00031 -0.00002
Br10 -0.00256 -0.00054 -0.00057
Br11 -0.00058 0.00156 -0.00261
Br12 0.00511 0.00517 0.00179
Ba1 -0.00270 0.00446 -0.00368
Ba2 -0.00430 0.00474 0.00433
Eu1 0.00038 0.00025 0.00164
Eu2 0.00020 -0.00086 0.00130

Br5 moved by -0.00021 -0.01500 0.00001; energy -69661.751355
Zn1 -0.02178 -0.00879 0.00591
Zn2 0.00000 0.00086 -0.00171
Br1 -0.00137 0.00092 0.00186
Br2 -0.00209 -0.00913 0.00234
Br3 -0.00055 0.00006 -0.00170
Br4 0.00033 -0.00113 -0.00032
Br5 0.01957 0.03463 -0.01535
Br6 -0.00019 -0.00061 -0.00049
Br7 -0.00115 0.00018 0.00193
Br8 0.00016 0.00044 -0.00120
Br9 0.00037 -0.00011 0.00006
Br10 0.00203 -0.00024 0.00106
Br11 0.00250 -0.00108 0.00205
Br12 -0.00514 -0.00573 -0.00033
Ba1 0.00341 -0.00642 0.00581
Ba2 0.00387 -0.00388 -0.00165
Eu1 0.00038 -0.00071 0.00196
Eu2 -0.00034 0.00074 -0.00021

Br5 moved by 0.00359 0.00282 0.01429; energy -69661.751456
Zn1 0.00361 0.00248 0.00040
Zn2 -0.00086 -0.00027 -0.00075
Br1 -0.00478 -0.00196 0.00702
Br2 0.00052 0.00213 -0.00004
Br3 -0.00036 0.00054 -0.00078
Br4 -0.00024 -0.00038 0.00057
Br5 -0.00113 0.00327 -0.02247
Br6 -0.00084 0.00088 0.00091
Br7 -0.00256 -0.00233 0.00534
Br8 0.00063 -0.00001 0.00084
Br9 0.00073 0.00006 0.00015
Br10 0.00175 -0.00105 -0.00126
Br11 0.00356 -0.00259 0.00294
Br12 0.00123 0.00127 -0.00053
Ba1 0.00352 -0.00572 0.00630
Ba2 -0.00484 0.00327 0.00566
Eu1 -0.00023 -0.00082 -0.00240
Eu2 0.00029 0.00121 -0.00192

Br5 moved by -0.00359 -0.00282 -0.01429; energy -69661.751452
Zn1 -0.00341 -0.00043 -0.00078
Zn2 -0.00003 -0.00065 -0.00240
Br1 0.00495 0.00236 -0.00877
Br2 -0.00035 -0.00154 0.00322
Br3 -0.00008 0.00051 -0.00304
Br4 -0.00141 -0.00017 -0.00243
Br5 0.00196 -0.00360 0.02264
Br6 0.00001 -0.00058 -0.00077
Br7 0.00243 0.00281 -0.00635
Br8 -0.00091 -0.00081 -0.00303
Br9 0.00016 0.00014 -0.00011
Br10 -0.00229 0.00024 0.00175
Br11 -0.00170 0.00316 -0.00355
Br12 -0.00136 -0.00191 0.00197
Ba1 -0.00293 0.00384 -0.00436
Ba2 0.00436 -0.00236 -0.00302
Eu1 0.00100 0.00035 0.00604
Eu2 -0.00042 -0.00135 0.00302

Br6 moved by 0.01500 0.00002 0.00002; energy -69661.750916
Zn1 0.00058 0.00173 -0.00140
Zn2 0.05067 0.01786 -0.02491
Br1 0.00096 0.00207 -0.00015
Br2 0.00322 0.00208 -0.00491
Br3 0.00092 -0.00083 -0.00287
Br4 -0.00138 -0.00082 -0.00137
Br5 -0.00032 -0.00055 -0.00014
Br6 -0.09197 -0.01147 0.03035
Br7 0.00049 0.00072 -0.00149
Br8 -0.00084 -0.00071 -0.00060
Br9 0.02181 -0.00260 0.00302
Br10 0.00009 -0.00052 0.00032
Br11 0.00571 0.00383 0.00006
Br12 0.00076 -0.00144 0.00268
Ba1 0.00122 -0.00065 0.00162
Ba2 -0.00101 -0.00047 0.00253
Eu1 0.00553 -0.00291 0.00127
Eu2 0.00355 -0.00535 -0.00400

Br6 moved by -0.01500 -0.00002 -0.00002; energy -69661.750910
Zn1 0.00008 0.00050 0.00098
Zn2 -0.05536 -0.02028 0.02387
Br1 -0.00092 -0.00170 -0.00153
Br2 -0.00306 -0.00151 0.00813
Br3 -0.00133 0.00185 -0.00096
Br4 -0.00029 0.00027 -0.00047
Br5 0.00051 -0.00011 0.00046
Br6 0.09491 0.01343 -0.03199
Br7 -0.00055 -0.00018 0.00035
Br8 0.00054 -0.00011 -0.00158
Br9 -0.02119 0.00294 -0.00304
Br10 -0.00055 -0.00031 0.00018
Br11 -0.00380 -0.00340 -0.00057
Br12 -0.00085 0.00081 -0.00119
Ba1 -0.00072 -0.00102 0.00024
Ba2 0.00068 0.00133 0.00009
Eu1 -0.00484 0.00261 0.00224
Eu2 -0.00327 0.00491 0.00481

Br6 moved by 0.00021 0.01500 -0.00001; energy -69661.751353
Zn1 -0.00012 -0.00011 -0.00017
Zn2 0.01767 0.01033 -0.01015
Br1 0.00317 0.01140 -0.00088
Br2 0.00126 -0.00024 -0.00011
Br3 -0.00135 0.00147 -0.00209
Br4 -0.00060 0.00090 -0.00023
Br5 -0.00001 0.00044 0.00081
Br6 -0.01415 -0.03478 0.01021
Br7 -0.00003 -0.00004 -0.00053
Br8 -0.00046 -0.00049 -0.00327
Br9 -0.00276 -0.00101 -0.00084
Br10 -0.00008 -0.00023 0.00013
Br11 0.00509 0.00440 0.00022
Br12 -0.00078 0.00069 -0.00089
Ba1 0.00035 0.00006 0.00092
Ba2 -0.00013 -0.00038 0.00178
Eu1 -0.00032 0.00092 0.00087
Eu2 -0.00675 0.00667 0.00423

Br6 moved by -0.00021 -0.01500 0.00001; energy -69661.751352
Zn1 0.00077 0.00233 -0.00028
Zn2 -0.01884 -0.01098 0.00712
Br1 -0.00294 -0.01082 -0.00082
Br2 -0.00107 0.00087 0.00323
Br3 0.00089 -0.00042 -0.00173
Br4 -0.00105 -0.00146 -0.00164
Br5 0.00021 -0.00108 -0.00047
Br6 0.01333 0.03443 -0.00980
Br7 -0.00004 0.00057 -0.00059
Br8 0.00015 -0.00034 0.00106
Br9 0.00375 0.00116 0.00090
Br10 -0.00038 -0.00060 0.00038
Br11 -0.00321 -0.00396 -0.00075
Br12 0.00070 -0.00130 0.00237
Ba1 0.00016 -0.00172 0.00094
Ba2 -0.00020 0.00123 0.00083
Eu1 0.00091 -0.00102 0.00256
Eu2 0.00685 -0.00689 -0.00329

Br6 moved by 0.00359 0.00282 0.01429; energy -69661.751487
Zn1 -0.00010 0.00141 0.00037
Zn2 -0.00274 -0.00125 0.00126
Br1 0.00071 0.00220 -0.00224
Br2 -0.00344 -0.00138 0.00844
Br3 0.00000 0.00072 -0.00103
Br4 -0.00103 0.00070 0.00057
Br5 0.00000 0.00031 0.00094
Br6 0.00440 -0.00026 -0.01872
Br7 -0.00007 0.00010 -0.00003
Br8 0.00055 -0.00182 0.00391
Br9 0.00258 -0.00080 -0.00165
Br10 -0.00014 -0.00035 0.00044
Br11 0.00141 0.00112 -0.00136
Br12 0.00133 -0.00210 0.00302
Ba1 -0.00086 -0.00169 -0.00183
Ba2 0.00081 0.00147 -0.00069
Eu1 0.00142 -0.00184 0.00477
Eu2 -0.00482 0.00345 0.00382

Br6 moved by -0.00359 -0.00282 -0.01429; energy -69661.751487
Zn1 0.00076 0.00082 -0.00077
Zn2 0.00215 0.00046 -0.00458
Br1 -0.00063 -0.00182 0.00054
Br2 0.00356 0.00196 -0.00520
Br3 -0.00043 0.00032 -0.00277
Br4 -0.00062 -0.00128 -0.00245
Br5 0.00019 -0.00094 -0.00060
Br6 -0.00568 0.00041 0.01902
Br7 0.00000 0.00043 -0.00108
Br8 -0.00088 0.00105 -0.00625
Br9 -0.00161 0.00099 0.00171
Br10 -0.00031 -0.00048 0.00006
Br11 0.00056 -0.00061 0.00083
Br12 -0.00138 0.00143 -0.00150
Ba1 0.00137 0.00003 0.00366
Ba2 -0.00115 -0.00061 0.00329
Eu1 -0.00066 0.00143 -0.00119
Eu2 0.00479 -0.00360 -0.00272

Br7 moved by 0.01500 0.00002 0.00002; energy -69661.751365
Zn1 -0.00024 0.00148 0.00043
Zn2 -0.00115 -0.00046 -0.00127
Br1 0.00050 0.00040 -0.00134
Br2 -0.00065 -0.00029 0.00146
Br3 -0.00069 -0.00193 -0.00128
Br4 0.00183 0.00136 -0.00106
Br5 0.00074 0.00078 -0.00284
Br6 0.00010 0.00015 -0.00009
Br7 -0.03325 0.01168 0.01183
Br8 0.01054 0.00039 -0.00090
Br9 0.00052 0.00065 0.00218
Br10 0.00118 -0.00006 0.00056
Br11 0.00049 0.00034 -0.00054
Br12 0.00081 -0.00180 0.00026
Ba1 0.01329 -0.00859 -0.00732
Ba2 0.00414 -0.00805 0.00551
Eu1 -0.00067 -0.00043 0.00186
Eu2 0.00252 0.00437 -0.00746

Br7 moved by -0.01500 -0.00002 -0.00002; energy -69661.751369
Zn1 0.00091 0.00075 -0.00083
Zn2 0.00026 -0.00047 -0.00186
Br1 -0.00040 -0.00001 -0.00037
Br2 0.00081 0.00090 0.00172
Br3 0.00022 0.00298 -0.00253
Br4 -0.00351 -0.00196 -0.00077
Br5 -0.00057 -0.00143 0.00315
Br6 -0.00094 0.00016 0.00025
Br7 0.03253 -0.01097 -0.01227
Br8 -0.01087 -0.00109 -0.00132
Br9 0.00036 -0.00044 -0.00215
Br10 -0.00164 -0.00075 -0.00008
Br11 0.00145 0.00014 0.00001
Br12 -0.00089 0.00116 0.00119
Ba1 -0.01215 0.00650 0.00869
Ba2 -0.00447 0.00906 -0.00300
Eu1 0.00145 -0.00003 0.00172
Eu2 -0.00254 -0.00448 0.00848

Br7 moved by 0.00021 0.01500 -0.00001; energy -69661.751242
Zn1 -0.00047 0.00081 0.00115
Zn2 -0.00054 0.00028 -0.00110
Br1 0.00098 0.00158 -0.00211
Br2 0.00082 0.00154 0.00227
Br3 -0.00108 0.01275 -0.00237
Br4 0.00076 0.00250 -0.00080
Br5 0.00209 -0.00025 -0.00310
Br6 0.00004 -0.00015 -0.00016
Br7 0.01104 -0.04998 0.02929
Br8 -0.00146 -0.00026 -0.00061
Br9 0.00104 -0.00081 0.00122
Br10 -0.00106 -0.00117 0.00000
Br11 0.00033 0.00054 -0.00052
Br12 -0.00151 0.00087 -0.00021
Ba1 -0.00735 0.00536 0.00409
Ba2 -0.00842 0.01556 -0.00905
Eu1 0.00071 -0.00153 0.00125
Eu2 0.00406 0.01237 -0.01923

Br7 moved by -0.00021 -0.01500 0.00001; energy -69661.751235
Zn1 0.00113 0.00143 -0.00157
Zn2 -0.00036 -0.00121 -0.00203
Br1 -0.00088 -0.00120 0.00041
Br2 -0.00064 -0.00094 0.00088
Br3 0.00074 -0.01184 -0.00138
Br4 -0.00246 -0.00307 -0.00103
Br5 -0.00189 -0.00042 0.00341
Br6 -0.00088 0.00047 0.00031
Br7 -0.01071 0.05027 -0.03045
Br8 0.00114 -0.00059 -0.00160
Br9 -0.00016 0.00100 -0.00122
Br10 0.00061 0.00033 0.00050
Br11 0.00160 -0.00006 -0.00001
Br12 0.00138 -0.00147 0.00165
Ba1 0.00807 -0.00707 -0.00238
Ba2 0.00764 -0.01395 0.01110
Eu1 0.00005 0.00109 0.00234
Eu2 -0.00438 -0.01276 0.02106

Br7 moved by 0.00359 0.00282 0.01429; energy -69661.751312
Zn1 0.00143 0.00171 -0.00237
Zn2 -0.00153 0.00123 -0.00501
Br1 -0.00141 -0.00187 0.00183
Br2 0.00006 0.00066 0.00539
Br3 -0.00013 0.00050 -0.00387
Br4 -0.00080 -0.00014 -0.00291
Br5 -0.00352 -0.00232 0.00613
Br6 -0.00109 0.00014 0.00073
Br7 0.00581 0.02198 -0.04749
Br8 0.00192 -0.00054 -0.00319
Br9 0.00404 0.00108 0.00764
Br10 0.00061 -0.00106 0.00148
Br11 0.00183 -0.00001 0.00063
Br12 0.00028 -0.00014 0.00168
Ba1 -0.00578 0.00147 0.00649
Ba2 0.00348 -0.00821 0.00750
Eu1 -0.00061 -0.00114 0.00266
Eu2 -0.00462 -0.01333 0.02267

Br7 moved by -0.00359 -0.00282 -0.01429; energy -69661.751330
Zn1 -0.00079 0.00051 0.00194
Zn2 0.00062 -0.00213 0.00187
Br1 0.00149 0.00223 -0.00352
Br2 0.00011 -0.00010 -0.00225
Br3 -0.00032 0.00058 0.00003
Br4 -0.00086 -0.00040 0.00105
Br5 0.00380 0.00173 -0.00594
Br6 0.00025 0.00018 -0.00058
Br7 -0.00575 -0.02105 0.04570
Br8 -0.00222 -0.00028 0.00096
Br9 -0.00304 -0.00083 -0.00734
Br10 -0.00111 0.00025 -0.00101
Br11 0.00010 0.00048 -0.00117
Br12 -0.00037 -0.00047 -0.00021
Ba1 0.00638 -0.00317 -0.00466
Ba2 -0.00388 0.00927 -0.00492
Eu1 0.00139 0.00067 0.00097
Eu2 0.00420 0.01255 -0.02094

Br8 moved by 0.01500 0.00002 0.00002; energy -69661.751374
Zn1 0.00100 0.00088 -0.00026
Zn2 0.00030 -0.00042 -0.00071
Br1 -0.00042 0.00013 -0.00104
Br2 0.00104 0.00157 0.00090
Br3 0.00258 -0.00160 -0.00224
Br4 -0.00127 0.00225 -0.00036
Br5 0.00112 -0.00066 0.00077
Br6 -0.00112 -0.00014 0.00106
Br7 0.01069 -0.00124 -0.00079
Br8 -0.03180 -0.00915 0.01308
Br9 0.00074 0.00035 -0.00060
Br10 -0.00065 -0.00148 -0.00302
Br11 0.00122 -0.00001 -0.00037
Br12 -0.00082 0.00034 0.00069
Ba1 0.00434 0.00684 0.00487
Ba2 0.01135 0.00704 -0.00580
Eu1 0.00297 -0.00507 -0.00652
Eu2 -0.00127 0.00038 0.00033

Br8 moved by -0.01500 -0.00002 -0.00002; energy -69661.751382
Zn1 -0.00035 0.00134 -0.00016
Zn2 -0.00120 -0.00049 -0.00241
Br1 0.00051 0.00025 -0.00066
Br2 -0.00086 -0.00095 0.00226
Br3 -0.00304 0.00269 -0.00155
Br4 -0.00042 -0.00279 -0.00148
Br5 -0.00092 0.00001 -0.00047
Br6 0.00026 0.00046 -0.00092
Br7 -0.01073 0.00165 -0.00033
Br8 0.03085 0.00819 -0.01463
Br9 0.00016 -0.00014 0.00064
Br10 0.00017 0.00065 0.00352
Br11 0.00073 0.00047 -0.00017
Br12 0.00072 -0.00096 0.00076
Ba1 -0.00385 -0.00866 -0.00313
Ba2 -0.01111 -0.00580 0.00797
Eu1 -0.00209 0.00458 0.01004
Eu2 0.00116 -0.00050 0.00074

Br8 moved by 0.00021 0.01500 -0.00001; energy -69661.751237
Zn1 -0.00015 0.00211 -0.00136
Zn2 -0.00086 -0.00108 -0.00219
Br1 0.00067 0.00040 0.00001
Br2 0.00166 0.00144 0.00253
Br3 -0.00225 0.00352 -0.00183
Br4 0.00026 0.01216 -0.00052
Br5 0.00084 -0.00118 0.00058
Br6 -0.00072 0.00010 -0.00134
Br7 0.00084 0.00042 -0.00091
Br8 -0.00898 -0.04970 -0.03274
Br9 0.00023 -0.00019 -0.00001
Br10 -0.00131 -0.00115 0.00413
Br11 0.00042 0.00204 0.00054
Br12 -0.00054 0.00092 0.00047
Ba1 0.00692 0.01151 0.00950
Ba2 0.00721 0.00635 -0.00198
Eu1 -0.00421 0.01396 0.02391
Eu2 -0.00002 -0.00161 0.00119

Br8 moved by -0.00021 -0.01500 0.00001; energy -69661.751248
Zn1 0.00081 0.00012 0.00092
Zn2 -0.00005 0.00015 -0.00093
Br1 -0.00059 -0.00003 -0.00170
Br2 -0.00152 -0.00086 0.00062
Br3 0.00176 -0.00245 -0.00196
Br4 -0.00181 -0.01261 -0.00127
Br5 -0.00064 0.00054 -0.00025
Br6 -0.00012 0.00024 0.00148
Br7 -0.00094 0.00015 -0.00020
Br8 0.00904 0.04907 0.03038
Br9 0.00067 0.00040 0.00005
Br10 0.00085 0.00035 -0.00363
Br11 0.00152 -0.00157 -0.00108
Br12 0.00046 -0.00154 0.00097
Ba1 -0.00682 -0.01385 -0.00816
Ba2 -0.00733 -0.00542 0.00444
Eu1 0.00478 -0.01416 -0.01954
Eu2 -0.00011 0.00146 -0.00012

Br8 moved by 0.00359 0.00282 0.01429; energy -69661.751125
Zn1 -0.00055 0.00223 -0.00461
Zn2 0.00050 -0.00068 -0.00459
Br1 0.00110 0.00051 0.00118
Br2 0.00087 0.00046 0.00418
Br3 -0.00089 0.00126 -0.00402
Br4 -0.00032 0.00411 -0.00288
Br5 0.00112 -0.00049 0.00212
Br6 -0.00017 -0.00202 0.00549
Br7 0.00285 0.00043 -0.00290
Br8 0.00448 -0.04226 -0.06001
Br9 -0.00054 -0.00042 0.00090
Br10 -0.00309 0.00159 0.00987
Br11 -0.00047 0.00292 0.00147
Br12 -0.00036 -0.00039 0.00251
Ba1 0.00558 0.01107 0.01004
Ba2 -0.00269 0.00079 0.00559
Eu1 -0.00650 0.02053 0.03386
Eu2 -0.00093 0.00033 0.00178

Br8 moved by -0.00359 -0.00282 -0.01429; energy -69661.751165
Zn1 0.00121 -0.00001 0.00418
Zn2 -0.00140 -0.00025 0.00144
Br1 -0.00101 -0.00014 -0.00288
Br2 -0.00071 0.00012 -0.00098
Br3 0.00046 -0.00025 0.00019
Br4 -0.00135 -0.00463 0.00100
Br5 -0.00096 -0.00017 -0.00183
Br6 -0.00065 0.00228 -0.00519
Br7 -0.00296 0.00013 0.00178
Br8 -0.00399 0.04097 0.05668
Br9 0.00143 0.00062 -0.00087
Br10 0.00275 -0.00251 -0.00964
Br11 0.00238 -0.00240 -0.00198
Br12 0.00028 -0.00022 -0.00105
Ba1 -0.00538 -0.01340 -0.00849
Ba2 0.00237 0.00009 -0.00299
Eu1 0.00670 -0.01978 -0.02872
Eu2 0.00082 -0.00047 -0.00063

Br9 moved by 0.01500 0.00002 0.00002; energy -69661.751107
Zn1 -0.00019 0.00137 -0.00007
Zn2 0.02990 -0.02595 0.02060
Br1 0.00250 -0.00110 -0.00116
Br2 0.00103 -0.00141 0.00435
Br3 -0.00080 0.00042 -0.00141
Br4 0.00067 0.00081 -0.00134
Br5 0.00029 -0.00024 0.00040
Br6 0.02122 -0.00345 -0.00242
Br7 0.00006 0.00086 0.00303
Br8 0.00013 -0.00063 -0.00217
Br9 -0.06822 0.02241 -0.01925
Br10 0.00028 -0.00158 -0.00191
Br11 -0.00018 -0.00192 0.00011
Br12 0.00012 -0.00034 0.00074
Ba1 0.00047 -0.00110 0.00044
Ba2 -0.00029 0.00140 0.00073
Eu1 0.01370 0.00862 -0.00296
Eu2 -0.00070 0.00183 0.00226

Br9 moved by -0.01500 -0.00002 -0.00002; energy -69661.751102
Zn1 0.00085 0.00086 -0.00037
Zn2 -0.02971 0.02346 -0.02255
Br1 -0.00248 0.00153 -0.00052
Br2 -0.00088 0.00201 -0.00120
Br3 0.00038 0.00061 -0.00240
Br4 -0.00233 -0.00135 -0.00053
Br5 -0.00010 -0.00041 -0.00007
Br6 -0.02180 0.00367 0.00259
Br7 -0.00010 -0.00034 -0.00415
Br8 -0.00044 -0.00018 -0.00005
Br9 0.06743 -0.02104 0.01850
Br10 -0.00072 0.00076 0.00242
Br11 0.00209 0.00247 -0.00063
Br12 -0.00022 -0.00028 0.00072
Ba1 0.00004 -0.00057 0.00140
Ba2 -0.00006 -0.00055 0.00188
Eu1 -0.01241 -0.00855 0.00621
Eu2 0.00047 -0.00210 -0.00125

Br9 moved by 0.00021 0.01500 -0.00001; energy -69661.751156
Zn1 0.00053 0.00041 -0.00048
Zn2 -0.02404 0.02431 -0.02018
Br1 -0.00097 0.00261 -0.00030
Br2 -0.00159 0.00116 -0.00095
Br3 -0.00074 0.00204 -0.00262
Br4 0.00071 0.00120 -0.00114
Br5 -0.00005 -0.00012 0.00013
Br6 -0.00293 -0.00091 0.00002
Br7 0.00051 -0.00063 0.00056
Br8 0.00010 -0.00072 -0.00167
Br9 0.02065 -0.06119 0.01942
Br10 -0.00122 0.00023 0.00246
Br11 -0.00120 0.02052 0.00017
Br12 0.00008 0.00006 0.00055
Ba1 0.00082 -0.00017 0.00146
Ba2 -0.00053 -0.00019 0.00219
Eu1 0.00671 0.00291 -0.00207
Eu2 0.00315 0.00849 0.00248

Br9 moved by -0.00021 -0.01500 0.00001; energy -69661.751146
Zn1 0.00013 0.00182 0.00003
Zn2 0.02454 -0.02603 0.01805
Br1 0.00100 -0.00218 -0.00137
Br2 0.00176 -0.00053 0.00409
Br3 0.00030 -0.00097 -0.00123
Br4 -0.00237 -0.00174 -0.00074
Br5 0.00025 -0.00053 0.00020
Br6 0.00200 0.00128 0.00016
Br7 -0.00057 0.00118 -0.00162
Br8 -0.00041 -0.00011 -0.00055
Br9 -0.02104 0.06265 -0.01998
Br10 0.00075 -0.00108 -0.00195
Br11 0.00322 -0.02033 -0.00066
Br12 -0.00018 -0.00067 0.00091
Ba1 -0.00030 -0.00150 0.00039
Ba2 0.00018 0.00106 0.00042
Eu1 -0.00561 -0.00312 0.00550
Eu2 -0.00365 -0.00919 -0.00168

Br9 moved by 0.00359 0.00282 0.01429; energy -69661.751320
Zn1 0.00035 0.00114 0.00105
Zn2 0.01727 -0.01550 0.01355
Br1 0.00052 0.00004 -0.00197
Br2 0.00287 -0.00275 0.00887
Br3 -0.00035 0.00019 -0.00085
Br4 -0.00010 0.00005 -0.00028
Br5 0.00013 -0.00031 0.00034
Br6 0.00706 -0.00176 -0.00277
Br7 0.00210 0.00135 0.00713
Br8 -0.00063 -0.00053 -0.00042
Br9 -0.02973 0.01315 -0.03630
Br10 -0.00231 0.00173 0.00538
Br11 0.00117 -0.00036 -0.00199
Br12 0.00003 -0.00039 0.00079
Ba1 0.00018 -0.00163 -0.00125
Ba2 -0.00002 0.00191 -0.00071
Eu1 -0.00045 -0.00131 0.00436
Eu2 0.00189 0.00496 0.00507

Br9 moved by -0.00359 -0.00282 -0.01429; energy -69661.751316
Zn1 0.00030 0.00109 -0.00146
Zn2 -0.01751 0.01380 -0.01655
Br1 -0.00043 0.00032 0.00029
Br2 -0.00267 0.00329 -0.00556
Br3 -0.00008 0.00087 -0.00297
Br4 -0.00157 -0.00061 -0.00156
Br5 0.00007 -0.00034 -0.00002
Br6 -0.00796 0.00208 0.00291
Br7 -0.00224 -0.00087 -0.00849
Br8 0.00032 -0.00027 -0.00179
Br9 0.03042 -0.01188 0.03620
Br10 0.00177 -0.00248 -0.00470
Br11 0.00076 0.00093 0.00146
Br12 -0.00012 -0.00022 0.00067
Ba1 0.00030 -0.00004 0.00310
Ba2 -0.00031 -0.00106 0.00332
Eu1 0.00115 0.00079 -0.00074
Eu2 -0.00218 -0.00538 -0.00410

Br10 moved by 0.01500 0.00002 0.00002; energy -69661.751078
Zn1 0.03720 -0.03273 0.01561
Zn2 -0.00126 -0.00029 -0.00142
Br1 0.00159 -0.00211 0.00342
Br2 0.00313 -0.00184 0.00156
Br3 0.00085 0.00136 -0.00188
Br4 -0.00134 -0.00009 -0.00020
Br5 0.01830 -0.00283 -0.00180
Br6 -0.00010 0.00030 0.00006
Br7 0.00139 -0.00059 0.00018
Br8 -0.00055 -0.00149 -0.00385
Br9 0.00094 -0.00089 -0.00204
Br10 -0.07093 0.03733 -0.01052
Br11 0.00134 0.00034 -0.00043
Br12 -0.00011 -0.00243 0.00074
Ba1 0.00899 0.00283 -0.00390
Ba2 0.00038 0.00265 0.00312
Eu1 -0.00065 -0.00036 0.00147
Eu2 0.00082 0.00084 -0.00010

Br10 moved by -0.01500 -0.00002 -0.00002; energy -69661.751076
Zn1 -0.03797 0.03709 -0.01703
Zn2 0.00035 -0.00063 -0.00170
Br1 -0.00148 0.00250 -0.00512
Br2 -0.00288 0.00234 0.00162
Br3 -0.00129 -0.00033 -0.00193
Br4 -0.00033 -0.00046 -0.00164
Br5 -0.01824 0.00227 0.00213
Br6 -0.00074 0.00002 0.00010
Br7 -0.00144 0.00112 -0.00126
Br8 0.00027 0.00066 0.00160
Br9 -0.00006 0.00109 0.00208
Br10 0.07219 -0.04008 0.01164
Br11 0.00060 0.00015 -0.00011
Br12 0.00005 0.00178 0.00070
Ba1 -0.00887 -0.00475 0.00610
Ba2 -0.00064 -0.00172 -0.00046
Eu1 0.00140 -0.00010 0.00213
Eu2 -0.00092 -0.00096 0.00117

Br10 moved by 0.00021 0.01500 -0.00001; energy -69661.751096
Zn1 -0.03470 0.03711 -0.01641
Zn2 -0.00016 -0.00136 -0.00189
Br1 -0.00241 0.00124 -0.00478
Br2 -0.00203 0.00323 0.00168
Br3 0.00088 0.00152 -0.00187
Br4 -0.00139 0.00053 -0.00145
Br5 -0.00163 -0.00050 -0.00002
Br6 -0.00052 0.00035 0.00013
Br7 0.00033 -0.00049 -0.00118
Br8 -0.00122 -0.00117 0.00139
Br9 -0.00071 0.00077 0.00235
Br10 0.03846 -0.06939 0.01089
Br11 0.00130 0.00092 -0.00060
Br12 -0.00248 0.01744 0.00275
Ba1 0.00249 -0.00007 -0.00106
Ba2 0.00313 0.01061 0.00653
Eu1 0.00105 0.00045 0.00217
Eu2 -0.00037 -0.00117 0.00138

Br10 moved by -0.00021 -0.01500 0.00001; energy -69661.751116
Zn1 0.03331 -0.03359 0.01505
Zn2 -0.00073 0.00045 -0.00123
Br1 0.00248 -0.00090 0.00310
Br2 0.00229 -0.00271 0.00149
Br3 -0.00131 -0.00047 -0.00193
Br4 -0.00027 -0.00109 -0.00038
Br5 0.00187 -0.00018 0.00032
Br6 -0.00032 -0.00003 0.00002
Br7 -0.00041 0.00104 0.00006
Br8 0.00092 0.00033 -0.00364
Br9 0.00162 -0.00055 -0.00233
Br10 -0.03712 0.06691 -0.00984
Br11 0.00064 -0.00044 0.00006
Br12 0.00231 -0.01790 -0.00130
Ba1 -0.00207 -0.00168 0.00297
Ba2 -0.00320 -0.00933 -0.00355
Eu1 -0.00029 -0.00090 0.00143
Eu2 0.00026 0.00105 -0.00030

Br10 moved by 0.00359 0.00282 0.01429; energy -69661.751301
Zn1 0.01470 -0.01215 0.00814
Zn2 -0.00059 -0.00033 -0.00033
Br1 0.00414 -0.00347 0.00816
Br2 0.00079 -0.00001 0.00058
Br3 0.00036 0.00083 -0.00063
Br4 -0.00068 -0.00021 0.00063
Br5 0.00556 -0.00176 -0.00204
Br6 -0.00030 0.00011 0.00028
Br7 0.00069 -0.00032 0.00073
Br8 -0.00364 0.00300 0.00865
Br9 -0.00168 0.00209 0.00502
Br10 -0.02058 0.00554 -0.03986
Br11 0.00078 0.00017 0.00003
Br12 0.00017 0.00062 -0.00072
Ba1 -0.00264 -0.00207 0.00520
Ba2 0.00278 0.00832 0.00859
Eu1 -0.00051 -0.00130 -0.00083
Eu2 0.00065 0.00094 -0.00161

Br10 moved by -0.00359 -0.00282 -0.01429; energy -69661.751300
Zn1 -0.01426 0.01476 -0.00839
Zn2 -0.00030 -0.00060 -0.00282
Br1 -0.00411 0.00392 -0.00999
Br2 -0.00062 0.00061 0.00258
Br3 -0.00079 0.00022 -0.00318
Br4 -0.00098 -0.00034 -0.00248
Br5 -0.00529 0.00110 0.00237
Br6 -0.00055 0.00021 -0.00012
Br7 -0.00073 0.00085 -0.00182
Br8 0.00322 -0.00372 -0.01061
Br9 0.00267 -0.00196 -0.00516
Br10 0.02010 -0.00716 0.03999
Br11 0.00115 0.00031 -0.00055
Br12 -0.00025 -0.00133 0.00217
Ba1 0.00311 0.00038 -0.00336
Ba2 -0.00287 -0.00700 -0.00572
Eu1 0.00128 0.00083 0.00440
Eu2 -0.00076 -0.00108 0.00268

Br11 moved by 0.01500 0.00002 0.00002; energy -69661.751306
Zn1 -0.00081 0.00049 -0.00015
Zn2 0.01174 0.01959 0.00302
Br1 0.00886 0.00232 -0.00021
Br2 -0.00015 0.00245 0.00531
Br3 -0.00050 0.00109 0.00056
Br4 0.00014 0.00020 -0.00089
Br5 0.00176 -0.00190 0.00284
Br6 0.00436 0.00428 -0.00148
Br7 -0.00051 -0.00036 0.00059
Br8 0.00009 -0.00096 -0.00255
Br9 -0.00067 -0.00211 0.00096
Br10 0.00014 -0.00009 -0.00009
Br11 -0.04182 -0.01099 -0.01078
Br12 0.00177 -0.00087 -0.00127
Ba1 0.00001 -0.00028 0.00049
Ba2 -0.00016 0.00057 0.00121
Eu1 0.00758 -0.00903 -0.00474
Eu2 0.00818 -0.00442 0.00719

Br11 moved by -0.01500 -0.00002 -0.00002; energy -69661.751273
Zn1 0.00147 0.00173 -0.00028
Zn2 -0.01280 -0.01997 -0.00602
Br1 -0.00891 -0.00206 -0.00152
Br2 0.00028 -0.00187 -0.00217
Br3 0.00009 -0.00003 -0.00436
Br4 -0.00180 -0.00077 -0.00097
Br5 -0.00156 0.00122 -0.00247
Br6 -0.00516 -0.00390 0.00162
Br7 0.00045 0.00090 -0.00172
Br8 -0.00040 0.00015 0.00034
Br9 0.00161 0.00222 -0.00090
Br10 -0.00060 -0.00074 0.00060
Br11 0.04452 0.01101 0.01072
Br12 -0.00191 0.00027 0.00278
Ba1 0.00051 -0.00139 0.00136
Ba2 -0.00018 0.00029 0.00141
Eu1 -0.00680 0.00835 0.00815
Eu2 -0.00880 0.00458 -0.00656

Br11 moved by 0.00021 0.01500 -0.00001; energy -69661.750875
Zn1 0.00064 0.00163 0.00073
Zn2 0.02320 0.05250 0.01076
Br1 0.00216 0.00132 -0.00059
Br2 0.00288 0.00450 0.01106
Br3 0.00089 0.00023 0.00211
Br4 -0.00143 -0.00103 -0.00082
Br5 -0.00183 0.00099 -0.00257
Br6 0.00328 0.00436 -0.00075
Br7 0.00006 0.00055 -0.00088
Br8 -0.00040 0.00138 0.00135
Br9 -0.00184 0.02067 -0.00417
Br10 -0.00014 0.00026 0.00002
Br11 -0.01152 -0.09916 -0.02378
Br12 -0.00063 -0.00077 0.00143
Ba1 -0.00099 -0.00176 0.00006
Ba2 0.00008 0.00127 0.00096
Eu1 -0.00752 0.00546 0.00886
Eu2 -0.00692 0.00760 -0.00376

Br11 moved by -0.00021 -0.01500 0.00001; energy -69661.750887
Zn1 0.00002 0.00058 -0.00115
Zn2 -0.02220 -0.04956 -0.01268
Br1 -0.00209 -0.00092 -0.00110
Br2 -0.00268 -0.00388 -0.00780
Br3 -0.00132 0.00086 -0.00591
Br4 -0.00023 0.00048 -0.00103
Br5 0.00205 -0.00165 0.00294
Br6 -0.00408 -0.00401 0.00092
Br7 -0.00013 -0.00003 -0.00022
Br8 0.00009 -0.00222 -0.00361
Br9 0.00262 -0.02017 0.00410
Br10 -0.00033 -0.00110 0.00049
Br11 0.01138 0.09580 0.02251
Br12 0.00054 0.00016 0.00002
Ba1 0.00151 0.00011 0.00178
Ba2 -0.00042 -0.00043 0.00166
Eu1 0.00863 -0.00630 -0.00566
Eu2 0.00665 -0.00772 0.00473

Br11 moved by 0.00359 0.00282 0.01429; energy -69661.751201
Zn1 -0.00020 0.00161 0.00113
Zn2 0.01077 0.02183 0.00471
Br1 0.00313 0.00105 -0.00181
Br2 0.00349 0.00732 0.01434
Br3 0.00238 0.00306 0.00760
Br4 -0.00076 -0.00003 0.00020
Br5 0.00287 -0.00274 0.00332
Br6 0.00168 0.00236 -0.00171
Br7 -0.00040 -0.00007 0.00067
Br8 -0.00025 0.00058 0.00061
Br9 0.00013 0.00375 -0.00241
Br10 -0.00028 -0.00052 0.00051
Br11 -0.02160 -0.04296 -0.04384
Br12 -0.00143 0.00003 0.00223
Ba1 -0.00105 -0.00100 -0.00218
Ba2 -0.00008 0.00108 -0.00213
Eu1 -0.00620 0.00790 0.00973
Eu2 0.00780 -0.00325 0.00902

Br11 moved by -0.00359 -0.00282 -0.01429; energy -69661.751199
Zn1 0.00085 0.00061 -0.00153
Zn2 -0.01135 -0.02175 -0.00796
Br1 -0.00308 -0.00068 0.00013
Br2 -0.00325 -0.00654 -0.01090
Br3 -0.00289 -0.00210 -0.01169
Br4 -0.00089 -0.00052 -0.00205
Br5 -0.00260 0.00201 -0.00292
Br6 -0.00256 -0.00206 0.00186
Br7 0.00033 0.00060 -0.00178
Br8 -0.00007 -0.00139 -0.00282
Br9 0.00079 -0.00365 0.00247
Br10 -0.00018 -0.00030 -0.00002
Br11 0.02341 0.04262 0.04372
Br12 0.00130 -0.00063 -0.00076
Ba1 0.00153 -0.00068 0.00402
Ba2 -0.00024 -0.00020 0.00473
Eu1 0.00725 -0.00870 -0.00631
Eu2 -0.00835 0.00336 -0.00821

Br12 moved by 0.01500 0.00002 0.00002; energy -69661.751344
Zn1 0.00918 0.01968 0.00477
Zn2 -0.00156 -0.00098 -0.00184
Br1 -0.00012 0.00169 0.00172
Br2 0.00909 0.00163 0.00180
Br3 0.00031 0.00080 -0.00173
Br4 -0.00103 0.00002 0.00003
Br5 0.00533 0.00470 -0.00079
Br6 0.00038 -0.00059 0.00144
Br7 0.00082 -0.00120 -0.00014
Br8 -0.00092 -0.00089 -0.00116
Br9 0.00062 0.00023 0.00003
Br10 -0.00033 -0.00274 0.00095
Br11 0.00283 -0.00038 -0.00206
Br12 -0.03597 -0.01352 -0.01020
Ba1 0.00422 -0.00562 -0.00254
Ba2 0.00692 -0.00318 0.00802
Eu1 -0.00024 0.00028 0.00140
Eu2 0.00046 0.00008 0.00028

Br12 moved by -0.01500 -0.00002 -0.00002; energy -69661.751348
Zn1 -0.00825 -0.01770 -0.00527
Zn2 0.00066 0.00006 -0.00129
Br1 0.00023 -0.00129 -0.00337
Br2 -0.00887 -0.00092 0.00140
Br3 -0.00075 0.00025 -0.00208
Br4 -0.00064 -0.00057 -0.00187
Br5 -0.00518 -0.00542 0.00112
Br6 -0.00122 0.00092 -0.00131
Br7 -0.00088 0.00171 -0.00097
Br8 0.00061 0.00008 -0.00106
Br9 0.00028 -0.00003 0.00000
Br10 -0.00017 0.00199 -0.00047
Br11 -0.00085 0.00084 0.00148
Br12 0.03523 0.01316 0.01133
Ba1 -0.00370 0.00403 0.00445
Ba2 -0.00694 0.00383 -0.00507
Eu1 0.00100 -0.00073 0.00220
Eu2 -0.00057 -0.00021 0.00079

Br12 moved by 0.00021 0.01500 -0.00001; energy -69661.750869
Zn1 0.01957 0.05915 0.01451
Zn2 -0.00003 -0.00018 -0.00021
Br1 0.00212 0.00369 0.00619
Br2 0.00086 0.00130 0.00128
Br3 -0.00070 -0.00006 -0.00152
Br4 -0.00003 -0.00069 0.00148
Br5 0.00480 0.00510 -0.00042
Br6 -0.00154 0.00116 -0.00169
Br7 -0.00152 0.00145 -0.00024
Br8 0.00049 0.00081 -0.00160
Br9 0.00042 0.00047 -0.00014
Br10 -0.00230 0.01717 -0.00165
Br11 0.00042 -0.00023 0.00029
Br12 -0.01284 -0.09799 -0.02144
Ba1 -0.00266 0.00146 0.00642
Ba2 -0.00638 0.00707 -0.00238
Eu1 -0.00044 -0.00057 0.00083
Eu2 -0.00027 0.00089 0.00031

Br12 moved by -0.00021 -0.01500 0.00001; energy -69661.750856
Zn1 -0.02066 -0.06148 -0.01651
Zn2 -0.00087 -0.00072 -0.00292
Br1 -0.00206 -0.00335 -0.00795
Br2 -0.00069 -0.00073 0.00189
Br3 0.00026 0.00110 -0.00229
Br4 -0.00163 0.00011 -0.00332
Br5 -0.00468 -0.00580 0.00073
Br6 0.00068 -0.00084 0.00182
Br7 0.00142 -0.00089 -0.00087
Br8 -0.00079 -0.00161 -0.00061
Br9 0.00048 -0.00026 0.00017
Br10 0.00196 -0.01816 0.00218
Br11 0.00150 0.00071 -0.00081
Br12 0.01452 0.10192 0.02417
Ba1 0.00301 -0.00287 -0.00432
Ba2 0.00618 -0.00624 0.00512
Eu1 0.00121 0.00011 0.00276
Eu2 0.00015 -0.00100 0.00076

Br12 moved by 0.00359 0.00282 0.01429; energy -69661.751274
Zn1 0.01025 0.02736 0.00937
Zn2 -0.00096 0.00017 -0.00017
Br1 0.00287 0.00616 0.00960
Br2 0.00279 0.00107 -0.00011
Br3 -0.00006 0.00058 -0.00052
Br4 0.00030 0.00023 0.00362
Br5 0.00284 0.00291 -0.00176
Br6 0.00137 -0.00138 0.00215
Br7 -0.00056 -0.00074 0.00084
Br8 -0.00025 -0.00054 0.00062
Br9 0.00049 0.00003 0.00009
Br10 -0.00064 0.00430 -0.00178
Br11 -0.00061 0.00070 0.00125
Br12 -0.02116 -0.04317 -0.03433
Ba1 -0.00250 0.00398 0.00745
Ba2 0.00647 -0.00207 0.00907
Eu1 -0.00096 -0.00034 -0.00152
Eu2 0.00031 0.00074 -0.00388

Br12 moved by -0.00359 -0.00282 -0.01429; energy -69661.751255
Zn1 -0.00988 -0.02639 -0.00975
Zn2 0.00006 -0.00109 -0.00299
Br1 -0.00284 -0.00593 -0.01149
Br2 -0.00260 -0.00047 0.00327
Br3 -0.00037 0.00047 -0.00330
Br4 -0.00194 -0.00076 -0.00537
Br5 -0.00260 -0.00354 0.00209
Br6 -0.00227 0.00176 -0.00205
Br7 0.00048 0.00127 -0.00194
Br8 -0.00006 -0.00028 -0.00284
Br9 0.00041 0.00017 -0.00005
Br10 0.00015 -0.00505 0.00226
Br11 0.00258 -0.00024 -0.00179
Br12 0.02116 0.04376 0.03553
Ba1 0.00285 -0.00541 -0.00545
Ba2 -0.00646 0.00273 -0.00622
Eu1 0.00175 -0.00012 0.00510
Eu2 -0.00043 -0.00088 0.00497

Ba1 moved by 0.01500 0.00002 0.00002; energy -69661.751151
Zn1 -0.00858 0.00089 -0.00194
Zn2 -0.00083 -0.00036 0.00474
Br1 0.00062 0.00024 -0.00050
Br2 0.01267 0.00626 0.00798
Br3 0.00298 0.00206 -0.00276
Br4 0.00626 -0.00522 0.00532
Br5 0.00670 -0.00341 0.00246
Br6 0.00054 0.00024 -0.00135
Br7 0.01234 -0.00739 -0.00833
Br8 0.00396 0.00654 0.00236
Br9 0.00066 0.00066 -0.00021
Br10 0.00889 0.00186 -0.00558
Br11 0.00072 -0.00101 -0.00132
Br12 0.00392 -0.00327 -0.00254
Ba1 -0.06182 -0.00036 -0.00270
Ba2 0.01014 -0.00032 0.00186
Eu1 -0.00446 -0.00026 0.00485
Eu2 0.00527 0.00287 -0.00235

Ba1 moved by -0.01500 -0.00002 -0.00002; energy -69661.751140
Zn1 0.00922 0.00136 0.00153
Zn2 -0.00008 -0.00057 -0.00793
Br1 -0.00053 0.00013 -0.00119
Br2 -0.01304 -0.00598 -0.00525
Br3 -0.00351 -0.00112 -0.00095
Br4 -0.00760 0.00442 -0.00681
Br5 -0.00657 0.00288 -0.00223
Br6 -0.00140 0.00008 0.00152
Br7 -0.01310 0.00838 0.00769
Br8 -0.00423 -0.00715 -0.00446
Br9 0.00023 -0.00046 0.00025
Br10 -0.00898 -0.00244 0.00577
Br11 0.00122 0.00149 0.00079
Br12 -0.00399 0.00250 0.00389
Ba1 0.06302 -0.00146 0.00443
Ba2 -0.01050 0.00116 0.00074
Eu1 0.00523 -0.00020 -0.00126
Eu2 -0.00540 -0.00303 0.00348

Ba1 moved by 0.00021 0.01500 -0.00001; energy -69661.751167
Zn1 0.00460 0.01173 -0.00387
Zn2 -0.00074 -0.00118 0.00255
Br1 -0.00056 -0.00080 0.00066
Br2 0.00609 0.00292 0.00338
Br3 0.00216 0.00444 -0.00385
Br4 -0.00477 0.00290 -0.00404
Br5 -0.00555 0.00532 -0.00466
Br6 -0.00022 0.00105 -0.00107
Br7 -0.00751 0.00651 0.00247
Br8 0.00785 0.01263 0.00762
Br9 0.00019 0.00078 -0.00088
Br10 0.00375 0.00042 -0.00227
Br11 0.00152 -0.00072 -0.00041
Br12 -0.00472 0.00173 0.00622
Ba1 -0.00010 -0.05877 -0.00607
Ba2 0.00016 0.01066 0.00039
Eu1 -0.00175 0.00525 0.00266
Eu2 -0.00039 -0.00486 0.00114

Ba1 moved by -0.00021 -0.01500 0.00001; energy -69661.751195
Zn1 -0.00388 -0.00951 0.00337
Zn2 -0.00017 0.00026 -0.00567
Br1 0.00064 0.00117 -0.00233
Br2 -0.00606 -0.00235 -0.00031
Br3 -0.00277 -0.00363 0.00025
Br4 0.00325 -0.00351 0.00231
Br5 0.00552 -0.00563 0.00468
Br6 -0.00062 -0.00072 0.00121
Br7 0.00722 -0.00591 -0.00347
Br8 -0.00771 -0.01270 -0.00931
Br9 0.00071 -0.00058 0.00092
Br10 -0.00409 -0.00114 0.00267
Br11 0.00041 0.00119 -0.00014
Br12 0.00484 -0.00265 -0.00508
Ba1 0.00037 0.05647 0.00778
Ba2 -0.00049 -0.00981 0.00221
Eu1 0.00253 -0.00569 0.00096
Eu2 0.00028 0.00474 -0.00007

Ba1 moved by 0.00359 0.00282 0.01429; energy -69661.751190
Zn1 -0.00116 0.00231 0.00538
Zn2 0.00056 -0.00041 0.00719
Br1 -0.00037 0.00018 -0.00529
Br2 0.01176 0.00493 0.00811
Br3 -0.00048 -0.00087 0.00129
Br4 0.00665 -0.00475 0.00694
Br5 0.00311 -0.00450 0.00537
Br6 0.00051 0.00032 -0.00337
Br7 -0.00611 0.00278 0.00497
Br8 0.00622 0.01228 0.00809
Br9 0.00001 0.00087 -0.00237
Br10 -0.00214 -0.00160 0.00429
Br11 0.00061 -0.00105 -0.00338
Br12 -0.00327 0.00445 0.00722
Ba1 -0.01787 -0.01812 -0.05202
Ba2 0.00272 0.00303 -0.01210
Eu1 -0.00064 -0.00012 0.01104
Eu2 -0.00012 0.00024 0.00866

Ba1 moved by -0.00359 -0.00282 -0.01429; energy -69661.751167
Zn1 0.00185 -0.00010 -0.00579
Zn2 -0.00151 -0.00053 -0.01034
Br1 0.00045 0.00019 0.00360
Br2 -0.01221 -0.00462 -0.00528
Br3 0.00001 0.00187 -0.00506
Br4 -0.00792 0.00393 -0.00849
Br5 -0.00303 0.00404 -0.00516
Br6 -0.00135 0.00000 0.00355
Br7 0.00592 -0.00221 -0.00607
Br8 -0.00620 -0.01243 -0.01002
Br9 0.00091 -0.00067 0.00241
Br10 0.00170 0.00080 -0.00377
Br11 0.00134 0.00153 0.00285
Br12 0.00334 -0.00534 -0.00592
Ba1 0.01837 0.01642 0.05382
Ba2 -0.00305 -0.00219 0.01472
Eu1 0.00140 -0.00031 -0.00744
Eu2 0.00000 -0.00039 -0.00759

Ba2 moved by 0.01500 0.00002 0.00002; energy -69661.751194
Zn1 0.01092 0.00566 0.00277
Zn2 0.00010 -0.00055 -0.00565
Br1 -0.00060 -0.00019 -0.00105
Br2 0.00302 0.00636 -0.00040
Br3 0.00498 0.00393 0.00226
Br4 0.00273 -0.00243 -0.00213
Br5 0.00095 -0.00452 -0.00416
Br6 -0.00127 0.00021 0.00130
Br7 0.00428 -0.00791 0.00387
Br8 0.01076 0.00650 -0.00776
Br9 0.00034 -0.00025 0.00027
Br10 0.00024 0.00272 0.00245
Br11 0.00098 0.00049 -0.00024
Br12 0.00671 -0.00655 0.00686
Ba1 0.01056 -0.00063 0.00130
Ba2 -0.05558 0.00025 -0.00125
Eu1 0.00552 -0.00287 -0.00174
Eu2 -0.00465 -0.00021 0.00331

Ba2 moved by -0.01500 -0.00002 -0.00002; energy -69661.751197
Zn1 -0.01025 -0.00350 -0.00327
Zn2 -0.00099 -0.00036 0.00253
Br1 0.00068 0.00057 -0.00064
Br2 -0.00281 -0.00561 0.00346
Br3 -0.00513 -0.00269 -0.00578
Br4 -0.00447 0.00199 0.00038
Br5 -0.00048 0.00367 0.00423
Br6 0.00043 0.00011 -0.00116
Br7 -0.00433 0.00824 -0.00487
Br8 -0.01169 -0.00773 0.00598
Br9 0.00056 0.00046 -0.00023
Br10 -0.00078 -0.00364 -0.00202
Br11 0.00096 -0.00002 -0.00029
Br12 -0.00716 0.00618 -0.00576
Ba1 -0.01008 -0.00101 0.00054
Ba2 0.05577 0.00079 0.00375
Eu1 -0.00476 0.00244 0.00537
Eu2 0.00453 0.00010 -0.00223

Ba2 moved by 0.00021 0.01500 -0.00001; energy -69661.751151
Zn1 0.00026 -0.00784 0.00262
Zn2 -0.00108 0.00036 -0.00807
Br1 0.00004 0.00102 -0.00293
Br2 0.00582 0.01135 -0.00380
Br3 0.00264 0.00305 0.00020
Br4 -0.00395 0.00486 0.00194
Br5 -0.00249 0.00394 0.00282
Br6 -0.00134 -0.00063 0.00157
Br7 -0.00830 0.01462 -0.01016
Br8 0.00631 0.00545 -0.00354
Br9 0.00142 -0.00054 0.00147
Br10 0.00182 0.00936 0.00565
Br11 0.00111 0.00110 0.00022
Br12 -0.00353 0.00634 -0.00220
Ba1 -0.00036 0.00942 0.00185
Ba2 -0.00129 -0.06191 0.01205
Eu1 0.00105 -0.00521 0.00164
Eu2 0.00185 0.00525 -0.00131

Ba2 moved by -0.00021 -0.01500 0.00001; energy -69661.751136
Zn1 0.00038 0.01010 -0.00302
Zn2 0.00019 -0.00128 0.00488
Br1 0.00006 -0.00065 0.00123
Br2 -0.00534 -0.01028 0.00656
Br3 -0.00295 -0.00195 -0.00390
Br4 0.00211 -0.00515 -0.00354
Br5 0.00282 -0.00464 -0.00259
Br6 0.00049 0.00095 -0.00141
Br7 0.00871 -0.01490 0.00965
Br8 -0.00684 -0.00634 0.00144
Br9 -0.00053 0.00074 -0.00143
Br10 -0.00252 -0.01061 -0.00547
Br11 0.00083 -0.00061 -0.00074
Br12 0.00330 -0.00690 0.00355
Ba1 0.00087 -0.01108 -0.00001
Ba2 0.00066 0.06325 -0.00959
Eu1 -0.00028 0.00474 0.00195
Eu2 -0.00196 -0.00540 0.00243

Ba2 moved by 0.00359 0.00282 0.01429; energy -69661.751265
Zn1 0.00424 0.00114 0.00799
Zn2 -0.00070 -0.00183 0.00212
Br1 -0.00055 0.00027 -0.00639
Br2 -0.00109 -0.00339 0.00453
Br3 0.00627 0.00437 0.00438
Br4 -0.00287 0.00386 0.00403
Br5 -0.00396 0.00238 0.00437
Br6 0.00037 0.00046 -0.00172
Br7 0.00348 -0.00863 0.00572
Br8 -0.00282 -0.00057 0.00330
Br9 0.00006 0.00075 -0.00170
Br10 0.00186 0.00677 0.00746
Br11 0.00090 0.00011 -0.00349
Br12 0.00700 -0.00412 0.00836
Ba1 0.00313 0.00026 -0.01219
Ba2 -0.01580 -0.00109 -0.04588
Eu1 0.00092 -0.00186 0.00971
Eu2 -0.00046 0.00113 0.00940

Ba2 moved by -0.00359 -0.00282 -0.01429; energy -69661.751227
Zn1 -0.00366 0.00107 -0.00844
Zn2 -0.00018 0.00094 -0.00521
Br1 0.00065 0.00010 0.00468
Br2 0.00126 0.00400 -0.00133
Br3 -0.00621 -0.00302 -0.00779
Br4 0.00106 -0.00421 -0.00570
Br5 0.00433 -0.00311 -0.00411
Br6 -0.00121 -0.00014 0.00187
Br7 -0.00348 0.00894 -0.00681
Br8 0.00253 -0.00022 -0.00556
Br9 0.00084 -0.00054 0.00173
Br10 -0.00258 -0.00805 -0.00725
Br11 0.00102 0.00035 0.00300
Br12 -0.00745 0.00371 -0.00714
Ba1 -0.00264 -0.00190 0.01403
Ba2 0.01556 0.00191 0.04846
Eu1 -0.00014 0.00138 -0.00612
Eu2 0.00033 -0.00122 -0.00832

Eu1 moved by 0.01500 0.00002 0.00002; energy -69661.751176
Zn1 0.00043 0.00077 0.00679
Zn2 -0.01067 -0.00077 -0.00354
Br1 0.01981 0.00587 0.00718
Br2 0.00124 0.00068 0.00266
Br3 0.00821 -0.00285 0.00421
Br4 0.00225 0.00181 -0.00232
Br5 0.00155 -0.00035 -0.00086
Br6 0.00480 -0.00059 0.00003
Br7 -0.00109 0.00061 -0.00139
Br8 0.00234 -0.00487 -0.00768
Br9 0.01326 0.00584 -0.00512
Br10 -0.00126 0.00027 -0.00058
Br11 0.00816 -0.00782 -0.00742
Br12 -0.00067 -0.00113 -0.00039
Ba1 -0.00457 -0.00288 0.00149
Ba2 0.00495 0.00101 0.00045
Eu1 -0.05872 0.00228 0.00742
Eu2 0.00996 0.00210 -0.00095

Eu1 moved by -0.01500 -0.00002 -0.00002; energy -69661.751166
Zn1 0.00025 0.00146 -0.00714
Zn2 0.00980 -0.00015 0.00041
Br1 -0.01865 -0.00507 -0.00824
Br2 -0.00108 -0.00008 0.00051
Br3 -0.00911 0.00419 -0.00848
Br4 -0.00377 -0.00221 0.00034
Br5 -0.00134 -0.00030 0.00117
Br6 -0.00557 0.00078 0.00018
Br7 0.00103 -0.00007 0.00030
Br8 -0.00272 0.00410 0.00552
Br9 -0.01286 -0.00612 0.00546
Br10 0.00079 -0.00110 0.00106
Br11 -0.00621 0.00850 0.00704
Br12 0.00057 0.00051 0.00184
Ba1 0.00511 0.00125 0.00036
Ba2 -0.00532 -0.00016 0.00213
Eu1 0.05914 -0.00333 -0.00451
Eu2 -0.01010 -0.00220 0.00204

Eu1 moved by 0.00021 0.01500 -0.00001; energy -69661.751193
Zn1 0.00049 0.00058 0.00368
Zn2 0.00326 0.01171 -0.00533
Br1 0.00728 0.00253 0.00124
Br2 -0.00049 -0.00090 0.00269
Br3 -0.00436 0.00491 -0.00497
Br4 0.00196 0.00518 -0.00367
Br5 -0.00002 0.00015 -0.00052
Br6 -0.00300 0.00097 -0.00106
Br7 -0.00024 -0.00104 -0.00121
Br8 -0.00489 0.01353 0.01800
Br9 0.00903 0.00295 -0.00378
Br10 -0.00037 0.00027 -0.00099
Br11 -0.00783 0.00634 0.00958
Br12 0.00046 -0.00066 0.00055
Ba1 0.00015 0.00461 -0.00006
Ba2 -0.00274 -0.00450 0.00122
Eu1 0.00258 -0.05584 -0.01824
Eu2 -0.00127 0.00924 0.00283

Eu1 moved by -0.00021 -0.01500 0.00001; energy -69661.751198
Zn1 0.00017 0.00165 -0.00413
Zn2 -0.00422 -0.01264 0.00226
Br1 -0.00711 -0.00219 -0.00288
Br2 0.00066 0.00150 0.00047
Br3 0.00378 -0.00382 0.00103
Br4 -0.00340 -0.00545 0.00155
Br5 0.00021 -0.00080 0.00085
Br6 0.00237 -0.00103 0.00139
Br7 0.00017 0.00157 0.00011
Br8 0.00476 -0.01460 -0.02093
Br9 -0.00852 -0.00300 0.00403
Br10 -0.00008 -0.00110 0.00148
Br11 0.00939 -0.00543 -0.00964
Br12 -0.00055 0.00006 0.00092
Ba1 0.00035 -0.00627 0.00189
Ba2 0.00241 0.00536 0.00139
Eu1 -0.00160 0.05563 0.02195
Eu2 0.00118 -0.00940 -0.00175

Eu1 moved by 0.00359 0.00282 0.01429; energy -69661.751082
Zn1 0.00252 0.00134 0.00761
Zn2 -0.00105 0.00317 0.00316
Br1 0.01537 0.00420 0.00683
Br2 -0.00028 0.00034 -0.00260
Br3 0.00749 -0.00212 0.00821
Br4 -0.00168 -0.00196 0.00505
Br5 -0.00019 -0.00039 -0.00426
Br6 -0.00015 -0.00065 0.00310
Br7 -0.00024 -0.00042 0.00004
Br8 -0.00812 0.02140 0.02939
Br9 0.00085 -0.00147 0.00237
Br10 -0.00081 0.00024 -0.00278
Br11 -0.00524 0.00660 0.00811
Br12 -0.00047 -0.00150 -0.00260
Ba1 0.00200 0.00046 0.00922
Ba2 -0.00285 -0.00044 0.00986
Eu1 -0.00775 -0.02915 -0.06833
Eu2 0.00059 0.00035 -0.01242

Eu1 moved by -0.00359 -0.00282 -0.01429; energy -69661.751023
Zn1 -0.00179 0.00091 -0.00805
Zn2 0.00011 -0.00407 -0.00635
Br1 -0.01452 -0.00359 -0.00823
Br2 0.00046 0.00026 0.00581
Br3 -0.00839 0.00344 -0.01237
Br4 0.00005 0.00143 -0.00691
Br5 0.00036 -0.00027 0.00454
Br6 -0.00066 0.00089 -0.00292
Br7 0.00018 0.00097 -0.00117
Br8 0.00840 -0.02345 -0.03315
Br9 0.00012 0.00168 -0.00236
Br10 0.00035 -0.00106 0.00328
Br11 0.00691 -0.00575 -0.00844
Br12 0.00037 0.00088 0.00407
Ba1 -0.00148 -0.00216 -0.00739
Ba2 0.00251 0.00133 -0.00728
Eu1 0.00769 0.02901 0.07337
Eu2 -0.00071 -0.00046 0.01355

Eu2 moved by 0.01500 0.00002 0.00002; energy -69661.751229
Zn1 0.00034 0.00141 -0.00451
Zn2 0.01165 0.00418 -0.00015
Br1 0.00488 0.01146 -0.00492
Br2 -0.00114 -0.00045 0.00137
Br3 0.00401 -0.00283 -0.00419
Br4 0.00690 0.00269 0.00440
Br5 -0.00139 -0.00003 0.00084
Br6 0.00277 -0.00649 -0.00429
Br7 0.00246 0.00442 -0.00660
Br8 -0.00137 -0.00036 -0.00172
Br9 -0.00006 0.00363 0.00169
Br10 0.00064 -0.00075 0.00084
Br11 0.00975 -0.00681 0.00769
Br12 0.00046 -0.00051 0.00102
Ba1 0.00556 -0.00125 -0.00040
Ba2 -0.00473 0.00240 0.00168
Eu1 0.01041 -0.00159 0.00021
Eu2 -0.05115 -0.00910 0.00708

Eu2 moved by -0.01500 -0.00002 -0.00002; energy -69661.751230
Zn1 0.00031 0.00082 0.00410
Zn2 -0.01257 -0.00505 -0.00293
Br1 -0.00475 -0.01125 0.00332
Br2 0.00131 0.00105 0.00180
Br3 -0.00431 0.00369 0.00021
Br4 -0.00901 -0.00352 -0.00667
Br5 0.00159 -0.00062 -0.00052
Br6 -0.00405 0.00719 0.00479
Br7 -0.00259 -0.00392 0.00553
Br8 0.00107 -0.00047 -0.00047
Br9 0.00110 -0.00323 -0.00155
Br10 -0.00110 -0.00008 -0.00034
Br11 -0.00723 0.00696 -0.00774
Br12 -0.00056 -0.00010 0.00043
Ba1 -0.00509 -0.00041 0.00221
Ba2 0.00443 -0.00157 0.00094
Eu1 -0.00966 0.00111 0.00339
Eu2 0.05112 0.00941 -0.00649

Eu2 moved by 0.00021 0.01500 -0.00001; energy -69661.751112
Zn1 0.00006 0.00165 -0.00761
Zn2 -0.00149 -0.01011 0.00262
Br1 0.00946 0.01977 -0.00963
Br2 0.00034 0.00153 -0.00028
Br3 -0.00434 0.00775 0.00224
Br4 0.00275 0.00367 0.00147
Br5 -0.00154 -0.00110 0.00207
Br6 -0.00565 0.00698 0.00373
Br7 0.00453 0.01297 -0.01817
Br8 0.00027 -0.00195 -0.00050
Br9 0.00256 0.00923 0.00336
Br10 0.00068 -0.00154 0.00131
Br11 -0.00336 0.00786 -0.00398
Br12 0.00010 0.00063 0.00136
Ba1 0.00328 -0.00568 0.00145
Ba2 -0.00040 0.00579 0.00152
Eu1 0.00268 0.00905 -0.00016
Eu2 -0.00994 -0.06652 0.01923

Eu2 moved by -0.00021 -0.01500 0.00001; energy -69661.751113
Zn1 0.00059 0.00057 0.00725
Zn2 0.00061 0.00915 -0.00575
Br1 -0.00995 -0.02028 0.00859
Br2 -0.00018 -0.00093 0.00345
Br3 0.00416 -0.00701 -0.00638
Br4 -0.00455 -0.00429 -0.00344
Br5 0.00175 0.00045 -0.00176
Br6 0.00452 -0.00653 -0.00341
Br7 -0.00442 -0.01216 0.01636
Br8 -0.00057 0.00113 -0.00170
Br9 -0.00132 -0.00849 -0.00308
Br10 -0.00114 0.00072 -0.00082
Br11 0.00542 -0.00739 0.00353
Br12 -0.00020 -0.00125 0.00009
Ba1 -0.00277 0.00401 0.00041
Ba2 0.00006 -0.00493 0.00107
Eu1 -0.00189 -0.00949 0.00375
Eu2 0.00990 0.06672 -0.01816

Eu2 moved by 0.00359 0.00282 0.01429; energy -69661.751168
Zn1 -0.00046 -0.00083 0.00293
Zn2 0.00236 0.00070 0.00599
Br1 -0.00052 -0.00300 0.00195
Br2 -0.00040 0.00048 -0.00365
Br3 -0.00298 0.00549 0.00630
Br4 0.00727 0.00332 0.00880
Br5 0.00067 0.00030 -0.00222
Br6 -0.00485 0.00348 0.00328
Br7 -0.00604 -0.01512 0.02192
Br8 -0.00055 -0.00005 -0.00002
Br9 0.00246 0.00471 0.00485
Br10 -0.00045 0.00011 -0.00156
Br11 0.00893 -0.00422 0.00878
Br12 -0.00012 -0.00039 -0.00343
Ba1 -0.00072 -0.00121 0.00939
Ba2 0.00134 0.00007 0.00997
Eu1 0.00179 0.00337 -0.01198
Eu2 -0.00771 0.00281 -0.06131

Eu2 moved by -0.00359 -0.00282 -0.01429; energy -69661.751149
Zn1 0.00108 0.00301 -0.00342
Zn2 -0.00319 -0.00160 -0.00915
Br1 0.00062 0.00341 -0.00365
Br2 0.00056 0.00011 0.00686
Br3 0.00273 -0.00468 -0.01030
Br4 -0.00958 -0.00423 -0.01115
Br5 -0.00048 -0.00095 0.00256
Br6 0.00386 -0.00311 -0.00312
Br7 0.00629 0.01633 -0.02367
Br8 0.00025 -0.00077 -0.00221
Br9 -0.00133 -0.00415 -0.00469
Br10 0.00000 -0.00094 0.00207
Br11 -0.00653 0.00444 -0.00903
Br12 0.00005 -0.00020 0.00484
Ba1 0.00121 -0.00044 -0.00757
Ba2 -0.00165 0.00076 -0.00739
Eu1 -0.00100 -0.00385 0.01562
Eu2 0.00712 -0.00315 0.06340
```

The force constants are Φ(iα, jβ) = −ΔF(jβ)/Δu(iα), with the forces at rest taken off. In the first cell the force on Zn1 changes by -0.11569 eV/Å along its shift, so its spring that way is 0.11569/0.015 = 7.712 eV/Å² from this one sense. The two senses are averaged, and symmetry supplies the other atoms.

An exact Φ is symmetric, and each row sums to zero over the atoms, since moving the whole crystal costs nothing. The raw one is asymmetric by 0.00023 eV/Å² in root mean square and 0.0017 at most, and its sums miss zero by up to 0.0011. Both faults were taken out. That repair, weighted by the masses and applied to a mode's eigenvector, measures the mode's noise, which is taken as no less than the root-mean-square asymmetry divided by the mode's mean mass, weighted by the squared displacements. For the lowest mode its size is 6.13e-06 eV/Å²/amu, which is worth 521.47 × √6.13e-06 = 1.3 cm⁻¹. A mode whose frequency is under its own noise can't be told from zero.

Each site's own block of Φ gives the springs that hold it when all other atoms stand still, and the frequencies at which it would rattle alone:

| Site | Atoms | Principal springs (eV/Å²) | Lone frequencies (cm⁻¹) |
| --- | --- | --- | --- |
| Zn1 | 1 | 5.67 6.97 8.31 | 154 170 186 |
| Zn2 | 1 | 4.73 7.12 8.08 | 140 172 183 |
| Br1 | 1 | 1.31 4.29 7.26 | 67 121 157 |
| Br2 | 1 | 1.17 3.30 7.43 | 63 106 159 |
| Br3 | 1 | 1.69 2.45 3.37 | 76 91 107 |
| Br4 | 1 | 1.70 2.34 3.60 | 76 89 111 |
| Br5 | 1 | 1.20 2.32 8.23 | 64 89 167 |
| Br6 | 1 | 1.05 2.16 7.28 | 60 86 157 |
| Br7 | 1 | 0.76 3.04 5.60 | 51 102 138 |
| Br8 | 1 | 0.67 2.83 5.77 | 48 98 140 |
| Br9 | 1 | 1.66 2.89 6.60 | 75 99 150 |
| Br10 | 1 | 2.09 2.53 7.48 | 84 93 160 |
| Br11 | 1 | 1.84 2.90 7.22 | 79 99 157 |
| Br12 | 1 | 1.31 2.37 7.32 | 67 90 158 |
| Ba1 | 1 | 3.17 4.09 4.30 | 79 90 92 |
| Ba2 | 1 | 2.94 3.73 4.61 | 76 86 96 |
| Eu1 | 1 | 2.80 3.83 5.82 | 71 83 102 |
| Eu2 | 1 | 3.10 3.43 6.04 | 74 78 104 |

### The modes

Dividing Φ by the square roots of the two masses gives the dynamical matrix, whose eigenvalues are the squared frequencies. Three are the crystal's rigid translations, which leaves 51 optical modes. The matrix was first split by the point group's representations, so that each mode has a label however close two frequencies lie. By symmetry the optical modes are 51A, allowed in both Raman and infrared spectra.

For the highest mode the eigenvalue is 0.1994 eV/Å²/amu, and 521.47 × √0.1994 = 232.8 cm⁻¹. These are transverse frequencies, without the field of a long polar wave. The number of atoms that take part is the inverse of the sum of the squares of their shares of the kinetic energy.

| Mode | cm⁻¹ | THz | Symmetry | Allowed in | Atoms taking part | Kinetic energy and motion |
| --- | --- | --- | --- | --- | --- | --- |
| 1 | 28.0 | 0.84 | A | Raman and infrared | 9.2 | Br 82% |
| 2 | 29.9 | 0.90 | A | Raman and infrared | 10.4 | Br 67%, Eu 17% |
| 3 | 37.6 | 1.13 | A | Raman and infrared | 9.1 | Br 77% |
| 4 | 39.4 | 1.18 | A | Raman and infrared | 11.8 | Br 71% |
| 5 | 42.3 | 1.27 | A | Raman and infrared | 7.9 | Br 69%, Zn 17% |
| 6 | 45.2 | 1.35 | A | Raman and infrared | 10.2 | Br 63%, Eu 23% |
| 7 | 48.6 | 1.46 | A | Raman and infrared | 11.0 | Br 58%, Zn 16% |
| 8 | 49.0 | 1.47 | A | Raman and infrared | 10.1 | Br 67%, Ba 20% |
| 9 | 51.9 | 1.56 | A | Raman and infrared | 13.4 | Br 55%, Eu 16%, Ba 16% |
| 10 | 53.4 | 1.60 | A | Raman and infrared | 8.7 | Br 49%, Ba 38% |
| 11 | 54.1 | 1.62 | A | Raman and infrared | 6.7 | Br 63%, Eu 27% |
| 12 | 59.2 | 1.77 | A | Raman and infrared | 9.4 | Br 40%, Eu 34%, Ba 16% |
| 13 | 59.5 | 1.78 | A | Raman and infrared | 10.8 | Br 48%, Eu 28%, Zn 17% |
| 14 | 61.5 | 1.84 | A | Raman and infrared | 11.0 | Br 57%, Eu 26% |
| 15 | 66.5 | 1.99 | A | Raman and infrared | 4.9 | Br 92% |
| 16 | 69.2 | 2.08 | A | Raman and infrared | 6.1 | Br 83% |
| 17 | 71.6 | 2.15 | A | Raman and infrared | 9.6 | Br 77% |
| 18 | 73.3 | 2.20 | A | Raman and infrared | 10.2 | Br 69% |
| 19 | 74.5 | 2.23 | A | Raman and infrared | 10.9 | Br 63%, Eu 16% |
| 20 | 76.3 | 2.29 | A | Raman and infrared | 9.6 | Br 82% |
| 21 | 79.1 | 2.37 | A | Raman and infrared | 5.3 | Br 80% |
| 22 | 80.4 | 2.41 | A | Raman and infrared | 13.5 | Br 69%, Zn 18%; bends ZnBr₄ groups |
| 23 | 82.7 | 2.48 | A | Raman and infrared | 9.1 | Br 89% |
| 24 | 84.6 | 2.54 | A | Raman and infrared | 8.6 | Br 57%, Ba 30% |
| 25 | 87.9 | 2.63 | A | Raman and infrared | 9.6 | Br 66%, Eu 26% |
| 26 | 91.3 | 2.74 | A | Raman and infrared | 9.1 | Br 78% |
| 27 | 96.1 | 2.88 | A | Raman and infrared | 9.3 | Br 68%; stretches Eu–Br |
| 28 | 98.4 | 2.95 | A | Raman and infrared | 9.2 | Br 88% |
| 29 | 99.5 | 2.98 | A | Raman and infrared | 9.1 | Br 62%, Ba 23% |
| 30 | 103.6 | 3.11 | A | Raman and infrared | 10.4 | Br 59%, Eu 20%, Ba 18% |
| 31 | 105.2 | 3.15 | A | Raman and infrared | 8.1 | Br 61%, Ba 23% |
| 32 | 109.0 | 3.27 | A | Raman and infrared | 11.4 | Br 59%, Ba 23%; stretches Eu–Br |
| 33 | 110.5 | 3.31 | A | Raman and infrared | 12.3 | Br 66%; stretches Eu–Br |
| 34 | 111.4 | 3.34 | A | Raman and infrared | 4.3 | Br 81%; stretches Eu–Br |
| 35 | 113.3 | 3.40 | A | Raman and infrared | 8.8 | Br 73%, Ba 20% |
| 36 | 119.6 | 3.59 | A | Raman and infrared | 7.7 | Br 79%; stretches Eu–Br |
| 37 | 120.4 | 3.61 | A | Raman and infrared | 9.7 | Br 45%, Ba 34% |
| 38 | 124.1 | 3.72 | A | Raman and infrared | 7.4 | Br 74%, Ba 18% |
| 39 | 124.6 | 3.73 | A | Raman and infrared | 6.9 | Br 75%, Ba 20% |
| 40 | 129.0 | 3.87 | A | Raman and infrared | 8.9 | Br 71%; bends ZnBr₄ groups |
| 41 | 136.4 | 4.09 | A | Raman and infrared | 2.6 | Br 85%; stretches Eu–Br |
| 42 | 153.8 | 4.61 | A | Raman and infrared | 2.7 | Br 77%, Eu 19%; stretches Eu–Br |
| 43 | 158.7 | 4.76 | A | Raman and infrared | 2.6 | Br 76%, Eu 22%; stretches Eu–Br |
| 44 | 179.2 | 5.37 | A | Raman and infrared | 4.1 | Br 97%; stretches Zn–Br symmetrically |
| 45 | 181.9 | 5.45 | A | Raman and infrared | 4.5 | Br 96%; stretches Zn–Br symmetrically |
| 46 | 188.0 | 5.64 | A | Raman and infrared | 3.3 | Br 51%, Zn 47%; stretches Zn–Br out of phase |
| 47 | 201.8 | 6.05 | A | Raman and infrared | 3.3 | Zn 50%, Br 49%; stretches Zn–Br out of phase |
| 48 | 216.2 | 6.48 | A | Raman and infrared | 2.7 | Zn 58%, Br 41%; stretches Zn–Br out of phase |
| 49 | 218.6 | 6.55 | A | Raman and infrared | 2.3 | Zn 57%, Br 43%; stretches Zn–Br out of phase |
| 50 | 228.1 | 6.84 | A | Raman and infrared | 2.5 | Zn 60%, Br 39%; stretches Zn–Br out of phase |
| 51 | 232.8 | 6.98 | A | Raman and infrared | 2.3 | Zn 59%, Br 41%; stretches Zn–Br out of phase |

The eigenvectors of the lowest and highest modes follow, weighted by mass and of unit length, with one partner of any degenerate set:

| Atom | 28 cm⁻¹ (A) | 30 cm⁻¹ (A) | 38 cm⁻¹ (A) | 228 cm⁻¹ (A) | 233 cm⁻¹ (A) |
| --- | --- | --- | --- | --- | --- |
| Zn1 | -0.125 -0.125 -0.082 | -0.089 -0.130 0.094 | -0.020 0.145 0.010 | -0.016 -0.035 -0.105 | -0.672 -0.370 0.003 |
| Zn2 | 0.016 0.138 0.069 | 0.170 0.101 -0.058 | 0.091 -0.011 -0.028 | 0.215 0.372 -0.636 | 0.003 -0.005 0.028 |
| Br1 | 0.046 0.088 -0.085 | 0.141 0.042 0.076 | 0.114 0.016 0.020 | 0.010 0.017 0.077 | -0.012 -0.008 0.037 |
| Br2 | -0.149 -0.046 0.085 | -0.005 -0.095 -0.058 | -0.158 0.109 -0.027 | 0.013 0.021 0.418 | -0.014 -0.013 -0.015 |
| Br3 | -0.005 0.007 -0.040 | -0.059 -0.037 0.060 | 0.025 -0.156 -0.014 | -0.003 0.002 -0.031 | 0.002 0.002 0.001 |
| Br4 | 0.070 -0.039 -0.105 | 0.036 0.092 0.057 | -0.135 -0.048 0.051 | -0.007 0.002 -0.033 | -0.003 0.002 -0.006 |
| Br5 | -0.158 -0.190 -0.217 | -0.135 -0.183 -0.079 | -0.018 0.258 0.076 | -0.016 0.001 0.009 | 0.498 0.144 -0.157 |
| Br6 | 0.118 0.139 0.310 | 0.178 0.122 -0.067 | 0.217 0.021 0.281 | -0.320 -0.092 0.117 | 0.012 -0.002 -0.002 |
| Br7 | 0.258 0.131 0.063 | -0.282 -0.088 -0.051 | -0.270 -0.257 -0.303 | 0.006 0.009 -0.047 | -0.005 -0.018 0.029 |
| Br8 | 0.254 -0.307 0.271 | -0.352 0.213 -0.226 | 0.033 -0.258 0.246 | 0.004 -0.010 -0.034 | -0.001 -0.005 -0.002 |
| Br9 | 0.063 0.162 0.037 | 0.195 0.085 -0.098 | 0.111 -0.091 -0.205 | 0.176 -0.126 0.083 | -0.010 0.004 -0.002 |
| Br10 | -0.135 -0.108 -0.016 | -0.105 -0.170 0.041 | -0.038 0.141 -0.015 | 0.014 -0.012 0.013 | 0.056 -0.102 0.026 |
| Br11 | 0.028 0.192 -0.128 | 0.204 0.087 -0.038 | 0.078 0.018 -0.078 | -0.052 -0.141 -0.048 | -0.005 0.005 -0.002 |
| Br12 | -0.157 -0.193 0.118 | -0.144 -0.117 0.096 | 0.031 0.132 0.006 | 0.011 0.043 0.017 | 0.073 0.292 0.067 |
| Ba1 | -0.031 -0.089 -0.049 | -0.192 -0.107 0.138 | -0.098 0.039 -0.157 | 0.006 0.012 0.018 | -0.032 0.030 -0.006 |
| Ba2 | -0.050 -0.168 -0.052 | -0.107 -0.045 -0.047 | -0.183 0.102 0.165 | -0.007 -0.018 0.024 | 0.040 -0.011 0.014 |
| Eu1 | 0.035 0.133 -0.066 | 0.266 0.182 -0.050 | 0.172 -0.055 0.142 | 0.000 -0.031 0.029 | -0.002 0.001 0.007 |
| Eu2 | -0.055 0.221 -0.041 | 0.203 0.018 0.148 | 0.054 -0.084 -0.166 | -0.011 0.023 0.026 | 0.006 0.009 -0.015 |

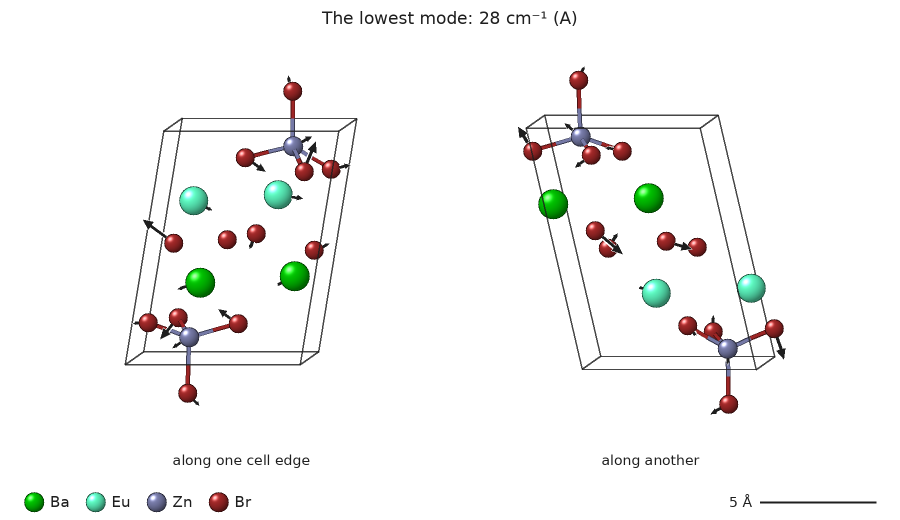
The lowest mode of polymorph S267 of BaEuZnBr6, at 28 cm⁻¹ (A). Its kinetic energy and motion: Br 82%. The arrows give the atoms' displacements, much enlarged and seen along two edges of the cell. Those under 15% of the largest are left out.

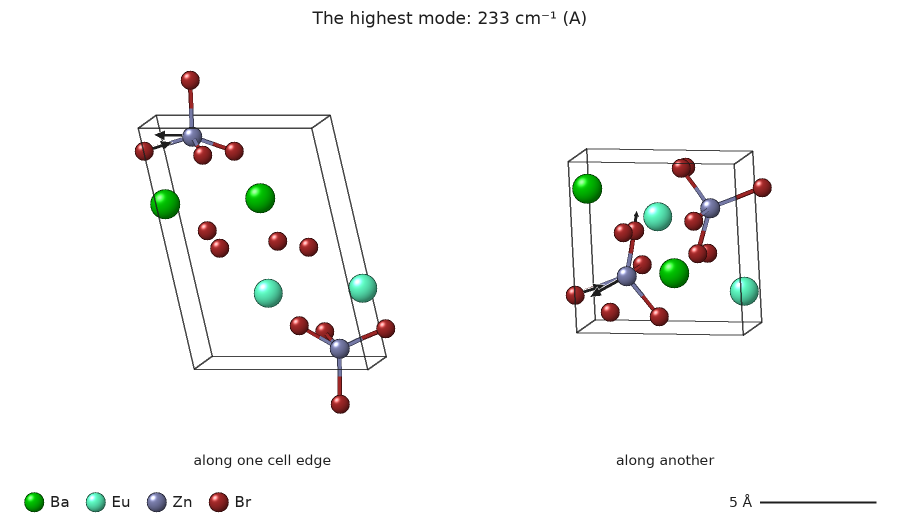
The highest mode of polymorph S267 of BaEuZnBr6, at 233 cm⁻¹ (A). Its kinetic energy and motion: Zn 59%, Br 41%; stretches Zn–Br out of phase. The arrows give the atoms' displacements, much enlarged and seen along two edges of the cell. Those under 15% of the largest are left out.

### Convergence and error bars

To test the settings, a mode was frozen in, by 0.03 Å for the atom that moves most, in both senses. The table has its normal coordinate Q in Å √amu, and the returned forces projected on it, in eV/(Å √amu). The frequency is 521.47 times the root of (F₋ − F₊)/2Q.

| Mode | k-mesh | Cutoff (eV) | Q | F₊ | F₋ | cm⁻¹ |
| --- | --- | --- | --- | --- | --- | --- |
| 99 cm⁻¹ (A) | 3×3×3 | 500 | 0.57726 | -0.021132 | 0.020894 | 99.49 |
| 99 cm⁻¹ (A) | 5×5×4 | 500 | 0.57726 | -0.021126 | 0.020900 | 99.49 |
| 99 cm⁻¹ (A) | 3×3×3 | 650 | 0.57726 | -0.021133 | 0.020912 | 99.51 |
| 233 cm⁻¹ (A) | 3×3×3 | 500 | 0.31627 | -0.067203 | 0.059532 | 233.42 |
| 233 cm⁻¹ (A) | 5×5×4 | 500 | 0.31627 | -0.067211 | 0.059522 | 233.42 |
| 233 cm⁻¹ (A) | 3×3×3 | 650 | 0.31627 | -0.067199 | 0.059530 | 233.41 |

So the mode at 99 cm⁻¹ (A) moves by 0.00 for the finer mesh, 0.02 for the higher cutoff, 0.03 for freezing the mode in place of single atoms and 0.01 for the noise in the force constants, which add in quadrature to ±0.1 cm⁻¹.

So the mode at 233 cm⁻¹ (A) moves by 0.00 for the finer mesh, 0.01 for the higher cutoff, 0.57 for freezing the mode in place of single atoms and 0.01 for the noise in the force constants, which add in quadrature to ±0.6 cm⁻¹.

The error bars are numerical, and rounded up. They leave out the functional's own error, which is usually the larger, and all effects of temperature.

### Against the learned potential

The search for structures calculated the same modes in its learned interatomic potential, which is neither PET-MAD nor PET-OMat, and returned the frequencies in the last column.

| Place | DFT (cm⁻¹) | Potential (cm⁻¹) |
| --- | --- | --- |
| 1 | 28 | 24 |
| 2 | 30 | 29 |
| 3 | 38 | 37 |
| 4 | 39 | 39 |
| 5 | 42 | 42 |
| 6 | 45 | 46 |
| 7 | 49 | 49 |
| 8 | 49 | 50 |
| 9 | 52 | 52 |
| 10 | 53 | 54 |
| 11 | 54 | 54 |
| 12 | 59 | 60 |
| 13 | 60 | 60 |
| 14 | 62 | 61 |
| 15 | 66 | 66 |
| 16 | 69 | 70 |
| 17 | 72 | 73 |
| 18 | 73 | 73 |
| 19 | 75 | 74 |
| 20 | 76 | 77 |
| 21 | 79 | 79 |
| 22 | 80 | 81 |
| 23 | 83 | 82 |
| 24 | 85 | 86 |
| 25 | 88 | 88 |
| 26 | 91 | 92 |
| 27 | 96 | 96 |
| 28 | 98 | 99 |
| 29 | 99 | 100 |
| 30 | 104 | 104 |
| 31 | 105 | 107 |
| 32 | 109 | 109 |
| 33 | 111 | 112 |
| 34 | 111 | 113 |
| 35 | 113 | 116 |
| 36 | 120 | 120 |
| 37 | 120 | 122 |
| 38 | 124 | 126 |
| 39 | 125 | 128 |
| 40 | 129 | 130 |
| 41 | 136 | 136 |
| 42 | 154 | 155 |
| 43 | 159 | 159 |
| 44 | 179 | 181 |
| 45 | 182 | 184 |
| 46 | 188 | 190 |
| 47 | 202 | 206 |
| 48 | 216 | 220 |
| 49 | 219 | 222 |
| 50 | 228 | 233 |
| 51 | 233 | 237 |

Paired in order of frequency, the learned potential's 51 optical modes differ from DFT's by 2 cm⁻¹ in root mean square, and by 5 at most. Above 100 cm⁻¹ the potential is 1.3% higher at the median. Its lowest is 24 cm⁻¹ and its highest 237. Each method is on its own relaxed cell.

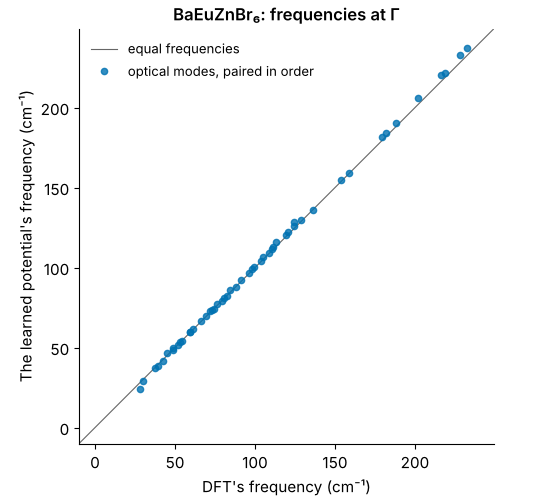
The optical frequencies at Γ of polymorph S267 of BaEuZnBr6, in the learned potential against DFT, paired in order of frequency and not by symmetry. An imaginary frequency is drawn as negative.


```
Our DFT code, r²SCAN+rVV10+U with spin, the search for a lower electronic state: 18 atoms (P1 at rest), 3×3×2 k-points, 500 eV, 14 s on one NVIDIA GB200 GPU
Our DFT code, r²SCAN+rVV10+U with spin, a relaxation of the cell and the atoms: 18 atoms (P1 at rest), 3×3×3 k-points, 500 eV, 24 s on one NVIDIA GB200 GPU
Our DFT code, r²SCAN+rVV10+U with spin, the forces and stress at rest: 18 atoms (P1 at rest), 3×3×3 k-points, 500 eV, 7 s on one NVIDIA GB200 GPU
Our DFT code, r²SCAN+rVV10+U with spin, the forces of a displaced cell: 18 atoms (P1 at rest), 3×3×3 k-points, 500 eV, 6 s (median of 108 runs) on one NVIDIA GB200 GPU
Our DFT code, r²SCAN+rVV10+U with spin, the forces of a frozen mode: 18 atoms (P1 at rest), 3×3×3 k-points, 500 eV, 6 s (median of 4 runs) on one NVIDIA GB200 GPU
Our DFT code, r²SCAN+rVV10+U with spin, the forces of a frozen mode: 18 atoms (P1 at rest), 5×5×4 k-points, 500 eV, 13 s (median of 4 runs) on one NVIDIA GB200 GPU
Our DFT code, r²SCAN+rVV10+U with spin, the forces of a frozen mode: 18 atoms (P1 at rest), 3×3×3 k-points, 650 eV, 8 s (median of 4 runs) on one NVIDIA GB200 GPU
```

### Limits

Only Γ was calculated, so these modes say nothing of distortions that enlarge the cell. They are harmonic, at 0 K.

## Permittivity and Born charges: polymorph S267 of BaEuZnBr6

### The electrons' response

A steady field polarises the electrons while the nuclei stay where they are. Density-functional perturbation theory gives that response, local fields included, here in HSE06 in our DFT code, starting from a mesh of 3×3×2 k-points. The cell is the one that was relaxed for the vibrations, in r²SCAN+rVV10 with a Hubbard U of 2.84 eV on Eu, and the axes are its Cartesian ones. The gap in this run is 3.30 eV.

It printed the following, with the sites numbered from 0 in the order Zn1, Zn2, Br1, Br2, Br3, Br4, Br5, Br6, Br7, Br8, Br9, Br10, Br11, Br12, Ba1, Ba2, Eu1, Eu2.

```
  ε∞ (high-frequency dielectric tensor):
        3.276934     0.040509     0.016014
        0.040509     3.276896    -0.027189
        0.016014    -0.027189     3.280145
  Born effective charges Z* (e; rows j = field, columns β = displacement):
    site 0:
         1.90820    0.10545    0.08786
         0.12199    1.86362   -0.08437
         0.04947   -0.02003    2.07207
    site 1:
         1.90879    0.19543    0.04072
         0.13803    1.85809   -0.13876
         0.06015   -0.06521    2.15698
    site 2:
        -0.99802   -0.31484   -0.12278
        -0.32268   -0.87776    0.10509
        -0.13555    0.11430   -1.66170
    site 3:
        -0.91848   -0.28670   -0.09886
        -0.30439   -0.88683    0.04929
        -0.12948    0.12250   -1.75201
    site 4:
        -1.35226    0.08388   -0.17592
         0.03307   -1.16164   -0.03056
        -0.16362    0.00892   -1.36999
    site 5:
        -1.35263   -0.03098   -0.17995
        -0.01319   -1.16786    0.01938
        -0.19352    0.03595   -1.38168
    site 6:
        -1.49753    0.06826    0.31832
         0.04293   -0.91738    0.17421
         0.30870    0.15671   -0.99657
    site 7:
        -1.53191    0.15129    0.44522
         0.19171   -1.01013    0.12481
         0.36224    0.12894   -0.86219
    site 8:
        -1.11254    0.27415    0.20839
         0.26695   -1.36939    0.45817
         0.20915    0.40411   -1.39299
    site 9:
        -1.07209   -0.28877    0.18299
        -0.26347   -1.34167   -0.40407
         0.17465   -0.40039   -1.39914
    site 10:
        -1.23327   -0.18357   -0.25343
        -0.15813   -1.32081    0.28870
        -0.18010    0.19855   -0.78539
    site 11:
        -1.19139   -0.02073   -0.15411
        -0.01257   -1.18784    0.16459
        -0.12077    0.14152   -0.91956
    site 12:
        -0.98359    0.03060   -0.17689
         0.00876   -1.48252   -0.35510
        -0.15921   -0.35923   -0.93453
    site 13:
        -0.91497    0.05468   -0.17615
         0.05962   -1.51141   -0.34829
        -0.15472   -0.31646   -1.02099
    site 14:
         2.61924    0.03719    0.04775
         0.03651    2.81351    0.02539
         0.12600    0.03872    2.55482
    site 15:
         2.78831    0.02884    0.01567
         0.04769    2.63262   -0.06637
        -0.03929   -0.11188    2.58913
    site 16:
         2.35129   -0.01086    0.02895
        -0.03094    2.64904    0.02801
         0.06974    0.03670    2.54161
    site 17:
         2.58284    0.10666   -0.03778
         0.15810    2.41837   -0.01012
        -0.08385   -0.11371    2.56213
  Z* charge neutrality: 2.183e-4 e pre-enforcement
```

The principal values of the electronic permittivity ε∞ are 3.221, 3.294 and 3.320, with a mean of 3.278. Their square roots, 1.795, 1.815 and 1.822, are the refractive indices well below the gap and above the vibrations.

The log of the vibrations tells of the spins and the U.

With spin, this code has no perturbation theory for an electric field in r²SCAN, so that is in the hybrid HSE06, without a U, on the same structure and in the same spin order.

### Born charges

A Born charge Z*(αβ) is the dipole along α that appears for each Å that the atom moves along β, which is also the force along β in a field along α. The charges have to sum to zero over the cell. Our DFT code's raw ones missed that by 0.00022 e, which it took off itself. The printed tensors come to the following in e, for one atom of each site:

| Site | Atoms | Mean | Principal values of the symmetric part |
| --- | --- | --- | --- |
| Zn1 | 1 | 1.948 | 1.75 2.00 2.10 |
| Zn2 | 1 | 1.975 | 1.69 2.05 2.19 |
| Br1 | 1 | -1.179 | -1.69 -1.26 -0.59 |
| Br2 | 1 | -1.186 | -1.77 -1.20 -0.59 |
| Br3 | 1 | -1.295 | -1.53 -1.23 -1.12 |
| Br4 | 1 | -1.301 | -1.55 -1.21 -1.14 |
| Br5 | 1 | -1.137 | -1.65 -1.06 -0.70 |
| Br6 | 1 | -1.135 | -1.74 -1.08 -0.59 |
| Br7 | 1 | -1.292 | -1.82 -1.38 -0.68 |
| Br8 | 1 | -1.271 | -1.78 -1.34 -0.69 |
| Br9 | 1 | -1.113 | -1.46 -1.29 -0.58 |
| Br10 | 1 | -1.100 | -1.29 -1.21 -0.80 |
| Br11 | 1 | -1.134 | -1.66 -1.06 -0.68 |
| Br12 | 1 | -1.149 | -1.68 -1.06 -0.71 |
| Ba1 | 1 | 2.663 | 2.49 2.66 2.83 |
| Ba2 | 1 | 2.670 | 2.52 2.69 2.80 |
| Eu1 | 1 | 2.514 | 2.34 2.55 2.66 |
| Eu2 | 1 | 2.521 | 2.34 2.52 2.71 |

The mean Born charges are +1.96 on Zn (nominally +2), -1.19 on Br (nominally -1), +2.67 on Ba (nominally +2) and +2.52 on Eu (nominally +2). A Born charge differs from the ion's own charge because electrons shift along the bonds as their lengths change. The nominal charges are only those assumed for the formula, and needn't be the ions' own.

### The lattice's part

In a slow field the ions move too, along the modes that were calculated for the vibrations at Γ. A mode with the mass-weighted eigenvector e has the dipole p(α) = Σ Z*(αβ) e(β)/√m, summed over the atoms, and adds 4π(e²/4πε₀) p(α) p(β)/(V ω²) to the permittivity, where e²/4πε₀ = 14.400 eV Å.

For the mode that adds most, at 99 cm⁻¹ (A), |p|² is 0.09282 e²/amu, ω² is 0.03638 eV/Å²/amu and V is 591.09 Å³. So it adds 4π × 14.400 × 0.09282/(591.09 × 0.03638) = 0.781 to the trace, or 0.260 to the mean. All the real modes that carry a dipole follow.

| cm⁻¹ | Symmetry | Dipole p (e/√amu) | Δε xx | yy | zz | yz | xz | xy | Mean |
| --- | --- | --- | --- | --- | --- | --- | --- | --- | --- |
| 28.0 | A | -0.0534 0.0284 -0.0538 | 0.302 | 0.086 | 0.306 | -0.162 | 0.304 | -0.161 | 0.231 |
| 29.9 | A | 0.0585 -0.0006 0.0511 | 0.319 | 0.000 | 0.243 | -0.003 | 0.279 | -0.003 | 0.188 |
| 37.6 | A | 0.0117 0.0381 -0.0087 | 0.008 | 0.085 | 0.004 | -0.020 | -0.006 | 0.026 | 0.033 |
| 39.4 | A | -0.0131 -0.0039 -0.0185 | 0.009 | 0.001 | 0.018 | 0.004 | 0.013 | 0.003 | 0.009 |
| 42.3 | A | -0.0010 0.0542 0.0353 | 0.000 | 0.137 | 0.058 | 0.089 | -0.002 | -0.003 | 0.065 |
| 45.2 | A | -0.0361 -0.0259 -0.0165 | 0.053 | 0.027 | 0.011 | 0.017 | 0.024 | 0.038 | 0.031 |
| 48.6 | A | -0.0352 0.0666 -0.0727 | 0.044 | 0.156 | 0.186 | -0.170 | 0.090 | -0.082 | 0.129 |
| 49.0 | A | -0.0485 -0.0401 0.0462 | 0.082 | 0.056 | 0.074 | -0.064 | -0.078 | 0.067 | 0.070 |
| 51.9 | A | -0.0573 -0.0149 -0.0396 | 0.101 | 0.007 | 0.048 | 0.018 | 0.070 | 0.026 | 0.052 |
| 53.4 | A | -0.0686 0.0435 -0.0182 | 0.138 | 0.055 | 0.010 | -0.023 | 0.036 | -0.087 | 0.067 |
| 54.1 | A | -0.0552 0.1339 0.0122 | 0.087 | 0.509 | 0.004 | 0.046 | -0.019 | -0.210 | 0.200 |
| 59.2 | A | 0.0104 -0.0147 0.0041 | 0.003 | 0.005 | 0.000 | -0.001 | 0.001 | -0.004 | 0.003 |
| 59.5 | A | -0.0198 0.0335 0.0660 | 0.009 | 0.026 | 0.102 | 0.052 | -0.031 | -0.016 | 0.046 |
| 61.5 | A | 0.0523 0.0811 0.0146 | 0.060 | 0.145 | 0.005 | 0.026 | 0.017 | 0.093 | 0.070 |
| 66.5 | A | -0.0808 0.0168 0.0560 | 0.123 | 0.005 | 0.059 | 0.018 | -0.085 | -0.026 | 0.062 |
| 69.2 | A | 0.0074 0.0141 0.0413 | 0.001 | 0.003 | 0.030 | 0.010 | 0.005 | 0.002 | 0.011 |
| 71.6 | A | 0.0296 0.0211 -0.0371 | 0.014 | 0.007 | 0.022 | -0.013 | -0.018 | 0.010 | 0.015 |
| 73.3 | A | 0.0150 -0.0329 0.0296 | 0.003 | 0.017 | 0.014 | -0.015 | 0.007 | -0.008 | 0.011 |
| 74.5 | A | 0.0468 0.0106 -0.0180 | 0.033 | 0.002 | 0.005 | -0.003 | -0.013 | 0.007 | 0.013 |
| 76.3 | A | 0.0225 0.0478 -0.0878 | 0.007 | 0.033 | 0.110 | -0.060 | -0.028 | 0.015 | 0.050 |
| 79.1 | A | -0.0539 0.0479 0.0310 | 0.039 | 0.031 | 0.013 | 0.020 | -0.022 | -0.034 | 0.027 |
| 80.4 | A | 0.0103 0.0636 0.1449 | 0.001 | 0.052 | 0.270 | 0.118 | 0.019 | 0.008 | 0.108 |
| 82.7 | A | 0.0518 0.0347 -0.0556 | 0.033 | 0.015 | 0.038 | -0.024 | -0.035 | 0.022 | 0.028 |
| 84.6 | A | 0.0632 0.0372 -0.2332 | 0.046 | 0.016 | 0.633 | -0.101 | -0.171 | 0.027 | 0.232 |
| 87.9 | A | -0.0259 -0.0704 0.1627 | 0.007 | 0.053 | 0.285 | -0.123 | -0.045 | 0.020 | 0.115 |
| 91.3 | A | 0.0017 0.0761 0.0911 | 0.000 | 0.058 | 0.083 | 0.069 | 0.002 | 0.001 | 0.047 |
| 96.1 | A | -0.0971 -0.1340 -0.0290 | 0.085 | 0.162 | 0.008 | 0.035 | 0.025 | 0.117 | 0.085 |
| 98.4 | A | -0.1012 0.0513 0.0057 | 0.088 | 0.023 | 0.000 | 0.003 | -0.005 | -0.045 | 0.037 |
| 99.5 | A | 0.2333 0.1880 0.0553 | 0.458 | 0.297 | 0.026 | 0.087 | 0.109 | 0.369 | 0.260 |
| 103.6 | A | 0.1854 -0.1855 0.0736 | 0.267 | 0.267 | 0.042 | -0.106 | 0.106 | -0.267 | 0.192 |
| 105.2 | A | -0.0784 0.2011 0.0833 | 0.046 | 0.304 | 0.052 | 0.126 | -0.049 | -0.119 | 0.134 |
| 109.0 | A | -0.0033 -0.0955 0.0176 | 0.000 | 0.064 | 0.002 | -0.012 | 0.000 | 0.002 | 0.022 |
| 110.5 | A | -0.1386 0.0358 0.0782 | 0.131 | 0.009 | 0.042 | 0.019 | -0.074 | -0.034 | 0.060 |
| 111.4 | A | -0.0595 0.1288 -0.2937 | 0.024 | 0.111 | 0.578 | -0.254 | 0.117 | -0.051 | 0.238 |
| 113.3 | A | 0.2987 -0.0271 -0.0008 | 0.579 | 0.005 | 0.000 | 0.000 | -0.002 | -0.053 | 0.195 |
| 119.6 | A | 0.0364 0.0197 0.0459 | 0.008 | 0.002 | 0.012 | 0.005 | 0.010 | 0.004 | 0.007 |
| 120.4 | A | 0.0352 -0.0346 -0.0999 | 0.007 | 0.007 | 0.057 | 0.020 | -0.020 | -0.007 | 0.024 |
| 124.1 | A | -0.0740 0.0634 -0.0174 | 0.030 | 0.022 | 0.002 | -0.006 | 0.007 | -0.025 | 0.018 |
| 124.6 | A | 0.0608 0.1858 0.0499 | 0.020 | 0.185 | 0.013 | 0.050 | 0.016 | 0.061 | 0.073 |
| 129.0 | A | -0.2108 -0.1546 -0.0581 | 0.222 | 0.120 | 0.017 | 0.045 | 0.061 | 0.163 | 0.120 |
| 136.4 | A | -0.1387 -0.0566 -0.0599 | 0.086 | 0.014 | 0.016 | 0.015 | 0.037 | 0.035 | 0.039 |
| 153.8 | A | 0.0530 0.2582 -0.1399 | 0.010 | 0.235 | 0.069 | -0.127 | -0.026 | 0.048 | 0.104 |
| 158.7 | A | 0.0218 -0.0963 -0.3436 | 0.002 | 0.031 | 0.390 | 0.109 | -0.025 | -0.007 | 0.141 |
| 179.2 | A | -0.0849 0.0894 0.0095 | 0.019 | 0.021 | 0.000 | 0.002 | -0.002 | -0.020 | 0.013 |
| 181.9 | A | -0.0097 -0.0503 0.0347 | 0.000 | 0.006 | 0.003 | -0.004 | -0.001 | 0.001 | 0.003 |
| 188.0 | A | -0.1445 0.2067 0.0314 | 0.049 | 0.101 | 0.002 | 0.015 | -0.011 | -0.070 | 0.051 |
| 201.8 | A | -0.0963 0.1330 0.1782 | 0.019 | 0.036 | 0.065 | 0.048 | -0.035 | -0.026 | 0.040 |
| 216.2 | A | -0.2336 -0.1051 -0.1699 | 0.097 | 0.020 | 0.051 | 0.032 | 0.071 | 0.044 | 0.056 |
| 218.6 | A | -0.1050 0.2244 -0.0654 | 0.019 | 0.088 | 0.007 | -0.026 | 0.012 | -0.041 | 0.038 |
| 228.1 | A | 0.0812 0.1292 -0.2842 | 0.011 | 0.027 | 0.129 | -0.059 | -0.037 | 0.017 | 0.055 |
| 232.8 | A | -0.2573 -0.1361 0.0112 | 0.102 | 0.028 | 0.000 | -0.002 | -0.004 | 0.054 | 0.043 |

With ε∞, the static permittivity is:

```
 7.177  -0.074   0.610
-0.074   7.047  -0.304
 0.610  -0.304   7.498
```

Its principal values are 6.66, 7.01 and 8.05, with a mean of 7.24, of which the lattice gives 55%. It is the value at fixed cell shape, harmonic and at 0 K.

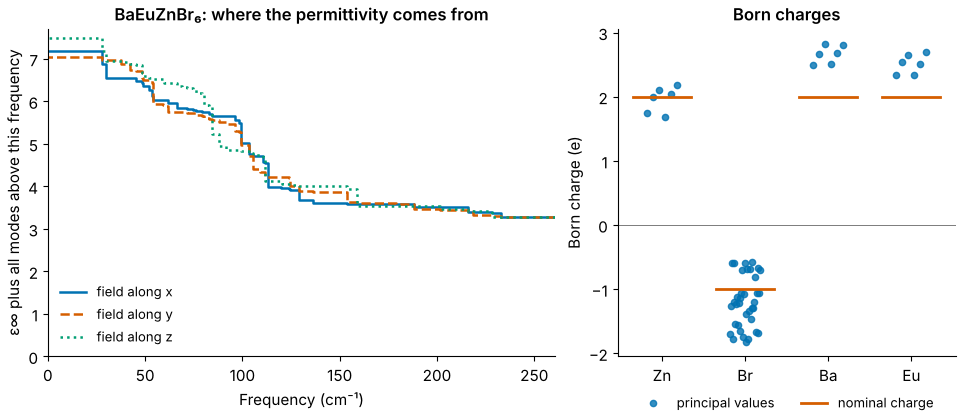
Left: the diagonal entries of the permittivity of polymorph S267 of BaEuZnBr6, as ε∞ plus what each real polar mode adds, summed from the highest mode down, so that they reach the static values at zero frequency. Right: the three principal values of the Born charge of each site, by element.

### Longitudinal modes

A long longitudinal wave of polarisation carries its own field, which stiffens it. For a wave along the unit vector q, the dynamical matrix gains 4π(e²/4πε₀) (q·p)(q·p)′/(V q·ε∞·q) between any two polar modes. The table has the polar modes' frequencies in cm⁻¹, in order, without that field and for waves along each axis. A row needn't be one mode throughout, since the field mixes them.

| No field | q along x | q along y | q along z |
| --- | --- | --- | --- |
| 28.0 | 28.4 | 28.2 | 28.5 |
| 29.9 | 30.7 | 29.9 | 30.5 |
| 37.6 | 37.7 | 37.8 | 37.7 |
| 39.4 | 39.4 | 39.4 | 39.4 |
| 42.3 | 42.3 | 42.6 | 42.4 |
| 45.2 | 45.3 | 45.3 | 45.2 |
| 48.6 | 48.7 | 48.8 | 48.8 |
| 49.0 | 49.3 | 49.3 | 49.5 |
| 51.9 | 52.2 | 52.0 | 52.1 |
| 53.4 | 53.7 | 53.5 | 53.4 |
| 54.1 | 54.9 | 56.3 | 54.2 |
| 59.2 | 59.2 | 59.2 | 59.2 |
| 59.5 | 59.5 | 59.6 | 59.9 |
| 61.5 | 61.8 | 62.5 | 61.6 |
| 66.5 | 67.1 | 66.5 | 66.7 |
| 69.2 | 69.2 | 69.2 | 69.3 |
| 71.6 | 71.7 | 71.7 | 71.7 |
| 73.3 | 73.3 | 73.4 | 73.4 |
| 74.5 | 74.7 | 74.5 | 74.5 |
| 76.3 | 76.3 | 76.5 | 76.6 |
| 79.1 | 79.3 | 79.3 | 79.1 |
| 80.4 | 80.5 | 80.7 | 81.1 |
| 82.7 | 82.8 | 82.7 | 82.7 |
| 84.6 | 84.9 | 84.7 | 86.5 |
| 87.9 | 87.9 | 88.2 | 90.5 |
| 91.3 | 91.3 | 91.6 | 94.0 |
| 96.1 | 96.3 | 96.7 | 96.3 |
| 98.4 | 98.5 | 98.4 | 98.4 |
| 99.5 | 101.3 | 100.7 | 99.7 |
| 103.6 | 104.8 | 104.3 | 103.9 |
| 105.2 | 106.3 | 108.1 | 105.6 |
| 109.0 | 109.0 | 110.1 | 109.0 |
| 110.5 | 111.0 | 110.7 | 110.6 |
| 111.4 | 111.6 | 113.2 | 113.3 |
| 113.3 | 119.4 | 115.6 | 118.2 |
| 119.6 | 120.2 | 119.7 | 119.8 |
| 120.4 | 121.7 | 120.5 | 123.3 |
| 124.1 | 124.3 | 124.1 | 124.1 |
| 124.6 | 125.4 | 126.9 | 125.8 |
| 129.0 | 134.1 | 133.7 | 129.7 |
| 136.4 | 144.6 | 137.2 | 136.8 |
| 153.8 | 154.4 | 157.6 | 154.4 |
| 158.7 | 158.8 | 162.5 | 170.7 |
| 179.2 | 179.7 | 179.7 | 179.2 |
| 181.9 | 181.9 | 182.1 | 182.1 |
| 188.0 | 189.6 | 191.5 | 188.1 |
| 201.8 | 202.3 | 203.2 | 203.9 |
| 216.2 | 217.9 | 216.5 | 217.6 |
| 218.6 | 220.6 | 222.4 | 219.1 |
| 228.1 | 228.4 | 229.6 | 232.8 |
| 232.8 | 239.2 | 235.6 | 235.8 |

The Lyddane–Sachs–Teller relation checks the bookkeeping: the product of the squared frequencies with the field, over that without it, has to equal ε(0)/ε∞ along q. Along x the product is 2.190, and 7.177/3.277 = 2.190. Along y the product is 2.150, and 7.047/3.277 = 2.150. Along z the product is 2.286, and 7.498/3.280 = 2.286.

Over all directions the highest polar vibration reaches 241 cm⁻¹, against 233 without the field.

### Error bars

The response was calculated again on the same structure on a mesh of 2×2×2, to see how much rests on the k-points. That run printed:

```
  ε∞ (high-frequency dielectric tensor):
        3.251012     0.039026     0.015273
        0.039026     3.252853    -0.028828
        0.015273    -0.028828     3.275824
  Born effective charges Z* (e; rows j = field, columns β = displacement):
    site 0:
         1.90850    0.10580    0.08782
         0.12184    1.86445   -0.08417
         0.04960   -0.02025    2.07137
    site 1:
         1.90896    0.19538    0.04044
         0.13780    1.85866   -0.13861
         0.06023   -0.06574    2.15613
    site 2:
        -0.99790   -0.31526   -0.12280
        -0.32295   -0.87779    0.10527
        -0.13543    0.11453   -1.66121
    site 3:
        -0.91821   -0.28699   -0.09872
        -0.30444   -0.88664    0.04937
        -0.12920    0.12251   -1.75171
    site 4:
        -1.35212    0.08373   -0.17571
         0.03334   -1.16144   -0.03047
        -0.16350    0.00876   -1.36953
    site 5:
        -1.35263   -0.03148   -0.17988
        -0.01312   -1.16786    0.01984
        -0.19357    0.03600   -1.38118
    site 6:
        -1.49891    0.06670    0.31758
         0.04327   -0.91705    0.17390
         0.30894    0.15663   -0.99582
    site 7:
        -1.53382    0.15070    0.44477
         0.19145   -1.01032    0.12477
         0.36262    0.12888   -0.86159
    site 8:
        -1.11272    0.27446    0.20810
         0.26653   -1.36930    0.45817
         0.20925    0.40397   -1.39288
    site 9:
        -1.07202   -0.28859    0.18297
        -0.26343   -1.34154   -0.40354
         0.17463   -0.40033   -1.39902
    site 10:
        -1.23217   -0.18302   -0.25260
        -0.15720   -1.31986    0.28856
        -0.18041    0.19907   -0.78535
    site 11:
        -1.19021   -0.01957   -0.15393
        -0.01133   -1.18699    0.16471
        -0.12118    0.14215   -0.91951
    site 12:
        -0.98352    0.03099   -0.17674
         0.00858   -1.48381   -0.35499
        -0.15918   -0.35912   -0.93400
    site 13:
        -0.91478    0.05461   -0.17594
         0.05809   -1.51309   -0.34783
        -0.15488   -0.31667   -1.02038
    site 14:
         2.61869    0.03711    0.04755
         0.03668    2.81301    0.02446
         0.12579    0.03859    2.55403
    site 15:
         2.78821    0.02910    0.01584
         0.04787    2.63194   -0.06612
        -0.03955   -0.11207    2.58822
    site 16:
         2.35121   -0.01068    0.02887
        -0.03079    2.64929    0.02743
         0.06974    0.03681    2.54085
    site 17:
         2.58345    0.10702   -0.03760
         0.15781    2.41835   -0.01076
        -0.08390   -0.11373    2.56156
  Z* charge neutrality: 2.054e-4 e pre-enforcement
```

Its mean ε∞ is 3.2599, and its Born charges differ from the first run's by at most 0.002 e. Our DFT code warns that this run's mesh is coarse for a field.

The mean of ε∞ is 3.28 ± 0.02. Worked out again, it changes by 0.018 with the field's response from the other k-mesh.

The mean static permittivity is 7.24 ± 0.02. Worked out again, it changes by 0.005 with every frequency raised by 0.04%, as the tests moved the first frozen mode, with its noise added in quadrature; by 0.019 with the field's response from the other k-mesh. In quadrature those give 0.020.

The error bars are numerical, and rounded up. They leave out the functional's own error, which is usually the larger, and all effects of temperature.


```
Our DFT code, HSE06 with spin, ε∞ and the Born charges: 18 atoms (P1 at rest), 2×2×2 k-points, 500 eV, 52 s on one NVIDIA GB200 GPU
Our DFT code, HSE06 with spin, ε∞ and the Born charges on the finer mesh: 18 atoms (P1 at rest), 3×3×2 k-points, 500 eV, 90 s on one NVIDIA GB200 GPU
```

### Limits

The static value is harmonic, at 0 K and fixed cell shape, and leaves out any conduction by ions or electrons.

## Raman spectrum: polymorph S267 of BaEuZnBr6

### The Raman tensors

A vibration scatters light if it changes the polarisability. The modes are from r²SCAN+rVV10 with a Hubbard U of 2.84 eV on Eu. Each allowed mode was frozen in, by 0.03 Å for the atom that moves most and in both senses, and ε∞ was calculated for both in HSE06, in our DFT code, on a mesh of 2×2×2 k-points. The slope of the polarisability is V/4π times that of ε∞, and was averaged over the symmetry. This took the place of third-order perturbation theory, which was used only without spin.

The log of the vibrations tells of the spins and the U.

Our DFT code returned these values of ε∞, as xx, yy, zz, yz, xz and xy, with the normal coordinate Q in Å √amu:

| cm⁻¹ | Symmetry | Q | At +Q | At −Q |
| --- | --- | --- | --- | --- |
| 28.0 | A | 0.5572 | 3.250985 3.253006 3.276021 -0.028977 0.015430 0.039142 | 3.251123 3.252793 3.275713 -0.028672 0.015139 0.038908 |
| 29.9 | A | 0.5718 | 3.250539 3.253922 3.275425 -0.029341 0.015768 0.039321 | 3.251586 3.251864 3.276273 -0.028343 0.014777 0.038738 |
| 37.6 | A | 0.5586 | 3.251311 3.253130 3.275212 -0.028291 0.015522 0.039233 | 3.250809 3.252654 3.276541 -0.029340 0.015038 0.038822 |
| 39.4 | A | 0.6765 | 3.251215 3.253198 3.276269 -0.028051 0.014329 0.038528 | 3.250965 3.252652 3.275510 -0.029605 0.016227 0.039480 |
| 42.3 | A | 0.4959 | 3.252457 3.253551 3.276804 -0.028777 0.015743 0.038510 | 3.249654 3.252231 3.274902 -0.028844 0.014788 0.039469 |
| 45.2 | A | 0.6535 | 3.250619 3.253875 3.276822 -0.028941 0.013761 0.038330 | 3.251635 3.251959 3.275016 -0.028704 0.016797 0.039769 |
| 48.6 | A | 0.6439 | 3.251967 3.251251 3.275652 -0.029792 0.015804 0.040712 | 3.250214 3.254630 3.276083 -0.027880 0.014726 0.037322 |
| 49.0 | A | 0.6516 | 3.250872 3.253040 3.275413 -0.028210 0.016093 0.039822 | 3.251430 3.252851 3.276350 -0.029405 0.014417 0.038184 |
| 51.9 | A | 0.8031 | 3.251820 3.253955 3.272598 -0.028604 0.015563 0.037547 | 3.250323 3.251988 3.279312 -0.028978 0.015006 0.040419 |
| 53.4 | A | 0.6874 | 3.250872 3.253110 3.276038 -0.030186 0.015440 0.039734 | 3.251358 3.252853 3.275613 -0.027487 0.015120 0.038261 |
| 54.1 | A | 0.5489 | 3.251341 3.251764 3.275130 -0.029418 0.014349 0.037545 | 3.250784 3.254046 3.276713 -0.028291 0.016221 0.040477 |
| 59.2 | A | 0.7597 | 3.248838 3.255202 3.276885 -0.030712 0.014740 0.038789 | 3.253241 3.250733 3.275051 -0.026957 0.015809 0.039380 |
| 59.5 | A | 0.7072 | 3.251944 3.253397 3.274787 -0.028598 0.015251 0.042199 | 3.250375 3.252590 3.277245 -0.029071 0.015308 0.035779 |
| 61.5 | A | 0.7036 | 3.250930 3.253473 3.275683 -0.028763 0.015768 0.037595 | 3.251435 3.252422 3.276148 -0.028866 0.014841 0.040477 |
| 66.5 | A | 0.4440 | 3.249800 3.253573 3.276283 -0.029084 0.015690 0.039086 | 3.252152 3.252182 3.275414 -0.028566 0.014817 0.038982 |
| 69.2 | A | 0.5077 | 3.252261 3.251021 3.275935 -0.029488 0.013754 0.038681 | 3.249717 3.254692 3.275834 -0.028163 0.016741 0.039379 |
| 71.6 | A | 0.6219 | 3.250656 3.251581 3.275998 -0.026807 0.014572 0.035851 | 3.251565 3.254288 3.276108 -0.030855 0.016016 0.042229 |
| 73.3 | A | 0.6105 | 3.253685 3.254438 3.274947 -0.028859 0.014571 0.040304 | 3.248624 3.251559 3.277078 -0.028815 0.015949 0.037700 |
| 74.5 | A | 0.7574 | 3.250734 3.255378 3.277026 -0.032294 0.018150 0.039959 | 3.251462 3.250499 3.275002 -0.025332 0.012335 0.038047 |
| 76.3 | A | 0.5625 | 3.253266 3.251760 3.276912 -0.030156 0.016227 0.039583 | 3.248857 3.254100 3.274920 -0.027509 0.014397 0.038451 |
| 79.1 | A | 0.4773 | 3.251291 3.251982 3.276017 -0.028205 0.015590 0.036875 | 3.250763 3.253799 3.275592 -0.029470 0.014964 0.041183 |
| 80.4 | A | 0.6970 | 3.249808 3.253877 3.277104 -0.030524 0.015713 0.040606 | 3.252725 3.252302 3.275137 -0.027149 0.014821 0.037364 |
| 82.7 | A | 0.5998 | 3.250688 3.252271 3.277091 -0.029102 0.015481 0.038726 | 3.251458 3.253562 3.274702 -0.028538 0.015017 0.039324 |
| 84.6 | A | 0.6303 | 3.250495 3.254628 3.275671 -0.028441 0.012255 0.037850 | 3.251779 3.251290 3.276103 -0.029225 0.018275 0.040244 |
| 87.9 | A | 0.6067 | 3.253463 3.253993 3.275085 -0.030259 0.013682 0.038264 | 3.248766 3.251853 3.276775 -0.027381 0.016816 0.039773 |
| 91.3 | A | 0.5678 | 3.253736 3.252013 3.276004 -0.025541 0.018375 0.040055 | 3.248531 3.253801 3.275777 -0.032162 0.012129 0.037968 |
| 96.1 | A | 0.5746 | 3.251633 3.253474 3.277972 -0.032404 0.016774 0.042459 | 3.250543 3.252351 3.273801 -0.025206 0.013775 0.035561 |
| 98.4 | A | 0.5764 | 3.252929 3.253979 3.275799 -0.027042 0.018488 0.039929 | 3.249187 3.251965 3.276035 -0.030634 0.012058 0.038155 |
| 99.5 | A | 0.5773 | 3.247661 3.253866 3.276928 -0.030626 0.015016 0.042683 | 3.254477 3.251922 3.274863 -0.027030 0.015561 0.035389 |
| 103.6 | A | 0.6684 | 3.253189 3.249393 3.275988 -0.027393 0.017283 0.036195 | 3.248961 3.256247 3.275731 -0.030271 0.013223 0.041907 |
| 105.2 | A | 0.5476 | 3.253558 3.253142 3.275112 -0.027354 0.012291 0.037220 | 3.248551 3.252671 3.276766 -0.030268 0.018249 0.040848 |
| 109.0 | A | 0.7826 | 3.251619 3.256251 3.274101 -0.030541 0.013541 0.040474 | 3.250778 3.249629 3.278023 -0.027082 0.016999 0.037852 |
| 110.5 | A | 0.6677 | 3.250265 3.253432 3.275530 -0.027488 0.012620 0.036955 | 3.252129 3.252563 3.276429 -0.030229 0.017982 0.041146 |
| 111.4 | A | 0.4358 | 3.251319 3.251163 3.275845 -0.028642 0.016862 0.039227 | 3.250785 3.254504 3.275799 -0.029029 0.013756 0.038835 |
| 113.3 | A | 0.6546 | 3.246814 3.260744 3.276179 -0.027518 0.017774 0.038195 | 3.255223 3.245211 3.275663 -0.030104 0.012725 0.039900 |
| 119.6 | A | 0.5992 | 3.254220 3.249925 3.274884 -0.026620 0.018197 0.039166 | 3.247924 3.256007 3.276948 -0.031046 0.012383 0.038908 |
| 120.4 | A | 0.7612 | 3.246449 3.247775 3.277598 -0.030825 0.016009 0.040694 | 3.256106 3.258378 3.274649 -0.026872 0.014667 0.037284 |
| 124.1 | A | 0.5776 | 3.248833 3.250386 3.276777 -0.023874 0.016135 0.042778 | 3.253124 3.255224 3.274899 -0.033834 0.014413 0.035342 |
| 124.6 | A | 0.5861 | 3.250022 3.253004 3.274996 -0.029603 0.014484 0.038604 | 3.252171 3.252745 3.276487 -0.028106 0.016066 0.039436 |
| 129.0 | A | 0.6032 | 3.246717 3.254798 3.274760 -0.029107 0.014658 0.037574 | 3.255769 3.251326 3.277331 -0.028476 0.015915 0.040537 |
| 136.4 | A | 0.3436 | 3.251967 3.250943 3.276438 -0.030383 0.012794 0.039783 | 3.250185 3.254903 3.275327 -0.027305 0.017763 0.038323 |
| 153.8 | A | 0.3561 | 3.250697 3.253122 3.277292 -0.028717 0.015304 0.041270 | 3.251259 3.252593 3.274345 -0.028974 0.015228 0.036782 |
| 158.7 | A | 0.3527 | 3.250585 3.252853 3.278459 -0.028284 0.014126 0.038254 | 3.251414 3.252852 3.273236 -0.029344 0.016401 0.039791 |
| 179.2 | A | 0.4879 | 3.259205 3.260208 3.282465 -0.027774 0.014371 0.038603 | 3.243457 3.246077 3.269822 -0.029794 0.016123 0.039482 |
| 181.9 | A | 0.5012 | 3.261782 3.263356 3.283137 -0.028358 0.014489 0.038132 | 3.240877 3.242968 3.269206 -0.029366 0.016059 0.039954 |
| 188.0 | A | 0.3557 | 3.249025 3.250738 3.274029 -0.028169 0.014449 0.037328 | 3.252979 3.254913 3.277610 -0.029432 0.016005 0.040634 |
| 201.8 | A | 0.3555 | 3.250235 3.251079 3.276153 -0.029637 0.016214 0.040397 | 3.251819 3.254628 3.275343 -0.027989 0.014288 0.037611 |
| 216.2 | A | 0.3226 | 3.251274 3.252251 3.276020 -0.028936 0.015035 0.039102 | 3.250778 3.253399 3.275654 -0.028711 0.015594 0.038945 |
| 218.6 | A | 0.3241 | 3.253430 3.254610 3.276085 -0.028771 0.015015 0.038576 | 3.248649 3.251144 3.275595 -0.028905 0.015479 0.039476 |
| 228.1 | A | 0.3159 | 3.249528 3.252418 3.276975 -0.028947 0.015904 0.039725 | 3.252490 3.253355 3.274679 -0.028779 0.014625 0.038346 |
| 232.8 | A | 0.3163 | 3.249120 3.253780 3.274990 -0.028142 0.015952 0.038904 | 3.252922 3.251916 3.276698 -0.029521 0.014637 0.039130 |

The mean of a mode's two senses misses the relaxed cell's ε∞ by up to 0.026, mostly because these runs sample the k-points differently. What the two senses share cancels in their difference.

So the Raman tensors, in Å²/√amu, are as follows, with one for each partner of a degenerate mode.

| cm⁻¹ | Symmetry | xx | yy | zz | yz | xz | xy |
| --- | --- | --- | --- | --- | --- | --- | --- |
| 28.0 | A | -0.006 | 0.009 | 0.013 | -0.013 | 0.012 | 0.010 |
| 29.9 | A | -0.043 | 0.085 | -0.035 | -0.041 | 0.041 | 0.024 |
| 37.6 | A | 0.021 | 0.020 | -0.056 | 0.044 | 0.020 | 0.017 |
| 39.4 | A | 0.009 | 0.019 | 0.026 | 0.054 | -0.066 | -0.033 |
| 42.3 | A | 0.133 | 0.063 | 0.090 | 0.003 | 0.045 | -0.045 |
| 45.2 | A | -0.037 | 0.069 | 0.065 | -0.009 | -0.109 | -0.052 |
| 48.6 | A | 0.064 | -0.123 | -0.016 | -0.070 | 0.039 | 0.124 |
| 49.0 | A | -0.020 | 0.007 | -0.034 | 0.043 | 0.060 | 0.059 |
| 51.9 | A | 0.044 | 0.058 | -0.197 | 0.011 | 0.016 | -0.084 |
| 53.4 | A | -0.017 | 0.009 | 0.015 | -0.092 | 0.011 | 0.050 |
| 54.1 | A | 0.024 | -0.098 | -0.068 | -0.048 | -0.080 | -0.126 |
| 59.2 | A | -0.136 | 0.138 | 0.057 | -0.116 | -0.033 | -0.018 |
| 59.5 | A | 0.052 | 0.027 | -0.082 | 0.016 | -0.002 | 0.213 |
| 61.5 | A | -0.017 | 0.035 | -0.016 | 0.003 | 0.031 | -0.096 |
| 66.5 | A | -0.125 | 0.074 | 0.046 | -0.027 | 0.046 | 0.006 |
| 69.2 | A | 0.118 | -0.170 | 0.005 | -0.061 | -0.138 | -0.032 |
| 71.6 | A | -0.034 | -0.102 | -0.004 | 0.153 | -0.055 | -0.241 |
| 73.3 | A | 0.195 | 0.111 | -0.082 | -0.002 | -0.053 | 0.100 |
| 74.5 | A | -0.023 | 0.151 | 0.063 | -0.216 | 0.181 | 0.059 |
| 76.3 | A | 0.184 | -0.098 | 0.083 | -0.111 | 0.077 | 0.047 |
| 79.1 | A | 0.026 | -0.090 | 0.021 | 0.062 | 0.031 | -0.212 |
| 80.4 | A | -0.098 | 0.053 | 0.066 | -0.114 | 0.030 | 0.109 |
| 82.7 | A | -0.030 | -0.051 | 0.094 | -0.022 | 0.018 | -0.023 |
| 84.6 | A | -0.048 | 0.125 | -0.016 | 0.029 | -0.225 | -0.089 |
| 87.9 | A | 0.182 | 0.083 | -0.066 | -0.112 | -0.121 | -0.058 |
| 91.3 | A | 0.216 | -0.074 | 0.009 | 0.274 | 0.259 | 0.086 |
| 96.1 | A | 0.045 | 0.046 | 0.171 | -0.295 | 0.123 | 0.282 |
| 98.4 | A | 0.153 | 0.082 | -0.010 | 0.147 | 0.262 | 0.072 |
| 99.5 | A | -0.278 | 0.079 | 0.084 | -0.147 | -0.022 | 0.297 |
| 103.6 | A | 0.149 | -0.241 | 0.009 | 0.101 | 0.143 | -0.201 |
| 105.2 | A | 0.215 | 0.020 | -0.071 | 0.125 | -0.256 | -0.156 |
| 109.0 | A | 0.025 | 0.199 | -0.118 | -0.104 | -0.104 | 0.079 |
| 110.5 | A | -0.066 | 0.031 | -0.032 | 0.097 | -0.189 | -0.148 |
| 111.4 | A | 0.029 | -0.180 | 0.002 | 0.021 | 0.168 | 0.021 |
| 113.3 | A | -0.302 | 0.558 | 0.019 | 0.093 | 0.181 | -0.061 |
| 119.6 | A | 0.247 | -0.239 | -0.081 | 0.174 | 0.228 | 0.010 |
| 120.4 | A | -0.298 | -0.328 | 0.091 | -0.122 | 0.041 | 0.105 |
| 124.1 | A | -0.175 | -0.197 | 0.076 | 0.406 | 0.070 | 0.303 |
| 124.6 | A | -0.086 | 0.010 | -0.060 | -0.060 | -0.063 | -0.033 |
| 129.0 | A | -0.353 | 0.135 | -0.100 | -0.025 | -0.049 | -0.116 |
| 136.4 | A | 0.122 | -0.271 | 0.076 | -0.211 | -0.340 | 0.100 |
| 153.8 | A | -0.037 | 0.035 | 0.195 | 0.017 | 0.005 | 0.296 |
| 158.7 | A | -0.055 | 0.000 | 0.348 | 0.071 | -0.152 | -0.102 |
| 179.2 | A | 0.759 | 0.681 | 0.609 | 0.097 | -0.084 | -0.042 |
| 181.9 | A | 0.981 | 0.957 | 0.654 | 0.047 | -0.074 | -0.085 |
| 188.0 | A | -0.261 | -0.276 | -0.237 | 0.084 | -0.103 | -0.219 |
| 201.8 | A | -0.105 | -0.235 | 0.054 | -0.109 | 0.127 | 0.184 |
| 216.2 | A | 0.036 | -0.084 | 0.027 | -0.016 | -0.041 | 0.011 |
| 218.6 | A | 0.347 | 0.252 | 0.036 | 0.010 | -0.034 | -0.065 |
| 228.1 | A | -0.220 | -0.070 | 0.171 | -0.013 | 0.095 | 0.103 |
| 232.8 | A | -0.283 | 0.139 | -0.127 | 0.103 | 0.098 | -0.017 |

### The lines of a powder

A powder sees only a tensor's mean a and its anisotropy γ, summed in squares over any partners. The activity, here for each primitive cell, is 45a² + 7γ², and the depolarisation ratio is 3γ²/(45a² + 4γ²), which is 0.75 unless the mode keeps the whole symmetry. For the strongest line, at 182 cm⁻¹ (A), a² = 0.7462 and γ² = 0.1447 Å⁴/amu, so 45a² + 7γ² = 34.59. A line's area is the activity times (ν₀ − ν)⁴ (n + 1)/ν, where ν₀ is the laser's 18,797 cm⁻¹ and n is the mode's occupation, here 0.718 at 300 K. These modes include polar ones. Light that is sent straight back makes a wave along its own path, whose field mixes those modes and moves some of their scattering to other frequencies. So the waves were found for 300 directions, and each one's scattering was shared among the modes that it is made of, with a weight of 1/(1 + (Δ/15 cm⁻¹)⁴) for its distance Δ from each. That usually lowers a polar line's activity, and mixing can raise it. The depolarisation ratios are those of the plain tensors. For this line the activity that is seen becomes 32.18. As the share of the light that is sent straight back, this line's is 36.0 × 10⁻⁹ per cm and steradian.

| cm⁻¹ | Symmetry | a² | γ² | Activity (Å⁴/amu) | Activity seen | Depolarisation | Area (strongest = 100) | Kinetic energy and motion |
| --- | --- | --- | --- | --- | --- | --- | --- | --- |
| 28.0 | A | 0 | 0.0015 | 0.0121 | 0.0478 | 0.62 | 4.6 | Br 82% |
| 29.9 | A | 0 | 0.0271 | 0.190 | 0.145 | 0.75 | 12.4 | Br 67%, Eu 17% |
| 37.6 | A | 0 | 0.0139 | 0.0981 | 0.102 | 0.74 | 5.6 | Br 77% |
| 39.4 | A | 0.0003 | 0.0253 | 0.192 | 0.196 | 0.66 | 9.8 | Br 71% |
| 42.3 | A | 0.0091 | 0.0162 | 0.521 | 0.522 | 0.10 | 22.8 | Br 69%, Zn 17% |
| 45.2 | A | 0.0011 | 0.0548 | 0.431 | 0.445 | 0.62 | 17.1 | Br 63%, Eu 23% |
| 48.6 | A | 0.0006 | 0.0918 | 0.671 | 0.561 | 0.70 | 18.8 | Br 58%, Zn 16% |
| 49.0 | A | 0.0002 | 0.0283 | 0.209 | 0.343 | 0.68 | 11.3 | Br 67%, Ba 20% |
| 51.9 | A | 0.0010 | 0.0837 | 0.631 | 0.622 | 0.66 | 18.4 | Br 55%, Eu 16%, Ba 16% |
| 53.4 | A | 0 | 0.0344 | 0.241 | 0.328 | 0.75 | 9.2 | Br 49%, Ba 38% |
| 54.1 | A | 0.0022 | 0.0857 | 0.700 | 0.654 | 0.58 | 17.9 | Br 63%, Eu 27% |
| 59.2 | A | 0.0004 | 0.105 | 0.749 | 0.725 | 0.72 | 16.8 | Br 40%, Eu 34%, Ba 16% |
| 59.5 | A | 0 | 0.153 | 1.07 | 1.03 | 0.75 | 23.5 | Br 48%, Eu 28%, Zn 17% |
| 61.5 | A | 0 | 0.0334 | 0.234 | 0.224 | 0.75 | 4.8 | Br 57%, Eu 26% |
| 66.5 | A | 0 | 0.0434 | 0.304 | 0.344 | 0.75 | 6.4 | Br 92% |
| 69.2 | A | 0.0003 | 0.135 | 0.956 | 0.966 | 0.73 | 16.6 | Br 83% |
| 71.6 | A | 0.0022 | 0.261 | 1.93 | 1.98 | 0.68 | 31.9 | Br 77% |
| 73.3 | A | 0.0056 | 0.0992 | 0.945 | 0.942 | 0.46 | 14.6 | Br 69% |
| 74.5 | A | 0.0041 | 0.271 | 2.08 | 1.94 | 0.64 | 29.2 | Br 63%, Eu 16% |
| 76.3 | A | 0.0032 | 0.122 | 1.00 | 1.14 | 0.58 | 16.4 | Br 82% |
| 79.1 | A | 0.0002 | 0.162 | 1.15 | 1.17 | 0.74 | 15.8 | Br 80% |
| 80.4 | A | 0 | 0.103 | 0.721 | 0.752 | 0.75 | 9.8 | Br 69%, Zn 18%; bends ZnBr₄ groups |
| 82.7 | A | 0 | 0.0224 | 0.158 | 0.269 | 0.74 | 3.3 | Br 89% |
| 84.6 | A | 0.0004 | 0.203 | 1.44 | 1.46 | 0.73 | 17.4 | Br 57%, Ba 30% |
| 87.9 | A | 0.0044 | 0.138 | 1.17 | 1.24 | 0.55 | 13.8 | Br 66%, Eu 26% |
| 91.3 | A | 0.0025 | 0.516 | 3.72 | 3.24 | 0.71 | 33.6 | Br 78% |
| 96.1 | A | 0.0076 | 0.560 | 4.26 | 4.85 | 0.65 | 45.8 | Br 68%; stretches Eu–Br |
| 98.4 | A | 0.0056 | 0.307 | 2.40 | 2.66 | 0.62 | 24.1 | Br 88% |
| 99.5 | A | 0.0015 | 0.460 | 3.29 | 2.87 | 0.72 | 25.5 | Br 62%, Ba 23% |
| 103.6 | A | 0.0008 | 0.330 | 2.35 | 2.52 | 0.73 | 20.8 | Br 59%, Eu 20%, Ba 18% |
| 105.2 | A | 0.0030 | 0.380 | 2.80 | 2.40 | 0.69 | 19.2 | Br 61%, Ba 23% |
| 109.0 | A | 0.0013 | 0.159 | 1.17 | 1.29 | 0.69 | 9.7 | Br 59%, Ba 23%; stretches Eu–Br |
| 110.5 | A | 0.0005 | 0.208 | 1.47 | 1.45 | 0.73 | 10.7 | Br 66%; stretches Eu–Br |
| 111.4 | A | 0.0025 | 0.126 | 0.992 | 1.88 | 0.61 | 13.6 | Br 81%; stretches Eu–Br |
| 113.3 | A | 0.0084 | 0.703 | 5.30 | 3.52 | 0.66 | 24.8 | Br 73%, Ba 20% |
| 119.6 | A | 0.0006 | 0.431 | 3.05 | 2.92 | 0.74 | 18.6 | Br 79%; stretches Eu–Br |
| 120.4 | A | 0.0318 | 0.247 | 3.16 | 2.82 | 0.31 | 17.8 | Br 45%, Ba 34% |
| 124.1 | A | 0.0097 | 0.852 | 6.40 | 4.94 | 0.66 | 29.6 | Br 74%, Ba 18% |
| 124.6 | A | 0.0020 | 0.0337 | 0.328 | 1.97 | 0.45 | 11.7 | Br 75%, Ba 20% |
| 129.0 | A | 0.0112 | 0.228 | 2.10 | 2.37 | 0.48 | 13.2 | Br 71%; bends ZnBr₄ groups |
| 136.4 | A | 0.0006 | 0.649 | 4.57 | 3.44 | 0.74 | 17.5 | Br 85%; stretches Eu–Br |
| 153.8 | A | 0.0041 | 0.307 | 2.33 | 2.33 | 0.65 | 9.6 | Br 77%, Eu 19%; stretches Eu–Br |
| 158.7 | A | 0.0095 | 0.259 | 2.24 | 2.11 | 0.53 | 8.2 | Br 76%, Eu 22%; stretches Eu–Br |
| 179.2 | A | 0.467 | 0.0720 | 21.5 | 24.0 | 0.01 | 76.6 | Br 97%; stretches Zn–Br symmetrically |
| 181.9 | A | 0.746 | 0.145 | 34.6 | 32.2 | 0.01 | 100.0 | Br 96%; stretches Zn–Br symmetrically |
| 188.0 | A | 0.0666 | 0.197 | 4.38 | 3.85 | 0.16 | 11.3 | Br 51%, Zn 47%; stretches Zn–Br out of phase |
| 201.8 | A | 0.0091 | 0.249 | 2.15 | 2.20 | 0.53 | 5.8 | Zn 50%, Br 49%; stretches Zn–Br out of phase |
| 216.2 | A | 0 | 0.0195 | 0.139 | 0.772 | 0.73 | 1.8 | Zn 58%, Br 41%; stretches Zn–Br out of phase |
| 218.6 | A | 0.0447 | 0.0928 | 2.66 | 2.12 | 0.12 | 4.9 | Zn 57%, Br 43%; stretches Zn–Br out of phase |
| 228.1 | A | 0.0016 | 0.176 | 1.30 | 1.18 | 0.68 | 2.5 | Zn 60%, Br 39%; stretches Zn–Br out of phase |
| 232.8 | A | 0.0082 | 0.197 | 1.75 | 1.45 | 0.51 | 3.0 | Zn 59%, Br 41%; stretches Zn–Br out of phase |

The Raman tensors are static ones, which hold for a laser well below the crystal's electronic transitions. On its k-mesh, r²SCAN+rVV10+U gives a gap of 2.49 eV and a smallest direct gap of 2.50 eV. The HSE06 run for the field gives a gap of 3.30 eV on its own mesh. The laser's 2.33 eV is 0.16 eV below the smallest calculated gap, where the approach to resonance can already strengthen some lines more than others.

These gaps are only a guide to where absorption starts, since semilocal functionals tend to make gaps too small, a k-mesh can miss the band edges, and excitons are left out. The modes' frequencies and symmetries don't depend on the laser, but the strengths are those of scattering far from resonance, and a spectrum measured with this laser may have different ones.

A band gap doesn't give the energies of any transitions within the f shell of Eu, which can lie below it. One near the laser's energy could change the lines' strengths.

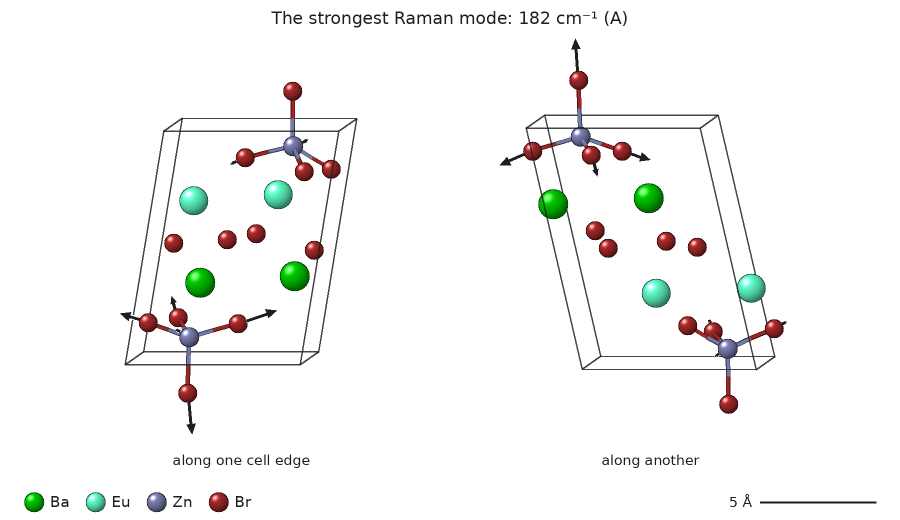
The strongest Raman mode of polymorph S267 of BaEuZnBr6, at 182 cm⁻¹ (A). Its kinetic energy and motion: Br 96%; stretches Zn–Br symmetrically. The arrows give the atoms' displacements, much enlarged and seen along two edges of the cell. Those under 15% of the largest are left out.

With each line a Lorentzian of 6 cm⁻¹, an assumed width, the spectrum's peaks are as follows, in % of the tallest.

| cm⁻¹ | Height |
| --- | --- |
| 30 | 15.0 |
| 50 | 43.7 |
| 53 | 45.5 |
| 59 | 43.5 |
| 74 | 62.5 |
| 85 | 36.8 |
| 98 | 67.0 |
| 104 | 48.1 |
| 112 | 45.1 |
| 121 | 43.3 |
| 124 | 44.3 |
| 136 | 17.9 |
| 154 | 11.2 |
| 158 | 10.9 |
| 181 | 100.0 |
| 202 | 7.2 |
| 218 | 5.5 |
| 228 | 3.4 |
| 232 | 3.4 |

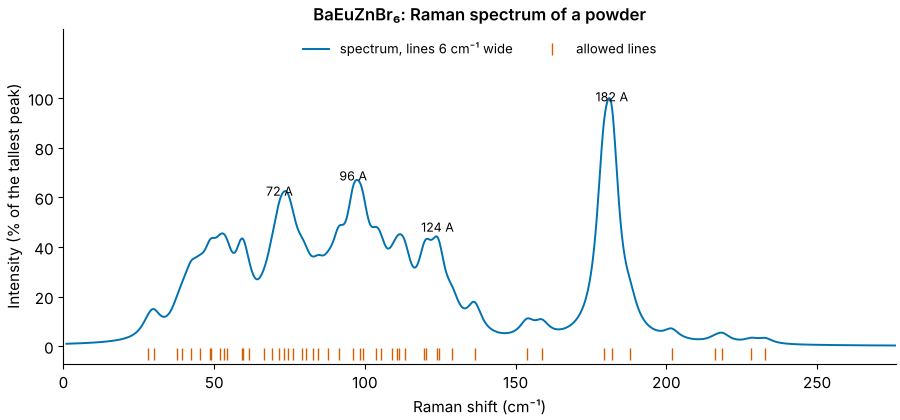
The Stokes Raman spectrum of a powder of polymorph S267 of BaEuZnBr6, for a laser at 532 nm and 300 K, with resonance left out, with an assumed width of 6 cm⁻¹. The ticks mark every real line that symmetry allows.

### Error bars

Strong modes were repeated from a mesh of 3×3×2, which returned:

| cm⁻¹ | Symmetry | Q | At +Q | At −Q |
| --- | --- | --- | --- | --- |
| 181.9 | A | 0.5012 | 3.288215 3.287885 3.287455 -0.026700 0.015218 0.039647 | 3.266357 3.266588 3.273533 -0.027741 0.016810 0.041411 |
| 91.3 | A | 0.5678 | 3.279775 3.276005 3.280340 -0.023859 0.019150 0.041575 | 3.274354 3.277912 3.280089 -0.030566 0.012834 0.039415 |

For the mode at 182 cm⁻¹ (A), the tensor above, which is averaged over the symmetry, has a summed square of 2.335 Å⁴/amu. Times (8πQ/V)², with V = 591.09 Å³, that is 0.00106 for the change in ε∞. The repeat gives 0.001139, which differs by 8%, rounded up. For the mode at 91 cm⁻¹ (A), the tensor above, which is averaged over the symmetry, has a summed square of 0.3513 Å⁴/amu. Times (8πQ/V)², with V = 591.09 Å³, that is 0.0002048 for the change in ε∞. The repeat gives 0.0002122, which differs by 4%, rounded up. The areas are uncertain by about as much.

The error bars are numerical, and rounded up. They leave out the functional's own error, which is usually the larger, and all effects of temperature.


```
Our DFT code, HSE06 with spin, ε∞ of a frozen mode: 18 atoms (P1 at rest), 2×2×2 k-points, 500 eV, 51 s (median of 102 runs) on one NVIDIA GB200 GPU
Our DFT code, HSE06 with spin, ε∞ of a frozen mode, from a finer mesh: 18 atoms (P1 at rest), 3×3×2 k-points, 500 eV, 88 s (median of 4 runs) on one NVIDIA GB200 GPU
```

### Limits

The polarisability is the static one. Widths are assumed, and overtones and longitudinal lines are left out.

## The vibrations under pressure: polymorph S267 of BaEuZnBr6

The modes are from r²SCAN+rVV10 with a Hubbard U of 2.84 eV on Eu, in our DFT code. The log of the vibrations tells of the spins and the U.

Pressure shortens bonds and usually raises their frequencies, and a mode that falls instead may point to a coming distortion. The elastic constants and the atoms' shifts under strain, from strained cells, gave the cell and the atoms for a small pressure of each sign. Each of those cells then had its force constants calculated as the relaxed one had, by displacements of 0.015 Å in r²SCAN+rVV10 with a Hubbard U of 2.84 eV on Eu, in our DFT code.

### The squeezed cell

Its vectors, as rows in Å, are:

```
 7.5291   0.0163   0.0182
 0.1122   7.5773  -0.0107
 2.5854   2.0180  10.2408
```

It returned this stress in GPa, positive in tension:

```
-0.2922   0.0020  -0.0001
 0.0020  -0.2915   0.0003
-0.0001   0.0003  -0.2922
```

So its pressure is +0.2946 GPa from the relaxed cell's -0.0027, at a volume -1.20% from it. The largest force left on an atom is 2.2 meV/Å. Its displaced cells returned these forces in eV/Å, with the shifts in Å:

```
at rest
Zn1 0.00032 0.00119 -0.00029
Zn2 -0.00052 -0.00047 -0.00183
Br1 -0.00031 0.00086 -0.00102
Br2 0.00057 0.00015 0.00103
Br3 -0.00009 0.00046 -0.00207
Br4 -0.00068 -0.00024 -0.00022
Br5 0.00088 -0.00039 0.00048
Br6 -0.00125 0.00008 0.00000
Br7 -0.00006 0.00019 -0.00030
Br8 -0.00023 -0.00028 -0.00111
Br9 0.00174 -0.00069 -0.00035
Br10 -0.00119 0.00052 0.00075
Br11 0.00098 0.00094 -0.00083
Br12 -0.00046 -0.00098 0.00103
Ba1 0.00010 -0.00050 0.00066
Ba2 -0.00053 -0.00004 0.00116
Eu1 0.00083 -0.00013 0.00204
Eu2 -0.00014 -0.00067 0.00086

Zn1 moved by 0.01500 0.00003 0.00004
Zn1 -0.11673 -0.00785 -0.00698
Zn2 0.00096 -0.00052 -0.00043
Br1 0.00119 0.00216 0.00067
Br2 -0.00056 0.00010 0.00121
Br3 0.00006 0.00055 -0.00222
Br4 -0.00075 -0.00030 -0.00028
Br5 0.06827 0.02035 -0.01645
Br6 -0.00100 -0.00040 -0.00042
Br7 -0.00062 -0.00060 0.00115
Br8 0.00044 -0.00078 -0.00210
Br9 0.00122 -0.00049 -0.00022
Br10 0.03761 -0.03552 0.01427
Br11 -0.00015 0.00127 -0.00117
Br12 0.00792 0.01932 0.00542
Ba1 -0.00874 0.00384 0.00041
Ba2 0.01005 -0.00024 0.00273
Eu1 0.00097 0.00005 0.00434
Eu2 -0.00016 -0.00094 0.00007

Zn1 moved by -0.01500 -0.00003 -0.00004
Zn1 0.12109 0.01397 0.00314
Zn2 -0.00199 -0.00040 -0.00322
Br1 -0.00174 -0.00038 -0.00219
Br2 0.00170 0.00018 0.00085
Br3 -0.00024 0.00037 -0.00192
Br4 -0.00061 -0.00018 -0.00016
Br5 -0.07143 -0.02292 0.01922
Br6 -0.00152 0.00056 0.00043
Br7 0.00051 0.00098 -0.00176
Br8 -0.00091 0.00022 -0.00012
Br9 0.00226 -0.00089 -0.00048
Br10 -0.03858 0.03461 -0.01184
Br11 0.00212 0.00058 -0.00046
Br12 -0.00914 -0.02127 -0.00341
Ba1 0.00896 -0.00484 0.00091
Ba2 -0.01110 0.00014 -0.00037
Eu1 0.00073 -0.00031 -0.00029
Eu2 -0.00014 -0.00042 0.00165

Zn1 moved by 0.00022 0.01500 -0.00002
Zn1 -0.01387 -0.11027 0.00413
Zn2 -0.00113 0.00113 -0.00326
Br1 0.00091 0.00243 0.00275
Br2 0.00064 -0.00087 0.00100
Br3 0.00007 0.00031 -0.00211
Br4 -0.00125 -0.00033 -0.00188
Br5 0.02436 0.00942 -0.00565
Br6 -0.00059 -0.00118 0.00042
Br7 0.00030 -0.00013 0.00031
Br8 -0.00045 0.00070 -0.00010
Br9 0.00198 -0.00140 -0.00025
Br10 -0.03527 0.03558 -0.01152
Br11 0.00032 0.00150 -0.00025
Br12 0.01932 0.06274 0.01354
Ba1 -0.00027 0.01020 -0.00006
Ba2 0.00420 -0.00903 0.00190
Eu1 0.00053 -0.00064 0.00250
Eu2 0.00017 -0.00016 -0.00147

Zn1 moved by -0.00022 -0.01500 0.00002
Zn1 0.01101 0.10895 -0.00764
Zn2 0.00007 -0.00208 -0.00040
Br1 -0.00155 -0.00067 -0.00427
Br2 0.00050 0.00115 0.00106
Br3 -0.00025 0.00061 -0.00203
Br4 -0.00010 -0.00015 0.00144
Br5 -0.02262 -0.00986 0.00658
Br6 -0.00190 0.00134 -0.00039
Br7 -0.00043 0.00052 -0.00091
Br8 -0.00001 -0.00125 -0.00212
Br9 0.00149 0.00002 -0.00045
Br10 0.03473 -0.03577 0.01388
Br11 0.00165 0.00039 -0.00139
Br12 -0.01855 -0.06009 -0.00995
Ba1 0.00047 -0.01122 0.00143
Ba2 -0.00527 0.00893 0.00042
Eu1 0.00115 0.00040 0.00157
Eu2 -0.00044 -0.00121 0.00318

Zn1 moved by 0.00361 0.00281 0.01429
Zn1 -0.03542 -0.01679 -0.08300
Zn2 0.00105 -0.00170 -0.00676
Br1 -0.00094 0.00571 0.05406
Br2 0.00001 0.00035 0.00281
Br3 0.00032 0.00059 -0.00508
Br4 -0.00220 0.00069 -0.00545
Br5 0.00409 0.00112 0.00114
Br6 -0.00217 -0.00021 0.00084
Br7 0.00047 0.00121 -0.00236
Br8 -0.00017 -0.00129 -0.00534
Br9 0.00181 -0.00102 0.00100
Br10 0.01725 -0.01673 0.00881
Br11 0.00065 0.00197 0.00037
Br12 0.00985 0.03035 0.00953
Ba1 -0.00377 -0.00094 0.00711
Ba2 0.00583 0.00093 0.00864
Eu1 0.00744 0.00342 0.00801
Eu2 -0.00412 -0.00767 0.00568

Zn1 moved by -0.00361 -0.00281 -0.01429
Zn1 0.03500 0.01829 0.08770
Zn2 -0.00210 0.00075 0.00314
Br1 0.00036 -0.00410 -0.06095
Br2 0.00112 -0.00006 -0.00076
Br3 -0.00050 0.00032 0.00095
Br4 0.00084 -0.00117 0.00502
Br5 -0.00167 -0.00168 -0.00028
Br6 -0.00032 0.00038 -0.00083
Br7 -0.00059 -0.00084 0.00177
Br8 -0.00030 0.00075 0.00310
Br9 0.00166 -0.00035 -0.00170
Br10 -0.01955 0.01755 -0.00749
Br11 0.00133 -0.00010 -0.00202
Br12 -0.01055 -0.03132 -0.00754
Ba1 0.00396 -0.00008 -0.00583
Ba2 -0.00681 -0.00101 -0.00633
Eu1 -0.00577 -0.00366 -0.00395
Eu2 0.00386 0.00633 -0.00399

Zn2 moved by 0.01500 0.00003 0.00004
Zn1 0.00179 0.00056 0.00109
Zn2 -0.10101 -0.01998 -0.00253
Br1 -0.00125 0.00060 -0.00091
Br2 0.00215 0.00077 0.00031
Br3 -0.00037 0.00100 -0.00273
Br4 -0.00066 0.00034 -0.00003
Br5 0.00123 -0.00087 0.00005
Br6 0.05478 0.01872 -0.02075
Br7 -0.00076 0.00011 -0.00125
Br8 0.00051 -0.00068 -0.00023
Br9 0.03143 -0.02521 0.01533
Br10 -0.00199 0.00081 0.00074
Br11 0.01333 0.02390 0.00324
Br12 -0.00158 -0.00052 0.00066
Ba1 -0.00025 -0.00075 0.00196
Ba2 0.00000 -0.00070 0.00086
Eu1 -0.00939 0.00377 0.00319
Eu2 0.01201 -0.00188 0.00100

Zn2 moved by -0.01500 -0.00003 -0.00004
Zn1 -0.00117 0.00180 -0.00168
Zn2 0.09709 0.01657 0.00275
Br1 0.00063 0.00113 -0.00111
Br2 -0.00104 -0.00053 0.00108
Br3 0.00019 -0.00009 -0.00141
Br4 -0.00069 -0.00082 -0.00040
Br5 0.00054 0.00010 0.00091
Br6 -0.05349 -0.01712 0.01872
Br7 0.00065 0.00027 0.00063
Br8 -0.00097 0.00013 -0.00198
Br9 -0.02900 0.02523 -0.01712
Br10 -0.00039 0.00023 0.00076
Br11 -0.01119 -0.02239 -0.00496
Br12 0.00067 -0.00142 0.00137
Ba1 0.00042 -0.00025 -0.00061
Ba2 -0.00103 0.00062 0.00147
Eu1 0.01102 -0.00402 0.00089
Eu2 -0.01227 0.00055 0.00070

Zn2 moved by 0.00022 0.01500 -0.00002
Zn1 0.00029 0.00280 -0.00185
Zn2 -0.01863 -0.08938 0.01465
Br1 -0.00086 0.00002 -0.00145
Br2 0.00108 0.00146 -0.00049
Br3 -0.00091 -0.00001 -0.00415
Br4 -0.00039 -0.00038 -0.00039
Br5 0.00125 -0.00173 0.00084
Br6 0.01907 0.01048 -0.00813
Br7 -0.00006 0.00094 0.00133
Br8 -0.00019 -0.00090 -0.00123
Br9 -0.02368 0.02518 -0.01532
Br10 -0.00104 -0.00039 0.00104
Br11 0.02050 0.05125 0.00664
Br12 -0.00102 -0.00070 0.00177
Ba1 0.00021 -0.00124 0.00086
Ba2 -0.00062 0.00081 -0.00052
Eu1 0.00035 0.01213 0.00355
Eu2 0.00462 -0.01034 0.00286

Zn2 moved by -0.00022 -0.01500 0.00002
Zn1 0.00037 -0.00040 0.00126
Zn2 0.02054 0.09179 -0.01557
Br1 0.00024 0.00170 -0.00058
Br2 0.00009 -0.00115 0.00192
Br3 0.00074 0.00094 0.00002
Br4 -0.00096 -0.00010 -0.00003
Br5 0.00049 0.00096 0.00010
Br6 -0.02150 -0.01060 0.00814
Br7 -0.00005 -0.00056 -0.00193
Br8 -0.00028 0.00035 -0.00100
Br9 0.02596 -0.02581 0.01374
Br10 -0.00133 0.00143 0.00045
Br11 -0.02035 -0.05327 -0.00949
Br12 0.00011 -0.00127 0.00028
Ba1 -0.00003 0.00022 0.00048
Ba2 -0.00045 -0.00087 0.00285
Eu1 0.00129 -0.01239 0.00049
Eu2 -0.00490 0.00902 -0.00113

Zn2 moved by 0.00361 0.00281 0.01429
Zn1 0.00200 -0.00004 -0.00528
Zn2 -0.02922 -0.00728 -0.11111
Br1 -0.00079 0.00125 0.00104
Br2 -0.00059 0.00394 0.07375
Br3 -0.00115 0.00067 -0.00673
Br4 -0.00044 -0.00035 -0.00338
Br5 0.00004 -0.00060 0.00154
Br6 -0.00839 -0.00174 0.00415
Br7 0.00005 0.00074 -0.00383
Br8 0.00077 -0.00110 -0.00401
Br9 0.02507 -0.02052 0.01457
Br10 -0.00121 0.00010 0.00211
Br11 0.01183 0.02684 0.00461
Br12 -0.00110 0.00045 0.00235
Ba1 0.00608 0.00312 0.00745
Ba2 -0.00433 -0.00619 0.00657
Eu1 -0.00358 -0.00052 0.00849
Eu2 0.00495 0.00124 0.00771

Zn2 moved by -0.00361 -0.00281 -0.01429
Zn1 -0.00137 0.00243 0.00467
Zn2 0.02976 0.00673 0.10145
Br1 0.00018 0.00047 -0.00307
Br2 0.00152 -0.00377 -0.06600
Br3 0.00098 0.00025 0.00259
Br4 -0.00092 -0.00013 0.00295
Br5 0.00171 -0.00018 -0.00057
Br6 0.00536 0.00174 -0.00386
Br7 -0.00016 -0.00036 0.00322
Br8 -0.00123 0.00054 0.00179
Br9 -0.02216 0.01983 -0.01539
Br10 -0.00115 0.00094 -0.00061
Br11 -0.01010 -0.02577 -0.00614
Br12 0.00019 -0.00240 -0.00030
Ba1 -0.00590 -0.00413 -0.00610
Ba2 0.00327 0.00612 -0.00423
Eu1 0.00523 0.00026 -0.00440
Eu2 -0.00525 -0.00259 -0.00598

Br1 moved by 0.01500 0.00003 0.00004
Zn1 0.00178 0.00240 -0.00157
Zn2 -0.00146 -0.00103 -0.00201
Br1 -0.04567 -0.02133 -0.00860
Br2 0.00070 0.00022 0.00117
Br3 0.00137 -0.00027 -0.00228
Br4 -0.00070 -0.00136 0.00331
Br5 0.00484 0.00094 -0.00594
Br6 -0.00016 0.00337 -0.00016
Br7 0.00039 0.00111 -0.00213
Br8 -0.00069 0.00035 -0.00003
Br9 0.00461 -0.00209 -0.00024
Br10 0.00036 -0.00196 0.00524
Br11 0.01013 0.00328 -0.00010
Br12 -0.00065 0.00112 0.00363
Ba1 0.00066 -0.00111 0.00022
Ba2 -0.00116 -0.00004 0.00070
Eu1 0.02094 0.00690 0.01176
Eu2 0.00468 0.00949 -0.00296

Br1 moved by -0.01500 -0.00003 -0.00004
Zn1 -0.00117 -0.00003 0.00070
Zn2 0.00041 0.00005 -0.00168
Br1 0.04592 0.02332 0.00766
Br2 0.00043 0.00008 0.00091
Br3 -0.00156 0.00120 -0.00189
Br4 -0.00065 0.00088 -0.00377
Br5 -0.00307 -0.00172 0.00696
Br6 -0.00231 -0.00323 0.00017
Br7 -0.00050 -0.00073 0.00151
Br8 0.00023 -0.00091 -0.00222
Br9 -0.00108 0.00063 -0.00045
Br10 -0.00276 0.00300 -0.00376
Br11 -0.00797 -0.00126 -0.00152
Br12 -0.00029 -0.00311 -0.00163
Ba1 -0.00048 0.00011 0.00114
Ba2 0.00010 -0.00004 0.00165
Eu1 -0.02032 -0.00759 -0.00836
Eu2 -0.00499 -0.01064 0.00457

Br1 moved by 0.00022 0.01500 -0.00002
Zn1 0.00159 0.00271 0.00398
Zn2 -0.00078 -0.00131 -0.00121
Br1 -0.02352 -0.04390 0.00900
Br2 0.00062 0.00026 0.00086
Br3 0.00055 -0.00036 -0.00177
Br4 -0.00151 -0.00039 -0.00312
Br5 0.00300 -0.00115 -0.00226
Br6 0.00088 0.01146 -0.00060
Br7 0.00015 0.00161 -0.00287
Br8 -0.00029 -0.00006 -0.00078
Br9 0.00014 0.00201 -0.00067
Br10 -0.00348 0.00160 -0.00275
Br11 0.00348 0.00216 -0.00065
Br12 0.00102 0.00268 0.00647
Ba1 0.00017 -0.00149 0.00083
Ba2 -0.00092 0.00080 0.00117
Eu1 0.00680 0.00225 0.00448
Eu2 0.01208 0.02111 -0.01012

Br1 moved by -0.00022 -0.01500 0.00002
Zn1 -0.00096 -0.00039 -0.00488
Zn2 -0.00023 0.00037 -0.00248
Br1 0.02231 0.04495 -0.00994
Br2 0.00050 0.00003 0.00122
Br3 -0.00073 0.00128 -0.00238
Br4 0.00015 -0.00010 0.00267
Br5 -0.00119 0.00040 0.00316
Br6 -0.00354 -0.01155 0.00061
Br7 -0.00026 -0.00120 0.00221
Br8 -0.00018 -0.00050 -0.00145
Br9 0.00340 -0.00344 -0.00002
Br10 0.00111 -0.00053 0.00422
Br11 -0.00150 -0.00031 -0.00100
Br12 -0.00192 -0.00462 -0.00437
Ba1 0.00002 0.00048 0.00052
Ba2 -0.00013 -0.00087 0.00118
Eu1 -0.00515 -0.00244 -0.00043
Eu2 -0.01172 -0.02155 0.01117

Br1 moved by 0.00361 0.00281 0.01429
Zn1 0.00209 0.00521 0.05922
Zn2 -0.00071 -0.00117 0.00037
Br1 -0.02257 -0.00380 -0.10749
Br2 0.00079 0.00004 0.00037
Br3 -0.00034 -0.00050 0.00048
Br4 0.00330 -0.00491 0.01329
Br5 -0.00611 -0.00263 0.00895
Br6 0.00006 0.00293 -0.00170
Br7 -0.00037 -0.00049 0.00178
Br8 -0.00052 0.00072 0.00110
Br9 0.00178 0.00002 -0.00158
Br10 0.00290 -0.00375 0.01019
Br11 0.00435 0.00201 -0.00178
Br12 0.00217 0.00710 0.01140
Ba1 0.00059 0.00057 -0.00419
Ba2 -0.00094 -0.00187 -0.00403
Eu1 0.01427 0.00387 0.01012
Eu2 -0.00080 -0.00335 0.00349

Br1 moved by -0.00361 -0.00281 -0.01429
Zn1 -0.00151 -0.00275 -0.05492
Zn2 -0.00034 0.00023 -0.00401
Br1 0.02278 0.00548 0.10065
Br2 0.00034 0.00025 0.00169
Br3 0.00017 0.00143 -0.00463
Br4 -0.00478 0.00460 -0.01407
Br5 0.00777 0.00182 -0.00789
Br6 -0.00255 -0.00277 0.00172
Br7 0.00024 0.00086 -0.00235
Br8 0.00005 -0.00127 -0.00332
Br9 0.00168 -0.00140 0.00089
Br10 -0.00518 0.00469 -0.00853
Br11 -0.00234 -0.00014 0.00011
Br12 -0.00303 -0.00887 -0.00915
Ba1 -0.00037 -0.00158 0.00553
Ba2 -0.00014 0.00180 0.00636
Eu1 -0.01332 -0.00435 -0.00633
Eu2 0.00050 0.00197 -0.00175

Br2 moved by 0.01500 0.00003 0.00004
Zn1 -0.00080 0.00129 -0.00059
Zn2 0.00106 -0.00001 -0.00304
Br1 -0.00017 0.00092 -0.00083
Br2 -0.03530 -0.01692 -0.00624
Br3 -0.00030 0.00010 -0.00110
Br4 -0.00002 -0.00081 0.00008
Br5 0.00187 0.00186 0.00027
Br6 0.00194 0.00120 -0.00473
Br7 -0.00081 0.00096 -0.00029
Br8 0.00075 0.00136 -0.00081
Br9 0.00271 -0.00237 0.00267
Br10 0.00215 -0.00202 0.00123
Br11 0.00079 0.00381 0.00231
Br12 0.00864 -0.00028 0.00149
Ba1 0.01424 0.00600 0.00972
Ba2 0.00259 0.00602 -0.00216
Eu1 0.00200 -0.00072 0.00145
Eu2 -0.00136 -0.00039 0.00058

Br2 moved by -0.01500 -0.00003 -0.00004
Zn1 0.00145 0.00112 0.00003
Zn2 -0.00213 -0.00094 -0.00021
Br1 -0.00044 0.00080 -0.00121
Br2 0.03605 0.01694 0.00729
Br3 0.00013 0.00081 -0.00301
Br4 -0.00132 0.00032 -0.00050
Br5 -0.00015 -0.00262 0.00070
Br6 -0.00446 -0.00104 0.00474
Br7 0.00069 -0.00058 -0.00030
Br8 -0.00120 -0.00189 -0.00140
Br9 0.00077 0.00099 -0.00335
Br10 -0.00459 0.00315 0.00025
Br11 0.00121 -0.00190 -0.00391
Br12 -0.00964 -0.00180 0.00053
Ba1 -0.01353 -0.00668 -0.00790
Ba2 -0.00364 -0.00620 0.00457
Eu1 -0.00032 0.00047 0.00259
Eu2 0.00109 -0.00096 0.00111

Br2 moved by 0.00022 0.01500 -0.00002
Zn1 0.00025 0.00018 0.00014
Zn2 0.00014 0.00085 0.00189
Br1 -0.00023 0.00098 -0.00117
Br2 -0.01667 -0.03532 0.00133
Br3 -0.00035 0.00034 -0.00255
Br4 -0.00021 -0.00079 -0.00023
Br5 0.00241 0.00931 0.00020
Br6 0.00060 -0.00049 -0.00215
Br7 -0.00068 0.00155 0.00009
Br8 0.00107 0.00090 -0.00147
Br9 0.00004 0.00016 -0.00321
Br10 -0.00366 0.00388 0.00030
Br11 0.00315 0.00526 0.00522
Br12 0.00100 0.00011 0.00136
Ba1 0.00685 0.00218 0.00396
Ba2 0.00592 0.01166 -0.00689
Eu1 0.00124 -0.00133 0.00221
Eu2 -0.00091 0.00057 0.00100

Br2 moved by -0.00022 -0.01500 0.00002
Zn1 0.00037 0.00220 -0.00070
Zn2 -0.00118 -0.00177 -0.00512
Br1 -0.00037 0.00074 -0.00087
Br2 0.01808 0.03585 -0.00022
Br3 0.00018 0.00057 -0.00156
Br4 -0.00115 0.00030 -0.00019
Br5 -0.00052 -0.00993 0.00074
Br6 -0.00313 0.00063 0.00220
Br7 0.00056 -0.00116 -0.00067
Br8 -0.00156 -0.00146 -0.00074
Br9 0.00343 -0.00155 0.00254
Br10 0.00119 -0.00277 0.00119
Br11 -0.00119 -0.00338 -0.00692
Br12 -0.00192 -0.00203 0.00069
Ba1 -0.00658 -0.00322 -0.00256
Ba2 -0.00731 -0.01219 0.00965
Eu1 0.00043 0.00109 0.00184
Eu2 0.00064 -0.00193 0.00070

Br2 moved by 0.00361 0.00281 0.01429
Zn1 0.00021 0.00099 0.00145
Zn2 -0.00044 -0.00107 0.06582
Br1 -0.00014 0.00072 -0.00165
Br2 -0.01773 -0.01001 -0.10583
Br3 0.00124 -0.00051 0.00478
Br4 -0.00038 -0.00058 0.00197
Br5 0.00142 0.00117 -0.00112
Br6 -0.00639 -0.00123 0.00716
Br7 -0.00046 0.00144 0.00364
Br8 -0.00041 0.00125 0.00143
Br9 0.00426 -0.00330 0.00679
Br10 -0.00081 0.00057 -0.00025
Br11 0.00485 0.01139 0.01097
Br12 0.00219 -0.00084 -0.00046
Ba1 0.01184 0.00356 0.00856
Ba2 -0.00072 -0.00193 0.00347
Eu1 0.00218 0.00054 -0.00270
Eu2 -0.00074 -0.00214 -0.00401

Br2 moved by -0.00361 -0.00281 -0.01429
Zn1 0.00043 0.00139 -0.00206
Zn2 -0.00036 0.00030 -0.07520
Br1 -0.00047 0.00100 -0.00037
Br2 0.01807 0.01001 0.11354
Br3 -0.00139 0.00139 -0.00878
Br4 -0.00097 0.00008 -0.00239
Br5 0.00032 -0.00194 0.00208
Br6 0.00394 0.00142 -0.00722
Br7 0.00033 -0.00099 -0.00418
Br8 -0.00004 -0.00178 -0.00365
Br9 -0.00083 0.00198 -0.00761
Br10 -0.00153 0.00046 0.00175
Br11 -0.00297 -0.00976 -0.01287
Br12 -0.00314 -0.00111 0.00252
Ba1 -0.01104 -0.00430 -0.00690
Ba2 -0.00034 0.00183 -0.00113
Eu1 -0.00054 -0.00077 0.00676
Eu2 0.00049 0.00079 0.00571

Br3 moved by 0.01500 0.00003 0.00004
Zn1 0.00046 0.00135 0.00006
Zn2 -0.00079 -0.00130 -0.00273
Br1 0.00116 0.00148 -0.00176
Br2 0.00035 -0.00011 0.00254
Br3 -0.04305 0.00726 -0.01241
Br4 0.01509 -0.00053 0.00012
Br5 0.00050 -0.00004 0.00036
Br6 -0.00011 -0.00107 0.00018
Br7 -0.00048 -0.00066 0.00008
Br8 0.00272 -0.00249 -0.00214
Br9 0.00115 -0.00120 -0.00023
Br10 -0.00011 0.00161 0.00086
Br11 0.00069 0.00204 0.00181
Br12 0.00006 -0.00147 0.00116
Ba1 0.00350 0.00221 -0.00109
Ba2 0.00467 0.00275 0.00607
Eu1 0.01002 -0.00463 0.00964
Eu2 0.00414 -0.00519 -0.00252

Br3 moved by -0.01500 -0.00003 -0.00004
Zn1 0.00017 0.00104 -0.00065
Zn2 -0.00023 0.00036 -0.00094
Br1 -0.00177 0.00025 -0.00026
Br2 0.00078 0.00040 -0.00046
Br3 0.04267 -0.00618 0.00801
Br4 -0.01644 0.00015 -0.00055
Br5 0.00125 -0.00073 0.00061
Br6 -0.00238 0.00121 -0.00017
Br7 0.00039 0.00101 -0.00068
Br8 -0.00315 0.00188 -0.00009
Br9 0.00232 -0.00018 -0.00047
Br10 -0.00227 -0.00059 0.00063
Br11 0.00125 -0.00018 -0.00348
Br12 -0.00098 -0.00048 0.00090
Ba1 -0.00322 -0.00308 0.00231
Ba2 -0.00601 -0.00303 -0.00406
Eu1 -0.00788 0.00408 -0.00507
Eu2 -0.00454 0.00406 0.00443

Br3 moved by 0.00022 0.01500 -0.00002
Zn1 0.00041 0.00104 -0.00013
Zn2 0.00003 -0.00096 -0.00166
Br1 -0.00101 0.00006 -0.00170
Br2 0.00021 0.00003 0.00016
Br3 0.00617 -0.03489 -0.00395
Br4 0.00001 -0.00127 -0.00030
Br5 0.00068 0.00008 0.00045
Br6 -0.00262 0.00104 0.00038
Br7 -0.00257 0.01272 -0.00217
Br8 -0.00246 0.00283 -0.00038
Br9 0.00163 0.00082 -0.00099
Br10 -0.00031 0.00153 0.00066
Br11 0.00151 0.00061 0.00182
Br12 -0.00018 -0.00157 0.00113
Ba1 0.00200 0.00395 -0.00238
Ba2 0.00296 0.00248 0.00387
Eu1 -0.00268 0.00424 -0.00090
Eu2 -0.00380 0.00725 0.00609

Br3 moved by -0.00022 -0.01500 0.00002
Zn1 0.00023 0.00134 -0.00045
Zn2 -0.00106 0.00003 -0.00201
Br1 0.00041 0.00166 -0.00034
Br2 0.00093 0.00026 0.00191
Br3 -0.00620 0.03528 -0.00023
Br4 -0.00136 0.00075 -0.00013
Br5 0.00108 -0.00085 0.00052
Br6 0.00010 -0.00087 -0.00037
Br7 0.00235 -0.01221 0.00150
Br8 0.00206 -0.00343 -0.00185
Br9 0.00185 -0.00222 0.00031
Br10 -0.00205 -0.00048 0.00083
Br11 0.00045 0.00123 -0.00349
Br12 -0.00074 -0.00038 0.00092
Ba1 -0.00164 -0.00471 0.00347
Ba2 -0.00413 -0.00261 -0.00164
Eu1 0.00445 -0.00452 0.00507
Eu2 0.00324 -0.00827 -0.00402

Br3 moved by 0.00361 0.00281 0.01429
Zn1 0.00023 0.00116 -0.00314
Zn2 -0.00110 -0.00275 -0.00611
Br1 -0.00028 0.00116 0.00122
Br2 0.00133 -0.00040 0.00782
Br3 -0.01867 -0.00609 -0.04156
Br4 0.00386 -0.00063 -0.00286
Br5 0.00050 -0.00041 0.00170
Br6 -0.00218 -0.00018 0.00126
Br7 -0.00002 0.00181 -0.00252
Br8 -0.00035 -0.00008 -0.00324
Br9 0.00205 -0.00122 0.00066
Br10 -0.00076 0.00098 0.00203
Br11 0.00333 0.00493 0.00878
Br12 -0.00012 -0.00083 0.00236
Ba1 0.00024 -0.00122 0.00362
Ba2 0.00525 0.00300 0.00757
Eu1 0.00891 -0.00359 0.01302
Eu2 -0.00226 0.00435 0.00939

Br3 moved by -0.00361 -0.00281 -0.01429
Zn1 0.00040 0.00123 0.00257
Zn2 0.00006 0.00179 0.00249
Br1 -0.00033 0.00057 -0.00326
Br2 -0.00022 0.00073 -0.00586
Br3 0.01865 0.00722 0.03703
Br4 -0.00521 0.00013 0.00243
Br5 0.00127 -0.00037 -0.00073
Br6 -0.00032 0.00033 -0.00126
Br7 -0.00008 -0.00150 0.00195
Br8 -0.00014 -0.00046 0.00104
Br9 0.00142 -0.00016 -0.00137
Br10 -0.00163 0.00004 -0.00054
Br11 -0.00130 -0.00297 -0.01015
Br12 -0.00080 -0.00111 -0.00032
Ba1 -0.00001 0.00028 -0.00237
Ba2 -0.00680 -0.00336 -0.00566
Eu1 -0.00672 0.00301 -0.00857
Eu2 0.00173 -0.00538 -0.00743

Br4 moved by 0.01500 0.00003 0.00004
Zn1 0.00024 0.00061 -0.00176
Zn2 -0.00051 -0.00019 -0.00165
Br1 -0.00034 0.00004 0.00340
Br2 0.00121 0.00060 0.00109
Br3 0.01567 0.00085 -0.00138
Br4 -0.04391 -0.00164 -0.01475
Br5 0.00162 -0.00155 0.00116
Br6 -0.00180 0.00031 -0.00012
Br7 0.00268 0.00184 -0.00126
Br8 -0.00061 0.00077 -0.00066
Br9 0.00324 0.00085 -0.00024
Br10 -0.00169 -0.00005 0.00115
Br11 0.00195 0.00032 -0.00087
Br12 -0.00065 -0.00017 0.00210
Ba1 0.00746 -0.00488 0.00786
Ba2 0.00323 -0.00343 -0.00147
Eu1 0.00383 0.00256 -0.00016
Eu2 0.00835 0.00316 0.00757

Br4 moved by -0.01500 -0.00003 -0.00004
Zn1 0.00038 0.00177 0.00119
Zn2 -0.00054 -0.00076 -0.00201
Br1 -0.00029 0.00170 -0.00547
Br2 -0.00008 -0.00031 0.00097
Br3 -0.01586 -0.00005 -0.00276
Br4 0.04242 0.00094 0.01419
Br5 0.00013 0.00080 -0.00020
Br6 -0.00071 -0.00016 0.00012
Br7 -0.00277 -0.00141 0.00065
Br8 0.00018 -0.00131 -0.00155
Br9 0.00025 -0.00221 -0.00046
Br10 -0.00068 0.00109 0.00034
Br11 0.00003 0.00155 -0.00078
Br12 -0.00026 -0.00177 -0.00004
Ba1 -0.00758 0.00413 -0.00691
Ba2 -0.00421 0.00322 0.00368
Eu1 -0.00229 -0.00299 0.00441
Eu2 -0.00816 -0.00423 -0.00538

Br4 moved by 0.00022 0.01500 -0.00002
Zn1 0.00026 0.00110 0.00071
Zn2 0.00006 -0.00061 -0.00206
Br1 -0.00142 0.00073 -0.00566
Br2 0.00001 -0.00038 0.00093
Br3 -0.00020 -0.00052 -0.00216
Br4 -0.00246 -0.03480 0.00295
Br5 0.00023 0.00045 0.00039
Br6 -0.00180 0.00130 0.00099
Br7 0.00172 0.00305 -0.00115
Br8 0.00220 0.01217 0.00034
Br9 0.00284 0.00078 -0.00056
Br10 -0.00102 0.00133 0.00060
Br11 0.00148 0.00016 -0.00054
Br12 -0.00016 -0.00137 0.00155
Ba1 -0.00506 0.00288 -0.00364
Ba2 -0.00285 0.00518 0.00516
Eu1 0.00287 0.00522 -0.00137
Eu2 0.00328 0.00333 0.00352

Br4 moved by -0.00022 -0.01500 0.00002
Zn1 0.00038 0.00128 -0.00128
Zn2 -0.00110 -0.00033 -0.00160
Br1 0.00081 0.00102 0.00361
Br2 0.00112 0.00068 0.00113
Br3 0.00001 0.00147 -0.00197
Br4 0.00122 0.03480 -0.00336
Br5 0.00155 -0.00123 0.00058
Br6 -0.00071 -0.00113 -0.00096
Br7 -0.00178 -0.00263 0.00054
Br8 -0.00277 -0.01282 -0.00263
Br9 0.00062 -0.00218 -0.00014
Br10 -0.00136 -0.00029 0.00089
Br11 0.00049 0.00170 -0.00111
Br12 -0.00074 -0.00057 0.00050
Ba1 0.00514 -0.00385 0.00487
Ba2 0.00198 -0.00552 -0.00311
Eu1 -0.00144 -0.00575 0.00573
Eu2 -0.00343 -0.00464 -0.00169

Br4 moved by 0.00361 0.00281 0.01429
Zn1 0.00025 -0.00055 -0.00538
Zn2 -0.00022 -0.00061 -0.00500
Br1 0.00287 -0.00221 0.01270
Br2 0.00089 0.00013 0.00314
Br3 0.00396 0.00030 -0.00463
Br4 -0.02522 -0.00401 -0.04186
Br5 0.00021 -0.00106 0.00243
Br6 -0.00191 0.00109 0.00171
Br7 0.00076 0.00120 -0.00266
Br8 0.00068 0.00266 -0.00284
Br9 0.00192 -0.00021 0.00041
Br10 -0.00058 0.00002 0.00233
Br11 0.00133 0.00073 0.00034
Br12 0.00041 0.00135 0.00511
Ba1 0.00714 -0.00427 0.00885
Ba2 -0.00144 0.00303 0.00613
Eu1 0.00060 -0.00108 0.00774
Eu2 0.00832 0.00349 0.01147

Br4 moved by -0.00361 -0.00281 -0.01429
Zn1 0.00039 0.00294 0.00477
Zn2 -0.00082 -0.00034 0.00135
Br1 -0.00339 0.00381 -0.01443
Br2 0.00024 0.00016 -0.00108
Br3 -0.00414 0.00063 0.00050
Br4 0.02337 0.00333 0.04103
Br5 0.00154 0.00029 -0.00147
Br6 -0.00060 -0.00090 -0.00168
Br7 -0.00090 -0.00084 0.00206
Br8 -0.00113 -0.00322 0.00066
Br9 0.00158 -0.00114 -0.00110
Br10 -0.00179 0.00102 -0.00081
Br11 0.00064 0.00113 -0.00199
Br12 -0.00134 -0.00333 -0.00315
Ba1 -0.00733 0.00354 -0.00784
Ba2 0.00054 -0.00334 -0.00401
Eu1 0.00099 0.00072 -0.00357
Eu2 -0.00788 -0.00447 -0.00923

Br5 moved by 0.01500 0.00003 0.00004
Zn1 0.07266 0.02460 -0.02025
Zn2 -0.00019 -0.00010 -0.00287
Br1 0.00366 0.00289 -0.00972
Br2 0.00159 0.00162 0.00106
Br3 -0.00046 0.00026 -0.00234
Br4 0.00006 -0.00090 -0.00096
Br5 -0.11179 -0.01946 0.03034
Br6 -0.00167 -0.00003 0.00001
Br7 0.00061 0.00214 -0.00468
Br8 0.00079 0.00045 -0.00039
Br9 0.00194 -0.00085 -0.00033
Br10 0.01732 -0.00142 0.00225
Br11 0.00283 -0.00126 0.00230
Br12 0.00482 0.00375 0.00160
Ba1 0.00676 -0.00630 0.00352
Ba2 0.00036 -0.00281 -0.00297
Eu1 0.00227 -0.00028 0.00131
Eu2 -0.00161 -0.00228 0.00211

Br5 moved by -0.01500 -0.00003 -0.00004
Zn1 -0.06704 -0.02033 0.01783
Zn2 -0.00087 -0.00085 -0.00079
Br1 -0.00425 -0.00115 0.00761
Br2 -0.00043 -0.00133 0.00100
Br3 0.00029 0.00065 -0.00180
Br4 -0.00143 0.00044 0.00054
Br5 0.10855 0.01680 -0.02777
Br6 -0.00084 0.00020 0.00001
Br7 -0.00070 -0.00177 0.00409
Br8 -0.00127 -0.00101 -0.00183
Br9 0.00153 -0.00053 -0.00037
Br10 -0.01957 0.00233 -0.00072
Br11 -0.00088 0.00317 -0.00401
Br12 -0.00569 -0.00563 0.00043
Ba1 -0.00653 0.00515 -0.00205
Ba2 -0.00164 0.00286 0.00550
Eu1 -0.00062 0.00003 0.00274
Eu2 0.00136 0.00095 -0.00040

Br5 moved by 0.00022 0.01500 -0.00002
Zn1 0.02312 0.01068 -0.00644
Zn2 -0.00100 -0.00181 -0.00167
Br1 0.00108 0.00008 -0.00365
Br2 0.00274 0.00969 0.00024
Br3 0.00024 0.00091 -0.00227
Br4 -0.00183 0.00060 -0.00080
Br5 -0.01896 -0.03534 0.01593
Br6 -0.00151 0.00092 0.00064
Br7 0.00105 0.00029 -0.00279
Br8 -0.00055 -0.00111 -0.00100
Br9 0.00183 -0.00048 -0.00038
Br10 -0.00339 0.00043 -0.00010
Br11 -0.00078 0.00240 -0.00346
Br12 0.00472 0.00454 0.00207
Ba1 -0.00295 0.00497 -0.00411
Ba2 -0.00484 0.00433 0.00437
Eu1 0.00081 0.00036 0.00183
Eu2 0.00017 -0.00147 0.00160

Br5 moved by -0.00022 -0.01500 0.00002
Zn1 -0.02221 -0.00862 0.00577
Zn2 -0.00004 0.00087 -0.00197
Br1 -0.00173 0.00161 0.00167
Br2 -0.00174 -0.00953 0.00186
Br3 -0.00043 0.00000 -0.00186
Br4 0.00050 -0.00110 0.00039
Br5 0.02052 0.03527 -0.01530
Br6 -0.00099 -0.00078 -0.00066
Br7 -0.00117 0.00010 0.00219
Br8 0.00008 0.00056 -0.00123
Br9 0.00164 -0.00090 -0.00032
Br10 0.00095 0.00065 0.00158
Br11 0.00273 -0.00053 0.00177
Br12 -0.00556 -0.00644 -0.00001
Ba1 0.00334 -0.00627 0.00574
Ba2 0.00368 -0.00441 -0.00197
Eu1 0.00084 -0.00062 0.00223
Eu2 -0.00043 0.00014 0.00011

Br5 moved by 0.00361 0.00281 0.01429
Zn1 0.00395 0.00268 0.00015
Zn2 -0.00094 -0.00027 -0.00097
Br1 -0.00522 -0.00126 0.00685
Br2 0.00102 0.00203 -0.00060
Br3 -0.00024 0.00047 -0.00092
Br4 -0.00008 -0.00034 0.00130
Br5 -0.00097 0.00328 -0.02268
Br6 -0.00172 0.00090 0.00091
Br7 -0.00262 -0.00244 0.00571
Br8 0.00056 0.00013 0.00088
Br9 0.00203 -0.00073 -0.00022
Br10 0.00096 -0.00012 -0.00073
Br11 0.00389 -0.00221 0.00270
Br12 0.00086 0.00063 -0.00025
Ba1 0.00347 -0.00556 0.00614
Ba2 -0.00540 0.00291 0.00560
Eu1 0.00022 -0.00071 -0.00227
Eu2 0.00019 0.00060 -0.00158

Br5 moved by -0.00361 -0.00281 -0.01429
Zn1 -0.00378 -0.00047 -0.00070
Zn2 -0.00010 -0.00067 -0.00271
Br1 0.00469 0.00301 -0.00895
Br2 0.00011 -0.00174 0.00268
Br3 0.00006 0.00045 -0.00322
Br4 -0.00127 -0.00014 -0.00174
Br5 0.00338 -0.00373 0.02351
Br6 -0.00077 -0.00077 -0.00092
Br7 0.00245 0.00277 -0.00621
Br8 -0.00100 -0.00069 -0.00307
Br9 0.00144 -0.00065 -0.00048
Br10 -0.00341 0.00117 0.00222
Br11 -0.00200 0.00418 -0.00443
Br12 -0.00181 -0.00261 0.00228
Ba1 -0.00319 0.00434 -0.00470
Ba2 0.00420 -0.00294 -0.00325
Eu1 0.00145 0.00045 0.00639
Eu2 -0.00046 -0.00195 0.00331

Br6 moved by 0.01500 0.00003 0.00004
Zn1 0.00058 0.00184 -0.00146
Zn2 0.05170 0.01824 -0.02550
Br1 0.00075 0.00308 -0.00035
Br2 0.00376 0.00194 -0.00552
Br3 0.00106 -0.00093 -0.00307
Br4 -0.00122 -0.00077 -0.00065
Br5 0.00047 -0.00064 0.00014
Br6 -0.09527 -0.01126 0.03091
Br7 0.00046 0.00065 -0.00124
Br8 -0.00089 -0.00059 -0.00058
Br9 0.02331 -0.00333 0.00266
Br10 -0.00086 0.00041 0.00082
Br11 0.00572 0.00451 -0.00053
Br12 0.00043 -0.00225 0.00319
Ba1 0.00106 -0.00034 0.00135
Ba2 -0.00138 -0.00094 0.00237
Eu1 0.00605 -0.00308 0.00166
Eu2 0.00423 -0.00655 -0.00418

Br6 moved by -0.01500 -0.00003 -0.00004
Zn1 0.00007 0.00055 0.00087
Zn2 -0.05659 -0.02070 0.02396
Br1 -0.00140 -0.00136 -0.00167
Br2 -0.00265 -0.00167 0.00763
Br3 -0.00121 0.00182 -0.00109
Br4 -0.00014 0.00029 0.00023
Br5 0.00129 -0.00014 0.00082
Br6 0.09659 0.01309 -0.03270
Br7 -0.00057 -0.00026 0.00061
Br8 0.00043 0.00003 -0.00161
Br9 -0.02011 0.00209 -0.00342
Br10 -0.00151 0.00063 0.00068
Br11 -0.00378 -0.00269 -0.00110
Br12 -0.00134 0.00028 -0.00110
Ba1 -0.00087 -0.00066 0.00000
Ba2 0.00032 0.00084 -0.00004
Eu1 -0.00447 0.00299 0.00233
Eu2 -0.00409 0.00488 0.00561

Br6 moved by 0.00022 0.01500 -0.00002
Zn1 -0.00016 -0.00005 -0.00027
Zn2 0.01807 0.01023 -0.01052
Br1 0.00306 0.01246 -0.00110
Br2 0.00176 -0.00039 -0.00066
Br3 -0.00123 0.00142 -0.00226
Br4 -0.00045 0.00096 0.00051
Br5 0.00075 0.00047 0.00123
Br6 -0.01482 -0.03617 0.01035
Br7 -0.00005 -0.00011 -0.00029
Br8 -0.00055 -0.00035 -0.00326
Br9 -0.00139 -0.00178 -0.00123
Br10 -0.00103 0.00071 0.00063
Br11 0.00511 0.00510 -0.00036
Br12 -0.00131 0.00011 -0.00080
Ba1 0.00017 0.00040 0.00065
Ba2 -0.00047 -0.00086 0.00164
Eu1 -0.00013 0.00150 0.00085
Eu2 -0.00737 0.00633 0.00490

Br6 moved by -0.00022 -0.01500 0.00002
Zn1 0.00079 0.00244 -0.00034
Zn2 -0.01938 -0.01089 0.00697
Br1 -0.00352 -0.01052 -0.00095
Br2 -0.00060 0.00071 0.00268
Br3 0.00103 -0.00049 -0.00189
Br4 -0.00089 -0.00145 -0.00096
Br5 0.00100 -0.00122 -0.00024
Br6 0.01232 0.03561 -0.01006
Br7 -0.00007 0.00049 -0.00033
Br8 0.00008 -0.00022 0.00104
Br9 0.00495 0.00035 0.00055
Br10 -0.00134 0.00033 0.00087
Br11 -0.00319 -0.00327 -0.00129
Br12 0.00040 -0.00206 0.00288
Ba1 0.00003 -0.00140 0.00069
Ba2 -0.00059 0.00077 0.00069
Eu1 0.00160 -0.00140 0.00303
Eu2 0.00735 -0.00777 -0.00335

Br6 moved by 0.00361 0.00281 0.01429
Zn1 -0.00012 0.00151 0.00030
Zn2 -0.00277 -0.00126 0.00078
Br1 0.00041 0.00296 -0.00244
Br2 -0.00300 -0.00153 0.00791
Br3 0.00014 0.00066 -0.00119
Br4 -0.00088 0.00077 0.00135
Br5 0.00075 0.00035 0.00134
Br6 0.00349 -0.00039 -0.01917
Br7 -0.00009 0.00002 0.00022
Br8 0.00049 -0.00170 0.00392
Br9 0.00401 -0.00162 -0.00198
Br10 -0.00110 0.00058 0.00093
Br11 0.00144 0.00183 -0.00193
Br12 0.00109 -0.00296 0.00356
Ba1 -0.00102 -0.00135 -0.00209
Ba2 0.00045 0.00100 -0.00082
Eu1 0.00199 -0.00196 0.00507
Eu2 -0.00532 0.00309 0.00422

Br6 moved by -0.00361 -0.00281 -0.01429
Zn1 0.00075 0.00088 -0.00088
Zn2 0.00205 0.00045 -0.00463
Br1 -0.00103 -0.00124 0.00039
Br2 0.00408 0.00180 -0.00578
Br3 -0.00031 0.00025 -0.00294
Br4 -0.00046 -0.00128 -0.00180
Br5 0.00100 -0.00109 -0.00036
Br6 -0.00646 0.00038 0.01932
Br7 -0.00003 0.00036 -0.00082
Br8 -0.00099 0.00119 -0.00627
Br9 -0.00047 0.00023 0.00131
Br10 -0.00127 0.00046 0.00057
Br11 0.00056 0.00007 0.00028
Br12 -0.00196 0.00095 -0.00144
Ba1 0.00122 0.00035 0.00340
Ba2 -0.00151 -0.00108 0.00313
Eu1 -0.00034 0.00177 -0.00101
Eu2 0.00513 -0.00445 -0.00246

Br7 moved by 0.01500 0.00003 0.00004
Zn1 -0.00024 0.00157 0.00033
Zn2 -0.00122 -0.00046 -0.00154
Br1 0.00015 0.00107 -0.00149
Br2 -0.00019 -0.00046 0.00094
Br3 -0.00054 -0.00197 -0.00145
Br4 0.00203 0.00145 -0.00036
Br5 0.00152 0.00071 -0.00256
Br6 -0.00074 0.00008 -0.00015
Br7 -0.03420 0.01218 0.01214
Br8 0.01071 0.00054 -0.00086
Br9 0.00182 -0.00011 0.00193
Br10 0.00025 0.00087 0.00110
Br11 0.00050 0.00104 -0.00111
Br12 0.00040 -0.00250 0.00053
Ba1 0.01368 -0.00860 -0.00792
Ba2 0.00390 -0.00897 0.00566
Eu1 -0.00020 -0.00031 0.00212
Eu2 0.00232 0.00389 -0.00731

Br7 moved by -0.01500 -0.00003 -0.00004
Zn1 0.00089 0.00082 -0.00091
Zn2 0.00019 -0.00049 -0.00211
Br1 -0.00075 0.00067 -0.00056
Br2 0.00131 0.00076 0.00113
Br3 0.00032 0.00289 -0.00269
Br4 -0.00341 -0.00198 -0.00005
Br5 0.00021 -0.00148 0.00351
Br6 -0.00177 0.00008 0.00016
Br7 0.03341 -0.01162 -0.01205
Br8 -0.01120 -0.00096 -0.00137
Br9 0.00162 -0.00126 -0.00263
Br10 -0.00263 0.00018 0.00038
Br11 0.00147 0.00083 -0.00054
Br12 -0.00130 0.00052 0.00151
Ba1 -0.01284 0.00717 0.00877
Ba2 -0.00496 0.00904 -0.00344
Eu1 0.00188 0.00005 0.00192
Eu2 -0.00249 -0.00521 0.00896

Br7 moved by 0.00022 0.01500 -0.00002
Zn1 -0.00048 0.00089 0.00106
Zn2 -0.00061 0.00027 -0.00137
Br1 0.00063 0.00226 -0.00225
Br2 0.00133 0.00148 0.00182
Br3 -0.00091 0.01284 -0.00252
Br4 0.00096 0.00259 -0.00010
Br5 0.00285 -0.00031 -0.00281
Br6 -0.00079 -0.00023 -0.00023
Br7 0.01157 -0.05172 0.03055
Br8 -0.00151 -0.00012 -0.00062
Br9 0.00236 -0.00161 0.00092
Br10 -0.00203 -0.00024 0.00050
Br11 0.00034 0.00126 -0.00107
Br12 -0.00192 0.00022 0.00007
Ba1 -0.00783 0.00581 0.00401
Ba2 -0.00929 0.01591 -0.00980
Eu1 0.00118 -0.00141 0.00148
Eu2 0.00412 0.01211 -0.01965

Br7 moved by -0.00022 -0.01500 0.00002
Zn1 0.00112 0.00151 -0.00164
Zn2 -0.00042 -0.00123 -0.00228
Br1 -0.00123 -0.00053 0.00020
Br2 -0.00018 -0.00119 0.00021
Br3 0.00083 -0.01205 -0.00155
Br4 -0.00236 -0.00309 -0.00031
Br5 -0.00110 -0.00048 0.00377
Br6 -0.00172 0.00039 0.00024
Br7 -0.01127 0.05184 -0.03120
Br8 0.00103 -0.00047 -0.00160
Br9 0.00110 0.00022 -0.00165
Br10 -0.00034 0.00126 0.00100
Br11 0.00162 0.00062 -0.00058
Br12 0.00098 -0.00215 0.00196
Ba1 0.00824 -0.00686 -0.00282
Ba2 0.00776 -0.01522 0.01154
Eu1 0.00048 0.00117 0.00258
Eu2 -0.00459 -0.01373 0.02213

Br7 moved by 0.00361 0.00281 0.01429
Zn1 0.00141 0.00178 -0.00243
Zn2 -0.00160 0.00124 -0.00528
Br1 -0.00177 -0.00123 0.00161
Br2 0.00052 0.00060 0.00498
Br3 0.00001 0.00047 -0.00401
Br4 -0.00062 -0.00009 -0.00221
Br5 -0.00274 -0.00238 0.00655
Br6 -0.00193 0.00005 0.00066
Br7 0.00570 0.02268 -0.04879
Br8 0.00192 -0.00040 -0.00319
Br9 0.00543 0.00033 0.00758
Br10 -0.00030 -0.00013 0.00204
Br11 0.00185 0.00070 0.00008
Br12 -0.00012 -0.00080 0.00200
Ba1 -0.00618 0.00192 0.00628
Ba2 0.00336 -0.00922 0.00753
Eu1 -0.00014 -0.00102 0.00289
Eu2 -0.00485 -0.01448 0.02369

Br7 moved by -0.00361 -0.00281 -0.01429
Zn1 -0.00079 0.00060 0.00183
Zn2 0.00055 -0.00217 0.00162
Br1 0.00114 0.00293 -0.00365
Br2 0.00061 -0.00035 -0.00295
Br3 -0.00020 0.00048 -0.00016
Br4 -0.00073 -0.00038 0.00177
Br5 0.00458 0.00167 -0.00571
Br6 -0.00058 0.00010 -0.00066
Br7 -0.00569 -0.02189 0.04749
Br8 -0.00238 -0.00017 0.00096
Br9 -0.00186 -0.00166 -0.00801
Br10 -0.00210 0.00119 -0.00057
Br11 0.00011 0.00117 -0.00174
Br12 -0.00078 -0.00114 0.00006
Ba1 0.00648 -0.00296 -0.00496
Ba2 -0.00448 0.00934 -0.00524
Eu1 0.00181 0.00077 0.00123
Eu2 0.00427 0.01247 -0.02131

Br8 moved by 0.01500 0.00003 0.00004
Zn1 0.00098 0.00097 -0.00036
Zn2 0.00022 -0.00044 -0.00097
Br1 -0.00076 0.00081 -0.00119
Br2 0.00155 0.00146 0.00034
Br3 0.00282 -0.00181 -0.00246
Br4 -0.00109 0.00228 0.00035
Br5 0.00191 -0.00072 0.00110
Br6 -0.00192 -0.00022 0.00101
Br7 0.01092 -0.00131 -0.00054
Br8 -0.03287 -0.00960 0.01338
Br9 0.00203 -0.00045 -0.00098
Br10 -0.00157 -0.00059 -0.00264
Br11 0.00123 0.00071 -0.00092
Br12 -0.00122 -0.00032 0.00101
Ba1 0.00427 0.00761 0.00485
Ba2 0.01159 0.00689 -0.00630
Eu1 0.00321 -0.00502 -0.00637
Eu2 -0.00133 -0.00024 0.00069

Br8 moved by -0.01500 -0.00003 -0.00004
Zn1 -0.00036 0.00142 -0.00023
Zn2 -0.00126 -0.00050 -0.00267
Br1 0.00015 0.00091 -0.00085
Br2 -0.00040 -0.00114 0.00171
Br3 -0.00304 0.00279 -0.00166
Br4 -0.00029 -0.00276 -0.00077
Br5 -0.00015 -0.00006 -0.00016
Br6 -0.00060 0.00039 -0.00102
Br7 -0.01100 0.00156 -0.00008
Br8 0.03175 0.00891 -0.01491
Br9 0.00144 -0.00093 0.00029
Br10 -0.00083 0.00164 0.00414
Br11 0.00075 0.00114 -0.00075
Br12 0.00031 -0.00164 0.00104
Ba1 -0.00409 -0.00877 -0.00362
Ba2 -0.01205 -0.00659 0.00818
Eu1 -0.00144 0.00472 0.01034
Eu2 0.00107 -0.00109 0.00101

Br8 moved by 0.00022 0.01500 -0.00002
Zn1 -0.00017 0.00217 -0.00144
Zn2 -0.00092 -0.00110 -0.00244
Br1 0.00031 0.00107 -0.00018
Br2 0.00219 0.00131 0.00197
Br3 -0.00227 0.00360 -0.00193
Br4 0.00039 0.01232 0.00020
Br5 0.00162 -0.00123 0.00091
Br6 -0.00157 0.00003 -0.00142
Br7 0.00084 0.00035 -0.00065
Br8 -0.00961 -0.05119 -0.03397
Br9 0.00153 -0.00097 -0.00039
Br10 -0.00232 -0.00019 0.00473
Br11 0.00042 0.00275 -0.00001
Br12 -0.00096 0.00028 0.00078
Ba1 0.00715 0.01265 0.00975
Ba2 0.00723 0.00599 -0.00233
Eu1 -0.00380 0.01435 0.02495
Eu2 -0.00011 -0.00221 0.00150

Br8 moved by -0.00022 -0.01500 0.00002
Zn1 0.00080 0.00022 0.00084
Zn2 -0.00013 0.00015 -0.00120
Br1 -0.00093 0.00065 -0.00186
Br2 -0.00108 -0.00104 0.00008
Br3 0.00204 -0.00266 -0.00218
Br4 -0.00163 -0.01271 -0.00057
Br5 0.00014 0.00047 0.00007
Br6 -0.00093 0.00015 0.00142
Br7 -0.00099 0.00007 0.00004
Br8 0.00952 0.05085 0.03162
Br9 0.00195 -0.00041 -0.00031
Br10 -0.00005 0.00126 -0.00323
Br11 0.00156 -0.00089 -0.00165
Br12 0.00006 -0.00224 0.00125
Ba1 -0.00738 -0.01435 -0.00894
Ba2 -0.00806 -0.00601 0.00450
Eu1 0.00527 -0.01436 -0.02009
Eu2 -0.00017 0.00085 0.00021

Br8 moved by 0.00361 0.00281 0.01429
Zn1 -0.00055 0.00229 -0.00470
Zn2 0.00042 -0.00072 -0.00483
Br1 0.00074 0.00119 0.00098
Br2 0.00137 0.00032 0.00360
Br3 -0.00076 0.00120 -0.00419
Br4 -0.00016 0.00412 -0.00216
Br5 0.00192 -0.00052 0.00248
Br6 -0.00098 -0.00208 0.00543
Br7 0.00294 0.00035 -0.00265
Br8 0.00438 -0.04378 -0.06185
Br9 0.00073 -0.00119 0.00056
Br10 -0.00420 0.00266 0.01061
Br11 -0.00050 0.00368 0.00094
Br12 -0.00079 -0.00105 0.00285
Ba1 0.00574 0.01216 0.01009
Ba2 -0.00319 0.00026 0.00542
Eu1 -0.00617 0.02142 0.03533
Eu2 -0.00100 -0.00029 0.00209

Br8 moved by -0.00361 -0.00281 -0.01429
Zn1 0.00118 0.00009 0.00410
Zn2 -0.00146 -0.00024 0.00117
Br1 -0.00135 0.00053 -0.00302
Br2 -0.00025 -0.00004 -0.00151
Br3 0.00059 -0.00031 0.00003
Br4 -0.00120 -0.00457 0.00170
Br5 -0.00020 -0.00025 -0.00154
Br6 -0.00150 0.00218 -0.00528
Br7 -0.00309 0.00006 0.00204
Br8 -0.00403 0.04275 0.05847
Br9 0.00274 -0.00019 -0.00126
Br10 0.00195 -0.00170 -0.00938
Br11 0.00244 -0.00176 -0.00257
Br12 -0.00011 -0.00090 -0.00080
Ba1 -0.00585 -0.01384 -0.00906
Ba2 0.00214 -0.00032 -0.00311
Eu1 0.00725 -0.02043 -0.02967
Eu2 0.00074 -0.00106 -0.00030

Br9 moved by 0.01500 0.00003 0.00004
Zn1 -0.00021 0.00145 -0.00014
Zn2 0.03023 -0.02648 0.02092
Br1 0.00250 -0.00077 -0.00135
Br2 0.00152 -0.00157 0.00380
Br3 -0.00067 0.00035 -0.00157
Br4 0.00082 0.00085 -0.00063
Br5 0.00108 -0.00029 0.00073
Br6 0.02060 -0.00348 -0.00243
Br7 0.00005 0.00082 0.00339
Br8 0.00006 -0.00049 -0.00219
Br9 -0.06880 0.02142 -0.02020
Br10 -0.00068 -0.00073 -0.00160
Br11 -0.00012 -0.00116 -0.00041
Br12 -0.00028 -0.00100 0.00103
Ba1 0.00032 -0.00076 0.00019
Ba2 -0.00065 0.00094 0.00060
Eu1 0.01470 0.00919 -0.00296
Eu2 -0.00052 0.00172 0.00283

Br9 moved by -0.01500 -0.00003 -0.00004
Zn1 0.00084 0.00094 -0.00046
Zn2 -0.03017 0.02395 -0.02336
Br1 -0.00319 0.00257 -0.00068
Br2 -0.00042 0.00186 -0.00176
Br3 0.00050 0.00055 -0.00257
Br4 -0.00217 -0.00133 0.00019
Br5 0.00067 -0.00048 0.00024
Br6 -0.02285 0.00353 0.00246
Br7 -0.00014 -0.00045 -0.00401
Br8 -0.00053 -0.00006 -0.00003
Br9 0.07057 -0.02164 0.01872
Br10 -0.00167 0.00178 0.00310
Br11 0.00207 0.00311 -0.00123
Br12 -0.00064 -0.00096 0.00103
Ba1 -0.00012 -0.00023 0.00115
Ba2 -0.00042 -0.00103 0.00174
Eu1 -0.01249 -0.00890 0.00668
Eu2 0.00012 -0.00321 -0.00119

Br9 moved by 0.00022 0.01500 -0.00002
Zn1 0.00051 0.00048 -0.00056
Zn2 -0.02461 0.02462 -0.02093
Br1 -0.00167 0.00362 -0.00047
Br2 -0.00110 0.00101 -0.00148
Br3 -0.00061 0.00200 -0.00280
Br4 0.00087 0.00123 -0.00042
Br5 0.00073 -0.00017 0.00045
Br6 -0.00368 -0.00097 -0.00010
Br7 0.00052 -0.00072 0.00085
Br8 0.00001 -0.00057 -0.00167
Br9 0.02170 -0.06384 0.01925
Br10 -0.00225 0.00119 0.00318
Br11 -0.00112 0.02127 -0.00049
Br12 -0.00031 -0.00060 0.00083
Ba1 0.00066 0.00017 0.00120
Ba2 -0.00089 -0.00067 0.00205
Eu1 0.00766 0.00332 -0.00206
Eu2 0.00356 0.00862 0.00317

Br9 moved by -0.00022 -0.01500 0.00002
Zn1 0.00012 0.00190 -0.00004
Zn2 0.02498 -0.02636 0.01828
Br1 0.00099 -0.00183 -0.00155
Br2 0.00223 -0.00069 0.00351
Br3 0.00043 -0.00105 -0.00137
Br4 -0.00223 -0.00171 -0.00003
Br5 0.00104 -0.00060 0.00053
Br6 0.00110 0.00118 0.00013
Br7 -0.00063 0.00111 -0.00140
Br8 -0.00048 0.00000 -0.00056
Br9 -0.01951 0.06373 -0.02054
Br10 -0.00012 -0.00018 -0.00168
Br11 0.00317 -0.01969 -0.00112
Br12 -0.00060 -0.00135 0.00122
Ba1 -0.00046 -0.00118 0.00015
Ba2 -0.00018 0.00059 0.00029
Eu1 -0.00565 -0.00332 0.00595
Eu2 -0.00423 -0.01057 -0.00175

Br9 moved by 0.00361 0.00281 0.01429
Zn1 0.00034 0.00122 0.00100
Zn2 0.01780 -0.01613 0.01368
Br1 0.00023 0.00065 -0.00219
Br2 0.00336 -0.00290 0.00832
Br3 -0.00021 0.00011 -0.00098
Br4 0.00007 0.00009 0.00042
Br5 0.00092 -0.00035 0.00066
Br6 0.00634 -0.00185 -0.00281
Br7 0.00218 0.00134 0.00767
Br8 -0.00072 -0.00040 -0.00040
Br9 -0.02955 0.01220 -0.03815
Br10 -0.00346 0.00288 0.00645
Br11 0.00124 0.00034 -0.00250
Br12 -0.00039 -0.00107 0.00108
Ba1 0.00004 -0.00128 -0.00148
Ba2 -0.00039 0.00144 -0.00083
Eu1 -0.00001 -0.00123 0.00448
Eu2 0.00217 0.00494 0.00558

Br9 moved by -0.00361 -0.00281 -0.01429
Zn1 0.00028 0.00117 -0.00158
Zn2 -0.01816 0.01439 -0.01719
Br1 -0.00083 0.00105 0.00017
Br2 -0.00219 0.00314 -0.00612
Br3 0.00004 0.00082 -0.00316
Br4 -0.00143 -0.00058 -0.00084
Br5 0.00084 -0.00041 0.00031
Br6 -0.00890 0.00201 0.00280
Br7 -0.00238 -0.00102 -0.00854
Br8 0.00026 -0.00014 -0.00181
Br9 0.03281 -0.01247 0.03729
Br10 0.00100 -0.00176 -0.00475
Br11 0.00072 0.00163 0.00084
Br12 -0.00053 -0.00089 0.00096
Ba1 0.00013 0.00028 0.00281
Ba2 -0.00066 -0.00153 0.00315
Eu1 0.00159 0.00091 -0.00037
Eu2 -0.00264 -0.00658 -0.00396

Br10 moved by 0.01500 0.00003 0.00004
Zn1 0.03768 -0.03322 0.01588
Zn2 -0.00132 -0.00032 -0.00168
Br1 0.00126 -0.00145 0.00330
Br2 0.00398 -0.00237 0.00105
Br3 0.00099 0.00131 -0.00205
Br4 -0.00119 -0.00006 0.00052
Br5 0.01927 -0.00279 -0.00140
Br6 -0.00093 0.00023 -0.00002
Br7 0.00140 -0.00068 0.00046
Br8 -0.00059 -0.00141 -0.00401
Br9 0.00223 -0.00176 -0.00259
Br10 -0.07357 0.03870 -0.01015
Br11 0.00138 0.00105 -0.00101
Br12 -0.00046 -0.00298 0.00107
Ba1 0.00920 0.00335 -0.00444
Ba2 0.00010 0.00239 0.00312
Eu1 -0.00021 -0.00024 0.00171
Eu2 0.00074 0.00025 0.00023

Br10 moved by -0.01500 -0.00003 -0.00004
Zn1 -0.03849 0.03777 -0.01749
Zn2 0.00028 -0.00063 -0.00196
Br1 -0.00185 0.00319 -0.00535
Br2 -0.00276 0.00256 0.00102
Br3 -0.00117 -0.00041 -0.00208
Br4 -0.00017 -0.00042 -0.00094
Br5 -0.01764 0.00211 0.00237
Br6 -0.00157 -0.00007 0.00002
Br7 -0.00149 0.00105 -0.00104
Br8 0.00015 0.00084 0.00176
Br9 0.00123 0.00038 0.00189
Br10 0.07293 -0.03959 0.01227
Br11 0.00059 0.00082 -0.00065
Br12 -0.00043 0.00099 0.00095
Ba1 -0.00940 -0.00461 0.00613
Ba2 -0.00110 -0.00241 -0.00075
Eu1 0.00186 0.00000 0.00237
Eu2 -0.00100 -0.00158 0.00148

Br10 moved by 0.00022 0.01500 -0.00002
Zn1 -0.03527 0.03750 -0.01681
Zn2 -0.00024 -0.00138 -0.00215
Br1 -0.00277 0.00192 -0.00499
Br2 -0.00192 0.00343 0.00108
Br3 0.00103 0.00146 -0.00204
Br4 -0.00125 0.00058 -0.00074
Br5 -0.00070 -0.00052 0.00026
Br6 -0.00136 0.00027 0.00005
Br7 0.00030 -0.00057 -0.00093
Br8 -0.00135 -0.00102 0.00152
Br9 0.00049 0.00001 0.00221
Br10 0.03791 -0.06987 0.01147
Br11 0.00135 0.00166 -0.00120
Br12 -0.00284 0.01686 0.00295
Ba1 0.00260 0.00037 -0.00149
Ba2 0.00292 0.01053 0.00670
Eu1 0.00150 0.00055 0.00240
Eu2 -0.00045 -0.00179 0.00171

Br10 moved by -0.00022 -0.01500 0.00002
Zn1 0.03384 -0.03383 0.01527
Zn2 -0.00080 0.00044 -0.00149
Br1 0.00215 -0.00022 0.00296
Br2 0.00316 -0.00323 0.00098
Br3 -0.00120 -0.00054 -0.00209
Br4 -0.00010 -0.00107 0.00033
Br5 0.00250 -0.00029 0.00069
Br6 -0.00115 -0.00011 -0.00005
Br7 -0.00044 0.00096 0.00032
Br8 0.00089 0.00044 -0.00378
Br9 0.00299 -0.00137 -0.00293
Br10 -0.03848 0.06925 -0.00943
Br11 0.00063 0.00022 -0.00046
Br12 0.00184 -0.01867 -0.00090
Ba1 -0.00250 -0.00146 0.00289
Ba2 -0.00372 -0.01018 -0.00400
Eu1 0.00016 -0.00080 0.00166
Eu2 0.00018 0.00045 0.00001

Br10 moved by 0.00361 0.00281 0.01429
Zn1 0.01521 -0.01262 0.00818
Zn2 -0.00067 -0.00033 -0.00055
Br1 0.00384 -0.00282 0.00813
Br2 0.00136 -0.00025 0.00001
Br3 0.00049 0.00077 -0.00078
Br4 -0.00052 -0.00018 0.00136
Br5 0.00642 -0.00182 -0.00167
Br6 -0.00113 0.00003 0.00019
Br7 0.00071 -0.00040 0.00104
Br8 -0.00385 0.00322 0.00888
Br9 -0.00059 0.00150 0.00520
Br10 -0.02204 0.00643 -0.04088
Br11 0.00078 0.00085 -0.00052
Br12 -0.00018 0.00001 -0.00039
Ba1 -0.00294 -0.00181 0.00495
Ba2 0.00258 0.00825 0.00865
Eu1 -0.00007 -0.00118 -0.00054
Eu2 0.00055 0.00033 -0.00125

Br10 moved by -0.00361 -0.00281 -0.01429
Zn1 -0.01481 0.01541 -0.00859
Zn2 -0.00036 -0.00062 -0.00311
Br1 -0.00452 0.00462 -0.01032
Br2 -0.00023 0.00054 0.00204
Br3 -0.00066 0.00015 -0.00335
Br4 -0.00083 -0.00030 -0.00179
Br5 -0.00459 0.00103 0.00265
Br6 -0.00137 0.00012 -0.00019
Br7 -0.00080 0.00078 -0.00162
Br8 0.00326 -0.00368 -0.01085
Br9 0.00415 -0.00296 -0.00610
Br10 0.01965 -0.00621 0.04202
Br11 0.00119 0.00102 -0.00113
Br12 -0.00072 -0.00205 0.00243
Ba1 0.00310 0.00078 -0.00362
Ba2 -0.00340 -0.00787 -0.00605
Eu1 0.00174 0.00092 0.00461
Eu2 -0.00083 -0.00168 0.00297

Br11 moved by 0.01500 0.00003 0.00004
Zn1 -0.00082 0.00055 -0.00024
Zn2 0.01166 0.02016 0.00271
Br1 0.00867 0.00316 -0.00028
Br2 0.00034 0.00234 0.00479
Br3 -0.00036 0.00101 0.00037
Br4 0.00028 0.00023 -0.00019
Br5 0.00274 -0.00218 0.00348
Br6 0.00353 0.00420 -0.00155
Br7 -0.00054 -0.00044 0.00085
Br8 0.00001 -0.00084 -0.00259
Br9 0.00066 -0.00281 0.00062
Br10 -0.00079 0.00087 0.00037
Br11 -0.04308 -0.01010 -0.01131
Br12 0.00163 -0.00164 -0.00126
Ba1 -0.00017 0.00008 0.00025
Ba2 -0.00051 0.00009 0.00110
Eu1 0.00827 -0.00947 -0.00499
Eu2 0.00845 -0.00521 0.00787

Br11 moved by -0.01500 -0.00003 -0.00004
Zn1 0.00145 0.00184 -0.00036
Zn2 -0.01287 -0.02057 -0.00623
Br1 -0.00943 -0.00156 -0.00180
Br2 0.00076 -0.00207 -0.00277
Br3 0.00020 -0.00008 -0.00449
Br4 -0.00164 -0.00073 -0.00025
Br5 -0.00097 0.00138 -0.00247
Br6 -0.00598 -0.00398 0.00154
Br7 0.00043 0.00083 -0.00147
Br8 -0.00047 0.00029 0.00037
Br9 0.00286 0.00135 -0.00129
Br10 -0.00158 0.00016 0.00114
Br11 0.04585 0.01153 0.01014
Br12 -0.00259 -0.00029 0.00338
Ba1 0.00037 -0.00108 0.00109
Ba2 -0.00056 -0.00018 0.00123
Eu1 -0.00661 0.00899 0.00887
Eu2 -0.00924 0.00416 -0.00662

Br11 moved by 0.00022 0.01500 -0.00002
Zn1 0.00064 0.00172 0.00060
Zn2 0.02365 0.05372 0.01044
Br1 0.00209 0.00211 -0.00069
Br2 0.00340 0.00448 0.01066
Br3 0.00101 0.00016 0.00189
Br4 -0.00127 -0.00099 -0.00012
Br5 -0.00129 0.00108 -0.00254
Br6 0.00244 0.00429 -0.00081
Br7 0.00004 0.00050 -0.00062
Br8 -0.00045 0.00152 0.00139
Br9 -0.00051 0.01993 -0.00456
Br10 -0.00107 0.00124 0.00049
Br11 -0.01128 -0.10093 -0.02469
Br12 -0.00114 -0.00144 0.00185
Ba1 -0.00116 -0.00146 -0.00017
Ba2 -0.00028 0.00083 0.00086
Eu1 -0.00764 0.00619 0.00971
Eu2 -0.00719 0.00703 -0.00368

Br11 moved by -0.00022 -0.01500 0.00002
Zn1 -0.00001 0.00064 -0.00119
Zn2 -0.02275 -0.05073 -0.01288
Br1 -0.00272 -0.00037 -0.00135
Br2 -0.00223 -0.00416 -0.00851
Br3 -0.00118 0.00079 -0.00601
Br4 -0.00008 0.00052 -0.00031
Br5 0.00308 -0.00186 0.00356
Br6 -0.00490 -0.00410 0.00083
Br7 -0.00016 -0.00012 0.00002
Br8 -0.00001 -0.00211 -0.00366
Br9 0.00387 -0.02102 0.00374
Br10 -0.00131 -0.00021 0.00102
Br11 0.01112 0.09889 0.02232
Br12 0.00024 -0.00052 0.00020
Ba1 0.00136 0.00047 0.00150
Ba2 -0.00079 -0.00093 0.00148
Eu1 0.00966 -0.00683 -0.00606
Eu2 0.00677 -0.00837 0.00527

Br11 moved by 0.00361 0.00281 0.01429
Zn1 -0.00024 0.00169 0.00107
Zn2 0.01077 0.02224 0.00425
Br1 0.00295 0.00181 -0.00192
Br2 0.00400 0.00732 0.01390
Br3 0.00251 0.00299 0.00744
Br4 -0.00061 0.00001 0.00093
Br5 0.00395 -0.00310 0.00396
Br6 0.00082 0.00226 -0.00177
Br7 -0.00043 -0.00013 0.00094
Br8 -0.00031 0.00071 0.00064
Br9 0.00147 0.00289 -0.00272
Br10 -0.00124 0.00039 0.00102
Br11 -0.02181 -0.04300 -0.04569
Br12 -0.00206 -0.00056 0.00267
Ba1 -0.00122 -0.00067 -0.00243
Ba2 -0.00043 0.00062 -0.00229
Eu1 -0.00626 0.00862 0.01037
Eu2 0.00810 -0.00409 0.00962

Br11 moved by -0.00361 -0.00281 -0.01429
Zn1 0.00087 0.00070 -0.00164
Zn2 -0.01150 -0.02220 -0.00802
Br1 -0.00360 -0.00009 -0.00011
Br2 -0.00280 -0.00684 -0.01157
Br3 -0.00276 -0.00215 -0.01186
Br4 -0.00074 -0.00049 -0.00136
Br5 -0.00211 0.00224 -0.00292
Br6 -0.00336 -0.00212 0.00178
Br7 0.00031 0.00051 -0.00154
Br8 -0.00017 -0.00126 -0.00285
Br9 0.00203 -0.00437 0.00204
Br10 -0.00113 0.00065 0.00047
Br11 0.02365 0.04408 0.04447
Br12 0.00111 -0.00138 -0.00061
Ba1 0.00139 -0.00035 0.00376
Ba2 -0.00062 -0.00069 0.00460
Eu1 0.00821 -0.00922 -0.00647
Eu2 -0.00882 0.00300 -0.00817

Br12 moved by 0.01500 0.00003 0.00004
Zn1 0.00899 0.02003 0.00459
Zn2 -0.00164 -0.00102 -0.00210
Br1 -0.00047 0.00237 0.00153
Br2 0.00973 0.00153 0.00128
Br3 0.00043 0.00073 -0.00189
Br4 -0.00087 0.00005 0.00071
Br5 0.00611 0.00466 -0.00044
Br6 -0.00036 -0.00078 0.00154
Br7 0.00080 -0.00129 0.00012
Br8 -0.00100 -0.00077 -0.00118
Br9 0.00192 -0.00055 -0.00035
Br10 -0.00122 -0.00173 0.00148
Br11 0.00312 0.00020 -0.00291
Br12 -0.03698 -0.01404 -0.00963
Ba1 0.00414 -0.00557 -0.00308
Ba2 0.00668 -0.00371 0.00805
Eu1 0.00019 0.00042 0.00166
Eu2 0.00040 -0.00053 0.00063

Br12 moved by -0.01500 -0.00003 -0.00004
Zn1 -0.00807 -0.01788 -0.00525
Zn2 0.00060 0.00008 -0.00154
Br1 -0.00011 -0.00063 -0.00352
Br2 -0.00854 -0.00112 0.00082
Br3 -0.00061 0.00019 -0.00224
Br4 -0.00049 -0.00054 -0.00113
Br5 -0.00441 -0.00549 0.00141
Br6 -0.00214 0.00095 -0.00156
Br7 -0.00090 0.00164 -0.00072
Br8 0.00053 0.00022 -0.00105
Br9 0.00156 -0.00083 -0.00035
Br10 -0.00119 0.00285 0.00001
Br11 -0.00110 0.00165 0.00120
Br12 0.03539 0.01232 0.01135
Ba1 -0.00393 0.00465 0.00448
Ba2 -0.00743 0.00341 -0.00538
Eu1 0.00146 -0.00067 0.00240
Eu2 -0.00066 -0.00080 0.00108

Br12 moved by 0.00022 0.01500 -0.00002
Zn1 0.01970 0.06027 0.01426
Zn2 -0.00009 -0.00019 -0.00051
Br1 0.00177 0.00449 0.00611
Br2 0.00146 0.00121 0.00078
Br3 -0.00057 -0.00013 -0.00168
Br4 0.00012 -0.00065 0.00213
Br5 0.00560 0.00508 -0.00008
Br6 -0.00251 0.00117 -0.00194
Br7 -0.00158 0.00139 0.00002
Br8 0.00042 0.00097 -0.00160
Br9 0.00172 -0.00031 -0.00051
Br10 -0.00315 0.01820 -0.00113
Br11 0.00034 0.00048 -0.00016
Br12 -0.01301 -0.10064 -0.02146
Ba1 -0.00312 0.00228 0.00668
Ba2 -0.00678 0.00657 -0.00262
Eu1 0.00000 -0.00050 0.00106
Eu2 -0.00034 0.00031 0.00067

Br12 moved by -0.00022 -0.01500 0.00002
Zn1 -0.02082 -0.06253 -0.01641
Zn2 -0.00095 -0.00074 -0.00314
Br1 -0.00240 -0.00280 -0.00822
Br2 -0.00032 -0.00095 0.00128
Br3 0.00039 0.00104 -0.00245
Br4 -0.00147 0.00015 -0.00256
Br5 -0.00391 -0.00590 0.00103
Br6 -0.00001 -0.00101 0.00192
Br7 0.00142 -0.00098 -0.00063
Br8 -0.00087 -0.00151 -0.00061
Br9 0.00176 -0.00106 -0.00019
Br10 0.00090 -0.01731 0.00267
Br11 0.00162 0.00140 -0.00148
Br12 0.01388 0.10330 0.02477
Ba1 0.00315 -0.00302 -0.00507
Ba2 0.00586 -0.00669 0.00508
Eu1 0.00166 0.00024 0.00300
Eu2 0.00007 -0.00163 0.00103

Br12 moved by 0.00361 0.00281 0.01429
Zn1 0.01016 0.02768 0.00906
Zn2 -0.00104 0.00017 -0.00039
Br1 0.00249 0.00697 0.00946
Br2 0.00338 0.00097 -0.00063
Br3 0.00006 0.00051 -0.00067
Br4 0.00044 0.00026 0.00427
Br5 0.00359 0.00284 -0.00143
Br6 0.00074 -0.00167 0.00232
Br7 -0.00061 -0.00083 0.00112
Br8 -0.00032 -0.00039 0.00066
Br9 0.00178 -0.00077 -0.00028
Br10 -0.00152 0.00517 -0.00122
Br11 -0.00083 0.00149 0.00084
Br12 -0.02140 -0.04449 -0.03482
Ba1 -0.00295 0.00482 0.00758
Ba2 0.00627 -0.00264 0.00906
Eu1 -0.00053 -0.00022 -0.00128
Eu2 0.00024 0.00014 -0.00364

Br12 moved by -0.00361 -0.00281 -0.01429
Zn1 -0.00980 -0.02653 -0.00959
Zn2 0.00001 -0.00111 -0.00329
Br1 -0.00315 -0.00539 -0.01170
Br2 -0.00222 -0.00068 0.00269
Br3 -0.00024 0.00040 -0.00347
Br4 -0.00177 -0.00072 -0.00461
Br5 -0.00180 -0.00358 0.00241
Br6 -0.00330 0.00189 -0.00237
Br7 0.00048 0.00121 -0.00172
Br8 -0.00015 -0.00017 -0.00288
Br9 0.00170 -0.00061 -0.00041
Br10 -0.00087 -0.00404 0.00271
Br11 0.00284 0.00037 -0.00250
Br12 0.02056 0.04371 0.03659
Ba1 0.00299 -0.00557 -0.00608
Ba2 -0.00699 0.00235 -0.00649
Eu1 0.00221 -0.00003 0.00534
Eu2 -0.00053 -0.00149 0.00537

Ba1 moved by 0.01500 0.00003 0.00004
Zn1 -0.00853 0.00099 -0.00205
Zn2 -0.00088 -0.00035 0.00452
Br1 0.00026 0.00093 -0.00068
Br2 0.01416 0.00651 0.00804
Br3 0.00322 0.00218 -0.00308
Br4 0.00701 -0.00558 0.00671
Br5 0.00749 -0.00356 0.00290
Br6 -0.00029 0.00013 -0.00143
Br7 0.01285 -0.00781 -0.00841
Br8 0.00396 0.00709 0.00260
Br9 0.00195 -0.00013 -0.00057
Br10 0.00831 0.00305 -0.00539
Br11 0.00072 -0.00032 -0.00189
Br12 0.00359 -0.00423 -0.00251
Ba1 -0.06492 -0.00014 -0.00350
Ba2 0.00984 -0.00084 0.00168
Eu1 -0.00399 -0.00017 0.00513
Eu2 0.00520 0.00225 -0.00207

Ba1 moved by -0.01500 -0.00003 -0.00004
Zn1 0.00914 0.00142 0.00148
Zn2 -0.00018 -0.00061 -0.00824
Br1 -0.00087 0.00079 -0.00135
Br2 -0.01361 -0.00656 -0.00645
Br3 -0.00349 -0.00137 -0.00096
Br4 -0.00803 0.00483 -0.00676
Br5 -0.00579 0.00291 -0.00202
Br6 -0.00223 0.00002 0.00145
Br7 -0.01367 0.00865 0.00830
Br8 -0.00440 -0.00743 -0.00471
Br9 0.00152 -0.00125 -0.00013
Br10 -0.01029 -0.00175 0.00657
Br11 0.00125 0.00220 0.00024
Br12 -0.00448 0.00212 0.00446
Ba1 0.06584 -0.00100 0.00472
Ba2 -0.01092 0.00074 0.00064
Eu1 0.00566 -0.00010 -0.00107
Eu2 -0.00548 -0.00363 0.00383

Ba1 moved by 0.00022 0.01500 -0.00002
Zn1 0.00454 0.01183 -0.00401
Zn2 -0.00079 -0.00120 0.00228
Br1 -0.00091 -0.00012 0.00048
Br2 0.00702 0.00284 0.00309
Br3 0.00252 0.00466 -0.00428
Br4 -0.00501 0.00309 -0.00370
Br5 -0.00487 0.00544 -0.00451
Br6 -0.00108 0.00098 -0.00113
Br7 -0.00787 0.00655 0.00291
Br8 0.00820 0.01359 0.00817
Br9 0.00148 0.00000 -0.00124
Br10 0.00301 0.00146 -0.00193
Br11 0.00157 -0.00006 -0.00097
Br12 -0.00542 0.00154 0.00701
Ba1 -0.00042 -0.06076 -0.00677
Ba2 -0.00023 0.01027 0.00022
Eu1 -0.00130 0.00535 0.00290
Eu2 -0.00048 -0.00548 0.00148

Ba1 moved by -0.00022 -0.01500 0.00002
Zn1 -0.00385 -0.00944 0.00335
Zn2 -0.00026 0.00024 -0.00591
Br1 0.00029 0.00184 -0.00250
Br2 -0.00602 -0.00256 -0.00113
Br3 -0.00287 -0.00398 0.00037
Br4 0.00380 -0.00363 0.00340
Br5 0.00640 -0.00587 0.00518
Br6 -0.00143 -0.00082 0.00113
Br7 0.00752 -0.00610 -0.00340
Br8 -0.00820 -0.01338 -0.00983
Br9 0.00200 -0.00138 0.00054
Br10 -0.00525 -0.00032 0.00334
Br11 0.00040 0.00192 -0.00070
Br12 0.00472 -0.00381 -0.00529
Ba1 0.00036 0.05910 0.00795
Ba2 -0.00082 -0.01036 0.00210
Eu1 0.00297 -0.00558 0.00121
Eu2 0.00021 0.00415 0.00022

Ba1 moved by 0.00361 0.00281 0.01429
Zn1 -0.00124 0.00243 0.00527
Zn2 0.00053 -0.00042 0.00688
Br1 -0.00071 0.00084 -0.00544
Br2 0.01313 0.00505 0.00800
Br3 -0.00042 -0.00109 0.00121
Br4 0.00751 -0.00514 0.00826
Br5 0.00399 -0.00471 0.00579
Br6 -0.00034 0.00023 -0.00344
Br7 -0.00638 0.00282 0.00526
Br8 0.00646 0.01317 0.00840
Br9 0.00130 0.00007 -0.00270
Br10 -0.00324 -0.00073 0.00480
Br11 0.00065 -0.00034 -0.00395
Br12 -0.00399 0.00428 0.00789
Ba1 -0.01930 -0.01865 -0.05436
Ba2 0.00241 0.00257 -0.01222
Eu1 -0.00018 -0.00004 0.01132
Eu2 -0.00022 -0.00035 0.00903

Ba1 moved by -0.00361 -0.00281 -0.01429
Zn1 0.00190 -0.00005 -0.00585
Zn2 -0.00162 -0.00055 -0.01055
Br1 0.00010 0.00088 0.00340
Br2 -0.01265 -0.00505 -0.00628
Br3 0.00022 0.00196 -0.00531
Br4 -0.00846 0.00437 -0.00838
Br5 -0.00235 0.00415 -0.00493
Br6 -0.00217 -0.00007 0.00348
Br7 0.00613 -0.00240 -0.00587
Br8 -0.00660 -0.01303 -0.01033
Br9 0.00219 -0.00146 0.00200
Br10 0.00088 0.00180 -0.00328
Br11 0.00133 0.00222 0.00229
Br12 0.00325 -0.00652 -0.00600
Ba1 0.01948 0.01764 0.05564
Ba2 -0.00346 -0.00268 0.01456
Eu1 0.00184 -0.00019 -0.00726
Eu2 -0.00005 -0.00101 -0.00733

Ba2 moved by 0.01500 0.00003 0.00004
Zn1 0.01088 0.00572 0.00276
Zn2 0.00001 -0.00057 -0.00592
Br1 -0.00093 0.00048 -0.00121
Br2 0.00369 0.00680 -0.00131
Br3 0.00540 0.00405 0.00239
Br4 0.00300 -0.00264 -0.00164
Br5 0.00202 -0.00475 -0.00408
Br6 -0.00210 0.00016 0.00122
Br7 0.00438 -0.00849 0.00443
Br8 0.01127 0.00698 -0.00813
Br9 0.00162 -0.00104 -0.00011
Br10 -0.00063 0.00382 0.00308
Br11 0.00101 0.00119 -0.00080
Br12 0.00643 -0.00727 0.00731
Ba1 0.01046 -0.00033 0.00107
Ba2 -0.05780 -0.00053 -0.00114
Eu1 0.00597 -0.00278 -0.00159
Eu2 -0.00468 -0.00080 0.00364

Ba2 moved by -0.01500 -0.00003 -0.00004
Zn1 -0.01024 -0.00340 -0.00342
Zn2 -0.00104 -0.00037 0.00229
Br1 0.00032 0.00125 -0.00081
Br2 -0.00253 -0.00634 0.00325
Br3 -0.00528 -0.00293 -0.00623
Br4 -0.00443 0.00227 0.00132
Br5 0.00001 0.00378 0.00479
Br6 -0.00040 0.00001 -0.00123
Br7 -0.00448 0.00866 -0.00493
Br8 -0.01237 -0.00796 0.00635
Br9 0.00185 -0.00033 -0.00059
Br10 -0.00182 -0.00288 -0.00165
Br11 0.00096 0.00067 -0.00086
Br12 -0.00769 0.00556 -0.00561
Ba1 -0.01029 -0.00065 0.00026
Ba2 0.05728 0.00064 0.00333
Eu1 -0.00430 0.00255 0.00569
Eu2 0.00442 -0.00052 -0.00194

Ba2 moved by 0.00022 0.01500 -0.00002
Zn1 0.00029 -0.00770 0.00258
Zn2 -0.00115 0.00037 -0.00839
Br1 -0.00030 0.00169 -0.00310
Br2 0.00689 0.01234 -0.00508
Br3 0.00292 0.00304 0.00016
Br4 -0.00406 0.00525 0.00301
Br5 -0.00188 0.00394 0.00329
Br6 -0.00216 -0.00072 0.00150
Br7 -0.00876 0.01534 -0.01050
Br8 0.00657 0.00569 -0.00373
Br9 0.00272 -0.00134 0.00110
Br10 0.00106 0.01067 0.00644
Br11 0.00112 0.00183 -0.00033
Br12 -0.00399 0.00564 -0.00198
Ba1 -0.00056 0.00983 0.00162
Ba2 -0.00201 -0.06543 0.01258
Eu1 0.00150 -0.00513 0.00184
Eu2 0.00180 0.00468 -0.00103

Ba2 moved by -0.00022 -0.01500 0.00002
Zn1 0.00033 0.01012 -0.00315
Zn2 0.00012 -0.00131 0.00468
Br1 -0.00030 0.00003 0.00107
Br2 -0.00542 -0.01153 0.00670
Br3 -0.00298 -0.00206 -0.00419
Br4 0.00252 -0.00547 -0.00318
Br5 0.00378 -0.00476 -0.00241
Br6 -0.00035 0.00088 -0.00149
Br7 0.00915 -0.01580 0.01051
Br8 -0.00726 -0.00633 0.00163
Br9 0.00075 -0.00004 -0.00180
Br10 -0.00368 -0.01007 -0.00528
Br11 0.00086 0.00006 -0.00131
Br12 0.00294 -0.00754 0.00392
Ba1 0.00076 -0.01083 -0.00029
Ba2 0.00062 0.06582 -0.01040
Eu1 0.00017 0.00487 0.00220
Eu2 -0.00205 -0.00605 0.00278

Ba2 moved by 0.00361 0.00281 0.01429
Zn1 0.00424 0.00130 0.00795
Zn2 -0.00080 -0.00191 0.00178
Br1 -0.00089 0.00092 -0.00655
Br2 -0.00074 -0.00387 0.00405
Br3 0.00679 0.00448 0.00447
Br4 -0.00296 0.00427 0.00501
Br5 -0.00337 0.00246 0.00477
Br6 -0.00047 0.00038 -0.00178
Br7 0.00369 -0.00926 0.00616
Br8 -0.00302 -0.00051 0.00327
Br9 0.00135 -0.00005 -0.00204
Br10 0.00108 0.00810 0.00815
Br11 0.00095 0.00085 -0.00408
Br12 0.00678 -0.00491 0.00878
Ba1 0.00297 0.00056 -0.01240
Ba2 -0.01644 -0.00159 -0.04729
Eu1 0.00130 -0.00175 0.00999
Eu2 -0.00050 0.00053 0.00976

Ba2 moved by -0.00361 -0.00281 -0.01429
Zn1 -0.00369 0.00107 -0.00855
Zn2 -0.00021 0.00100 -0.00540
Br1 0.00029 0.00080 0.00449
Br2 0.00187 0.00417 -0.00196
Br3 -0.00646 -0.00325 -0.00819
Br4 0.00145 -0.00453 -0.00526
Br5 0.00530 -0.00330 -0.00386
Br6 -0.00203 -0.00022 0.00178
Br7 -0.00374 0.00941 -0.00674
Br8 0.00258 -0.00002 -0.00554
Br9 0.00212 -0.00133 0.00134
Br10 -0.00372 -0.00753 -0.00695
Br11 0.00100 0.00100 0.00246
Br12 -0.00805 0.00317 -0.00697
Ba1 -0.00278 -0.00154 0.01373
Ba2 0.01547 0.00147 0.04958
Eu1 0.00037 0.00147 -0.00593
Eu2 0.00021 -0.00183 -0.00805

Eu1 moved by 0.01500 0.00003 0.00004
Zn1 0.00044 0.00089 0.00673
Zn2 -0.01069 -0.00076 -0.00381
Br1 0.02091 0.00677 0.00750
Br2 0.00171 0.00054 0.00208
Br3 0.00863 -0.00308 0.00439
Br4 0.00245 0.00194 -0.00166
Br5 0.00233 -0.00042 -0.00054
Br6 0.00404 -0.00092 0.00012
Br7 -0.00110 0.00056 -0.00112
Br8 0.00205 -0.00474 -0.00768
Br9 0.01508 0.00550 -0.00573
Br10 -0.00222 0.00121 -0.00009
Br11 0.00844 -0.00769 -0.00845
Br12 -0.00109 -0.00181 -0.00010
Ba1 -0.00471 -0.00254 0.00125
Ba2 0.00457 0.00054 0.00025
Eu1 -0.06073 0.00250 0.00753
Eu2 0.00987 0.00151 -0.00065

Eu1 moved by -0.01500 -0.00003 -0.00004
Zn1 0.00022 0.00150 -0.00725
Zn2 0.00969 -0.00019 0.00016
Br1 -0.02037 -0.00462 -0.00887
Br2 -0.00059 -0.00024 -0.00002
Br3 -0.00928 0.00430 -0.00900
Br4 -0.00367 -0.00228 0.00109
Br5 -0.00056 -0.00035 0.00150
Br6 -0.00647 0.00095 -0.00005
Br7 0.00099 -0.00016 0.00053
Br8 -0.00259 0.00425 0.00553
Br9 -0.01212 -0.00739 0.00535
Br10 -0.00015 -0.00017 0.00157
Br11 -0.00645 0.00978 0.00697
Br12 0.00018 -0.00015 0.00214
Ba1 0.00493 0.00156 0.00009
Ba2 -0.00567 -0.00062 0.00205
Eu1 0.06208 -0.00335 -0.00416
Eu2 -0.01017 -0.00283 0.00238

Eu1 moved by 0.00022 0.01500 -0.00002
Zn1 0.00049 0.00067 0.00357
Zn2 0.00317 0.01171 -0.00562
Br1 0.00725 0.00316 0.00117
Br2 -0.00001 -0.00105 0.00212
Br3 -0.00439 0.00487 -0.00528
Br4 0.00225 0.00538 -0.00310
Br5 0.00074 0.00010 -0.00018
Br6 -0.00409 0.00136 -0.00139
Br7 -0.00025 -0.00109 -0.00095
Br8 -0.00505 0.01395 0.01875
Br9 0.01079 0.00246 -0.00436
Br10 -0.00132 0.00120 -0.00046
Br11 -0.00836 0.00768 0.00969
Br12 0.00008 -0.00136 0.00085
Ba1 -0.00002 0.00494 -0.00034
Ba2 -0.00310 -0.00499 0.00110
Eu1 0.00313 -0.05759 -0.01870
Eu2 -0.00137 0.00865 0.00316

Eu1 moved by -0.00022 -0.01500 0.00002
Zn1 0.00014 0.00172 -0.00418
Zn2 -0.00427 -0.01267 0.00204
Br1 -0.00779 -0.00148 -0.00315
Br2 0.00115 0.00134 -0.00007
Br3 0.00407 -0.00390 0.00103
Br4 -0.00338 -0.00557 0.00240
Br5 0.00101 -0.00087 0.00116
Br6 0.00182 -0.00160 0.00159
Br7 0.00014 0.00147 0.00036
Br8 0.00476 -0.01476 -0.02169
Br9 -0.00772 -0.00410 0.00388
Br10 -0.00105 -0.00016 0.00195
Br11 0.00994 -0.00536 -0.01085
Br12 -0.00099 -0.00058 0.00121
Ba1 0.00022 -0.00593 0.00165
Ba2 0.00204 0.00491 0.00124
Eu1 -0.00124 0.05764 0.02290
Eu2 0.00111 -0.01002 -0.00144

Eu1 moved by 0.00361 0.00281 0.01429
Zn1 0.00260 0.00145 0.00743
Zn2 -0.00119 0.00319 0.00285
Br1 0.01595 0.00497 0.00685
Br2 0.00020 0.00019 -0.00312
Br3 0.00800 -0.00239 0.00836
Br4 -0.00159 -0.00204 0.00581
Br5 0.00052 -0.00049 -0.00403
Br6 -0.00086 -0.00094 0.00308
Br7 -0.00024 -0.00048 0.00028
Br8 -0.00838 0.02231 0.03058
Br9 0.00215 -0.00228 0.00186
Br10 -0.00176 0.00116 -0.00224
Br11 -0.00574 0.00789 0.00796
Br12 -0.00085 -0.00217 -0.00231
Ba1 0.00187 0.00079 0.00900
Ba2 -0.00328 -0.00091 0.00978
Eu1 -0.00795 -0.03002 -0.07012
Eu2 0.00054 -0.00024 -0.01198

Eu1 moved by -0.00361 -0.00281 -0.01429
Zn1 -0.00190 0.00095 -0.00803
Zn2 0.00011 -0.00413 -0.00655
Br1 -0.01578 -0.00301 -0.00860
Br2 0.00094 0.00010 0.00523
Br3 -0.00865 0.00359 -0.01285
Br4 0.00027 0.00158 -0.00624
Br5 0.00122 -0.00029 0.00495
Br6 -0.00160 0.00101 -0.00305
Br7 0.00013 0.00088 -0.00090
Br8 0.00851 -0.02414 -0.03439
Br9 0.00140 0.00091 -0.00260
Br10 -0.00061 -0.00012 0.00374
Br11 0.00742 -0.00564 -0.00940
Br12 -0.00007 0.00021 0.00438
Ba1 -0.00166 -0.00182 -0.00769
Ba2 0.00221 0.00086 -0.00747
Eu1 0.00884 0.03015 0.07577
Eu2 -0.00081 -0.00108 0.01375

Eu2 moved by 0.01500 0.00003 0.00004
Zn1 0.00031 0.00149 -0.00454
Zn2 0.01160 0.00412 -0.00039
Br1 0.00455 0.01262 -0.00521
Br2 -0.00066 -0.00061 0.00082
Br3 0.00431 -0.00320 -0.00461
Br4 0.00735 0.00288 0.00538
Br5 -0.00060 -0.00006 0.00114
Br6 0.00269 -0.00713 -0.00488
Br7 0.00231 0.00446 -0.00649
Br8 -0.00143 -0.00024 -0.00172
Br9 0.00149 0.00335 0.00156
Br10 -0.00031 0.00019 0.00132
Br11 0.01013 -0.00633 0.00748
Br12 0.00007 -0.00119 0.00133
Ba1 0.00542 -0.00093 -0.00068
Ba2 -0.00507 0.00193 0.00158
Eu1 0.01085 -0.00150 0.00045
Eu2 -0.05302 -0.00984 0.00748

Eu2 moved by -0.01500 -0.00003 -0.00004
Zn1 0.00031 0.00090 0.00396
Zn2 -0.01265 -0.00501 -0.00321
Br1 -0.00511 -0.01106 0.00326
Br2 0.00179 0.00090 0.00123
Br3 -0.00435 0.00393 0.00030
Br4 -0.00917 -0.00364 -0.00624
Br5 0.00237 -0.00071 -0.00017
Br6 -0.00564 0.00769 0.00524
Br7 -0.00249 -0.00411 0.00593
Br8 0.00097 -0.00033 -0.00048
Br9 0.00213 -0.00451 -0.00216
Br10 -0.00206 0.00085 0.00018
Br11 -0.00757 0.00786 -0.00865
Br12 -0.00098 -0.00076 0.00072
Ba1 -0.00527 -0.00007 0.00198
Ba2 0.00404 -0.00205 0.00075
Eu1 -0.00921 0.00123 0.00362
Eu2 0.05288 0.00891 -0.00628

Eu2 moved by 0.00022 0.01500 -0.00002
Zn1 0.00007 0.00172 -0.00773
Zn2 -0.00153 -0.01009 0.00240
Br1 0.00951 0.02174 -0.01025
Br2 0.00083 0.00138 -0.00082
Br3 -0.00454 0.00807 0.00246
Br4 0.00304 0.00370 0.00227
Br5 -0.00076 -0.00116 0.00239
Br6 -0.00707 0.00717 0.00401
Br7 0.00464 0.01325 -0.01862
Br8 0.00018 -0.00182 -0.00052
Br9 0.00435 0.00921 0.00335
Br10 -0.00026 -0.00062 0.00180
Br11 -0.00352 0.00860 -0.00475
Br12 -0.00032 -0.00002 0.00166
Ba1 0.00313 -0.00537 0.00120
Ba2 -0.00076 0.00536 0.00137
Eu1 0.00314 0.00916 0.00010
Eu2 -0.01018 -0.07035 0.01968

Eu2 moved by -0.00022 -0.01500 0.00002
Zn1 0.00056 0.00067 0.00720
Zn2 0.00052 0.00910 -0.00605
Br1 -0.01073 -0.02098 0.00889
Br2 0.00030 -0.00108 0.00288
Br3 0.00463 -0.00748 -0.00693
Br4 -0.00454 -0.00425 -0.00282
Br5 0.00253 0.00039 -0.00143
Br6 0.00427 -0.00688 -0.00383
Br7 -0.00458 -0.01258 0.01730
Br8 -0.00064 0.00126 -0.00169
Br9 -0.00051 -0.01002 -0.00379
Br10 -0.00211 0.00166 -0.00032
Br11 0.00562 -0.00674 0.00318
Br12 -0.00060 -0.00195 0.00038
Ba1 -0.00293 0.00436 0.00015
Ba2 -0.00031 -0.00544 0.00094
Eu1 -0.00147 -0.00940 0.00398
Eu2 0.00996 0.06931 -0.01803

Eu2 moved by 0.00361 0.00281 0.01429
Zn1 -0.00050 -0.00086 0.00272
Zn2 0.00233 0.00074 0.00573
Br1 -0.00084 -0.00238 0.00168
Br2 0.00008 0.00034 -0.00418
Br3 -0.00316 0.00582 0.00642
Br4 0.00780 0.00350 0.00972
Br5 0.00141 0.00024 -0.00188
Br6 -0.00607 0.00366 0.00327
Br7 -0.00623 -0.01576 0.02288
Br8 -0.00060 0.00006 -0.00004
Br9 0.00413 0.00455 0.00465
Br10 -0.00139 0.00104 -0.00103
Br11 0.00936 -0.00380 0.00851
Br12 -0.00050 -0.00101 -0.00322
Ba1 -0.00090 -0.00085 0.00920
Ba2 0.00100 -0.00041 0.00988
Eu1 0.00224 0.00347 -0.01161
Eu2 -0.00818 0.00163 -0.06270

Eu2 moved by -0.00361 -0.00281 -0.01429
Zn1 0.00110 0.00320 -0.00338
Zn2 -0.00329 -0.00166 -0.00941
Br1 0.00024 0.00414 -0.00373
Br2 0.00104 -0.00004 0.00627
Br3 0.00318 -0.00514 -0.01075
Br4 -0.00983 -0.00434 -0.01065
Br5 0.00034 -0.00101 0.00286
Br6 0.00342 -0.00345 -0.00326
Br7 0.00644 0.01684 -0.02413
Br8 0.00014 -0.00062 -0.00219
Br9 -0.00042 -0.00556 -0.00523
Br10 -0.00097 0.00000 0.00254
Br11 -0.00691 0.00541 -0.00987
Br12 -0.00040 -0.00092 0.00523
Ba1 0.00108 -0.00013 -0.00789
Ba2 -0.00203 0.00030 -0.00758
Eu1 -0.00056 -0.00374 0.01574
Eu2 0.00741 -0.00328 0.06543
```

### The stretched cell

Its vectors, as rows in Å, are:

```
 7.5795   0.0038   0.0042
 0.1002   7.6297  -0.0035
 2.5800   2.0377  10.3450
```

It returned this stress in GPa, positive in tension:

```
 0.2808   0.0018  -0.0002
 0.0018   0.2814   0.0003
-0.0002   0.0003   0.2807
```

So its pressure is -0.2783 GPa from the relaxed cell's -0.0027, at a volume +1.20% from it. The largest force left on an atom is 2.2 meV/Å. Its displaced cells returned these forces in eV/Å, with the shifts in Å:

```
at rest
Zn1 0.00033 0.00123 -0.00018
Zn2 -0.00053 -0.00047 -0.00196
Br1 -0.00018 0.00072 -0.00115
Br2 0.00051 0.00019 0.00123
Br3 -0.00009 0.00041 -0.00206
Br4 -0.00069 -0.00020 -0.00026
Br5 0.00081 -0.00041 0.00043
Br6 -0.00118 0.00009 0.00003
Br7 -0.00009 0.00021 -0.00032
Br8 -0.00024 -0.00030 -0.00113
Br9 0.00164 -0.00059 -0.00036
Br10 -0.00108 0.00042 0.00074
Br11 0.00094 0.00090 -0.00075
Br12 -0.00040 -0.00094 0.00097
Ba1 0.00011 -0.00052 0.00069
Ba2 -0.00051 0.00000 0.00117
Eu1 0.00076 -0.00010 0.00205
Eu2 -0.00012 -0.00067 0.00086

Zn1 moved by 0.01500 0.00001 0.00001
Zn1 -0.11395 -0.00785 -0.00650
Zn2 0.00089 -0.00057 -0.00053
Br1 0.00174 0.00204 0.00089
Br2 -0.00055 0.00015 0.00136
Br3 0.00005 0.00049 -0.00220
Br4 -0.00083 -0.00023 -0.00042
Br5 0.06585 0.01967 -0.01629
Br6 -0.00094 -0.00033 -0.00038
Br7 -0.00067 -0.00059 0.00115
Br8 0.00044 -0.00079 -0.00214
Br9 0.00112 -0.00038 -0.00024
Br10 0.03669 -0.03447 0.01328
Br11 -0.00019 0.00120 -0.00105
Br12 0.00836 0.01893 0.00549
Ba1 -0.00883 0.00389 0.00054
Ba2 0.01011 -0.00025 0.00273
Eu1 0.00084 0.00005 0.00417
Eu2 -0.00011 -0.00097 0.00014

Zn1 moved by -0.01500 -0.00001 -0.00001
Zn1 0.11817 0.01395 0.00292
Zn2 -0.00193 -0.00035 -0.00337
Br1 -0.00203 -0.00054 -0.00270
Br2 0.00157 0.00021 0.00108
Br3 -0.00022 0.00033 -0.00193
Br4 -0.00057 -0.00016 -0.00011
Br5 -0.06899 -0.02225 0.01897
Br6 -0.00143 0.00051 0.00045
Br7 0.00050 0.00100 -0.00179
Br8 -0.00092 0.00019 -0.00012
Br9 0.00216 -0.00079 -0.00047
Br10 -0.03748 0.03340 -0.01090
Br11 0.00208 0.00058 -0.00044
Br12 -0.00943 -0.02078 -0.00357
Ba1 0.00908 -0.00492 0.00083
Ba2 -0.01111 0.00024 -0.00035
Eu1 0.00071 -0.00025 -0.00009
Eu2 -0.00016 -0.00038 0.00158

Zn1 moved by 0.00020 0.01500 -0.00001
Zn1 -0.01377 -0.10756 0.00401
Zn2 -0.00114 0.00107 -0.00343
Br1 0.00109 0.00256 0.00190
Br2 0.00058 -0.00082 0.00125
Br3 0.00008 0.00026 -0.00210
Br4 -0.00125 -0.00033 -0.00193
Br5 0.02353 0.00957 -0.00574
Br6 -0.00058 -0.00112 0.00042
Br7 0.00025 -0.00012 0.00032
Br8 -0.00046 0.00070 -0.00008
Br9 0.00190 -0.00129 -0.00025
Br10 -0.03403 0.03485 -0.01066
Br11 0.00034 0.00143 -0.00019
Br12 0.01894 0.06050 0.01356
Ba1 -0.00026 0.01014 -0.00010
Ba2 0.00423 -0.00910 0.00179
Eu1 0.00038 -0.00063 0.00247
Eu2 0.00018 -0.00013 -0.00125

Zn1 moved by -0.00020 -0.01500 0.00001
Zn1 0.01097 0.10651 -0.00729
Zn2 0.00007 -0.00201 -0.00048
Br1 -0.00147 -0.00110 -0.00370
Br2 0.00046 0.00118 0.00120
Br3 -0.00025 0.00056 -0.00203
Br4 -0.00015 -0.00006 0.00139
Br5 -0.02194 -0.01006 0.00657
Br6 -0.00176 0.00130 -0.00034
Br7 -0.00043 0.00053 -0.00095
Br8 -0.00002 -0.00130 -0.00218
Br9 0.00139 0.00011 -0.00046
Br10 0.03368 -0.03524 0.01298
Br11 0.00155 0.00038 -0.00132
Br12 -0.01807 -0.05794 -0.01006
Ba1 0.00049 -0.01119 0.00151
Ba2 -0.00525 0.00909 0.00055
Eu1 0.00116 0.00045 0.00163
Eu2 -0.00042 -0.00123 0.00296

Zn1 moved by 0.00357 0.00282 0.01430
Zn1 -0.03423 -0.01650 -0.08114
Zn2 0.00104 -0.00174 -0.00696
Br1 -0.00017 0.00492 0.05135
Br2 0.00003 0.00032 0.00315
Br3 0.00026 0.00051 -0.00504
Br4 -0.00219 0.00069 -0.00560
Br5 0.00301 0.00077 0.00150
Br6 -0.00216 -0.00014 0.00082
Br7 0.00045 0.00125 -0.00244
Br8 -0.00016 -0.00131 -0.00535
Br9 0.00170 -0.00090 0.00093
Br10 0.01653 -0.01598 0.00857
Br11 0.00063 0.00200 0.00038
Br12 0.01015 0.03021 0.00989
Ba1 -0.00369 -0.00087 0.00716
Ba2 0.00572 0.00086 0.00861
Eu1 0.00730 0.00351 0.00818
Eu2 -0.00421 -0.00762 0.00600

Zn1 moved by -0.00357 -0.00282 -0.01430
Zn1 0.03390 0.01795 0.08592
Zn2 -0.00210 0.00080 0.00308
Br1 -0.00021 -0.00353 -0.05837
Br2 0.00099 0.00005 -0.00071
Br3 -0.00043 0.00030 0.00092
Br4 0.00080 -0.00108 0.00508
Br5 -0.00075 -0.00139 -0.00076
Br6 -0.00018 0.00034 -0.00076
Br7 -0.00063 -0.00084 0.00182
Br8 -0.00034 0.00073 0.00307
Br9 0.00159 -0.00027 -0.00164
Br10 -0.01864 0.01663 -0.00728
Br11 0.00126 -0.00021 -0.00189
Br12 -0.01070 -0.03104 -0.00796
Ba1 0.00391 -0.00019 -0.00583
Ba2 -0.00666 -0.00084 -0.00628
Eu1 -0.00578 -0.00370 -0.00409
Eu2 0.00397 0.00628 -0.00430

Zn2 moved by 0.01500 0.00001 0.00001
Zn1 0.00173 0.00059 0.00123
Zn2 -0.09822 -0.01914 -0.00236
Br1 -0.00107 0.00053 -0.00107
Br2 0.00252 0.00085 0.00045
Br3 -0.00038 0.00094 -0.00280
Br4 -0.00068 0.00038 -0.00008
Br5 0.00116 -0.00084 0.00000
Br6 0.05255 0.01791 -0.01988
Br7 -0.00079 0.00013 -0.00126
Br8 0.00052 -0.00072 -0.00024
Br9 0.03054 -0.02407 0.01418
Br10 -0.00189 0.00072 0.00074
Br11 0.01330 0.02277 0.00333
Br12 -0.00150 -0.00050 0.00064
Ba1 -0.00030 -0.00082 0.00191
Ba2 0.00006 -0.00064 0.00093
Eu1 -0.00953 0.00379 0.00332
Eu2 0.01197 -0.00190 0.00097

Zn2 moved by -0.01500 -0.00001 -0.00001
Zn1 -0.00109 0.00184 -0.00160
Zn2 0.09444 0.01580 0.00222
Br1 0.00071 0.00092 -0.00122
Br2 -0.00152 -0.00052 0.00136
Br3 0.00021 -0.00013 -0.00133
Br4 -0.00071 -0.00077 -0.00044
Br5 0.00046 0.00001 0.00087
Br6 -0.05124 -0.01632 0.01796
Br7 0.00061 0.00028 0.00061
Br8 -0.00101 0.00013 -0.00202
Br9 -0.02829 0.02426 -0.01595
Br10 -0.00027 0.00012 0.00074
Br11 -0.01125 -0.02132 -0.00491
Br12 0.00070 -0.00135 0.00129
Ba1 0.00050 -0.00021 -0.00052
Ba2 -0.00105 0.00065 0.00142
Eu1 0.01103 -0.00399 0.00079
Eu2 -0.01221 0.00058 0.00074

Zn2 moved by 0.00020 0.01500 -0.00001
Zn1 0.00025 0.00277 -0.00177
Zn2 -0.01779 -0.08692 0.01360
Br1 -0.00066 -0.00010 -0.00152
Br2 0.00108 0.00199 -0.00051
Br3 -0.00090 -0.00010 -0.00418
Br4 -0.00041 -0.00034 -0.00044
Br5 0.00114 -0.00171 0.00078
Br6 0.01820 0.01069 -0.00783
Br7 -0.00010 0.00095 0.00126
Br8 -0.00019 -0.00091 -0.00121
Br9 -0.02277 0.02464 -0.01425
Br10 -0.00091 -0.00048 0.00100
Br11 0.01940 0.04891 0.00656
Br12 -0.00090 -0.00067 0.00169
Ba1 0.00017 -0.00126 0.00087
Ba2 -0.00060 0.00081 -0.00035
Eu1 0.00028 0.01212 0.00349
Eu2 0.00470 -0.01040 0.00277

Zn2 moved by -0.00020 -0.01500 0.00001
Zn1 0.00043 -0.00030 0.00140
Zn2 0.01962 0.08916 -0.01482
Br1 0.00029 0.00156 -0.00078
Br2 -0.00002 -0.00159 0.00235
Br3 0.00073 0.00093 0.00006
Br4 -0.00098 -0.00006 -0.00008
Br5 0.00045 0.00089 0.00006
Br6 -0.02048 -0.01076 0.00789
Br7 -0.00008 -0.00053 -0.00190
Br8 -0.00030 0.00031 -0.00106
Br9 0.02488 -0.02507 0.01269
Br10 -0.00125 0.00132 0.00047
Br11 -0.01928 -0.05083 -0.00927
Br12 0.00011 -0.00122 0.00025
Ba1 0.00004 0.00020 0.00050
Ba2 -0.00042 -0.00078 0.00270
Eu1 0.00122 -0.01232 0.00058
Eu2 -0.00495 0.00908 -0.00105

Zn2 moved by 0.00357 0.00282 0.01430
Zn1 0.00200 -0.00005 -0.00524
Zn2 -0.02808 -0.00732 -0.10804
Br1 -0.00056 0.00101 0.00100
Br2 -0.00042 0.00357 0.07052
Br3 -0.00113 0.00062 -0.00675
Br4 -0.00046 -0.00031 -0.00338
Br5 -0.00010 -0.00060 0.00141
Br6 -0.00848 -0.00176 0.00462
Br7 0.00004 0.00077 -0.00384
Br8 0.00076 -0.00114 -0.00404
Br9 0.02386 -0.01929 0.01384
Br10 -0.00110 0.00001 0.00202
Br11 0.01166 0.02617 0.00499
Br12 -0.00101 0.00054 0.00220
Ba1 0.00602 0.00313 0.00757
Ba2 -0.00428 -0.00606 0.00674
Eu1 -0.00363 -0.00044 0.00861
Eu2 0.00492 0.00114 0.00773

Zn2 moved by -0.00357 -0.00282 -0.01430
Zn1 -0.00134 0.00252 0.00485
Zn2 0.02853 0.00685 0.09830
Br1 0.00021 0.00044 -0.00329
Br2 0.00126 -0.00333 -0.06256
Br3 0.00096 0.00020 0.00262
Br4 -0.00093 -0.00008 0.00286
Br5 0.00171 -0.00023 -0.00054
Br6 0.00564 0.00179 -0.00428
Br7 -0.00021 -0.00036 0.00319
Br8 -0.00125 0.00054 0.00177
Br9 -0.02110 0.01877 -0.01466
Br10 -0.00105 0.00082 -0.00055
Br11 -0.01003 -0.02519 -0.00641
Br12 0.00021 -0.00241 -0.00026
Ba1 -0.00581 -0.00417 -0.00617
Ba2 0.00327 0.00607 -0.00438
Eu1 0.00514 0.00024 -0.00449
Eu2 -0.00519 -0.00248 -0.00599

Br1 moved by 0.01500 0.00001 0.00001
Zn1 0.00220 0.00248 -0.00098
Zn2 -0.00142 -0.00095 -0.00206
Br1 -0.04146 -0.01993 -0.00813
Br2 0.00063 0.00026 0.00132
Br3 0.00123 -0.00032 -0.00214
Br4 -0.00082 -0.00118 0.00290
Br5 0.00453 0.00093 -0.00574
Br6 -0.00034 0.00291 -0.00007
Br7 0.00036 0.00113 -0.00213
Br8 -0.00071 0.00034 -0.00003
Br9 0.00386 -0.00135 -0.00030
Br10 0.00043 -0.00204 0.00511
Br11 0.00974 0.00271 -0.00017
Br12 -0.00058 0.00115 0.00362
Ba1 0.00070 -0.00112 0.00024
Ba2 -0.00115 0.00000 0.00071
Eu1 0.01816 0.00633 0.01069
Eu2 0.00465 0.00864 -0.00283

Br1 moved by -0.01500 -0.00001 -0.00001
Zn1 -0.00157 -0.00003 0.00035
Zn2 0.00036 -0.00002 -0.00188
Br1 0.04187 0.02159 0.00686
Br2 0.00039 0.00012 0.00115
Br3 -0.00141 0.00115 -0.00201
Br4 -0.00057 0.00079 -0.00345
Br5 -0.00290 -0.00175 0.00665
Br6 -0.00197 -0.00274 0.00014
Br7 -0.00053 -0.00072 0.00148
Br8 0.00023 -0.00095 -0.00226
Br9 -0.00053 0.00012 -0.00040
Br10 -0.00261 0.00287 -0.00365
Br11 -0.00771 -0.00077 -0.00131
Br12 -0.00024 -0.00305 -0.00172
Ba1 -0.00048 0.00009 0.00117
Ba2 0.00014 0.00002 0.00166
Eu1 -0.01753 -0.00693 -0.00720
Eu2 -0.00492 -0.00979 0.00443

Br1 moved by 0.00020 0.01500 -0.00001
Zn1 0.00164 0.00303 0.00339
Zn2 -0.00072 -0.00130 -0.00146
Br1 -0.02173 -0.03982 0.00839
Br2 0.00057 0.00030 0.00108
Br3 0.00055 -0.00040 -0.00179
Br4 -0.00142 -0.00045 -0.00276
Br5 0.00291 -0.00113 -0.00233
Br6 0.00034 0.01076 -0.00046
Br7 0.00014 0.00161 -0.00281
Br8 -0.00032 -0.00008 -0.00081
Br9 0.00067 0.00151 -0.00062
Br10 -0.00335 0.00150 -0.00271
Br11 0.00310 0.00190 -0.00062
Br12 0.00108 0.00248 0.00620
Ba1 0.00016 -0.00152 0.00089
Ba2 -0.00089 0.00086 0.00122
Eu1 0.00620 0.00234 0.00434
Eu2 0.01109 0.01841 -0.00915

Br1 moved by -0.00020 -0.01500 0.00001
Zn1 -0.00099 -0.00063 -0.00405
Zn2 -0.00031 0.00037 -0.00248
Br1 0.02085 0.04066 -0.00965
Br2 0.00045 0.00008 0.00138
Br3 -0.00072 0.00122 -0.00234
Br4 0.00002 0.00006 0.00221
Br5 -0.00126 0.00034 0.00314
Br6 -0.00282 -0.01078 0.00052
Br7 -0.00031 -0.00117 0.00212
Br8 -0.00017 -0.00052 -0.00146
Br9 0.00266 -0.00272 -0.00009
Br10 0.00119 -0.00063 0.00416
Br11 -0.00120 -0.00012 -0.00088
Br12 -0.00186 -0.00434 -0.00421
Ba1 0.00006 0.00047 0.00051
Ba2 -0.00012 -0.00084 0.00115
Eu1 -0.00470 -0.00249 -0.00028
Eu2 -0.01076 -0.01897 0.01025

Br1 moved by 0.00357 0.00282 0.01430
Zn1 0.00269 0.00455 0.05665
Zn2 -0.00071 -0.00108 0.00033
Br1 -0.02070 -0.00305 -0.10373
Br2 0.00070 0.00010 0.00049
Br3 -0.00017 -0.00047 0.00033
Br4 0.00292 -0.00440 0.01275
Br5 -0.00601 -0.00271 0.00888
Br6 0.00001 0.00277 -0.00161
Br7 -0.00042 -0.00055 0.00190
Br8 -0.00057 0.00073 0.00113
Br9 0.00169 0.00013 -0.00151
Br10 0.00291 -0.00378 0.00988
Br11 0.00395 0.00166 -0.00180
Br12 0.00230 0.00691 0.01127
Ba1 0.00061 0.00057 -0.00421
Ba2 -0.00094 -0.00181 -0.00404
Eu1 0.01251 0.00356 0.00969
Eu2 -0.00074 -0.00316 0.00361

Br1 moved by -0.00357 -0.00282 -0.01430
Zn1 -0.00204 -0.00207 -0.05225
Zn2 -0.00035 0.00015 -0.00422
Br1 0.02107 0.00454 0.09678
Br2 0.00032 0.00027 0.00195
Br3 0.00000 0.00130 -0.00446
Br4 -0.00442 0.00416 -0.01360
Br5 0.00754 0.00185 -0.00792
Br6 -0.00234 -0.00260 0.00169
Br7 0.00024 0.00094 -0.00250
Br8 0.00008 -0.00133 -0.00340
Br9 0.00159 -0.00131 0.00081
Br10 -0.00498 0.00452 -0.00824
Br11 -0.00203 0.00013 0.00028
Br12 -0.00303 -0.00860 -0.00913
Ba1 -0.00036 -0.00162 0.00559
Ba2 -0.00010 0.00183 0.00640
Eu1 -0.01166 -0.00400 -0.00588
Eu2 0.00049 0.00181 -0.00189

Br2 moved by 0.01500 0.00001 0.00001
Zn1 -0.00073 0.00132 -0.00042
Zn2 0.00148 0.00005 -0.00321
Br1 -0.00005 0.00078 -0.00100
Br2 -0.03204 -0.01501 -0.00519
Br3 -0.00030 0.00007 -0.00120
Br4 -0.00010 -0.00072 0.00002
Br5 0.00164 0.00158 0.00027
Br6 0.00189 0.00120 -0.00458
Br7 -0.00080 0.00092 -0.00028
Br8 0.00068 0.00125 -0.00085
Br9 0.00259 -0.00227 0.00265
Br10 0.00158 -0.00140 0.00109
Br11 0.00075 0.00367 0.00230
Br12 0.00839 -0.00046 0.00138
Ba1 0.01220 0.00513 0.00852
Ba2 0.00223 0.00496 -0.00156
Eu1 0.00194 -0.00069 0.00147
Eu2 -0.00135 -0.00040 0.00059

Br2 moved by -0.01500 -0.00001 -0.00001
Zn1 0.00139 0.00117 0.00008
Zn2 -0.00255 -0.00100 -0.00032
Br1 -0.00030 0.00066 -0.00131
Br2 0.03273 0.01516 0.00670
Br3 0.00013 0.00074 -0.00289
Br4 -0.00129 0.00033 -0.00053
Br5 -0.00006 -0.00239 0.00059
Br6 -0.00426 -0.00102 0.00464
Br7 0.00061 -0.00051 -0.00035
Br8 -0.00116 -0.00182 -0.00140
Br9 0.00071 0.00110 -0.00334
Br10 -0.00380 0.00231 0.00038
Br11 0.00118 -0.00183 -0.00376
Br12 -0.00925 -0.00154 0.00055
Ba1 -0.01154 -0.00588 -0.00672
Ba2 -0.00324 -0.00504 0.00398
Eu1 -0.00040 0.00050 0.00260
Eu2 0.00110 -0.00095 0.00111

Br2 moved by 0.00020 0.01500 -0.00001
Zn1 0.00027 0.00023 0.00017
Zn2 0.00018 0.00133 0.00129
Br1 -0.00010 0.00084 -0.00128
Br2 -0.01487 -0.03169 0.00116
Br3 -0.00032 0.00028 -0.00243
Br4 -0.00025 -0.00071 -0.00029
Br5 0.00199 0.00880 0.00023
Br6 0.00064 -0.00049 -0.00210
Br7 -0.00068 0.00137 -0.00007
Br8 0.00097 0.00082 -0.00147
Br9 -0.00005 0.00025 -0.00322
Br10 -0.00284 0.00309 0.00041
Br11 0.00305 0.00498 0.00504
Br12 0.00094 0.00002 0.00124
Ba1 0.00601 0.00203 0.00362
Ba2 0.00482 0.00959 -0.00548
Eu1 0.00115 -0.00132 0.00221
Eu2 -0.00089 0.00057 0.00098

Br2 moved by -0.00020 -0.01500 0.00001
Zn1 0.00036 0.00222 -0.00052
Zn2 -0.00124 -0.00225 -0.00480
Br1 -0.00025 0.00061 -0.00103
Br2 0.01612 0.03227 0.00042
Br3 0.00016 0.00053 -0.00167
Br4 -0.00114 0.00032 -0.00022
Br5 -0.00025 -0.00949 0.00063
Br6 -0.00302 0.00066 0.00221
Br7 0.00050 -0.00096 -0.00054
Br8 -0.00148 -0.00143 -0.00078
Br9 0.00334 -0.00143 0.00253
Br10 0.00061 -0.00220 0.00106
Br11 -0.00117 -0.00317 -0.00660
Br12 -0.00174 -0.00186 0.00070
Ba1 -0.00572 -0.00309 -0.00217
Ba2 -0.00611 -0.00995 0.00821
Eu1 0.00038 0.00113 0.00186
Eu2 0.00064 -0.00193 0.00072

Br2 moved by 0.00357 0.00282 0.01430
Zn1 0.00020 0.00107 0.00170
Zn2 -0.00028 -0.00124 0.06242
Br1 -0.00005 0.00061 -0.00185
Br2 -0.01597 -0.00914 -0.10042
Br3 0.00113 -0.00046 0.00447
Br4 -0.00040 -0.00050 0.00189
Br5 0.00135 0.00113 -0.00117
Br6 -0.00625 -0.00125 0.00713
Br7 -0.00052 0.00119 0.00336
Br8 -0.00043 0.00122 0.00145
Br9 0.00417 -0.00326 0.00678
Br10 -0.00082 0.00060 -0.00024
Br11 0.00477 0.01101 0.01082
Br12 0.00209 -0.00097 -0.00057
Ba1 0.00999 0.00282 0.00773
Ba2 -0.00036 -0.00126 0.00331
Eu1 0.00215 0.00059 -0.00274
Eu2 -0.00076 -0.00217 -0.00406

Br2 moved by -0.00357 -0.00282 -0.01430
Zn1 0.00046 0.00137 -0.00209
Zn2 -0.00055 0.00050 -0.07188
Br1 -0.00030 0.00084 -0.00044
Br2 0.01629 0.00921 0.10835
Br3 -0.00128 0.00124 -0.00847
Br4 -0.00098 0.00009 -0.00240
Br5 0.00025 -0.00194 0.00203
Br6 0.00395 0.00145 -0.00713
Br7 0.00033 -0.00073 -0.00395
Br8 -0.00004 -0.00179 -0.00371
Br9 -0.00093 0.00214 -0.00761
Br10 -0.00132 0.00024 0.00171
Br11 -0.00296 -0.00943 -0.01256
Br12 -0.00290 -0.00089 0.00251
Ba1 -0.00921 -0.00360 -0.00603
Ba2 -0.00067 0.00124 -0.00093
Eu1 -0.00064 -0.00077 0.00684
Eu2 0.00052 0.00082 0.00577

Br3 moved by 0.01500 0.00001 0.00001
Zn1 0.00047 0.00139 0.00011
Zn2 -0.00082 -0.00128 -0.00282
Br1 0.00114 0.00134 -0.00168
Br2 0.00030 -0.00005 0.00260
Br3 -0.04034 0.00677 -0.01204
Br4 0.01463 -0.00052 0.00006
Br5 0.00040 -0.00007 0.00033
Br6 -0.00006 -0.00104 0.00020
Br7 -0.00055 -0.00074 0.00008
Br8 0.00247 -0.00223 -0.00214
Br9 0.00105 -0.00109 -0.00025
Br10 -0.00002 0.00147 0.00086
Br11 0.00062 0.00202 0.00186
Br12 0.00014 -0.00142 0.00110
Ba1 0.00329 0.00174 -0.00076
Ba2 0.00413 0.00250 0.00549
Eu1 0.00936 -0.00426 0.00893
Eu2 0.00380 -0.00455 -0.00193

Br3 moved by -0.01500 -0.00001 -0.00001
Zn1 0.00019 0.00107 -0.00048
Zn2 -0.00022 0.00034 -0.00110
Br1 -0.00150 0.00011 -0.00061
Br2 0.00073 0.00042 -0.00014
Br3 0.03997 -0.00580 0.00766
Br4 -0.01602 0.00023 -0.00058
Br5 0.00121 -0.00074 0.00054
Br6 -0.00228 0.00121 -0.00013
Br7 0.00041 0.00113 -0.00071
Br8 -0.00293 0.00158 -0.00014
Br9 0.00224 -0.00008 -0.00046
Br10 -0.00214 -0.00065 0.00061
Br11 0.00124 -0.00024 -0.00339
Br12 -0.00094 -0.00045 0.00085
Ba1 -0.00298 -0.00266 0.00203
Ba2 -0.00542 -0.00268 -0.00343
Eu1 -0.00737 0.00377 -0.00436
Eu2 -0.00418 0.00341 0.00384

Br3 moved by 0.00020 0.01500 -0.00001
Zn1 0.00041 0.00108 -0.00005
Zn2 0.00001 -0.00100 -0.00178
Br1 -0.00089 -0.00006 -0.00175
Br2 0.00017 0.00006 0.00046
Br3 0.00577 -0.03272 -0.00393
Br4 -0.00014 -0.00128 -0.00032
Br5 0.00059 0.00007 0.00041
Br6 -0.00248 0.00104 0.00038
Br7 -0.00263 0.01245 -0.00220
Br8 -0.00219 0.00254 -0.00042
Br9 0.00155 0.00088 -0.00096
Br10 -0.00023 0.00141 0.00066
Br11 0.00151 0.00058 0.00190
Br12 -0.00012 -0.00152 0.00107
Ba1 0.00164 0.00337 -0.00181
Ba2 0.00264 0.00242 0.00362
Eu1 -0.00242 0.00421 -0.00055
Eu2 -0.00319 0.00647 0.00527

Br3 moved by -0.00020 -0.01500 0.00001
Zn1 0.00025 0.00138 -0.00030
Zn2 -0.00106 0.00007 -0.00214
Br1 0.00055 0.00152 -0.00056
Br2 0.00085 0.00031 0.00200
Br3 -0.00579 0.03304 -0.00024
Br4 -0.00125 0.00086 -0.00020
Br5 0.00103 -0.00088 0.00045
Br6 0.00011 -0.00084 -0.00031
Br7 0.00235 -0.01190 0.00150
Br8 0.00175 -0.00317 -0.00185
Br9 0.00174 -0.00207 0.00026
Br10 -0.00192 -0.00056 0.00081
Br11 0.00037 0.00119 -0.00342
Br12 -0.00068 -0.00034 0.00087
Ba1 -0.00126 -0.00418 0.00297
Ba2 -0.00376 -0.00247 -0.00136
Eu1 0.00406 -0.00445 0.00475
Eu2 0.00267 -0.00750 -0.00323

Br3 moved by 0.00357 0.00282 0.01430
Zn1 0.00025 0.00121 -0.00302
Zn2 -0.00119 -0.00278 -0.00622
Br1 -0.00007 0.00099 0.00097
Br2 0.00119 -0.00025 0.00770
Br3 -0.01774 -0.00583 -0.03903
Br4 0.00359 -0.00058 -0.00291
Br5 0.00041 -0.00043 0.00163
Br6 -0.00203 -0.00015 0.00124
Br7 -0.00006 0.00175 -0.00258
Br8 -0.00027 -0.00019 -0.00325
Br9 0.00194 -0.00108 0.00060
Br10 -0.00065 0.00087 0.00201
Br11 0.00337 0.00500 0.00878
Br12 -0.00005 -0.00079 0.00228
Ba1 0.00041 -0.00095 0.00347
Ba2 0.00454 0.00274 0.00709
Eu1 0.00809 -0.00317 0.01241
Eu2 -0.00172 0.00363 0.00884

Br3 moved by -0.00357 -0.00282 -0.01430
Zn1 0.00040 0.00125 0.00267
Zn2 0.00014 0.00182 0.00235
Br1 -0.00029 0.00046 -0.00327
Br2 -0.00018 0.00066 -0.00534
Br3 0.01771 0.00686 0.03453
Br4 -0.00498 0.00018 0.00239
Br5 0.00122 -0.00040 -0.00076
Br6 -0.00031 0.00033 -0.00118
Br7 -0.00010 -0.00141 0.00198
Br8 -0.00025 -0.00040 0.00101
Br9 0.00134 -0.00009 -0.00132
Br10 -0.00152 -0.00005 -0.00054
Br11 -0.00142 -0.00311 -0.01001
Br12 -0.00075 -0.00107 -0.00034
Ba1 -0.00016 -0.00003 -0.00218
Ba2 -0.00600 -0.00299 -0.00514
Eu1 -0.00606 0.00266 -0.00795
Eu2 0.00124 -0.00468 -0.00688

Br4 moved by 0.01500 0.00001 0.00001
Zn1 0.00019 0.00068 -0.00160
Zn2 -0.00051 -0.00019 -0.00177
Br1 -0.00032 0.00001 0.00286
Br2 0.00110 0.00062 0.00130
Br3 0.01523 0.00071 -0.00146
Br4 -0.04102 -0.00235 -0.01307
Br5 0.00153 -0.00153 0.00108
Br6 -0.00172 0.00033 -0.00009
Br7 0.00254 0.00176 -0.00127
Br8 -0.00068 0.00077 -0.00069
Br9 0.00315 0.00093 -0.00026
Br10 -0.00158 -0.00012 0.00111
Br11 0.00192 0.00029 -0.00081
Br12 -0.00059 -0.00012 0.00206
Ba1 0.00633 -0.00412 0.00661
Ba2 0.00302 -0.00288 -0.00100
Eu1 0.00366 0.00232 0.00007
Eu2 0.00776 0.00288 0.00694

Br4 moved by -0.01500 -0.00001 -0.00001
Zn1 0.00045 0.00178 0.00125
Zn2 -0.00055 -0.00076 -0.00214
Br1 -0.00006 0.00145 -0.00519
Br2 -0.00008 -0.00025 0.00115
Br3 -0.01541 0.00001 -0.00266
Br4 0.03948 0.00177 0.01240
Br5 0.00008 0.00073 -0.00021
Br6 -0.00062 -0.00015 0.00015
Br7 -0.00269 -0.00130 0.00062
Br8 0.00023 -0.00136 -0.00157
Br9 0.00015 -0.00209 -0.00045
Br10 -0.00058 0.00096 0.00036
Br11 -0.00003 0.00151 -0.00070
Br12 -0.00019 -0.00174 -0.00010
Ba1 -0.00640 0.00331 -0.00558
Ba2 -0.00395 0.00277 0.00324
Eu1 -0.00226 -0.00270 0.00420
Eu2 -0.00756 -0.00395 -0.00478

Br4 moved by 0.00020 0.01500 -0.00001
Zn1 0.00029 0.00108 0.00077
Zn2 0.00005 -0.00061 -0.00219
Br1 -0.00116 0.00048 -0.00531
Br2 -0.00001 -0.00032 0.00115
Br3 -0.00026 -0.00064 -0.00215
Br4 -0.00321 -0.03279 0.00229
Br5 0.00019 0.00041 0.00032
Br6 -0.00174 0.00126 0.00094
Br7 0.00158 0.00294 -0.00114
Br8 0.00221 0.01188 0.00042
Br9 0.00273 0.00088 -0.00058
Br10 -0.00091 0.00121 0.00061
Br11 0.00145 0.00013 -0.00048
Br12 -0.00010 -0.00132 0.00152
Ba1 -0.00431 0.00256 -0.00293
Ba2 -0.00236 0.00453 0.00446
Eu1 0.00260 0.00493 -0.00099
Eu2 0.00297 0.00334 0.00328

Br4 moved by -0.00020 -0.01500 0.00001
Zn1 0.00036 0.00137 -0.00112
Zn2 -0.00110 -0.00033 -0.00172
Br1 0.00081 0.00099 0.00299
Br2 0.00102 0.00069 0.00131
Br3 0.00008 0.00149 -0.00197
Br4 0.00193 0.03285 -0.00280
Br5 0.00144 -0.00124 0.00055
Br6 -0.00061 -0.00107 -0.00086
Br7 -0.00171 -0.00250 0.00050
Br8 -0.00280 -0.01259 -0.00274
Br9 0.00055 -0.00207 -0.00014
Br10 -0.00125 -0.00037 0.00086
Br11 0.00044 0.00167 -0.00103
Br12 -0.00068 -0.00054 0.00043
Ba1 0.00442 -0.00356 0.00420
Ba2 0.00152 -0.00476 -0.00236
Eu1 -0.00130 -0.00540 0.00537
Eu2 -0.00309 -0.00464 -0.00145

Br4 moved by 0.00357 0.00282 0.01430
Zn1 0.00015 -0.00051 -0.00534
Zn2 -0.00024 -0.00060 -0.00508
Br1 0.00267 -0.00195 0.01206
Br2 0.00082 0.00016 0.00332
Br3 0.00379 0.00024 -0.00465
Br4 -0.02301 -0.00436 -0.03897
Br5 0.00014 -0.00107 0.00234
Br6 -0.00185 0.00102 0.00162
Br7 0.00070 0.00119 -0.00265
Br8 0.00066 0.00259 -0.00286
Br9 0.00183 -0.00013 0.00040
Br10 -0.00048 -0.00007 0.00228
Br11 0.00131 0.00072 0.00036
Br12 0.00053 0.00149 0.00514
Ba1 0.00579 -0.00344 0.00770
Ba2 -0.00097 0.00241 0.00561
Eu1 0.00057 -0.00093 0.00771
Eu2 0.00760 0.00325 0.01102

Br4 moved by -0.00357 -0.00282 -0.01430
Zn1 0.00051 0.00297 0.00496
Zn2 -0.00081 -0.00034 0.00117
Br1 -0.00294 0.00329 -0.01407
Br2 0.00020 0.00021 -0.00086
Br3 -0.00396 0.00060 0.00053
Br4 0.02113 0.00378 0.03806
Br5 0.00147 0.00026 -0.00147
Br6 -0.00050 -0.00081 -0.00153
Br7 -0.00090 -0.00079 0.00203
Br8 -0.00114 -0.00319 0.00064
Br9 0.00147 -0.00101 -0.00111
Br10 -0.00167 0.00091 -0.00079
Br11 0.00058 0.00108 -0.00187
Br12 -0.00134 -0.00340 -0.00329
Ba1 -0.00591 0.00266 -0.00661
Ba2 0.00010 -0.00261 -0.00346
Eu1 0.00088 0.00062 -0.00352
Eu2 -0.00717 -0.00424 -0.00879

Br5 moved by 0.01500 0.00001 0.00001
Zn1 0.07015 0.02402 -0.02026
Zn2 -0.00018 -0.00013 -0.00306
Br1 0.00355 0.00277 -0.00962
Br2 0.00138 0.00130 0.00137
Br3 -0.00049 0.00020 -0.00234
Br4 0.00002 -0.00083 -0.00100
Br5 -0.10756 -0.01936 0.03019
Br6 -0.00159 0.00000 0.00008
Br7 0.00059 0.00219 -0.00471
Br8 0.00076 0.00041 -0.00044
Br9 0.00183 -0.00074 -0.00035
Br10 0.01709 -0.00177 0.00227
Br11 0.00242 -0.00082 0.00178
Br12 0.00487 0.00376 0.00161
Ba1 0.00676 -0.00611 0.00331
Ba2 -0.00017 -0.00241 -0.00250
Eu1 0.00220 -0.00021 0.00149
Eu2 -0.00160 -0.00228 0.00219

Br5 moved by -0.01500 -0.00001 -0.00001
Zn1 -0.06468 -0.01972 0.01805
Zn2 -0.00088 -0.00081 -0.00085
Br1 -0.00389 -0.00130 0.00725
Br2 -0.00032 -0.00093 0.00108
Br3 0.00032 0.00062 -0.00178
Br4 -0.00142 0.00045 0.00050
Br5 0.10431 0.01670 -0.02771
Br6 -0.00076 0.00019 -0.00001
Br7 -0.00073 -0.00179 0.00409
Br8 -0.00126 -0.00102 -0.00181
Br9 0.00145 -0.00043 -0.00036
Br10 -0.01909 0.00249 -0.00077
Br11 -0.00054 0.00265 -0.00334
Br12 -0.00562 -0.00556 0.00031
Ba1 -0.00650 0.00492 -0.00180
Ba2 -0.00105 0.00256 0.00504
Eu1 -0.00069 0.00002 0.00260
Eu2 0.00137 0.00095 -0.00047

Br5 moved by 0.00020 0.01500 -0.00001
Zn1 0.02229 0.01090 -0.00645
Zn2 -0.00094 -0.00176 -0.00179
Br1 0.00120 -0.00002 -0.00381
Br2 0.00245 0.00926 0.00056
Br3 0.00024 0.00088 -0.00225
Br4 -0.00181 0.00063 -0.00084
Br5 -0.01870 -0.03404 0.01535
Br6 -0.00137 0.00077 0.00050
Br7 0.00104 0.00031 -0.00280
Br8 -0.00058 -0.00115 -0.00106
Br9 0.00171 -0.00039 -0.00041
Br10 -0.00352 0.00025 -0.00006
Br11 -0.00041 0.00209 -0.00285
Br12 0.00475 0.00450 0.00206
Ba1 -0.00276 0.00459 -0.00374
Ba2 -0.00447 0.00426 0.00403
Eu1 0.00077 0.00037 0.00193
Eu2 0.00012 -0.00146 0.00162

Br5 moved by -0.00020 -0.01500 0.00001
Zn1 -0.02136 -0.00875 0.00599
Zn2 -0.00010 0.00082 -0.00210
Br1 -0.00159 0.00144 0.00157
Br2 -0.00154 -0.00900 0.00192
Br3 -0.00042 -0.00006 -0.00187
Br4 0.00044 -0.00104 0.00034
Br5 0.02010 0.03388 -0.01480
Br6 -0.00098 -0.00060 -0.00046
Br7 -0.00122 0.00012 0.00217
Br8 0.00008 0.00055 -0.00121
Br9 0.00157 -0.00079 -0.00030
Br10 0.00129 0.00064 0.00152
Br11 0.00228 -0.00028 0.00131
Br12 -0.00548 -0.00632 -0.00011
Ba1 0.00317 -0.00593 0.00540
Ba2 0.00337 -0.00424 -0.00161
Eu1 0.00075 -0.00057 0.00216
Eu2 -0.00036 0.00013 0.00010

Br5 moved by 0.00357 0.00282 0.01430
Zn1 0.00326 0.00249 0.00060
Zn2 -0.00093 -0.00028 -0.00118
Br1 -0.00491 -0.00144 0.00670
Br2 0.00093 0.00197 -0.00038
Br3 -0.00022 0.00043 -0.00095
Br4 -0.00012 -0.00031 0.00122
Br5 0.00015 0.00313 -0.02169
Br6 -0.00156 0.00071 0.00079
Br7 -0.00258 -0.00236 0.00547
Br8 0.00052 0.00010 0.00077
Br9 0.00192 -0.00062 -0.00023
Br10 0.00074 -0.00021 -0.00080
Br11 0.00326 -0.00165 0.00215
Br12 0.00085 0.00061 -0.00027
Ba1 0.00328 -0.00524 0.00597
Ba2 -0.00498 0.00274 0.00545
Eu1 0.00015 -0.00069 -0.00203
Eu2 0.00025 0.00061 -0.00161

Br5 moved by -0.00357 -0.00282 -0.01430
Zn1 -0.00306 -0.00020 -0.00092
Zn2 -0.00011 -0.00066 -0.00275
Br1 0.00463 0.00292 -0.00907
Br2 0.00009 -0.00160 0.00285
Br3 0.00005 0.00039 -0.00318
Br4 -0.00127 -0.00009 -0.00175
Br5 0.00208 -0.00363 0.02241
Br6 -0.00078 -0.00056 -0.00074
Br7 0.00234 0.00272 -0.00601
Br8 -0.00099 -0.00070 -0.00301
Br9 0.00136 -0.00055 -0.00049
Br10 -0.00297 0.00106 0.00226
Br11 -0.00144 0.00353 -0.00374
Br12 -0.00167 -0.00250 0.00220
Ba1 -0.00298 0.00400 -0.00451
Ba2 0.00383 -0.00268 -0.00307
Eu1 0.00138 0.00049 0.00617
Eu2 -0.00049 -0.00195 0.00334

Br6 moved by 0.01500 0.00001 0.00001
Zn1 0.00057 0.00182 -0.00140
Zn2 0.04951 0.01745 -0.02495
Br1 0.00062 0.00229 -0.00043
Br2 0.00358 0.00196 -0.00522
Br3 0.00104 -0.00091 -0.00299
Br4 -0.00125 -0.00075 -0.00072
Br5 0.00039 -0.00060 0.00017
Br6 -0.09032 -0.01180 0.02968
Br7 0.00045 0.00066 -0.00125
Br8 -0.00095 -0.00058 -0.00065
Br9 0.02280 -0.00333 0.00263
Br10 -0.00076 0.00032 0.00081
Br11 0.00569 0.00450 -0.00039
Br12 0.00033 -0.00193 0.00273
Ba1 0.00108 -0.00031 0.00140
Ba2 -0.00135 -0.00091 0.00241
Eu1 0.00583 -0.00252 0.00138
Eu2 0.00276 -0.00538 -0.00320

Br6 moved by -0.01500 -0.00001 -0.00001
Zn1 0.00009 0.00064 0.00103
Zn2 -0.05429 -0.01988 0.02312
Br1 -0.00101 -0.00085 -0.00186
Br2 -0.00257 -0.00161 0.00771
Br3 -0.00118 0.00170 -0.00116
Br4 -0.00015 0.00036 0.00020
Br5 0.00123 -0.00022 0.00070
Br6 0.09172 0.01358 -0.03141
Br7 -0.00061 -0.00025 0.00059
Br8 0.00048 -0.00002 -0.00157
Br9 -0.01979 0.00230 -0.00340
Br10 -0.00140 0.00052 0.00067
Br11 -0.00383 -0.00275 -0.00110
Br12 -0.00112 0.00005 -0.00076
Ba1 -0.00086 -0.00073 -0.00002
Ba2 0.00034 0.00091 -0.00005
Eu1 -0.00440 0.00248 0.00264
Eu2 -0.00264 0.00375 0.00468

Br6 moved by 0.00020 0.01500 -0.00001
Zn1 -0.00009 0.00003 -0.00012
Zn2 0.01712 0.01041 -0.01041
Br1 0.00272 0.01157 -0.00114
Br2 0.00168 -0.00037 -0.00046
Br3 -0.00121 0.00135 -0.00224
Br4 -0.00046 0.00095 0.00040
Br5 0.00071 0.00028 0.00099
Br6 -0.01503 -0.03360 0.00997
Br7 -0.00009 -0.00010 -0.00028
Br8 -0.00055 -0.00039 -0.00331
Br9 -0.00165 -0.00172 -0.00119
Br10 -0.00094 0.00060 0.00061
Br11 0.00506 0.00505 -0.00024
Br12 -0.00103 -0.00002 -0.00047
Ba1 0.00022 0.00036 0.00069
Ba2 -0.00050 -0.00079 0.00165
Eu1 0.00030 0.00058 0.00136
Eu2 -0.00627 0.00580 0.00420

Br6 moved by -0.00020 -0.01500 0.00001
Zn1 0.00074 0.00243 -0.00027
Zn2 -0.01845 -0.01108 0.00661
Br1 -0.00294 -0.00994 -0.00116
Br2 -0.00063 0.00076 0.00287
Br3 0.00101 -0.00052 -0.00190
Br4 -0.00092 -0.00136 -0.00094
Br5 0.00090 -0.00109 -0.00011
Br6 0.01271 0.03317 -0.00966
Br7 -0.00009 0.00052 -0.00036
Br8 0.00005 -0.00022 0.00105
Br9 0.00502 0.00050 0.00050
Br10 -0.00122 0.00024 0.00087
Br11 -0.00323 -0.00328 -0.00127
Br12 0.00025 -0.00185 0.00243
Ba1 0.00000 -0.00139 0.00069
Ba2 -0.00052 0.00079 0.00070
Eu1 0.00105 -0.00045 0.00257
Eu2 0.00626 -0.00724 -0.00263

Br6 moved by 0.00357 0.00282 0.01430
Zn1 -0.00010 0.00152 0.00037
Zn2 -0.00285 -0.00125 0.00108
Br1 0.00045 0.00265 -0.00252
Br2 -0.00297 -0.00150 0.00805
Br3 0.00013 0.00061 -0.00120
Br4 -0.00089 0.00074 0.00118
Br5 0.00073 0.00014 0.00115
Br6 0.00370 -0.00027 -0.01841
Br7 -0.00013 0.00003 0.00022
Br8 0.00044 -0.00170 0.00387
Br9 0.00362 -0.00146 -0.00206
Br10 -0.00099 0.00049 0.00093
Br11 0.00137 0.00176 -0.00184
Br12 0.00084 -0.00256 0.00304
Ba1 -0.00100 -0.00138 -0.00206
Ba2 0.00047 0.00105 -0.00083
Eu1 0.00168 -0.00148 0.00497
Eu2 -0.00448 0.00260 0.00407

Br6 moved by -0.00357 -0.00282 -0.01430
Zn1 0.00074 0.00095 -0.00072
Zn2 0.00210 0.00043 -0.00518
Br1 -0.00080 -0.00120 0.00021
Br2 0.00394 0.00185 -0.00553
Br3 -0.00029 0.00021 -0.00292
Br4 -0.00049 -0.00116 -0.00172
Br5 0.00088 -0.00094 -0.00026
Br6 -0.00648 0.00030 0.01863
Br7 -0.00005 0.00037 -0.00085
Br8 -0.00095 0.00115 -0.00625
Br9 -0.00027 0.00028 0.00138
Br10 -0.00116 0.00035 0.00055
Br11 0.00055 0.00006 0.00034
Br12 -0.00159 0.00064 -0.00104
Ba1 0.00122 0.00034 0.00341
Ba2 -0.00149 -0.00103 0.00317
Eu1 -0.00016 0.00134 -0.00088
Eu2 0.00431 -0.00396 -0.00232

Br7 moved by 0.01500 0.00001 0.00001
Zn1 -0.00025 0.00158 0.00047
Zn2 -0.00122 -0.00048 -0.00165
Br1 0.00028 0.00095 -0.00166
Br2 -0.00020 -0.00039 0.00107
Br3 -0.00058 -0.00207 -0.00143
Br4 0.00191 0.00139 -0.00038
Br5 0.00146 0.00071 -0.00254
Br6 -0.00065 0.00008 -0.00014
Br7 -0.03241 0.01105 0.01199
Br8 0.01021 0.00049 -0.00095
Br9 0.00169 -0.00007 0.00170
Br10 0.00030 0.00077 0.00101
Br11 0.00047 0.00100 -0.00103
Br12 0.00046 -0.00240 0.00052
Ba1 0.01261 -0.00793 -0.00722
Ba2 0.00367 -0.00804 0.00510
Eu1 -0.00031 -0.00031 0.00210
Eu2 0.00257 0.00363 -0.00696

Br7 moved by -0.01500 -0.00001 -0.00001
Zn1 0.00092 0.00088 -0.00082
Zn2 0.00018 -0.00047 -0.00226
Br1 -0.00062 0.00051 -0.00066
Br2 0.00121 0.00077 0.00138
Br3 0.00037 0.00288 -0.00269
Br4 -0.00332 -0.00183 -0.00012
Br5 0.00013 -0.00152 0.00339
Br6 -0.00171 0.00010 0.00021
Br7 0.03160 -0.01047 -0.01198
Br8 -0.01072 -0.00097 -0.00131
Br9 0.00157 -0.00110 -0.00242
Br10 -0.00246 0.00008 0.00044
Br11 0.00142 0.00081 -0.00048
Br12 -0.00124 0.00050 0.00141
Ba1 -0.01176 0.00649 0.00814
Ba2 -0.00469 0.00819 -0.00285
Eu1 0.00185 0.00010 0.00198
Eu2 -0.00271 -0.00496 0.00863

Br7 moved by 0.00020 0.01500 -0.00001
Zn1 -0.00048 0.00093 0.00119
Zn2 -0.00061 0.00026 -0.00148
Br1 0.00076 0.00211 -0.00245
Br2 0.00122 0.00134 0.00181
Br3 -0.00098 0.01250 -0.00253
Br4 0.00085 0.00252 -0.00013
Br5 0.00281 -0.00034 -0.00279
Br6 -0.00071 -0.00022 -0.00020
Br7 0.01045 -0.04843 0.02852
Br8 -0.00157 -0.00017 -0.00063
Br9 0.00220 -0.00148 0.00079
Br10 -0.00190 -0.00033 0.00048
Br11 0.00031 0.00119 -0.00102
Br12 -0.00185 0.00022 0.00006
Ba1 -0.00717 0.00556 0.00369
Ba2 -0.00827 0.01433 -0.00860
Eu1 0.00107 -0.00143 0.00148
Eu2 0.00388 0.01143 -0.01820

Br7 moved by -0.00020 -0.01500 0.00001
Zn1 0.00113 0.00155 -0.00155
Zn2 -0.00044 -0.00122 -0.00242
Br1 -0.00110 -0.00066 0.00014
Br2 -0.00019 -0.00096 0.00062
Br3 0.00091 -0.01181 -0.00153
Br4 -0.00227 -0.00293 -0.00037
Br5 -0.00120 -0.00051 0.00365
Br6 -0.00164 0.00041 0.00026
Br7 -0.01024 0.04861 -0.02922
Br8 0.00107 -0.00047 -0.00163
Br9 0.00107 0.00030 -0.00153
Br10 -0.00025 0.00115 0.00099
Br11 0.00158 0.00062 -0.00049
Br12 0.00103 -0.00208 0.00187
Ba1 0.00760 -0.00664 -0.00244
Ba2 0.00682 -0.01360 0.01040
Eu1 0.00045 0.00124 0.00261
Eu2 -0.00432 -0.01303 0.02065

Br7 moved by 0.00357 0.00282 0.01430
Zn1 0.00144 0.00183 -0.00237
Zn2 -0.00160 0.00119 -0.00539
Br1 -0.00162 -0.00130 0.00157
Br2 0.00051 0.00047 0.00489
Br3 0.00000 0.00036 -0.00405
Br4 -0.00068 -0.00007 -0.00224
Br5 -0.00281 -0.00241 0.00631
Br6 -0.00184 0.00008 0.00069
Br7 0.00582 0.02116 -0.04575
Br8 0.00175 -0.00045 -0.00321
Br9 0.00512 0.00036 0.00698
Br10 -0.00027 -0.00023 0.00192
Br11 0.00181 0.00064 0.00013
Br12 -0.00008 -0.00077 0.00190
Ba1 -0.00567 0.00167 0.00620
Ba2 0.00291 -0.00812 0.00719
Eu1 -0.00025 -0.00101 0.00293
Eu2 -0.00453 -0.01341 0.02230

Br7 moved by -0.00357 -0.00282 -0.01430
Zn1 -0.00080 0.00061 0.00200
Zn2 0.00054 -0.00212 0.00148
Br1 0.00125 0.00273 -0.00388
Br2 0.00052 -0.00014 -0.00247
Br3 -0.00018 0.00049 -0.00010
Br4 -0.00070 -0.00031 0.00171
Br5 0.00451 0.00165 -0.00557
Br6 -0.00051 0.00010 -0.00063
Br7 -0.00588 -0.02036 0.04446
Br8 -0.00223 -0.00016 0.00094
Br9 -0.00175 -0.00148 -0.00744
Br10 -0.00192 0.00108 -0.00046
Br11 0.00008 0.00116 -0.00165
Br12 -0.00071 -0.00109 0.00005
Ba1 0.00599 -0.00274 -0.00485
Ba2 -0.00399 0.00832 -0.00488
Eu1 0.00179 0.00082 0.00122
Eu2 0.00399 0.01143 -0.01995

Br8 moved by 0.01500 0.00001 0.00001
Zn1 0.00100 0.00100 -0.00022
Zn2 0.00024 -0.00043 -0.00110
Br1 -0.00065 0.00065 -0.00136
Br2 0.00144 0.00141 0.00055
Br3 0.00260 -0.00157 -0.00234
Br4 -0.00116 0.00232 0.00030
Br5 0.00182 -0.00076 0.00103
Br6 -0.00190 -0.00020 0.00099
Br7 0.01040 -0.00131 -0.00056
Br8 -0.03093 -0.00847 0.01275
Br9 0.00193 -0.00033 -0.00096
Br10 -0.00154 -0.00060 -0.00242
Br11 0.00120 0.00062 -0.00088
Br12 -0.00117 -0.00030 0.00092
Ba1 0.00411 0.00674 0.00440
Ba2 0.01043 0.00629 -0.00557
Eu1 0.00354 -0.00487 -0.00616
Eu2 -0.00135 -0.00022 0.00062

Br8 moved by -0.01500 -0.00001 -0.00001
Zn1 -0.00036 0.00146 -0.00015
Zn2 -0.00129 -0.00051 -0.00280
Br1 0.00029 0.00079 -0.00095
Br2 -0.00041 -0.00101 0.00189
Br3 -0.00280 0.00244 -0.00176
Br4 -0.00026 -0.00271 -0.00082
Br5 -0.00020 -0.00007 -0.00018
Br6 -0.00047 0.00039 -0.00095
Br7 -0.01054 0.00160 -0.00009
Br8 0.02982 0.00774 -0.01438
Br9 0.00136 -0.00084 0.00026
Br10 -0.00064 0.00144 0.00390
Br11 0.00071 0.00115 -0.00064
Br12 0.00037 -0.00158 0.00102
Ba1 -0.00391 -0.00792 -0.00312
Ba2 -0.01088 -0.00591 0.00750
Eu1 -0.00191 0.00464 0.01019
Eu2 0.00112 -0.00111 0.00109

Br8 moved by 0.00020 0.01500 -0.00001
Zn1 -0.00016 0.00224 -0.00134
Zn2 -0.00094 -0.00108 -0.00259
Br1 0.00046 0.00094 -0.00028
Br2 0.00204 0.00130 0.00218
Br3 -0.00198 0.00327 -0.00204
Br4 0.00041 0.01211 0.00014
Br5 0.00154 -0.00127 0.00085
Br6 -0.00146 0.00002 -0.00137
Br7 0.00077 0.00035 -0.00068
Br8 -0.00853 -0.04802 -0.03156
Br9 0.00142 -0.00090 -0.00038
Br10 -0.00211 -0.00034 0.00452
Br11 0.00041 0.00268 0.00005
Br12 -0.00088 0.00026 0.00070
Ba1 0.00640 0.01104 0.00877
Ba2 0.00651 0.00581 -0.00191
Eu1 -0.00379 0.01379 0.02339
Eu2 -0.00008 -0.00222 0.00153

Br8 moved by -0.00020 -0.01500 0.00001
Zn1 0.00081 0.00023 0.00096
Zn2 -0.00012 0.00013 -0.00130
Br1 -0.00082 0.00051 -0.00203
Br2 -0.00105 -0.00095 0.00025
Br3 0.00177 -0.00244 -0.00207
Br4 -0.00169 -0.01240 -0.00060
Br5 0.00008 0.00046 0.00002
Br6 -0.00088 0.00019 0.00142
Br7 -0.00097 0.00010 0.00005
Br8 0.00840 0.04757 0.02915
Br9 0.00187 -0.00027 -0.00034
Br10 -0.00004 0.00121 -0.00305
Br11 0.00148 -0.00089 -0.00157
Br12 0.00010 -0.00214 0.00123
Ba1 -0.00657 -0.01273 -0.00788
Ba2 -0.00730 -0.00574 0.00411
Eu1 0.00512 -0.01373 -0.01851
Eu2 -0.00018 0.00086 0.00019

Br8 moved by 0.00357 0.00282 0.01430
Zn1 -0.00057 0.00237 -0.00458
Zn2 0.00043 -0.00066 -0.00499
Br1 0.00089 0.00104 0.00090
Br2 0.00127 0.00035 0.00384
Br3 -0.00075 0.00115 -0.00416
Br4 -0.00019 0.00421 -0.00223
Br5 0.00181 -0.00059 0.00236
Br6 -0.00095 -0.00210 0.00542
Br7 0.00269 0.00038 -0.00266
Br8 0.00439 -0.04053 -0.05822
Br9 0.00067 -0.00112 0.00051
Br10 -0.00378 0.00230 0.01013
Br11 -0.00045 0.00353 0.00095
Br12 -0.00069 -0.00103 0.00271
Ba1 0.00514 0.01065 0.00950
Ba2 -0.00290 0.00042 0.00548
Eu1 -0.00601 0.01989 0.03292
Eu2 -0.00100 -0.00027 0.00211

Br8 moved by -0.00357 -0.00282 -0.01430
Zn1 0.00122 0.00008 0.00420
Zn2 -0.00148 -0.00029 0.00107
Br1 -0.00124 0.00041 -0.00321
Br2 -0.00026 0.00001 -0.00137
Br3 0.00059 -0.00036 0.00002
Br4 -0.00121 -0.00457 0.00167
Br5 -0.00023 -0.00023 -0.00152
Br6 -0.00138 0.00223 -0.00523
Br7 -0.00290 0.00006 0.00202
Br8 -0.00409 0.03947 0.05490
Br9 0.00261 -0.00006 -0.00123
Br10 0.00174 -0.00154 -0.00892
Br11 0.00232 -0.00168 -0.00244
Br12 -0.00009 -0.00084 -0.00076
Ba1 -0.00521 -0.01233 -0.00841
Ba2 0.00190 -0.00039 -0.00315
Eu1 0.00697 -0.01891 -0.02732
Eu2 0.00077 -0.00109 -0.00033

Br9 moved by 0.01500 0.00001 0.00001
Zn1 -0.00019 0.00149 -0.00005
Zn2 0.02943 -0.02545 0.01965
Br1 0.00199 -0.00027 -0.00144
Br2 0.00144 -0.00152 0.00399
Br3 -0.00067 0.00032 -0.00158
Br4 0.00081 0.00088 -0.00066
Br5 0.00099 -0.00034 0.00067
Br6 0.02025 -0.00358 -0.00252
Br7 -0.00001 0.00077 0.00316
Br8 0.00004 -0.00053 -0.00217
Br9 -0.06523 0.02194 -0.01904
Br10 -0.00057 -0.00066 -0.00125
Br11 -0.00025 -0.00130 -0.00042
Br12 -0.00023 -0.00098 0.00099
Ba1 0.00033 -0.00078 0.00021
Ba2 -0.00063 0.00097 0.00060
Eu1 0.01354 0.00829 -0.00246
Eu2 -0.00102 0.00076 0.00235

Br9 moved by -0.01500 -0.00001 -0.00001
Zn1 0.00085 0.00097 -0.00033
Zn2 -0.02940 0.02295 -0.02239
Br1 -0.00240 0.00177 -0.00085
Br2 -0.00044 0.00189 -0.00156
Br3 0.00052 0.00049 -0.00255
Br4 -0.00219 -0.00127 0.00013
Br5 0.00062 -0.00048 0.00021
Br6 -0.02234 0.00365 0.00260
Br7 -0.00013 -0.00037 -0.00381
Br8 -0.00053 -0.00006 -0.00009
Br9 0.06684 -0.02194 0.01756
Br10 -0.00157 0.00151 0.00273
Br11 0.00211 0.00318 -0.00108
Br12 -0.00056 -0.00089 0.00096
Ba1 -0.00010 -0.00025 0.00117
Ba2 -0.00040 -0.00096 0.00176
Eu1 -0.01151 -0.00798 0.00624
Eu2 0.00065 -0.00222 -0.00069

Br9 moved by 0.00020 0.01500 -0.00001
Zn1 0.00052 0.00053 -0.00044
Zn2 -0.02361 0.02398 -0.02010
Br1 -0.00091 0.00286 -0.00062
Br2 -0.00116 0.00104 -0.00134
Br3 -0.00060 0.00191 -0.00276
Br4 0.00083 0.00128 -0.00048
Br5 0.00066 -0.00021 0.00040
Br6 -0.00375 -0.00100 0.00001
Br7 0.00043 -0.00068 0.00076
Br8 0.00001 -0.00063 -0.00171
Br9 0.02208 -0.06011 0.01882
Br10 -0.00199 0.00103 0.00274
Br11 -0.00128 0.02111 -0.00021
Br12 -0.00028 -0.00058 0.00081
Ba1 0.00068 0.00014 0.00124
Ba2 -0.00086 -0.00061 0.00206
Eu1 0.00660 0.00273 -0.00162
Eu2 0.00264 0.00719 0.00243

Br9 moved by -0.00020 -0.01500 0.00001
Zn1 0.00013 0.00193 0.00005
Zn2 0.02396 -0.02572 0.01717
Br1 0.00050 -0.00136 -0.00166
Br2 0.00219 -0.00064 0.00376
Br3 0.00043 -0.00106 -0.00140
Br4 -0.00223 -0.00166 -0.00006
Br5 0.00096 -0.00061 0.00047
Br6 0.00132 0.00123 0.00007
Br7 -0.00060 0.00110 -0.00135
Br8 -0.00050 0.00001 -0.00056
Br9 -0.02011 0.06019 -0.02014
Br10 -0.00017 -0.00021 -0.00126
Br11 0.00326 -0.01961 -0.00125
Br12 -0.00052 -0.00129 0.00114
Ba1 -0.00044 -0.00118 0.00015
Ba2 -0.00016 0.00062 0.00029
Eu1 -0.00476 -0.00268 0.00555
Eu2 -0.00324 -0.00907 -0.00098

Br9 moved by 0.00357 0.00282 0.01430
Zn1 0.00034 0.00126 0.00105
Zn2 0.01660 -0.01490 0.01279
Br1 0.00026 0.00062 -0.00224
Br2 0.00329 -0.00286 0.00850
Br3 -0.00022 0.00009 -0.00103
Br4 0.00003 0.00012 0.00039
Br5 0.00083 -0.00040 0.00062
Br6 0.00620 -0.00181 -0.00285
Br7 0.00194 0.00123 0.00709
Br8 -0.00071 -0.00042 -0.00046
Br9 -0.02747 0.01258 -0.03528
Br10 -0.00298 0.00237 0.00535
Br11 0.00110 0.00031 -0.00252
Br12 -0.00031 -0.00102 0.00103
Ba1 0.00003 -0.00132 -0.00151
Ba2 -0.00035 0.00149 -0.00087
Eu1 -0.00006 -0.00115 0.00474
Eu2 0.00147 0.00381 0.00522

Br9 moved by -0.00357 -0.00282 -0.01430
Zn1 0.00030 0.00120 -0.00140
Zn2 -0.01701 0.01320 -0.01657
Br1 -0.00061 0.00082 -0.00005
Br2 -0.00223 0.00318 -0.00591
Br3 0.00005 0.00074 -0.00310
Br4 -0.00143 -0.00052 -0.00090
Br5 0.00079 -0.00041 0.00025
Br6 -0.00861 0.00199 0.00290
Br7 -0.00219 -0.00087 -0.00796
Br8 0.00023 -0.00017 -0.00179
Br9 0.03054 -0.01272 0.03444
Br10 0.00075 -0.00146 -0.00371
Br11 0.00078 0.00159 0.00102
Br12 -0.00048 -0.00085 0.00091
Ba1 0.00017 0.00029 0.00289
Ba2 -0.00066 -0.00148 0.00322
Eu1 0.00152 0.00090 -0.00061
Eu2 -0.00189 -0.00542 -0.00360

Br10 moved by 0.01500 0.00001 0.00001
Zn1 0.03670 -0.03204 0.01529
Zn2 -0.00134 -0.00029 -0.00180
Br1 0.00135 -0.00155 0.00306
Br2 0.00324 -0.00162 0.00117
Br3 0.00097 0.00124 -0.00203
Br4 -0.00120 -0.00001 0.00046
Br5 0.01883 -0.00301 -0.00161
Br6 -0.00086 0.00023 0.00001
Br7 0.00130 -0.00064 0.00038
Br8 -0.00068 -0.00134 -0.00372
Br9 0.00214 -0.00151 -0.00225
Br10 -0.07016 0.03776 -0.00989
Br11 0.00129 0.00098 -0.00091
Br12 -0.00052 -0.00317 0.00094
Ba1 0.00851 0.00296 -0.00386
Ba2 -0.00005 0.00201 0.00285
Eu1 -0.00026 -0.00024 0.00172
Eu2 0.00075 0.00022 0.00021

Br10 moved by -0.01500 -0.00001 -0.00001
Zn1 -0.03747 0.03662 -0.01664
Zn2 0.00028 -0.00065 -0.00209
Br1 -0.00168 0.00302 -0.00537
Br2 -0.00214 0.00191 0.00129
Br3 -0.00115 -0.00043 -0.00209
Br4 -0.00020 -0.00038 -0.00097
Br5 -0.01736 0.00228 0.00248
Br6 -0.00149 -0.00004 0.00005
Br7 -0.00146 0.00105 -0.00099
Br8 0.00022 0.00072 0.00143
Br9 0.00114 0.00033 0.00154
Br10 0.06972 -0.03884 0.01199
Br11 0.00060 0.00083 -0.00061
Br12 -0.00024 0.00126 0.00098
Ba1 -0.00866 -0.00424 0.00558
Ba2 -0.00089 -0.00194 -0.00045
Eu1 0.00177 0.00004 0.00239
Eu2 -0.00098 -0.00155 0.00150

Br10 moved by 0.00020 0.01500 -0.00001
Zn1 -0.03415 0.03692 -0.01608
Zn2 -0.00024 -0.00137 -0.00227
Br1 -0.00261 0.00178 -0.00506
Br2 -0.00127 0.00280 0.00135
Br3 0.00099 0.00140 -0.00203
Br4 -0.00124 0.00060 -0.00078
Br5 -0.00106 -0.00063 0.00029
Br6 -0.00127 0.00028 0.00009
Br7 0.00027 -0.00055 -0.00094
Br8 -0.00126 -0.00109 0.00123
Br9 0.00057 0.00005 0.00177
Br10 0.03724 -0.06722 0.01128
Br11 0.00125 0.00154 -0.00106
Br12 -0.00288 0.01673 0.00310
Ba1 0.00209 0.00013 -0.00113
Ba2 0.00263 0.00981 0.00610
Eu1 0.00142 0.00058 0.00243
Eu2 -0.00045 -0.00177 0.00170

Br10 moved by -0.00020 -0.01500 0.00001
Zn1 0.03277 -0.03316 0.01479
Zn2 -0.00081 0.00043 -0.00163
Br1 0.00225 -0.00036 0.00277
Br2 0.00237 -0.00250 0.00110
Br3 -0.00115 -0.00057 -0.00209
Br4 -0.00015 -0.00100 0.00028
Br5 0.00272 -0.00023 0.00056
Br6 -0.00108 -0.00009 -0.00003
Br7 -0.00046 0.00097 0.00030
Br8 0.00079 0.00047 -0.00353
Br9 0.00273 -0.00120 -0.00249
Br10 -0.03758 0.06640 -0.00926
Br11 0.00065 0.00027 -0.00046
Br12 0.00201 -0.01844 -0.00115
Ba1 -0.00195 -0.00126 0.00257
Ba2 -0.00339 -0.00939 -0.00339
Eu1 0.00009 -0.00078 0.00166
Eu2 0.00021 0.00044 0.00002

Br10 moved by 0.00357 0.00282 0.01430
Zn1 0.01418 -0.01149 0.00806
Zn2 -0.00066 -0.00035 -0.00075
Br1 0.00386 -0.00290 0.00771
Br2 0.00114 -0.00004 0.00023
Br3 0.00049 0.00072 -0.00079
Br4 -0.00056 -0.00012 0.00127
Br5 0.00619 -0.00185 -0.00181
Br6 -0.00105 0.00003 0.00024
Br7 0.00059 -0.00038 0.00091
Br8 -0.00361 0.00301 0.00839
Br9 -0.00031 0.00121 0.00414
Br10 -0.02092 0.00640 -0.03792
Br11 0.00078 0.00085 -0.00047
Br12 -0.00023 -0.00005 -0.00051
Ba1 -0.00264 -0.00169 0.00496
Ba2 0.00227 0.00749 0.00826
Eu1 -0.00012 -0.00119 -0.00060
Eu2 0.00060 0.00034 -0.00132

Br10 moved by -0.00357 -0.00282 -0.01430
Zn1 -0.01374 0.01432 -0.00825
Zn2 -0.00038 -0.00060 -0.00317
Br1 -0.00428 0.00442 -0.01015
Br2 -0.00012 0.00042 0.00221
Br3 -0.00065 0.00011 -0.00333
Br4 -0.00084 -0.00027 -0.00180
Br5 -0.00450 0.00101 0.00268
Br6 -0.00130 0.00015 -0.00018
Br7 -0.00074 0.00079 -0.00153
Br8 0.00302 -0.00352 -0.01041
Br9 0.00367 -0.00246 -0.00501
Br10 0.01875 -0.00633 0.03902
Br11 0.00111 0.00095 -0.00103
Br12 -0.00055 -0.00191 0.00245
Ba1 0.00282 0.00062 -0.00358
Ba2 -0.00305 -0.00704 -0.00565
Eu1 0.00165 0.00099 0.00470
Eu2 -0.00085 -0.00168 0.00304

Br11 moved by 0.01500 0.00001 0.00001
Zn1 -0.00081 0.00064 -0.00012
Zn2 0.01167 0.01899 0.00267
Br1 0.00849 0.00270 -0.00061
Br2 0.00028 0.00229 0.00491
Br3 -0.00039 0.00099 0.00043
Br4 0.00028 0.00029 -0.00022
Br5 0.00229 -0.00179 0.00282
Br6 0.00361 0.00420 -0.00154
Br7 -0.00056 -0.00042 0.00082
Br8 0.00000 -0.00083 -0.00253
Br9 0.00049 -0.00287 0.00056
Br10 -0.00073 0.00071 0.00043
Br11 -0.04063 -0.01046 -0.01128
Br12 0.00119 -0.00140 -0.00076
Ba1 -0.00012 0.00001 0.00024
Ba2 -0.00052 0.00015 0.00105
Eu1 0.00771 -0.00838 -0.00402
Eu2 0.00776 -0.00484 0.00716

Br11 moved by -0.01500 -0.00001 -0.00001
Zn1 0.00146 0.00182 -0.00026
Zn2 -0.01288 -0.01940 -0.00644
Br1 -0.00897 -0.00136 -0.00173
Br2 0.00071 -0.00195 -0.00250
Br3 0.00023 -0.00016 -0.00454
Br4 -0.00167 -0.00069 -0.00031
Br5 -0.00067 0.00094 -0.00192
Br6 -0.00591 -0.00396 0.00158
Br7 0.00039 0.00084 -0.00148
Br8 -0.00049 0.00024 0.00027
Br9 0.00285 0.00162 -0.00124
Br10 -0.00143 0.00012 0.00106
Br11 0.04325 0.01181 0.01023
Br12 -0.00202 -0.00045 0.00276
Ba1 0.00035 -0.00104 0.00114
Ba2 -0.00051 -0.00014 0.00131
Eu1 -0.00618 0.00797 0.00794
Eu2 -0.00851 0.00378 -0.00587

Br11 moved by 0.00020 0.01500 -0.00001
Zn1 0.00062 0.00173 0.00080
Zn2 0.02261 0.05126 0.01042
Br1 0.00167 0.00175 -0.00097
Br2 0.00327 0.00427 0.01055
Br3 0.00104 0.00012 0.00201
Br4 -0.00129 -0.00095 -0.00015
Br5 -0.00090 0.00078 -0.00203
Br6 0.00254 0.00428 -0.00081
Br7 0.00000 0.00048 -0.00065
Br8 -0.00051 0.00147 0.00128
Br9 -0.00068 0.01993 -0.00452
Br10 -0.00100 0.00105 0.00054
Br11 -0.01172 -0.09609 -0.02390
Br12 -0.00088 -0.00141 0.00157
Ba1 -0.00112 -0.00141 -0.00020
Ba2 -0.00027 0.00082 0.00079
Eu1 -0.00659 0.00497 0.00850
Eu2 -0.00677 0.00695 -0.00323

Br11 moved by -0.00020 -0.01500 0.00001
Zn1 0.00003 0.00071 -0.00116
Zn2 -0.02178 -0.04842 -0.01310
Br1 -0.00203 -0.00028 -0.00133
Br2 -0.00221 -0.00387 -0.00802
Br3 -0.00120 0.00074 -0.00612
Br4 -0.00009 0.00056 -0.00038
Br5 0.00254 -0.00160 0.00294
Br6 -0.00484 -0.00406 0.00088
Br7 -0.00018 -0.00007 0.00002
Br8 0.00002 -0.00210 -0.00358
Br9 0.00385 -0.02079 0.00371
Br10 -0.00116 -0.00022 0.00094
Br11 0.01156 0.09411 0.02163
Br12 0.00010 -0.00046 0.00037
Ba1 0.00135 0.00039 0.00157
Ba2 -0.00075 -0.00082 0.00157
Eu1 0.00844 -0.00555 -0.00478
Eu2 0.00638 -0.00828 0.00483

Br11 moved by 0.00357 0.00282 0.01430
Zn1 -0.00018 0.00173 0.00113
Zn2 0.01061 0.02137 0.00452
Br1 0.00275 0.00151 -0.00218
Br2 0.00389 0.00705 0.01386
Br3 0.00251 0.00295 0.00743
Br4 -0.00063 0.00004 0.00085
Br5 0.00330 -0.00255 0.00329
Br6 0.00096 0.00231 -0.00176
Br7 -0.00044 -0.00014 0.00089
Br8 -0.00035 0.00068 0.00056
Br9 0.00127 0.00314 -0.00285
Br10 -0.00112 0.00033 0.00099
Br11 -0.02139 -0.04154 -0.04309
Br12 -0.00158 -0.00068 0.00234
Ba1 -0.00118 -0.00069 -0.00243
Ba2 -0.00043 0.00064 -0.00225
Eu1 -0.00534 0.00744 0.00960
Eu2 0.00736 -0.00362 0.00908

Br11 moved by -0.00357 -0.00282 -0.01430
Zn1 0.00083 0.00073 -0.00148
Zn2 -0.01133 -0.02131 -0.00853
Br1 -0.00314 -0.00006 -0.00011
Br2 -0.00280 -0.00650 -0.01114
Br3 -0.00275 -0.00221 -0.01183
Br4 -0.00076 -0.00044 -0.00137
Br5 -0.00162 0.00166 -0.00236
Br6 -0.00334 -0.00215 0.00182
Br7 0.00026 0.00055 -0.00152
Br8 -0.00014 -0.00128 -0.00282
Br9 0.00204 -0.00441 0.00216
Br10 -0.00103 0.00051 0.00048
Br11 0.02314 0.04251 0.04198
Br12 0.00076 -0.00119 -0.00038
Ba1 0.00138 -0.00036 0.00379
Ba2 -0.00057 -0.00062 0.00458
Eu1 0.00713 -0.00796 -0.00567
Eu2 -0.00803 0.00251 -0.00761

Br12 moved by 0.01500 0.00001 0.00001
Zn1 0.00936 0.01951 0.00489
Zn2 -0.00162 -0.00096 -0.00222
Br1 -0.00033 0.00221 0.00143
Br2 0.00936 0.00146 0.00141
Br3 0.00046 0.00069 -0.00188
Br4 -0.00090 0.00010 0.00072
Br5 0.00603 0.00461 -0.00054
Br6 -0.00045 -0.00056 0.00124
Br7 0.00077 -0.00126 0.00009
Br8 -0.00102 -0.00078 -0.00116
Br9 0.00181 -0.00047 -0.00033
Br10 -0.00124 -0.00198 0.00141
Br11 0.00257 0.00038 -0.00230
Br12 -0.03576 -0.01425 -0.01020
Ba1 0.00399 -0.00503 -0.00249
Ba2 0.00646 -0.00355 0.00772
Eu1 0.00015 0.00038 0.00164
Eu2 0.00038 -0.00051 0.00057

Br12 moved by -0.01500 -0.00001 -0.00001
Zn1 -0.00843 -0.01730 -0.00534
Zn2 0.00057 0.00002 -0.00168
Br1 0.00001 -0.00074 -0.00369
Br2 -0.00829 -0.00098 0.00106
Br3 -0.00062 0.00014 -0.00224
Br4 -0.00050 -0.00049 -0.00124
Br5 -0.00447 -0.00549 0.00142
Br6 -0.00190 0.00075 -0.00120
Br7 -0.00093 0.00164 -0.00072
Br8 0.00052 0.00018 -0.00110
Br9 0.00148 -0.00070 -0.00038
Br10 -0.00096 0.00289 0.00005
Br11 -0.00064 0.00141 0.00075
Br12 0.03434 0.01265 0.01182
Ba1 -0.00376 0.00407 0.00393
Ba2 -0.00716 0.00334 -0.00503
Eu1 0.00136 -0.00058 0.00246
Eu2 -0.00061 -0.00082 0.00114

Br12 moved by 0.00020 0.01500 -0.00001
Zn1 0.01941 0.05820 0.01469
Zn2 -0.00011 -0.00020 -0.00057
Br1 0.00190 0.00411 0.00580
Br2 0.00117 0.00112 0.00087
Br3 -0.00056 -0.00017 -0.00168
Br4 0.00011 -0.00060 0.00219
Br5 0.00550 0.00498 -0.00017
Br6 -0.00217 0.00101 -0.00157
Br7 -0.00154 0.00137 -0.00002
Br8 0.00039 0.00090 -0.00162
Br9 0.00160 -0.00023 -0.00050
Br10 -0.00324 0.01792 -0.00118
Br11 0.00049 0.00043 -0.00029
Br12 -0.01339 -0.09664 -0.02086
Ba1 -0.00251 0.00129 0.00570
Ba2 -0.00667 0.00667 -0.00241
Eu1 -0.00006 -0.00042 0.00107
Eu2 -0.00031 0.00026 0.00057

Br12 moved by -0.00020 -0.01500 0.00001
Zn1 -0.02049 -0.06020 -0.01664
Zn2 -0.00094 -0.00073 -0.00334
Br1 -0.00228 -0.00269 -0.00816
Br2 -0.00014 -0.00077 0.00158
Br3 0.00039 0.00099 -0.00244
Br4 -0.00150 0.00019 -0.00271
Br5 -0.00395 -0.00585 0.00102
Br6 -0.00020 -0.00083 0.00162
Br7 0.00133 -0.00093 -0.00062
Br8 -0.00087 -0.00148 -0.00063
Br9 0.00169 -0.00094 -0.00021
Br10 0.00120 -0.01725 0.00268
Br11 0.00140 0.00138 -0.00121
Br12 0.01435 0.09924 0.02410
Ba1 0.00259 -0.00208 -0.00408
Ba2 0.00579 -0.00669 0.00489
Eu1 0.00158 0.00021 0.00302
Eu2 0.00007 -0.00158 0.00113

Br12 moved by 0.00357 0.00282 0.01430
Zn1 0.01032 0.02721 0.00962
Zn2 -0.00101 0.00015 -0.00060
Br1 0.00269 0.00657 0.00925
Br2 0.00312 0.00090 -0.00049
Br3 0.00007 0.00046 -0.00069
Br4 0.00045 0.00032 0.00434
Br5 0.00357 0.00283 -0.00150
Br6 0.00045 -0.00127 0.00190
Br7 -0.00059 -0.00078 0.00104
Br8 -0.00036 -0.00045 0.00057
Br9 0.00168 -0.00065 -0.00028
Br10 -0.00156 0.00521 -0.00134
Br11 -0.00043 0.00128 0.00062
Br12 -0.02165 -0.04314 -0.03335
Ba1 -0.00235 0.00381 0.00686
Ba2 0.00596 -0.00239 0.00881
Eu1 -0.00057 -0.00021 -0.00126
Eu2 0.00023 0.00012 -0.00348

Br12 moved by -0.00357 -0.00282 -0.01430
Zn1 -0.00997 -0.02603 -0.00995
Zn2 -0.00003 -0.00110 -0.00334
Br1 -0.00309 -0.00526 -0.01176
Br2 -0.00207 -0.00053 0.00294
Br3 -0.00024 0.00036 -0.00344
Br4 -0.00181 -0.00069 -0.00476
Br5 -0.00192 -0.00363 0.00237
Br6 -0.00284 0.00150 -0.00188
Br7 0.00040 0.00119 -0.00167
Br8 -0.00013 -0.00016 -0.00283
Br9 0.00160 -0.00052 -0.00042
Br10 -0.00062 -0.00429 0.00281
Br11 0.00235 0.00051 -0.00215
Br12 0.02096 0.04251 0.03506
Ba1 0.00243 -0.00462 -0.00533
Ba2 -0.00664 0.00220 -0.00622
Eu1 0.00212 0.00002 0.00536
Eu2 -0.00049 -0.00147 0.00521

Ba1 moved by 0.01500 0.00001 0.00001
Zn1 -0.00864 0.00099 -0.00188
Zn2 -0.00093 -0.00040 0.00431
Br1 0.00041 0.00077 -0.00080
Br2 0.01213 0.00575 0.00700
Br3 0.00301 0.00177 -0.00277
Br4 0.00582 -0.00476 0.00534
Br5 0.00741 -0.00340 0.00262
Br6 -0.00021 0.00019 -0.00139
Br7 0.01176 -0.00712 -0.00775
Br8 0.00378 0.00624 0.00209
Br9 0.00185 -0.00003 -0.00059
Br10 0.00769 0.00244 -0.00479
Br11 0.00071 -0.00033 -0.00179
Br12 0.00349 -0.00361 -0.00204
Ba1 -0.05912 0.00006 -0.00241
Ba2 0.00974 -0.00070 0.00178
Eu1 -0.00409 -0.00012 0.00508
Eu2 0.00519 0.00226 -0.00200

Ba1 moved by -0.01500 -0.00001 -0.00001
Zn1 0.00927 0.00149 0.00153
Zn2 -0.00013 -0.00055 -0.00828
Br1 -0.00077 0.00068 -0.00150
Br2 -0.01162 -0.00568 -0.00497
Br3 -0.00327 -0.00105 -0.00125
Br4 -0.00691 0.00413 -0.00552
Br5 -0.00585 0.00270 -0.00184
Br6 -0.00215 -0.00001 0.00146
Br7 -0.01261 0.00797 0.00758
Br8 -0.00424 -0.00664 -0.00424
Br9 0.00143 -0.00114 -0.00012
Br10 -0.00948 -0.00137 0.00597
Br11 0.00118 0.00214 0.00028
Br12 -0.00426 0.00159 0.00388
Ba1 0.06000 -0.00126 0.00367
Ba2 -0.01078 0.00070 0.00056
Eu1 0.00563 -0.00009 -0.00099
Eu2 -0.00544 -0.00363 0.00376

Ba1 moved by 0.00020 0.01500 -0.00001
Zn1 0.00464 0.01182 -0.00379
Zn2 -0.00084 -0.00119 0.00218
Br1 -0.00078 -0.00027 0.00035
Br2 0.00610 0.00274 0.00276
Br3 0.00208 0.00406 -0.00374
Br4 -0.00426 0.00283 -0.00302
Br5 -0.00473 0.00505 -0.00420
Br6 -0.00095 0.00097 -0.00112
Br7 -0.00724 0.00634 0.00252
Br8 0.00735 0.01193 0.00707
Br9 0.00138 0.00009 -0.00127
Br10 0.00269 0.00114 -0.00162
Br11 0.00147 -0.00003 -0.00090
Br12 -0.00480 0.00063 0.00599
Ba1 -0.00009 -0.05620 -0.00588
Ba2 -0.00016 0.01016 0.00029
Eu1 -0.00138 0.00538 0.00292
Eu2 -0.00046 -0.00545 0.00144

Ba1 moved by -0.00020 -0.01500 0.00001
Zn1 -0.00393 -0.00937 0.00335
Zn2 -0.00022 0.00024 -0.00607
Br1 0.00042 0.00171 -0.00264
Br2 -0.00521 -0.00239 -0.00040
Br3 -0.00241 -0.00347 -0.00018
Br4 0.00301 -0.00327 0.00262
Br5 0.00612 -0.00554 0.00478
Br6 -0.00140 -0.00078 0.00117
Br7 0.00685 -0.00586 -0.00305
Br8 -0.00740 -0.01182 -0.00882
Br9 0.00191 -0.00126 0.00056
Br10 -0.00473 -0.00020 0.00300
Br11 0.00042 0.00182 -0.00062
Br12 0.00421 -0.00280 -0.00435
Ba1 0.00009 0.05454 0.00712
Ba2 -0.00085 -0.01016 0.00205
Eu1 0.00292 -0.00555 0.00121
Eu2 0.00021 0.00413 0.00027

Ba1 moved by 0.00357 0.00282 0.01430
Zn1 -0.00110 0.00239 0.00543
Zn2 0.00045 -0.00043 0.00684
Br1 -0.00059 0.00073 -0.00562
Br2 0.01133 0.00454 0.00731
Br3 -0.00027 -0.00083 0.00104
Br4 0.00610 -0.00427 0.00702
Br5 0.00373 -0.00442 0.00556
Br6 -0.00023 0.00027 -0.00341
Br7 -0.00593 0.00261 0.00516
Br8 0.00581 0.01166 0.00776
Br9 0.00119 0.00019 -0.00277
Br10 -0.00285 -0.00069 0.00477
Br11 0.00056 -0.00040 -0.00386
Br12 -0.00332 0.00335 0.00711
Ba1 -0.01679 -0.01695 -0.05023
Ba2 0.00233 0.00259 -0.01225
Eu1 -0.00026 0.00002 0.01123
Eu2 -0.00015 -0.00037 0.00891

Ba1 moved by -0.00357 -0.00282 -0.01430
Zn1 0.00178 0.00006 -0.00579
Zn2 -0.00155 -0.00053 -0.01077
Br1 0.00023 0.00072 0.00331
Br2 -0.01090 -0.00444 -0.00519
Br3 0.00007 0.00161 -0.00513
Br4 -0.00714 0.00362 -0.00726
Br5 -0.00222 0.00380 -0.00480
Br6 -0.00212 -0.00008 0.00350
Br7 0.00563 -0.00216 -0.00579
Br8 -0.00599 -0.01161 -0.00973
Br9 0.00211 -0.00137 0.00206
Br10 0.00071 0.00157 -0.00328
Br11 0.00134 0.00221 0.00235
Br12 0.00268 -0.00548 -0.00531
Ba1 0.01701 0.01588 0.05157
Ba2 -0.00333 -0.00260 0.01460
Eu1 0.00178 -0.00020 -0.00714
Eu2 -0.00009 -0.00098 -0.00721

Ba2 moved by 0.01500 0.00001 0.00001
Zn1 0.01094 0.00580 0.00273
Zn2 0.00004 -0.00057 -0.00602
Br1 -0.00083 0.00035 -0.00135
Br2 0.00326 0.00569 -0.00042
Br3 0.00483 0.00365 0.00180
Br4 0.00275 -0.00213 -0.00125
Br5 0.00138 -0.00443 -0.00364
Br6 -0.00202 0.00012 0.00126
Br7 0.00410 -0.00749 0.00381
Br8 0.01011 0.00627 -0.00743
Br9 0.00153 -0.00094 -0.00009
Br10 -0.00070 0.00338 0.00280
Br11 0.00094 0.00114 -0.00074
Br12 0.00624 -0.00713 0.00696
Ba1 0.01036 -0.00029 0.00105
Ba2 -0.05410 0.00012 -0.00163
Eu1 0.00591 -0.00274 -0.00143
Eu2 -0.00472 -0.00083 0.00360

Ba2 moved by -0.01500 -0.00001 -0.00001
Zn1 -0.01028 -0.00340 -0.00317
Zn2 -0.00108 -0.00037 0.00213
Br1 0.00047 0.00111 -0.00094
Br2 -0.00220 -0.00517 0.00276
Br3 -0.00472 -0.00264 -0.00565
Br4 -0.00422 0.00184 0.00083
Br5 0.00050 0.00342 0.00427
Br6 -0.00032 0.00007 -0.00121
Br7 -0.00426 0.00770 -0.00434
Br8 -0.01120 -0.00726 0.00559
Br9 0.00176 -0.00023 -0.00062
Br10 -0.00153 -0.00264 -0.00140
Br11 0.00095 0.00066 -0.00078
Br12 -0.00739 0.00551 -0.00536
Ba1 -0.01016 -0.00073 0.00032
Ba2 0.05360 0.00006 0.00388
Eu1 -0.00439 0.00256 0.00556
Eu2 0.00448 -0.00050 -0.00188

Ba2 moved by 0.00020 0.01500 -0.00001
Zn1 0.00022 -0.00778 0.00260
Zn2 -0.00115 0.00033 -0.00840
Br1 -0.00019 0.00157 -0.00322
Br2 0.00569 0.01018 -0.00346
Br3 0.00262 0.00289 -0.00008
Br4 -0.00356 0.00459 0.00226
Br5 -0.00160 0.00380 0.00295
Br6 -0.00210 -0.00069 0.00152
Br7 -0.00792 0.01379 -0.00936
Br8 0.00589 0.00544 -0.00338
Br9 0.00260 -0.00122 0.00109
Br10 0.00078 0.00983 0.00585
Br11 0.00109 0.00173 -0.00028
Br12 -0.00383 0.00573 -0.00187
Ba1 -0.00046 0.00966 0.00160
Ba2 -0.00129 -0.05942 0.01128
Eu1 0.00143 -0.00506 0.00189
Eu2 0.00179 0.00461 -0.00097

Ba2 moved by -0.00020 -0.01500 0.00001
Zn1 0.00042 0.01028 -0.00295
Zn2 0.00011 -0.00127 0.00444
Br1 -0.00016 -0.00012 0.00092
Br2 -0.00438 -0.00937 0.00553
Br3 -0.00267 -0.00201 -0.00393
Br4 0.00200 -0.00473 -0.00254
Br5 0.00336 -0.00466 -0.00217
Br6 -0.00026 0.00087 -0.00146
Br7 0.00821 -0.01416 0.00929
Br8 -0.00659 -0.00612 0.00123
Br9 0.00068 0.00005 -0.00180
Br10 -0.00317 -0.00940 -0.00468
Br11 0.00080 0.00009 -0.00121
Br12 0.00289 -0.00755 0.00371
Ba1 0.00069 -0.01069 -0.00022
Ba2 0.00000 0.05991 -0.00908
Eu1 0.00010 0.00486 0.00220
Eu2 -0.00203 -0.00597 0.00273

Ba2 moved by 0.00357 0.00282 0.01430
Zn1 0.00422 0.00119 0.00799
Zn2 -0.00073 -0.00178 0.00181
Br1 -0.00078 0.00083 -0.00671
Br2 -0.00054 -0.00318 0.00407
Br3 0.00602 0.00408 0.00398
Br4 -0.00249 0.00359 0.00443
Br5 -0.00307 0.00217 0.00457
Br6 -0.00037 0.00039 -0.00178
Br7 0.00320 -0.00816 0.00579
Br8 -0.00279 -0.00040 0.00330
Br9 0.00124 0.00006 -0.00210
Br10 0.00083 0.00722 0.00775
Br11 0.00084 0.00073 -0.00396
Br12 0.00647 -0.00463 0.00848
Ba1 0.00300 0.00060 -0.01246
Ba2 -0.01586 -0.00150 -0.04474
Eu1 0.00135 -0.00175 0.00991
Eu2 -0.00054 0.00053 0.00966

Ba2 moved by -0.00357 -0.00282 -0.01430
Zn1 -0.00365 0.00126 -0.00837
Zn2 -0.00029 0.00086 -0.00568
Br1 0.00043 0.00061 0.00439
Br2 0.00156 0.00357 -0.00161
Br3 -0.00571 -0.00296 -0.00770
Br4 0.00096 -0.00378 -0.00477
Br5 0.00485 -0.00306 -0.00376
Br6 -0.00198 -0.00020 0.00184
Br7 -0.00332 0.00836 -0.00640
Br8 0.00231 -0.00018 -0.00560
Br9 0.00204 -0.00123 0.00138
Br10 -0.00324 -0.00682 -0.00657
Br11 0.00103 0.00105 0.00248
Br12 -0.00761 0.00296 -0.00677
Ba1 -0.00279 -0.00162 0.01384
Ba2 0.01494 0.00146 0.04707
Eu1 0.00017 0.00153 -0.00582
Eu2 0.00029 -0.00183 -0.00794

Eu1 moved by 0.01500 0.00001 0.00001
Zn1 0.00040 0.00085 0.00678
Zn2 -0.01078 -0.00080 -0.00393
Br1 0.01817 0.00616 0.00636
Br2 0.00168 0.00055 0.00232
Br3 0.00805 -0.00279 0.00372
Br4 0.00233 0.00179 -0.00161
Br5 0.00226 -0.00042 -0.00058
Br6 0.00398 -0.00041 -0.00017
Br7 -0.00116 0.00054 -0.00118
Br8 0.00245 -0.00475 -0.00768
Br9 0.01393 0.00470 -0.00525
Br10 -0.00210 0.00110 -0.00008
Br11 0.00790 -0.00660 -0.00745
Br12 -0.00100 -0.00175 -0.00013
Ba1 -0.00473 -0.00259 0.00125
Ba2 0.00462 0.00060 0.00038
Eu1 -0.05588 0.00234 0.00785
Eu2 0.00990 0.00148 -0.00061

Eu1 moved by -0.01500 -0.00001 -0.00001
Zn1 0.00027 0.00162 -0.00708
Zn2 0.00977 -0.00014 0.00002
Br1 -0.01753 -0.00430 -0.00805
Br2 -0.00066 -0.00018 0.00013
Br3 -0.00868 0.00390 -0.00829
Br4 -0.00359 -0.00203 0.00095
Br5 -0.00063 -0.00040 0.00144
Br6 -0.00625 0.00047 0.00028
Br7 0.00099 -0.00011 0.00055
Br8 -0.00300 0.00419 0.00546
Br9 -0.01112 -0.00634 0.00483
Br10 -0.00006 -0.00026 0.00154
Br11 -0.00600 0.00860 0.00609
Br12 0.00021 -0.00012 0.00207
Ba1 0.00498 0.00158 0.00014
Ba2 -0.00567 -0.00059 0.00194
Eu1 0.05714 -0.00310 -0.00435
Eu2 -0.01017 -0.00279 0.00234

Eu1 moved by 0.00020 0.01500 -0.00001
Zn1 0.00047 0.00068 0.00374
Zn2 0.00320 0.01168 -0.00567
Br1 0.00672 0.00310 0.00082
Br2 -0.00007 -0.00102 0.00233
Br3 -0.00406 0.00477 -0.00497
Br4 0.00196 0.00510 -0.00286
Br5 0.00071 0.00006 -0.00025
Br6 -0.00351 0.00046 -0.00086
Br7 -0.00031 -0.00112 -0.00097
Br8 -0.00489 0.01334 0.01724
Br9 0.00976 0.00196 -0.00394
Br10 -0.00123 0.00111 -0.00052
Br11 -0.00732 0.00638 0.00844
Br12 0.00008 -0.00126 0.00078
Ba1 0.00003 0.00492 -0.00028
Ba2 -0.00308 -0.00492 0.00108
Eu1 0.00289 -0.05382 -0.01726
Eu2 -0.00134 0.00862 0.00315

Eu1 moved by -0.00020 -0.01500 0.00001
Zn1 0.00018 0.00178 -0.00414
Zn2 -0.00430 -0.01264 0.00183
Br1 -0.00699 -0.00168 -0.00307
Br2 0.00109 0.00140 0.00010
Br3 0.00376 -0.00390 0.00073
Br4 -0.00313 -0.00522 0.00208
Br5 0.00090 -0.00088 0.00113
Br6 0.00136 -0.00063 0.00108
Br7 0.00013 0.00154 0.00034
Br8 0.00458 -0.01420 -0.02020
Br9 -0.00685 -0.00339 0.00343
Br10 -0.00092 -0.00027 0.00199
Br11 0.00886 -0.00415 -0.00950
Br12 -0.00087 -0.00060 0.00117
Ba1 0.00020 -0.00595 0.00163
Ba2 0.00207 0.00492 0.00128
Eu1 -0.00115 0.05391 0.02152
Eu2 0.00109 -0.00999 -0.00142

Eu1 moved by 0.00357 0.00282 0.01430
Zn1 0.00243 0.00142 0.00774
Zn2 -0.00106 0.00311 0.00283
Br1 0.01420 0.00462 0.00631
Br2 0.00014 0.00022 -0.00299
Br3 0.00725 -0.00204 0.00776
Br4 -0.00148 -0.00177 0.00567
Br5 0.00059 -0.00043 -0.00390
Br6 -0.00101 -0.00052 0.00300
Br7 -0.00032 -0.00049 0.00029
Br8 -0.00802 0.02073 0.02820
Br9 0.00203 -0.00214 0.00212
Br10 -0.00167 0.00108 -0.00233
Br11 -0.00477 0.00669 0.00723
Br12 -0.00084 -0.00212 -0.00234
Ba1 0.00184 0.00078 0.00894
Ba2 -0.00312 -0.00086 0.00968
Eu1 -0.00667 -0.02800 -0.06599
Eu2 0.00049 -0.00028 -0.01220

Eu1 moved by -0.00357 -0.00282 -0.01430
Zn1 -0.00171 0.00106 -0.00811
Zn2 -0.00003 -0.00404 -0.00679
Br1 -0.01381 -0.00293 -0.00831
Br2 0.00089 0.00016 0.00548
Br3 -0.00787 0.00312 -0.01222
Br4 0.00012 0.00140 -0.00620
Br5 0.00100 -0.00040 0.00473
Br6 -0.00130 0.00062 -0.00291
Br7 0.00015 0.00092 -0.00094
Br8 0.00811 -0.02253 -0.03196
Br9 0.00131 0.00097 -0.00286
Br10 -0.00049 -0.00024 0.00381
Br11 0.00641 -0.00453 -0.00855
Br12 0.00004 0.00025 0.00431
Ba1 -0.00161 -0.00184 -0.00758
Ba2 0.00210 0.00091 -0.00735
Eu1 0.00743 0.02814 0.07150
Eu2 -0.00072 -0.00104 0.01397

Eu2 moved by 0.01500 0.00001 0.00001
Zn1 0.00034 0.00152 -0.00453
Zn2 0.01156 0.00422 -0.00055
Br1 0.00463 0.01150 -0.00508
Br2 -0.00071 -0.00056 0.00100
Br3 0.00398 -0.00266 -0.00410
Br4 0.00674 0.00261 0.00481
Br5 -0.00068 -0.00015 0.00114
Br6 0.00132 -0.00603 -0.00385
Br7 0.00252 0.00425 -0.00622
Br8 -0.00148 -0.00025 -0.00175
Br9 0.00088 0.00247 0.00108
Br10 -0.00021 0.00008 0.00134
Br11 0.00937 -0.00594 0.00684
Br12 0.00010 -0.00113 0.00126
Ba1 0.00540 -0.00092 -0.00060
Ba2 -0.00509 0.00196 0.00150
Eu1 0.01079 -0.00145 0.00044
Eu2 -0.04947 -0.00955 0.00727

Eu2 moved by -0.01500 -0.00001 -0.00001
Zn1 0.00030 0.00094 0.00418
Zn2 -0.01262 -0.00511 -0.00330
Br1 -0.00494 -0.01022 0.00288
Br2 0.00173 0.00093 0.00144
Br3 -0.00400 0.00330 -0.00019
Br4 -0.00857 -0.00327 -0.00573
Br5 0.00230 -0.00067 -0.00027
Br6 -0.00408 0.00657 0.00423
Br7 -0.00276 -0.00387 0.00562
Br8 0.00100 -0.00037 -0.00049
Br9 0.00254 -0.00345 -0.00170
Br10 -0.00194 0.00076 0.00013
Br11 -0.00690 0.00742 -0.00789
Br12 -0.00089 -0.00074 0.00069
Ba1 -0.00522 -0.00011 0.00194
Ba2 0.00411 -0.00198 0.00085
Eu1 -0.00929 0.00122 0.00367
Eu2 0.04921 0.00864 -0.00605

Eu2 moved by 0.00020 0.01500 -0.00001
Zn1 0.00003 0.00179 -0.00755
Zn2 -0.00160 -0.01016 0.00219
Br1 0.00882 0.01902 -0.00946
Br2 0.00077 0.00143 -0.00066
Br3 -0.00389 0.00726 0.00172
Br4 0.00274 0.00375 0.00204
Br5 -0.00082 -0.00118 0.00234
Br6 -0.00584 0.00665 0.00334
Br7 0.00434 0.01257 -0.01725
Br8 0.00019 -0.00185 -0.00051
Br9 0.00328 0.00782 0.00265
Br10 -0.00018 -0.00070 0.00180
Br11 -0.00320 0.00848 -0.00427
Br12 -0.00024 -0.00003 0.00159
Ba1 0.00314 -0.00536 0.00121
Ba2 -0.00074 0.00533 0.00140
Eu1 0.00303 0.00917 0.00008
Eu2 -0.00983 -0.06404 0.01933

Eu2 moved by -0.00020 -0.01500 0.00001
Zn1 0.00061 0.00067 0.00724
Zn2 0.00057 0.00917 -0.00609
Br1 -0.00973 -0.01840 0.00778
Br2 0.00025 -0.00105 0.00310
Br3 0.00397 -0.00674 -0.00616
Br4 -0.00428 -0.00421 -0.00268
Br5 0.00245 0.00036 -0.00148
Br6 0.00322 -0.00634 -0.00312
Br7 -0.00434 -0.01188 0.01593
Br8 -0.00067 0.00125 -0.00174
Br9 0.00033 -0.00848 -0.00313
Br10 -0.00198 0.00154 -0.00033
Br11 0.00521 -0.00669 0.00284
Br12 -0.00056 -0.00186 0.00034
Ba1 -0.00291 0.00431 0.00018
Ba2 -0.00028 -0.00531 0.00093
Eu1 -0.00149 -0.00935 0.00402
Eu2 0.00964 0.06299 -0.01763

Eu2 moved by 0.00357 0.00282 0.01430
Zn1 -0.00043 -0.00061 0.00309
Zn2 0.00226 0.00065 0.00561
Br1 -0.00077 -0.00239 0.00171
Br2 0.00002 0.00037 -0.00405
Br3 -0.00255 0.00500 0.00587
Br4 0.00703 0.00325 0.00926
Br5 0.00142 0.00021 -0.00196
Br6 -0.00522 0.00316 0.00318
Br7 -0.00593 -0.01462 0.02147
Br8 -0.00068 0.00007 -0.00002
Br9 0.00328 0.00341 0.00431
Br10 -0.00131 0.00094 -0.00110
Br11 0.00850 -0.00329 0.00801
Br12 -0.00051 -0.00106 -0.00309
Ba1 -0.00083 -0.00092 0.00910
Ba2 0.00099 -0.00034 0.00979
Eu1 0.00216 0.00350 -0.01184
Eu2 -0.00744 0.00268 -0.05935

Eu2 moved by -0.00357 -0.00282 -0.01430
Zn1 0.00105 0.00303 -0.00352
Zn2 -0.00323 -0.00157 -0.00954
Br1 0.00042 0.00386 -0.00402
Br2 0.00099 0.00000 0.00653
Br3 0.00256 -0.00440 -0.01017
Br4 -0.00906 -0.00400 -0.01027
Br5 0.00019 -0.00103 0.00285
Br6 0.00273 -0.00292 -0.00310
Br7 0.00607 0.01569 -0.02273
Br8 0.00019 -0.00067 -0.00225
Br9 0.00023 -0.00426 -0.00490
Br10 -0.00083 -0.00010 0.00259
Br11 -0.00616 0.00485 -0.00925
Br12 -0.00027 -0.00078 0.00500
Ba1 0.00104 -0.00010 -0.00775
Ba2 -0.00198 0.00032 -0.00746
Eu1 -0.00062 -0.00371 0.01600
Eu2 0.00667 -0.00421 0.06200
```

### The modes' shifts

Each relaxed mode's eigenvector was applied to the two cells' dynamical matrices, which gives its frequency in each to first order and keeps the modes paired. The bulk modulus from the two cells is 0.5729/0.02400 = 23.9 GPa. For the highest mode the slope is (234.40 − 231.25)/0.5729 = 5.51 cm⁻¹ per GPa, and its Grüneisen parameter, the modulus times the slope over the frequency, is 23.9 × 5.51/232.8 = 0.56. An error bar is half the difference between the slopes from squeezing and from stretching, so it holds both the noise and the curvature.

| cm⁻¹ | Symmetry | Squeezed | Stretched | Slope (cm⁻¹ per GPa) | Grüneisen parameter | Kinetic energy and motion |
| --- | --- | --- | --- | --- | --- | --- |
| 28.03 | A | 28.10 | 28.02 | 0.15 ± 0.08 | 0.12 | Br 82% |
| 29.88 | A | 29.97 | 29.83 | 0.24 ± 0.06 | 0.19 | Br 67%, Eu 17% |
| 37.64 | A | 38.15 | 37.19 | 1.69 ± 0.05 | 1.07 | Br 77% |
| 39.38 | A | 39.97 | 38.85 | 1.96 ± 0.06 | 1.19 | Br 71% |
| 42.27 | A | 43.11 | 41.61 | 2.62 ± 0.26 | 1.48 | Br 69%, Zn 17% |
| 45.19 | A | 45.52 | 44.89 | 1.10 ± 0.03 | 0.58 | Br 63%, Eu 23% |
| 48.59 | A | 49.31 | 47.96 | 2.35 ± 0.07 | 1.15 | Br 58%, Zn 16% |
| 49.01 | A | 49.70 | 48.38 | 2.30 ± 0.05 | 1.12 | Br 67%, Ba 20% |
| 51.94 | A | 52.90 | 51.07 | 3.20 ± 0.07 | 1.47 | Br 55%, Eu 16%, Ba 16% |
| 53.40 | A | 54.16 | 52.70 | 2.54 ± 0.04 | 1.14 | Br 49%, Ba 38% |
| 54.15 | A | 54.60 | 53.75 | 1.48 ± 0.05 | 0.65 | Br 63%, Eu 27% |
| 59.16 | A | 60.05 | 58.31 | 3.03 ± 0.02 | 1.22 | Br 40%, Eu 34%, Ba 16% |
| 59.51 | A | 60.12 | 58.98 | 1.99 ± 0.09 | 0.80 | Br 48%, Eu 28%, Zn 17% |
| 61.54 | A | 62.39 | 60.73 | 2.89 ± 0.01 | 1.12 | Br 57%, Eu 26% |
| 66.48 | A | 67.94 | 65.06 | 5.03 ± 0.08 | 1.81 | Br 92% |
| 69.22 | A | 70.64 | 67.82 | 4.92 ± 0.11 | 1.70 | Br 83% |
| 71.64 | A | 72.53 | 70.80 | 3.01 ± 0.01 | 1.00 | Br 77% |
| 73.32 | A | 74.30 | 72.43 | 3.26 ± 0.04 | 1.06 | Br 69% |
| 74.50 | A | 76.32 | 72.74 | 6.24 ± 0.08 | 2.00 | Br 63%, Eu 16% |
| 76.29 | A | 77.76 | 74.88 | 5.03 ± 0.04 | 1.57 | Br 82% |
| 79.12 | A | 80.78 | 77.50 | 5.73 ± 0.12 | 1.73 | Br 80% |
| 80.45 | A | 81.31 | 79.64 | 2.92 ± 0.02 | 0.87 | Br 69%, Zn 18%; bends ZnBr₄ groups |
| 82.65 | A | 84.02 | 81.32 | 4.71 ± 0.09 | 1.36 | Br 89% |
| 84.60 | A | 85.83 | 83.40 | 4.24 ± 0.06 | 1.20 | Br 57%, Ba 30% |
| 87.89 | A | 89.65 | 86.18 | 6.07 ± 0.10 | 1.65 | Br 66%, Eu 26% |
| 91.34 | A | 92.68 | 90.03 | 4.61 ± 0.09 | 1.20 | Br 78% |
| 96.12 | A | 98.07 | 94.22 | 6.71 ± 0.12 | 1.67 | Br 68%; stretches Eu–Br |
| 98.35 | A | 99.80 | 96.94 | 4.99 ± 0.08 | 1.21 | Br 88% |
| 99.46 | A | 100.85 | 98.08 | 4.82 ± 0.12 | 1.16 | Br 62%, Ba 23% |
| 103.62 | A | 105.54 | 101.71 | 6.68 ± 0.16 | 1.54 | Br 59%, Eu 20%, Ba 18% |
| 105.21 | A | 107.34 | 103.14 | 7.32 ± 0.12 | 1.66 | Br 61%, Ba 23% |
| 108.99 | A | 111.01 | 107.03 | 6.94 ± 0.11 | 1.52 | Br 59%, Ba 23%; stretches Eu–Br |
| 110.55 | A | 112.32 | 108.81 | 6.12 ± 0.12 | 1.32 | Br 66%; stretches Eu–Br |
| 111.45 | A | 113.49 | 109.43 | 7.07 ± 0.17 | 1.52 | Br 81%; stretches Eu–Br |
| 113.26 | A | 114.93 | 111.62 | 5.78 ± 0.12 | 1.22 | Br 73%, Ba 20% |
| 119.65 | A | 122.30 | 117.05 | 9.17 ± 0.16 | 1.83 | Br 79%; stretches Eu–Br |
| 120.42 | A | 122.21 | 118.67 | 6.18 ± 0.12 | 1.23 | Br 45%, Ba 34% |
| 124.09 | A | 126.67 | 121.52 | 8.99 ± 0.22 | 1.73 | Br 74%, Ba 18% |
| 124.56 | A | 126.98 | 122.17 | 8.39 ± 0.18 | 1.61 | Br 75%, Ba 20% |
| 129.02 | A | 131.36 | 126.73 | 8.08 ± 0.14 | 1.50 | Br 71%; bends ZnBr₄ groups |
| 136.37 | A | 139.03 | 133.70 | 9.31 ± 0.31 | 1.63 | Br 85%; stretches Eu–Br |
| 153.80 | A | 156.46 | 151.15 | 9.26 ± 0.25 | 1.44 | Br 77%, Eu 19%; stretches Eu–Br |
| 158.70 | A | 161.39 | 156.02 | 9.37 ± 0.26 | 1.41 | Br 76%, Eu 22%; stretches Eu–Br |
| 179.17 | A | 180.93 | 177.42 | 6.12 ± 0.16 | 0.82 | Br 97%; stretches Zn–Br symmetrically |
| 181.92 | A | 183.34 | 180.47 | 5.01 ± 0.19 | 0.66 | Br 96%; stretches Zn–Br symmetrically |
| 187.99 | A | 189.87 | 186.11 | 6.56 ± 0.19 | 0.83 | Br 51%, Zn 47%; stretches Zn–Br out of phase |
| 201.75 | A | 203.37 | 200.08 | 5.74 ± 0.26 | 0.68 | Zn 50%, Br 49%; stretches Zn–Br out of phase |
| 216.18 | A | 218.16 | 214.18 | 6.95 ± 0.22 | 0.77 | Zn 58%, Br 41%; stretches Zn–Br out of phase |
| 218.59 | A | 220.38 | 216.82 | 6.21 ± 0.16 | 0.68 | Zn 57%, Br 43%; stretches Zn–Br out of phase |
| 228.12 | A | 230.34 | 225.90 | 7.76 ± 0.22 | 0.81 | Zn 60%, Br 39%; stretches Zn–Br out of phase |
| 232.85 | A | 234.40 | 231.25 | 5.51 ± 0.24 | 0.56 | Zn 59%, Br 41%; stretches Zn–Br out of phase |

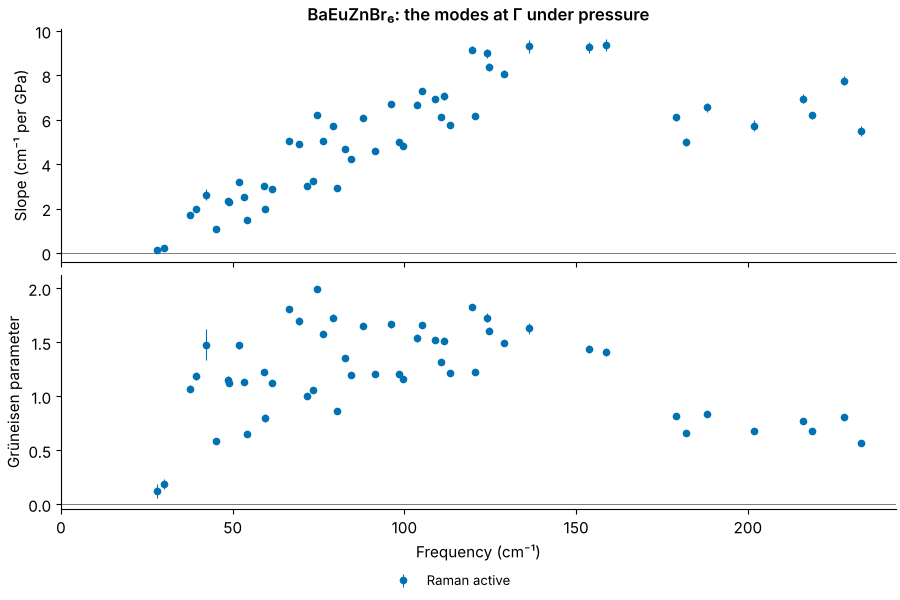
The slope with pressure (top) and the Grüneisen parameter (bottom) of each mode at Γ of polymorph S267 of BaEuZnBr6. An error bar is half the difference between the slopes from squeezing and from stretching.

The error bars are numerical, and rounded up. They leave out the functional's own error, which is usually the larger, and all effects of temperature.


```
Our DFT code, r²SCAN+rVV10+U with spin, the forces in the squeezed cell: 18 atoms (P1 at rest), 3×3×3 k-points, 500 eV, 6 s (median of 109 runs) on one NVIDIA GB200 GPU
Our DFT code, r²SCAN+rVV10+U with spin, the forces in the stretched cell: 18 atoms (P1 at rest), 3×3×3 k-points, 500 eV, 6 s (median of 109 runs) on one NVIDIA GB200 GPU
```

## The linear electro-optic effect: polymorph S267 of BaEuZnBr6

The modes are from r²SCAN+rVV10 with a Hubbard U of 2.84 eV on Eu, and the response to a field from HSE06, in our DFT code. The log of the vibrations tells of the spins and the U.

A field changes the inverse of ε∞ by r times the field, which is the linear electro-optic effect. In a field too fast for the crystal to change its shape, r has two parts. The electrons' is −4d/n⁴ along a principal axis, from the second-harmonic tensor d that was calculated for the second harmonics, in HSE06. In pm/V, with the light's pairs xx, yy, zz, yz, xz and xy as rows and the field along x, y and z as columns, it is:

```
 0.285   0.045  -0.146
-0.261   0.130  -0.062
-0.073  -0.018   0.329
 0.012  -0.059  -0.014
-0.147   0.011  -0.075
 0.037  -0.262   0.015
```

The ions' part comes from modes that both carry a dipole p and have a Raman tensor R. A field E moves the mode by p·E/ω², which changes ε∞ by 4πR/V times that. The dipoles and tensors are those calculated for the infrared and Raman spectra. Each mode gives the following to r₂₁, the largest entry of the whole, and to its own largest entry, in pm/V:

| cm⁻¹ | Symmetry | Size of p (e/√amu) | Size of R (Å²/√amu) | To r₂₁ | Its largest |
| --- | --- | --- | --- | --- | --- |
| 28.0 | A | 0.0810 | 0.033 | 0.0312 | 0.0475 |
| 29.9 | A | 0.0777 | 0.134 | -0.2942 | 0.2942 |
| 37.6 | A | 0.0408 | 0.096 | -0.0091 | 0.0800 |
| 39.4 | A | 0.0230 | 0.134 | 0.0095 | 0.0430 |
| 42.3 | A | 0.0647 | 0.195 | 0.0019 | 0.2184 |
| 45.2 | A | 0.0474 | 0.199 | 0.0668 | 0.1044 |
| 48.6 | A | 0.1046 | 0.251 | -0.1024 | 0.2116 |
| 49.0 | A | 0.0781 | 0.140 | 0.0066 | 0.0660 |
| 51.9 | A | 0.0713 | 0.243 | 0.0685 | 0.2245 |
| 53.4 | A | 0.0833 | 0.151 | 0.0078 | 0.1199 |
| 54.1 | A | 0.1454 | 0.253 | -0.0968 | 0.3079 |
| 59.2 | A | 0.0185 | 0.266 | -0.0219 | 0.0310 |
| 59.5 | A | 0.0766 | 0.319 | 0.0066 | 0.2132 |
| 61.5 | A | 0.0976 | 0.149 | -0.0279 | 0.1112 |
| 66.5 | A | 0.0997 | 0.170 | 0.0719 | 0.1232 |
| 69.2 | A | 0.0443 | 0.301 | 0.0143 | 0.0790 |
| 71.6 | A | 0.0520 | 0.425 | 0.0291 | 0.0938 |
| 73.3 | A | 0.0467 | 0.288 | -0.0163 | 0.0636 |
| 74.5 | A | 0.0512 | 0.439 | -0.0664 | 0.0983 |
| 76.3 | A | 0.1025 | 0.302 | 0.0210 | 0.1481 |
| 79.1 | A | 0.0785 | 0.330 | -0.0386 | 0.0981 |
| 80.4 | A | 0.1585 | 0.262 | -0.0041 | 0.1371 |
| 82.7 | A | 0.0836 | 0.122 | 0.0206 | 0.0407 |
| 84.6 | A | 0.2445 | 0.370 | -0.0605 | 0.3953 |
| 87.9 | A | 0.1791 | 0.325 | 0.0149 | 0.2095 |
| 91.3 | A | 0.1187 | 0.593 | 0.0008 | 0.1586 |
| 96.1 | A | 0.1680 | 0.630 | 0.0193 | 0.2307 |
| 98.4 | A | 0.1136 | 0.470 | 0.0467 | 0.1466 |
| 99.5 | A | 0.3047 | 0.558 | -0.0881 | 0.3814 |
| 103.6 | A | 0.2724 | 0.472 | 0.2181 | 0.2182 |
| 105.2 | A | 0.2314 | 0.512 | 0.0100 | 0.2536 |
| 109.0 | A | 0.0972 | 0.331 | 0.0029 | 0.0846 |
| 110.5 | A | 0.1631 | 0.374 | 0.0219 | 0.1164 |
| 111.4 | A | 0.3262 | 0.302 | -0.0466 | 0.2299 |
| 113.3 | A | 0.2999 | 0.703 | -0.7037 | 0.7037 |
| 119.6 | A | 0.0617 | 0.538 | 0.0323 | 0.0422 |
| 120.4 | A | 0.1114 | 0.510 | 0.0434 | 0.1233 |
| 124.1 | A | 0.0990 | 0.773 | -0.0512 | 0.1039 |
| 124.6 | A | 0.2017 | 0.169 | -0.0022 | 0.0547 |
| 129.0 | A | 0.2678 | 0.431 | 0.0940 | 0.2384 |
| 136.4 | A | 0.1613 | 0.659 | -0.1113 | 0.1355 |
| 153.8 | A | 0.2984 | 0.466 | -0.0034 | 0.1743 |
| 158.7 | A | 0.3575 | 0.449 | -0.0002 | 0.2573 |
| 179.2 | A | 0.1237 | 1.203 | 0.0974 | 0.1142 |
| 181.9 | A | 0.0618 | 1.528 | 0.0151 | 0.0805 |
| 188.0 | A | 0.2542 | 0.576 | -0.0593 | 0.0848 |
| 201.8 | A | 0.2423 | 0.440 | -0.0308 | 0.0569 |
| 216.2 | A | 0.3074 | 0.115 | -0.0227 | 0.0227 |
| 218.6 | A | 0.2563 | 0.443 | 0.0300 | 0.0883 |
| 228.1 | A | 0.3226 | 0.350 | 0.0061 | 0.0659 |
| 232.8 | A | 0.2913 | 0.395 | 0.0360 | 0.0724 |

Together with the electrons' part, the tensor at zero strain is:

```
 1.025  -0.311  -0.582
-1.074   0.626  -0.793
-0.290  -0.062   0.874
 0.072  -0.239  -0.074
-0.763   0.006  -0.410
-0.087  -0.445  -0.120
```

So r₂₁ is -0.261 from the electrons plus -0.813 from the ions, or -1.074 pm/V. The estimate for d gives an error under 0.001, an error of 0.255 Å² in each atom's Raman slopes 0.172, the tests of the frequencies 0.001 and the error of ε∞ 0.017, which is 0.172 in quadrature. A slow field also strains the crystal, which adds a part that isn't included. The light's frequency is taken as zero.

The error bars are numerical, and rounded up. They leave out the functional's own error, which is usually the larger, and all effects of temperature.

## Thermal expansion and heat capacity of polymorph S267

The phonons here are calculated in the learned interatomic potential that was used for the structure search.

A harmonic crystal doesn't expand. A real one does because its frequencies change with strain, so that straining it can lower the phonons' free energy at the cost of some elastic energy. Two routes are taken. The first expands to first order about the static structure, which gives every direction. The second finds the least of the free energy over several volumes, which also gives the bulk modulus against temperature, but it keeps the static shape of the cell at each volume. Neither includes the change of frequency that the phonons' own amplitudes bring.

### Polymorph S267

The structure (P1, 18 atoms) was taken from DFT and relaxed again in the learned potential, since phonons need a structure at rest in the forces that are used. Its volume went from 32.794 to 32.729 Å³ per atom, a change of −0.2%, and the furthest that an atom moved within the cell was 0.123 Å. The conventional cell is then a = 7.525, b = 7.572 and c = 10.828 Å, with α = 79.2°, β = 76.6° and γ = 89.1°.

The force constants come from moving each of the 18 atoms of the primitive cell by ±0.02 Å along three axes, in a supercell of 1170 atoms whose shortest repeat is 36.1 Å. On a mesh of 10×10×8 wave vectors, which avoids Γ, the frequencies reach 7.38 THz and average 3.02 THz. The lowest is 0.11 THz, so none is imaginary.

The mesh's modes are spread as follows, per atom of the crystal. Each mode is divided among the elements by their shares of its kinetic energy.

| Frequency (THz) | All | Zn | Br | Ba | Eu |
| --- | --- | --- | --- | --- | --- |
| 0.00 to 0.25 | 0.0015 | 0.0001 | 0.0009 | 0.0003 | 0.0003 |
| 0.25 to 0.49 | 0.0125 | 0.0010 | 0.0073 | 0.0020 | 0.0022 |
| 0.49 to 0.74 | 0.0588 | 0.0035 | 0.0390 | 0.0068 | 0.0094 |
| 0.74 to 0.98 | 0.1282 | 0.0082 | 0.0823 | 0.0148 | 0.0229 |
| 0.98 to 1.23 | 0.1919 | 0.0160 | 0.1280 | 0.0215 | 0.0264 |
| 1.23 to 1.48 | 0.1946 | 0.0178 | 0.1179 | 0.0275 | 0.0314 |
| 1.48 to 1.72 | 0.2038 | 0.0189 | 0.1214 | 0.0288 | 0.0347 |
| 1.72 to 1.97 | 0.1535 | 0.0143 | 0.0935 | 0.0188 | 0.0269 |
| 1.97 to 2.22 | 0.1614 | 0.0097 | 0.1181 | 0.0178 | 0.0158 |
| 2.22 to 2.46 | 0.2226 | 0.0121 | 0.1672 | 0.0224 | 0.0209 |
| 2.46 to 2.71 | 0.1951 | 0.0097 | 0.1423 | 0.0233 | 0.0198 |
| 2.71 to 2.95 | 0.1876 | 0.0080 | 0.1340 | 0.0233 | 0.0223 |
| 2.95 to 3.20 | 0.1717 | 0.0076 | 0.1197 | 0.0251 | 0.0193 |
| 3.20 to 3.45 | 0.1750 | 0.0087 | 0.1192 | 0.0284 | 0.0188 |
| 3.45 to 3.69 | 0.1554 | 0.0048 | 0.1074 | 0.0283 | 0.0150 |
| 3.69 to 3.94 | 0.1318 | 0.0037 | 0.0947 | 0.0238 | 0.0096 |
| 3.94 to 4.18 | 0.0729 | 0.0012 | 0.0521 | 0.0111 | 0.0085 |
| 4.18 to 4.43 | 0.0261 | 0.0003 | 0.0189 | 0.0028 | 0.0042 |
| 4.43 to 4.68 | 0.0121 | 0.0001 | 0.0092 | 0.0005 | 0.0024 |
| 4.68 to 4.92 | 0.0937 | 0.0004 | 0.0706 | 0.0038 | 0.0189 |
| 4.92 to 5.17 | 0.0053 | 0.0001 | 0.0038 | 0.0003 | 0.0011 |
| 5.42 to 5.66 | 0.1111 | 0.0010 | 0.1080 | 0.0008 | 0.0013 |
| 5.66 to 5.91 | 0.0540 | 0.0263 | 0.0270 | 0.0001 | 0.0006 |
| 5.91 to 6.15 | 0.0015 | 0.0007 | 0.0008 | 0.0000 | 0.0000 |
| 6.15 to 6.40 | 0.0556 | 0.0286 | 0.0265 | 0.0002 | 0.0002 |
| 6.40 to 6.65 | 0.0444 | 0.0258 | 0.0184 | 0.0001 | 0.0001 |
| 6.65 to 6.89 | 0.0706 | 0.0407 | 0.0293 | 0.0004 | 0.0002 |
| 6.89 to 7.14 | 0.0533 | 0.0321 | 0.0209 | 0.0001 | 0.0002 |
| 7.14 to 7.38 | 0.0539 | 0.0321 | 0.0214 | 0.0003 | 0.0001 |

#### Heat capacity and entropy

With x = hν/kT, a mode adds k·x²eˣ/(eˣ − 1)² to the heat capacity, k[x/(eˣ − 1) − ln(1 − e⁻ˣ)] to the entropy, and hν/2 + kT ln(1 − e⁻ˣ) to the free energy. These are averaged over the mesh, and given per atom. The mean square frequency is 12.03 THz², which corresponds to a Debye temperature of (h/k)·√(5⟨ν²⟩/3) = 215 K.

| T (K) | Free energy (meV) | Energy (meV) | Entropy (k) | Cv (k) | Cv (J/(g K)) |
| --- | --- | --- | --- | --- | --- |
| 0 | 18.71 | 18.71 | 0.0000 | 0.0000 | 0.0000 |
| 30 | 18.24 | 19.68 | 0.5547 | 0.9965 | 0.0894 |
| 40 | 17.62 | 20.71 | 0.8961 | 1.3819 | 0.1240 |
| 50 | 16.70 | 22.04 | 1.2386 | 1.6873 | 0.1514 |
| 75 | 13.16 | 26.27 | 2.0280 | 2.1891 | 0.1964 |
| 100 | 8.05 | 31.31 | 2.6995 | 2.4664 | 0.2213 |
| 125 | 1.60 | 36.81 | 3.2688 | 2.6284 | 0.2358 |
| 150 | −5.98 | 42.59 | 3.7576 | 2.7287 | 0.2448 |
| 200 | −23.97 | 54.62 | 4.5597 | 2.8391 | 0.2547 |
| 250 | −45.04 | 66.98 | 5.1998 | 2.8944 | 0.2597 |
| 300 | −68.62 | 79.52 | 5.7305 | 2.9256 | 0.2625 |
| 350 | −94.31 | 92.17 | 6.1830 | 2.9448 | 0.2642 |
| 400 | −121.82 | 104.89 | 6.5771 | 2.9575 | 0.2653 |
| 450 | −150.92 | 117.65 | 6.9260 | 2.9663 | 0.2661 |
| 500 | −181.45 | 130.45 | 7.2389 | 2.9726 | 0.2667 |
| 600 | −246.24 | 156.10 | 7.7817 | 2.9809 | 0.2674 |
| 700 | −315.33 | 181.81 | 8.2416 | 2.9860 | 0.2679 |
| 800 | −388.11 | 207.56 | 8.6405 | 2.9892 | 0.2682 |
| 900 | −464.11 | 233.33 | 8.9928 | 2.9915 | 0.2684 |
| 1000 | −542.99 | 259.12 | 9.3080 | 2.9931 | 0.2685 |

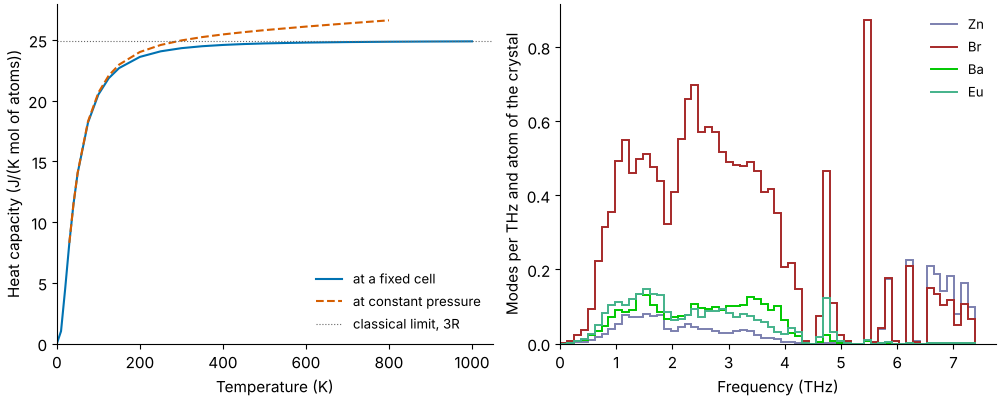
The lattice's heat capacity in S267 (left), and the density of the phonons from which it comes, divided among the elements by their shares of each mode's kinetic energy (right). The curve at constant pressure ends before the strain from warming passes 1.7% in the mean or 3% in one direction.

#### Stiffness

The cell was strained by ±0.6% in each of the six Voigt directions, with shears as engineering strains, and its atoms were relaxed each time. x, y and z are the Cartesian axes in which the conventional cell's unit vectors are a = (1.000, 0.000, 0.000), b = (0.016, 1.000, 0.000), c = (0.232, 0.184, 0.955). Stresses are in GPa, and positive in tension.

| Strain | xx | yy | zz | yz | xz | xy | Energy (meV/atom) | Largest shift (Å) |
| --- | --- | --- | --- | --- | --- | --- | --- | --- |
| +xx | 0.231 | 0.113 | 0.097 | 0.002 | 0.002 | 0.014 | 0.139 | 0.015 |
| −xx | −0.243 | −0.120 | −0.102 | −0.001 | −0.001 | −0.015 | 0.148 | 0.015 |
| +yy | 0.113 | 0.216 | 0.106 | 0.001 | −0.002 | 0.015 | 0.133 | 0.019 |
| −yy | −0.120 | −0.227 | −0.112 | −0.001 | 0.002 | −0.016 | 0.138 | 0.019 |
| +zz | 0.096 | 0.106 | 0.208 | −0.011 | 0.015 | 0.010 | 0.127 | 0.030 |
| −zz | −0.103 | −0.112 | −0.210 | 0.012 | −0.016 | −0.008 | 0.129 | 0.031 |
| +yz | 0.001 | 0.001 | −0.013 | 0.057 | 0.000 | 0.003 | 0.035 | 0.011 |
| −yz | −0.002 | −0.002 | 0.011 | −0.056 | 0.000 | −0.002 | 0.034 | 0.011 |
| +xz | 0.001 | −0.002 | 0.014 | 0.000 | 0.052 | −0.001 | 0.032 | 0.016 |
| −xz | −0.002 | 0.001 | −0.017 | 0.001 | −0.050 | 0.001 | 0.030 | 0.019 |
| +xy | 0.013 | 0.014 | 0.008 | 0.003 | −0.001 | 0.073 | 0.041 | 0.009 |
| −xy | −0.016 | −0.016 | −0.011 | −0.002 | 0.001 | −0.073 | 0.041 | 0.009 |

Each column of the stiffness is the difference between two such stresses over 0.012. So C₁₁ = (0.231 − (−0.243))/0.012 = 39.5 GPa. Making the matrix symmetric and giving it the relaxed structure's symmetry changes no entry by more than 0.1 GPa.

| C (GPa) | xx | yy | zz | yz | xz | xy |
| --- | --- | --- | --- | --- | --- | --- |
| xx | 39.5 | 19.4 | 16.6 | 0.2 | 0.2 | 2.5 |
| yy | 19.4 | 36.9 | 18.2 | 0.2 | −0.3 | 2.5 |
| zz | 16.6 | 18.2 | 34.8 | −2.0 | 2.6 | 1.5 |
| yz | 0.2 | 0.2 | −2.0 | 9.4 | −0.1 | 0.4 |
| xz | 0.2 | −0.3 | 2.6 | −0.1 | 8.5 | −0.1 |
| xy | 2.5 | 2.5 | 1.5 | 0.4 | −0.1 | 12.2 |

Its least eigenvalue is 7.9 GPa, so it resists every strain. Its inverse is the compliance S, and one over the sum of S's upper left nine entries is the static bulk modulus under even pressure, 23.7 GPa.

#### Grüneisen parameters

The force constants were calculated again in each of the twelve strained cells. A mode with eigenvector e and angular frequency ω then has γᵢ = −⟨e|∂D/∂εᵢ|e⟩/(2ω²) = −∂ln ω/∂εᵢ, where D is the dynamical matrix, and its volume parameter is the mean of γ along x, y and z. The optical modes at Γ are these. Modes within 0.005 THz share their mean. No separate long-range electric term is added to the phonons, so the splitting of longitudinal from transverse optical modes is missing at Γ and rough near it.

| Mode | THz | Mostly | γ xx | γ yy | γ zz | γ volume |
| --- | --- | --- | --- | --- | --- | --- |
| 4 | 0.72 | Br 85% | −5.05 | −3.67 | 0.08 | −2.88 |
| 5 | 0.86 | Br 65% | 0.43 | 0.72 | 0.49 | 0.55 |
| 6 | 1.11 | Br 84% | 1.30 | 0.34 | 1.86 | 1.17 |
| 7 | 1.16 | Br 71% | 1.00 | 1.15 | 1.92 | 1.35 |
| 8 | 1.25 | Br 67% | 1.99 | 1.20 | 1.21 | 1.47 |
| 9 | 1.39 | Br 63% | 1.63 | 1.30 | −0.07 | 0.95 |
| 10 | 1.46 | Br 62% | 1.30 | 1.64 | 0.58 | 1.17 |
| 11 | 1.49 | Br 70% | 1.61 | 3.62 | 0.84 | 2.02 |
| 12 | 1.55 | Br 55% | 1.11 | 1.41 | 1.46 | 1.32 |
| 13 | 1.61 | Br 46% | 1.73 | 0.96 | 0.44 | 1.05 |
| 14 | 1.63 | Br 57% | 1.70 | 0.88 | 1.35 | 1.31 |
| 15 | 1.78 | Br 44% | 1.27 | 1.37 | 1.23 | 1.29 |
| 16 | 1.79 | Br 44% | 0.96 | 0.59 | 1.03 | 0.86 |
| 17 | 1.83 | Br 52% | 1.85 | 0.83 | 0.90 | 1.19 |
| 18 | 1.99 | Br 93% | 1.16 | 2.62 | 1.83 | 1.87 |
| 19 | 2.10 | Br 83% | 2.11 | 1.69 | 1.76 | 1.85 |
| 20 | 2.18 | Br 77% | 1.03 | 1.07 | 1.36 | 1.16 |
| 21 | 2.20 | Br 71% | 1.08 | 1.33 | 0.95 | 1.12 |
| 22 | 2.23 | Br 68% | 2.10 | 2.19 | 2.03 | 2.11 |
| 23 | 2.30 | Br 84% | 1.35 | 2.38 | 1.54 | 1.76 |
| 24 | 2.36 | Br 83% | 1.50 | 2.08 | 1.87 | 1.82 |
| 25 | 2.43 | Br 67% | 1.20 | 1.31 | 0.89 | 1.13 |
| 26 | 2.47 | Br 88% | 1.46 | 1.68 | 0.99 | 1.38 |
| 27 | 2.57 | Br 59% | 1.67 | 1.66 | 0.89 | 1.41 |
| 28 | 2.64 | Br 66% | 1.70 | 1.45 | 1.65 | 1.60 |
| 29 | 2.77 | Br 81% | 1.35 | 1.77 | 0.83 | 1.32 |
| 30 | 2.89 | Br 67% | 1.58 | 1.87 | 1.64 | 1.70 |
| 31 | 2.98 | Br 88% | 1.32 | 1.42 | 0.86 | 1.20 |
| 32 | 3.01 | Br 59% | 1.63 | 1.31 | 1.04 | 1.33 |
| 33 | 3.13 | Br 56% | 1.94 | 1.50 | 1.62 | 1.69 |
| 34 | 3.20 | Br 58% | 1.54 | 2.01 | 1.88 | 1.81 |
| 35 | 3.27 | Br 74% | 1.95 | 1.36 | 1.20 | 1.50 |
| 36 | 3.35 | Br 50% | 1.81 | 1.47 | 1.16 | 1.48 |
| 37 | 3.39 | Br 81% | 2.01 | 1.57 | 1.85 | 1.81 |
| 38 | 3.47 | Br 78% | 1.60 | 1.63 | 0.81 | 1.34 |
| 39 | 3.60 | Br 78% | 2.04 | 1.92 | 1.82 | 1.93 |
| 40 | 3.66 | Br 38% | 1.50 | 1.49 | 0.91 | 1.30 |
| 41 | 3.78 | Br 78% | 2.82 | 1.42 | 2.11 | 2.11 |
| 42 | 3.85 | Br 77% | 2.14 | 1.57 | 1.03 | 1.58 |
| 43 | 3.89 | Br 70% | 1.69 | 1.64 | 1.78 | 1.70 |
| 44 | 4.08 | Br 84% | 1.63 | 1.76 | 1.67 | 1.69 |
| 45 | 4.64 | Br 77% | 0.98 | 1.51 | 1.63 | 1.37 |
| 46 | 4.77 | Br 75% | 0.83 | 1.44 | 1.56 | 1.28 |
| 47 | 5.44 | Br 97% | 0.86 | 0.74 | 0.87 | 0.82 |
| 48 | 5.53 | Br 96% | 0.69 | 0.74 | 0.65 | 0.69 |
| 49 | 5.71 | Br 51% | 0.76 | 0.74 | 1.36 | 0.95 |
| 50 | 6.18 | Zn 51% | 0.78 | 0.73 | 1.01 | 0.84 |
| 51 | 6.60 | Zn 59% | 0.80 | 0.94 | 1.02 | 0.92 |
| 52 | 6.65 | Zn 57% | 0.52 | 0.49 | 0.61 | 0.54 |
| 53 | 6.97 | Zn 61% | 0.78 | 0.61 | 0.99 | 0.79 |
| 54 | 7.12 | Zn 60% | 0.69 | 0.60 | 0.66 | 0.65 |

Over the whole mesh, with the branches numbered by frequency at each wave vector:

| Branch | Range (THz) | Mean γ | Its standard deviation | Heat capacity at 300 K (k) | Mostly |
| --- | --- | --- | --- | --- | --- |
| 1 | 0.11 to 0.88 | −0.47 | 0.70 | 0.999 | Br 69% |
| 2 | 0.15 to 0.95 | 0.47 | 0.63 | 0.999 | Br 60% |
| 3 | 0.29 to 1.01 | 0.30 | 0.81 | 0.998 | Br 64% |
| 4 | 0.71 to 1.09 | 0.56 | 0.70 | 0.998 | Br 63% |
| 5 | 0.84 to 1.15 | 0.82 | 0.35 | 0.998 | Br 64% |
| 6 | 0.99 to 1.22 | 0.96 | 0.30 | 0.997 | Br 71% |
| 7 | 1.08 to 1.27 | 1.05 | 0.29 | 0.997 | Br 68% |
| 8 | 1.20 to 1.34 | 1.13 | 0.26 | 0.997 | Br 64% |
| 9 | 1.27 to 1.41 | 1.13 | 0.28 | 0.996 | Br 61% |
| 10 | 1.31 to 1.50 | 1.21 | 0.28 | 0.996 | Br 58% |
| 11 | 1.37 to 1.55 | 1.28 | 0.28 | 0.995 | Br 58% |
| 12 | 1.45 to 1.60 | 1.43 | 0.28 | 0.995 | Br 59% |
| 13 | 1.52 to 1.66 | 1.39 | 0.27 | 0.995 | Br 59% |
| 14 | 1.61 to 1.75 | 1.42 | 0.24 | 0.994 | Br 61% |
| 15 | 1.68 to 1.84 | 1.42 | 0.22 | 0.994 | Br 61% |
| 16 | 1.74 to 1.93 | 1.37 | 0.23 | 0.993 | Br 60% |
| 17 | 1.82 to 2.06 | 1.29 | 0.20 | 0.992 | Br 62% |
| 18 | 1.93 to 2.13 | 1.38 | 0.19 | 0.991 | Br 71% |
| 19 | 2.01 to 2.21 | 1.40 | 0.18 | 0.991 | Br 73% |
| 20 | 2.09 to 2.29 | 1.45 | 0.18 | 0.990 | Br 76% |
| 21 | 2.15 to 2.36 | 1.54 | 0.17 | 0.989 | Br 76% |
| 22 | 2.22 to 2.42 | 1.60 | 0.18 | 0.989 | Br 77% |
| 23 | 2.27 to 2.48 | 1.61 | 0.17 | 0.988 | Br 75% |
| 24 | 2.36 to 2.56 | 1.62 | 0.25 | 0.987 | Br 73% |
| 25 | 2.40 to 2.61 | 1.50 | 0.20 | 0.987 | Br 71% |
| 26 | 2.47 to 2.70 | 1.45 | 0.17 | 0.986 | Br 74% |
| 27 | 2.53 to 2.75 | 1.40 | 0.14 | 0.985 | Br 73% |
| 28 | 2.64 to 2.81 | 1.50 | 0.15 | 0.984 | Br 74% |
| 29 | 2.71 to 2.86 | 1.49 | 0.14 | 0.984 | Br 71% |
| 30 | 2.75 to 2.93 | 1.52 | 0.15 | 0.983 | Br 71% |
| 31 | 2.80 to 3.04 | 1.48 | 0.16 | 0.982 | Br 71% |
| 32 | 2.92 to 3.09 | 1.56 | 0.13 | 0.981 | Br 68% |
| 33 | 2.98 to 3.17 | 1.55 | 0.15 | 0.980 | Br 70% |
| 34 | 3.06 to 3.24 | 1.49 | 0.13 | 0.979 | Br 71% |
| 35 | 3.19 to 3.35 | 1.51 | 0.11 | 0.978 | Br 69% |
| 36 | 3.27 to 3.41 | 1.49 | 0.12 | 0.977 | Br 66% |
| 37 | 3.35 to 3.51 | 1.56 | 0.14 | 0.976 | Br 69% |
| 38 | 3.40 to 3.62 | 1.63 | 0.12 | 0.975 | Br 68% |
| 39 | 3.50 to 3.66 | 1.66 | 0.11 | 0.973 | Br 71% |
| 40 | 3.57 to 3.75 | 1.71 | 0.15 | 0.972 | Br 69% |
| 41 | 3.66 to 3.86 | 1.78 | 0.15 | 0.970 | Br 73% |
| 42 | 3.71 to 3.91 | 1.69 | 0.10 | 0.969 | Br 71% |
| 43 | 3.82 to 4.14 | 1.60 | 0.11 | 0.967 | Br 69% |
| 44 | 4.08 to 4.38 | 1.66 | 0.07 | 0.964 | Br 74% |
| 45 | 4.64 to 4.76 | 1.34 | 0.02 | 0.954 | Br 75% |
| 46 | 4.73 to 5.14 | 1.25 | 0.05 | 0.952 | Br 75% |
| 47 | 5.42 to 5.46 | 0.78 | 0.02 | 0.939 | Br 98% |
| 48 | 5.49 to 5.55 | 0.66 | 0.02 | 0.938 | Br 97% |
| 49 | 5.71 to 5.92 | 0.95 | 0.02 | 0.931 | Br 50% |
| 50 | 6.16 to 6.31 | 0.80 | 0.02 | 0.922 | Zn 52% |
| 51 | 6.54 to 6.68 | 0.80 | 0.10 | 0.912 | Zn 58% |
| 52 | 6.66 to 6.85 | 0.67 | 0.07 | 0.908 | Zn 58% |
| 53 | 6.87 to 7.12 | 0.80 | 0.04 | 0.902 | Zn 60% |
| 54 | 7.13 to 7.38 | 0.64 | 0.02 | 0.895 | Zn 60% |

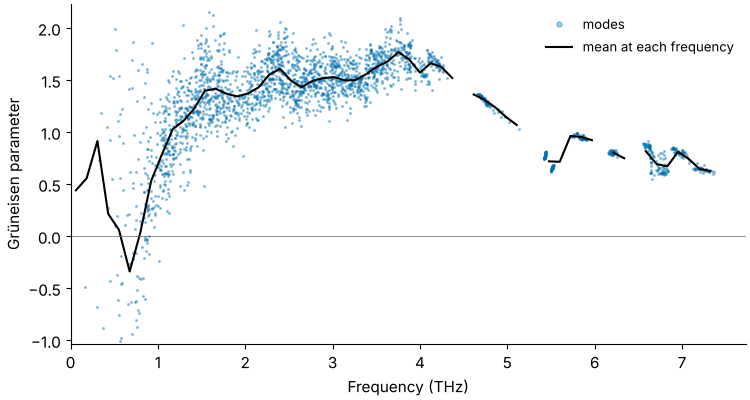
The volume Grüneisen parameters of 2,500 modes of S267 picked at random from the mesh, of which 20 lie outside the plot. A positive one softens as the crystal swells. Modes with a negative one hold 2.6% of the heat capacity at 300 K.

#### Expansion to first order

Warming at a fixed cell builds up a thermal pressure, positive in compression, whose slope with temperature is Σ c·γᵢ/V over the modes, where c is a mode's heat capacity. Letting the cell yield turns that into α = S·Σ c·γ/V. At 300 K, Cv = 2.9256 k per atom and V = 32.729 Å³ per atom, so Cv/V = 1.2342 MPa/K.

| Direction | γ, weighted by heat capacity | Thermal pressure's slope (MPa/K) | α (10⁻⁶/K) |
| --- | --- | --- | --- |
| xx | 1.344 | 1.659 | 24.52 |
| yy | 1.349 | 1.665 | 26.66 |
| zz | 1.051 | 1.297 | 13.09 |
| yz | −0.125 | −0.154 | −14.43 |
| xz | −0.120 | −0.148 | −21.49 |
| xy | −0.027 | −0.033 | −14.59 |

The first three add up to a volume coefficient of 64.3×10⁻⁶/K, and the shears are engineering strains. The tensor's principal values are 2.5, 28.5, 33.2×10⁻⁶/K. Zero-point motion alone swells the static cell by 0.47% in volume. The heat capacity at constant pressure adds T·V·α·C·α, which is 0.0767 k per atom at 300 K.

| T (K) | γ = αBV/Cv | α along a (10⁻⁶/K) | along b | along c | α volume | Volume over the static one (%) | Cp (J/(K mol of atoms)) |
| --- | --- | --- | --- | --- | --- | --- | --- |
| 30 | 1.132 | 8.61 | 10.26 | −4.21 | 20.06 | 0.486 | 8.294 |
| 40 | 1.200 | 12.31 | 14.25 | −3.05 | 29.48 | 0.511 | 11.511 |
| 50 | 1.231 | 15.12 | 17.18 | −1.65 | 36.92 | 0.545 | 14.069 |
| 75 | 1.251 | 19.36 | 21.44 | 1.24 | 48.67 | 0.653 | 18.298 |
| 100 | 1.250 | 21.45 | 23.49 | 3.05 | 54.78 | 0.783 | 20.666 |
| 125 | 1.246 | 22.58 | 24.58 | 4.15 | 58.22 | 0.925 | 22.076 |
| 150 | 1.243 | 23.26 | 25.23 | 4.84 | 60.30 | 1.073 | 22.972 |
| 200 | 1.239 | 23.98 | 25.92 | 5.62 | 62.54 | 1.381 | 24.011 |
| 250 | 1.237 | 24.33 | 26.25 | 6.01 | 63.65 | 1.697 | 24.587 |
| 300 | 1.236 | 24.53 | 26.43 | 6.23 | 64.27 | 2.017 | 24.963 |
| 350 | 1.235 | 24.65 | 26.54 | 6.37 | 64.65 | 2.339 | 25.237 |
| 400 | 1.235 | 24.72 | 26.62 | 6.46 | 64.90 | 2.663 | 25.456 |
| 450 | 1.234 | 24.78 | 26.67 | 6.52 | 65.07 | 2.988 | 25.643 |
| 500 | 1.234 | 24.82 | 26.71 | 6.57 | 65.20 | 3.314 | 25.808 |
| 600 | 1.234 | 24.87 | 26.75 | 6.62 | 65.36 | 3.967 | 26.101 |
| 700 | 1.234 | 24.90 | 26.78 | 6.66 | 65.46 | 4.621 | 26.366 |
| 800 | 1.233 | 24.92 | 26.80 | 6.68 | 65.52 | 5.276 | 26.617 |

Under 30 K the mesh is too coarse for the few modes that count. By 900 K the strain from warming has passed 1.7% in the mean or 3% in one direction, and a theory of first order gives no value.

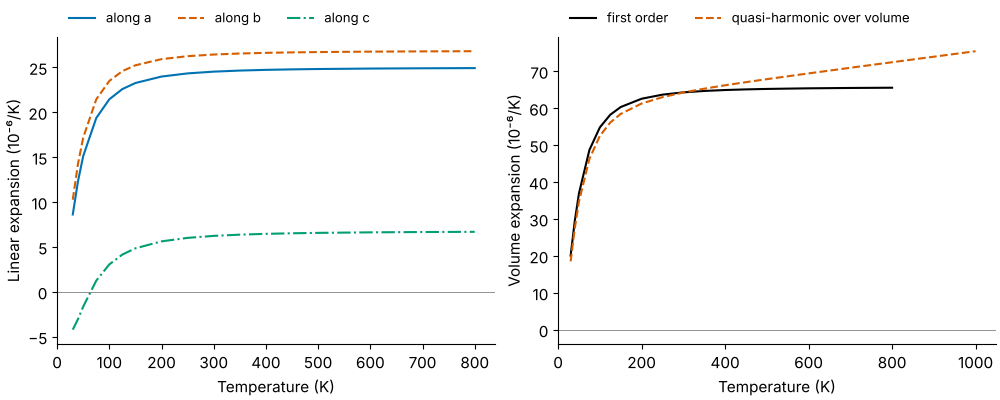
The coefficients of thermal expansion of S267, along the conventional cell's axes to first order (left) and of its volume (right). The first-order curves end before the strain from warming passes 1.7% in the mean or 3% in one direction. The quasi-harmonic curve ends where its least free energy leaves the volumes in the fit, or at 1,000 K.

#### The quasi-harmonic approximation over volume

At each of these volumes the cell's shape and the atoms were relaxed in the static potential, and the phonons were calculated again. Energies are in meV per atom, the static one being measured from the static minimum.

| Change (%) | Volume (Å³/atom) | Static energy | Static pressure (GPa) | Lowest mode (THz) | Mean (THz) | Phonons' free energy at 0 K | 300 K | 600 K | 900 K | In the fit |
| --- | --- | --- | --- | --- | --- | --- | --- | --- | --- | --- |
| −3.5 | 31.583 | 3.23 | 0.939 | 0.11 | 3.145 | 19.51 | −65.34 | −239.80 | −454.48 | yes |
| −2.0 | 32.074 | 1.02 | 0.510 | 0.11 | 3.089 | 19.16 | −66.71 | −242.48 | −458.49 | yes |
| −1.0 | 32.401 | 0.25 | 0.246 | 0.11 | 3.053 | 18.94 | −67.63 | −244.30 | −461.20 | yes |
| 0.0 | 32.729 | 0.00 | 0.000 | 0.11 | 3.015 | 18.71 | −68.62 | −246.24 | −464.11 | yes |
| 1.0 | 33.056 | 0.23 | −0.229 | 0.10 | 2.979 | 18.48 | −69.59 | −248.15 | −466.97 | yes |
| 2.0 | 33.383 | 0.92 | −0.442 | 0.10 | 2.946 | 18.28 | −70.49 | −249.91 | −469.59 | yes |
| 3.5 | 33.874 | 2.74 | −0.735 | 0.10 | 2.901 | 18.00 | −71.70 | −252.29 | −473.16 | yes |
| 5.0 | 34.365 | 5.40 | −0.998 | 0.10 | 2.856 | 17.72 | −73.02 | −254.89 | −477.04 | yes |
| 7.0 | 35.020 | 10.12 | −1.305 | 0.10 | 2.799 | 17.36 | −74.73 | −258.27 | −482.10 | yes |
| 9.5 | 35.838 | 17.64 | −1.631 | 0.09 | 2.734 | 16.96 | −76.74 | −262.23 | −488.03 | yes |

The static energy is fitted by a third-order Birch–Murnaghan curve, which gives the calculated pressures within 0.01 GPa, and the phonons' free energy by a parabola, which misses it at 300 K by at most 0.066 meV per atom. Their sum F is least at the equilibrium volume. There B = V·∂²F/∂V², α = (∂s/∂V)/B with s the entropy, and Cp = Cv + T·V·B·α².

| T (K) | Volume (Å³/atom) | B (GPa) | α volume (10⁻⁶/K) | The same to first order | Cp (J/(K mol of atoms)) |
| --- | --- | --- | --- | --- | --- |
| 0 | 32.8754 | 23.4 | 0.0 | 0.0 | 0.000 |
| 50 | 32.8988 | 23.3 | 34.7 | 36.9 | 14.131 |
| 75 | 32.9329 | 23.2 | 46.3 | 48.7 | 18.343 |
| 100 | 32.9743 | 23.0 | 52.5 | 54.8 | 20.692 |
| 125 | 33.0190 | 22.9 | 56.1 | 58.2 | 22.083 |
| 150 | 33.0658 | 22.7 | 58.4 | 60.3 | 22.963 |
| 200 | 33.1658 | 22.4 | 61.2 | 62.5 | 23.976 |
| 250 | 33.2690 | 22.0 | 63.0 | 63.6 | 24.531 |
| 300 | 33.3754 | 21.7 | 64.2 | 64.3 | 24.889 |
| 350 | 33.4828 | 21.4 | 65.3 | 64.6 | 25.148 |
| 400 | 33.5934 | 21.1 | 66.2 | 64.9 | 25.355 |
| 450 | 33.7051 | 20.7 | 67.0 | 65.1 | 25.531 |
| 500 | 33.8189 | 20.4 | 67.8 | 65.2 | 25.688 |
| 600 | 34.0519 | 19.8 | 69.4 | 65.4 | 25.970 |
| 700 | 34.2922 | 19.2 | 70.9 | 65.5 | 26.232 |
| 800 | 34.5390 | 18.6 | 72.4 | 65.5 | 26.485 |
| 900 | 34.7922 | 18.0 | 73.9 | none | 26.735 |
| 1000 | 35.0528 | 17.4 | 75.4 | none | 26.985 |

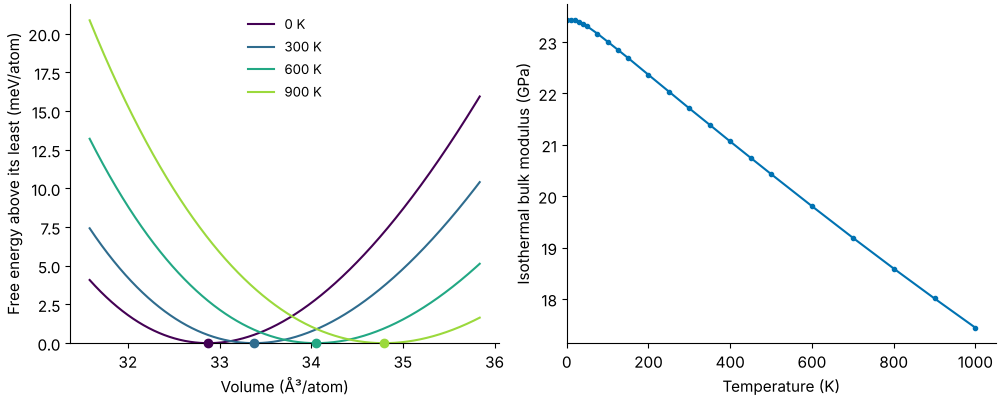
The fitted quasi-harmonic free energy of S267 against volume, each curve measured from its own lowest value, with a dot on each minimum that lies inside the range (left). The bulk modulus is the curvature at the minimum (right).

#### Error bars

The first-order calculation was repeated with a supercell of 540 atoms, a mesh of 8×8×6 and strains of ±1.0%. Its lowest mode is 0.15 THz. At 300 K the two runs give the following.

| Run | α along a (10⁻⁶/K) | along b | along c | α volume | γ = αBV/Cv | Static B (GPa) | Cp (J/(K mol of atoms)) | Entropy (J/(K mol of atoms)) |
| --- | --- | --- | --- | --- | --- | --- | --- | --- |
| Main | 24.53 | 26.43 | 6.23 | 64.27 | 1.24 | 23.74 | 24.96 | 47.65 |
| Repeated | 23.98 | 26.99 | 7.29 | 64.22 | 1.23 | 23.73 | 24.96 | 47.65 |

The fit over volume was repeated without an outer volume.

| Fit | B (GPa) | α volume (10⁻⁶/K) |
| --- | --- | --- |
| All volumes | 21.71 | 64.23 |
| Without the smallest | 21.80 | 64.28 |
| Without the largest | 21.73 | 64.14 |

The potential was tested against r²SCAN+rVV10 (with parallel spins, and no U) in a cell of 18 atoms of S267, at rest and with every atom moved at random by about 0.06 Å along each axis, one way and then the opposite way. The part of the forces that changes sign is harmonic, and the part that keeps its sign is anharmonic.

| Part | DFT's rms force (eV/Å) | The potential's over DFT's, by least squares | Rms miss |
| --- | --- | --- | --- |
| Harmonic | 0.2857 | 1.02 | 4% |
| Anharmonic | 0.0427 | 1.05 | 8% |

Scaling each set of constants to match DFT gives a further row. The expansion goes as the cubic constants over the square of the harmonic ones, γ as their plain ratio, B as the harmonic ones, and the entropy as −1.5R times their logarithm.

| Value | Source | Arithmetic | Change |
| --- | --- | --- | --- |
| Volume expansion, first order (10⁻⁶/K) | supercell, mesh and strain | 64.22 − 64.27 | −0.05 |
| Volume expansion, first order (10⁻⁶/K) | the two theories | 64.23 − 64.27 | −0.04 |
| Volume expansion, first order (10⁻⁶/K) | the potential against DFT | 64.27 × (1.02²/1.05 − 1) | −0.59 |
| Volume expansion, quasi-harmonic over volume (10⁻⁶/K) | the two theories | 64.27 − 64.23 | 0.04 |
| Volume expansion, quasi-harmonic over volume (10⁻⁶/K) | the fit's range | 64.14 − 64.23 | −0.09 |
| Volume expansion, quasi-harmonic over volume (10⁻⁶/K) | the potential against DFT | 64.23 × (1.02²/1.05 − 1) | −0.59 |
| Grüneisen parameter, αBV/Cv | supercell, mesh and strain | 1.23 − 1.24 | −0.01 |
| Grüneisen parameter, αBV/Cv | the two theories | −0.04 × 0.0192, which is BV/Cv in 10⁶ K | 0.00 |
| Grüneisen parameter, αBV/Cv | the potential against DFT | 1.24 × (1.02/1.05 − 1) | −0.04 |
| Cp (J/(K mol of atoms)) | supercell, mesh and strain | 24.96 − 24.96 | 0.00 |
| Cp (J/(K mol of atoms)) | the expansion's bar | 2 × 0.59/64.27 × 0.64, which is Cp − Cv | 0.01 |
| Vibrational entropy (J/(K mol of atoms)) | supercell, mesh and strain | 47.65 − 47.65 | 0.00 |
| Vibrational entropy (J/(K mol of atoms)) | the potential against DFT | 1.5R × ln 1.02 | 0.25 |
| Static bulk modulus (GPa) | supercell, mesh and strain | 23.73 − 23.74 | −0.01 |
| Static bulk modulus (GPa) | the potential against DFT | 23.74 × (1/1.02 − 1) | −0.47 |
| Bulk modulus, quasi-harmonic over volume (GPa) | the fit's range | 21.80 − 21.71 | 0.09 |
| Bulk modulus, quasi-harmonic over volume (GPa) | the potential against DFT | 21.71 × (1/1.02 − 1) | −0.43 |

A value's bar is the root of the sum of the squares of its changes, and at least one in the last place that is printed.

### The polymorph's values

| At 300 K | Value | Error bar | The bar covers |
| --- | --- | --- | --- |
| Volume expansion, first order (10⁻⁶/K) | 64.3 | ±0.6 | supercell, mesh and strain; the two theories; the potential against DFT |
| Volume expansion, quasi-harmonic over volume (10⁻⁶/K) | 64.2 | ±0.6 | the two theories; the fit's range; the potential against DFT |
| Grüneisen parameter, αBV/Cv | 1.24 | ±0.04 | supercell, mesh and strain; the two theories; the potential against DFT |
| Cp (J/(K mol of atoms)) | 24.96 | ±0.01 | supercell, mesh and strain; the expansion's bar |
| Vibrational entropy (J/(K mol of atoms)) | 47.65 | ±0.25 | supercell, mesh and strain; the potential against DFT |
| Static bulk modulus (GPa) | 23.7 | ±0.5 | supercell, mesh and strain; the potential against DFT |
| Bulk modulus, quasi-harmonic over volume (GPa) | 21.7 | ±0.4 | the fit's range; the potential against DFT |
| Cp (J/(g K)) | 0.269 | ±0.001 | supercell, mesh and strain; the expansion's bar |
| Debye temperature of the hot limit, from the mean square frequency (K) | 215 | not calculated | nothing |

The linear expansion of S267 at 300 K, to first order and in 10⁻⁶/K, is:

| Run | Along a | Along b | Along c | Least principal value | Middle | Greatest |
| --- | --- | --- | --- | --- | --- | --- |
| Main | 24.5 | 26.4 | 6.2 | 2.5 | 28.5 | 33.2 |
| Repeated with other settings | 24.0 | 27.0 | 7.3 | 4.5 | 27.2 | 32.5 |

As a test, six supercells were drawn from the harmonic phonons' own distribution of displacements, with zero-point motion. This is the rms force that the harmonic constants miss in them, as a share of the whole, at the first of 100, 300 and 600 K where it passes 40%. The test's supercell is smaller than the phonons', and has harmonic constants of its own. A large share need not shift an element's mean frequency much.

| T (K) | All atoms of S267 | Zn | Br | Ba | Eu |
| --- | --- | --- | --- | --- | --- |
| 600 | 44% | 41% | 44% | 46% | 49% |

No bar covers anharmonicity beyond the quasi-harmonic level or the functional's error. The test against DFT enters only as overall ratios of the forces in a fixed cell, and strains nothing, so the potential's error can be far over these bars, most of all in the bulk modulus. The potential has no spins, so magnetic order, its heat capacity and its coupling to the lattice are left out. In S267 44% of the rms force at 600 K isn't harmonic, so its values at that temperature and above are rough. No separate long-range electric term is added to the phonons, so the splitting of longitudinal from transverse optical modes is missing at Γ and rough near it. Values above room temperature assume that the phase survives.

## Thermal conductivity of the lattice of polymorph S267

The phonons here are calculated in the learned interatomic potential that was used for the structure search.

Phonons carry heat in two ways. Each mode travels as a particle until it is scattered, which gives κ = Σ c·v·v·τ/V from its heat capacity c, group velocity v and lifetime τ. Where branches lie closer together than their widths, heat also passes between them like a wave. That second part, the coherence, comes from the terms of the Green–Kubo formula that join two different branches at one wave vector, each weighted by a Lorentzian of their difference in frequency with the sum of their widths. It is negligible in simple crystals, but its share grows with temperature, and it can dominate in large or soft cells. Both need the modes' widths, and so the cubic part of the energy.

### Polymorph S267

The structure (18 atoms in the primitive cell) is at rest in the potential, and its harmonic constants come from a supercell of 1170 atoms.

#### How anharmonic it is

Six supercells were drawn at each temperature from the harmonic phonons' own distribution of displacements, with zero-point motion and without modes under 0.3 THz. The measure is the rms of the force that the harmonic constants miss, over the rms of the whole force. The test's supercell is smaller than the phonons', and has harmonic constants of its own. Perturbation theory is taken here to be rough where that passes 0.4.

| T (K) | All atoms | Zn | Br | Ba | Eu |
| --- | --- | --- | --- | --- | --- |
| 100 | 0.200 | 0.211 | 0.193 | 0.195 | 0.213 |
| 300 | 0.325 | 0.304 | 0.318 | 0.328 | 0.372 |
| 600 | 0.442 | 0.411 | 0.436 | 0.457 | 0.486 |

#### Third-order force constants

Each atom of the primitive cell was moved by ±0.03 Å along each axis, together with each atom within 6.58 Å of it, in a supercell of 90 atoms. That took 24,048 supercells. From the force F on a third atom, Φ = −[F(+,+) − F(+,−) − F(−,+) + F(−,−)]/(4h²), where h is the step. The constants were kept for the 13,050 ordered sets of three atoms, the first in the primitive cell, that all lie within that range of one another. They should not depend on the order of the three, and averaging over the orders changed them by 1.37%. They should also sum to zero over any one atom, since moving the whole crystal costs nothing. The cut-off breaks that rule slightly, and restoring it changed them by 0.86%.

#### Widths

A mode decays into two others, or merges with one, at a rate given by the golden rule, and its width is that rate over 2π. The sum runs over a mesh of 384 wave vectors, of which 196 are distinct, with tetrahedra for the conservation of energy. Natural isotopes add a width that doesn't depend on temperature. Widths here are full widths in THz, and a lifetime is τ = 1/(2π × width). These are the optical modes at Γ. The rule fails for a mode that is wider than its frequency, and overstates the isotopes' width in a flat branch. No separate long-range electric term is added to the phonons, so the splitting of longitudinal from transverse optical modes is missing at Γ and rough near it.

| Mode | THz | Width at 100 K | 300 K | 600 K | From isotopes | Lifetime at 300 K (ps) |
| --- | --- | --- | --- | --- | --- | --- |
| 4 | 0.72 | 0.0236 | 0.0754 | 0.1517 | 0.0001 | 2.11 |
| 5 | 0.86 | 0.0132 | 0.0429 | 0.0864 | 0.0000 | 3.71 |
| 6 | 1.11 | 0.0243 | 0.0782 | 0.1576 | 0.0003 | 2.03 |
| 7 | 1.16 | 0.0208 | 0.0671 | 0.1352 | 0.0002 | 2.37 |
| 8 | 1.25 | 0.0190 | 0.0608 | 0.1224 | 0.0004 | 2.60 |
| 9 | 1.39 | 0.0198 | 0.0640 | 0.1290 | 0.0001 | 2.48 |
| 10 | 1.46 | 0.0226 | 0.0721 | 0.1450 | 0.0004 | 2.20 |
| 11 | 1.49 | 0.0332 | 0.1062 | 0.2138 | 0.0003 | 1.49 |
| 12 | 1.55 | 0.0228 | 0.0727 | 0.1464 | 0.0002 | 2.18 |
| 13 | 1.61 | 0.0236 | 0.0750 | 0.1509 | 0.0002 | 2.12 |
| 14 | 1.63 | 0.0336 | 0.1062 | 0.2134 | 0.0001 | 1.50 |
| 15 | 1.78 | 0.0248 | 0.0792 | 0.1595 | 0.0002 | 2.00 |
| 16 | 1.79 | 0.0240 | 0.0759 | 0.1526 | 0.0004 | 2.09 |
| 17 | 1.83 | 0.0311 | 0.0978 | 0.1966 | 0.0001 | 1.62 |
| 18 | 1.99 | 0.0413 | 0.1300 | 0.2612 | 0.0007 | 1.22 |
| 19 | 2.10 | 0.0412 | 0.1307 | 0.2628 | 0.0005 | 1.21 |
| 20 | 2.18 | 0.0366 | 0.1129 | 0.2265 | 0.0004 | 1.40 |
| 21 | 2.20 | 0.0279 | 0.0863 | 0.1731 | 0.0006 | 1.83 |
| 22 | 2.23 | 0.0427 | 0.1315 | 0.2638 | 0.0004 | 1.21 |
| 23 | 2.30 | 0.0433 | 0.1327 | 0.2661 | 0.0006 | 1.19 |
| 24 | 2.36 | 0.0361 | 0.1122 | 0.2253 | 0.0014 | 1.40 |
| 25 | 2.43 | 0.0308 | 0.0951 | 0.1908 | 0.0007 | 1.66 |
| 26 | 2.47 | 0.0457 | 0.1412 | 0.2834 | 0.0004 | 1.12 |
| 27 | 2.57 | 0.0375 | 0.1147 | 0.2299 | 0.0008 | 1.38 |
| 28 | 2.64 | 0.0389 | 0.1190 | 0.2385 | 0.0004 | 1.33 |
| 29 | 2.77 | 0.0498 | 0.1493 | 0.2986 | 0.0015 | 1.06 |
| 30 | 2.89 | 0.0464 | 0.1409 | 0.2823 | 0.0011 | 1.12 |
| 31 | 2.98 | 0.0369 | 0.1122 | 0.2248 | 0.0010 | 1.41 |
| 32 | 3.01 | 0.0462 | 0.1389 | 0.2780 | 0.0010 | 1.14 |
| 33 | 3.13 | 0.0528 | 0.1569 | 0.3136 | 0.0014 | 1.01 |
| 34 | 3.20 | 0.0473 | 0.1400 | 0.2797 | 0.0007 | 1.13 |
| 35 | 3.27 | 0.0532 | 0.1576 | 0.3150 | 0.0007 | 1.01 |
| 36 | 3.35 | 0.0587 | 0.1727 | 0.3449 | 0.0007 | 0.918 |
| 37 | 3.39 | 0.0502 | 0.1475 | 0.2944 | 0.0022 | 1.06 |
| 38 | 3.47 | 0.0536 | 0.1567 | 0.3126 | 0.0018 | 1.00 |
| 39 | 3.60 | 0.0527 | 0.1541 | 0.3074 | 0.0017 | 1.02 |
| 40 | 3.66 | 0.0501 | 0.1471 | 0.2936 | 0.0007 | 1.08 |
| 41 | 3.78 | 0.0526 | 0.1527 | 0.3044 | 0.0134 | 0.958 |
| 42 | 3.85 | 0.0532 | 0.1556 | 0.3104 | 0.0028 | 1.00 |
| 43 | 3.89 | 0.0562 | 0.1654 | 0.3302 | 0.0031 | 0.945 |
| 44 | 4.08 | 0.0496 | 0.1449 | 0.2892 | 0.0015 | 1.09 |
| 45 | 4.64 | 0.0422 | 0.1192 | 0.2369 | 0.0000 | 1.34 |
| 46 | 4.77 | 0.0378 | 0.1060 | 0.2106 | 0.0151 | 1.31 |
| 47 | 5.44 | 0.0593 | 0.1653 | 0.3283 | 0.0559 | 0.720 |
| 48 | 5.53 | 0.0495 | 0.1406 | 0.2797 | 0.0449 | 0.858 |
| 49 | 5.71 | 0.0545 | 0.1668 | 0.3347 | 0.0000 | 0.954 |
| 50 | 6.18 | 0.0370 | 0.1095 | 0.2188 | 0.1220 | 0.688 |
| 51 | 6.60 | 0.0365 | 0.0996 | 0.1972 | 0.0951 | 0.818 |
| 52 | 6.65 | 0.0194 | 0.0526 | 0.1041 | 0.0991 | 1.05 |
| 53 | 6.97 | 0.0483 | 0.1292 | 0.2552 | 0.0762 | 0.775 |
| 54 | 7.12 | 0.0354 | 0.0961 | 0.1900 | 0.0000 | 1.66 |

Over the whole mesh at 300 K, with the branches numbered by frequency and the means weighted by heat capacity:

| Branch | Mean THz | Heat capacity (kJ/(m³ K)) | Mean speed (km/s) | Mean width (THz) | Particle conductivity (mW/(m K)) |
| --- | --- | --- | --- | --- | --- |
| 1 | 0.64 | 23.4 | 0.721 | 0.0366 | 47.9 |
| 2 | 0.74 | 23.3 | 0.814 | 0.0295 | 63.8 |
| 3 | 0.85 | 23.3 | 0.605 | 0.0409 | 43.0 |
| 4 | 0.97 | 23.4 | 0.503 | 0.0422 | 13.3 |
| 5 | 1.05 | 23.4 | 0.422 | 0.0459 | 7.6 |
| 6 | 1.12 | 23.4 | 0.290 | 0.0548 | 2.4 |
| 7 | 1.19 | 23.4 | 0.306 | 0.0556 | 2.9 |
| 8 | 1.26 | 23.4 | 0.360 | 0.0548 | 3.8 |
| 9 | 1.34 | 23.3 | 0.304 | 0.0613 | 2.4 |
| 10 | 1.41 | 23.3 | 0.346 | 0.0653 | 2.8 |
| 11 | 1.47 | 23.3 | 0.306 | 0.0664 | 2.1 |
| 12 | 1.53 | 23.3 | 0.297 | 0.0744 | 1.9 |
| 13 | 1.60 | 23.3 | 0.311 | 0.0758 | 1.9 |
| 14 | 1.68 | 23.3 | 0.289 | 0.0794 | 1.6 |
| 15 | 1.74 | 23.3 | 0.270 | 0.0815 | 1.4 |
| 16 | 1.81 | 23.3 | 0.324 | 0.0820 | 2.0 |
| 17 | 1.91 | 23.3 | 0.392 | 0.0939 | 2.5 |
| 18 | 2.02 | 23.2 | 0.385 | 0.1062 | 2.2 |
| 19 | 2.11 | 23.2 | 0.348 | 0.1120 | 1.7 |
| 20 | 2.19 | 23.2 | 0.342 | 0.1182 | 1.4 |
| 21 | 2.26 | 23.2 | 0.321 | 0.1200 | 1.3 |
| 22 | 2.32 | 23.2 | 0.286 | 0.1242 | 1.0 |
| 23 | 2.38 | 23.2 | 0.287 | 0.1251 | 1.0 |
| 24 | 2.44 | 23.1 | 0.276 | 0.1316 | 0.9 |
| 25 | 2.51 | 23.1 | 0.317 | 0.1293 | 1.2 |
| 26 | 2.58 | 23.1 | 0.282 | 0.1324 | 0.9 |
| 27 | 2.64 | 23.1 | 0.299 | 0.1352 | 1.0 |
| 28 | 2.71 | 23.1 | 0.280 | 0.1441 | 0.8 |
| 29 | 2.78 | 23.1 | 0.281 | 0.1436 | 0.9 |
| 30 | 2.86 | 23.0 | 0.308 | 0.1448 | 1.0 |
| 31 | 2.93 | 23.0 | 0.313 | 0.1423 | 1.1 |
| 32 | 3.01 | 23.0 | 0.297 | 0.1503 | 0.9 |
| 33 | 3.09 | 23.0 | 0.296 | 0.1451 | 0.9 |
| 34 | 3.16 | 22.9 | 0.255 | 0.1499 | 0.7 |
| 35 | 3.24 | 22.9 | 0.279 | 0.1493 | 0.8 |
| 36 | 3.33 | 22.9 | 0.294 | 0.1466 | 0.9 |
| 37 | 3.41 | 22.9 | 0.270 | 0.1468 | 0.8 |
| 38 | 3.48 | 22.8 | 0.299 | 0.1528 | 0.9 |
| 39 | 3.56 | 22.8 | 0.251 | 0.1544 | 0.6 |
| 40 | 3.66 | 22.8 | 0.284 | 0.1648 | 0.7 |
| 41 | 3.77 | 22.7 | 0.249 | 0.1655 | 0.6 |
| 42 | 3.85 | 22.7 | 0.273 | 0.1708 | 0.7 |
| 43 | 3.99 | 22.7 | 0.435 | 0.1814 | 1.5 |
| 44 | 4.18 | 22.6 | 0.397 | 0.1723 | 1.4 |
| 45 | 4.70 | 22.4 | 0.162 | 0.1478 | 0.3 |
| 46 | 4.81 | 22.3 | 0.400 | 0.1420 | 2.4 |
| 47 | 5.43 | 22.0 | 0.049 | 0.2215 | 0.0 |
| 48 | 5.51 | 22.0 | 0.056 | 0.1778 | 0.0 |
| 49 | 5.83 | 21.8 | 0.243 | 0.1933 | 0.4 |
| 50 | 6.20 | 21.6 | 0.187 | 0.2067 | 0.3 |
| 51 | 6.62 | 21.4 | 0.178 | 0.1810 | 0.2 |
| 52 | 6.76 | 21.3 | 0.268 | 0.1254 | 0.8 |
| 53 | 6.97 | 21.1 | 0.313 | 0.1865 | 0.8 |
| 54 | 7.24 | 21.0 | 0.359 | 0.1743 | 1.1 |

The heat capacity comes to 1.23 MJ/(m³ K), and the last column to 0.237 W/(m K). The mean mode moves at 0.32 km/s and has a width of 0.12 THz, against a mean spacing between branches of 7.38/54 = 0.14 THz. Weighted by the particle conductivity, the median speed is 1.18 km/s, the median lifetime 6.9 ps and the median mean free path 8.5 nm.

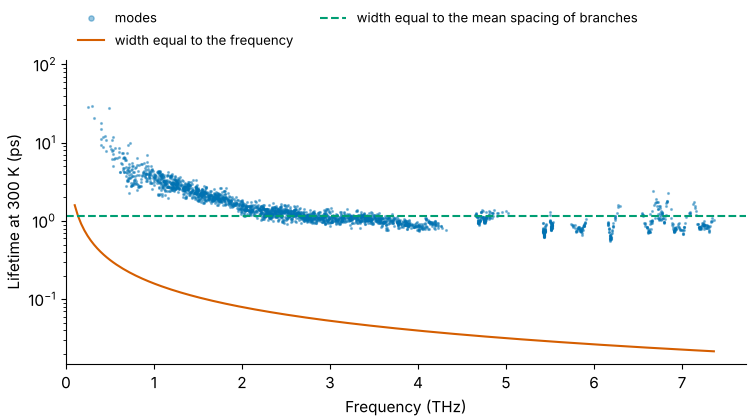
The lifetimes at 300 K of 2,500 modes of S267, picked at random from the mesh's distinct wave vectors. Modes below the dashed line overlap their neighbours, as do some above it where branches crowd. Below the solid line a mode would hardly oscillate, and none of those drawn lies there.

#### The conductivity

Conductivities are in W/(m K). x, y and z are the Cartesian axes in which the conventional cell's unit vectors are a = (1.000, 0.000, 0.000), b = (0.016, 1.000, 0.000), c = (0.232, 0.184, 0.955).

| T (K) | xx | yy | zz | yz | xz | xy | Mean as particles | Mean between branches | Mean in total | Width ÷ frequency, capped at 100%, mean by heat capacity |
| --- | --- | --- | --- | --- | --- | --- | --- | --- | --- | --- |
| 50 | 1.962 | 1.752 | 1.252 | −0.140 | −0.035 | 0.162 | 1.610 | 0.045 | 1.655 | 0.7% |
| 100 | 0.969 | 0.858 | 0.648 | −0.061 | −0.007 | 0.087 | 0.725 | 0.100 | 0.825 | 1.5% |
| 150 | 0.704 | 0.623 | 0.490 | −0.041 | −0.001 | 0.066 | 0.476 | 0.130 | 0.606 | 2.2% |
| 200 | 0.580 | 0.514 | 0.416 | −0.032 | 0.002 | 0.056 | 0.356 | 0.148 | 0.503 | 2.9% |
| 300 | 0.459 | 0.409 | 0.346 | −0.023 | 0.004 | 0.046 | 0.237 | 0.168 | 0.405 | 4.3% |
| 400 | 0.399 | 0.358 | 0.312 | −0.019 | 0.004 | 0.040 | 0.178 | 0.178 | 0.356 | 5.7% |
| 500 | 0.362 | 0.328 | 0.291 | −0.016 | 0.004 | 0.036 | 0.143 | 0.185 | 0.327 | 7.1% |
| 600 | 0.338 | 0.308 | 0.277 | −0.015 | 0.004 | 0.034 | 0.119 | 0.189 | 0.308 | 8.6% |
| 750 | 0.312 | 0.288 | 0.263 | −0.013 | 0.003 | 0.031 | 0.095 | 0.192 | 0.287 | 10.7% |
| 900 | 0.294 | 0.274 | 0.252 | −0.012 | 0.003 | 0.029 | 0.079 | 0.194 | 0.273 | 12.8% |

At 300 K the principal values are 0.335, 0.392 and 0.487, and the terms between branches give 41% of the mean. From 300 to 600 K the mean goes as T to the power −0.40, where particles with a classical heat capacity would give −1. The value at 50 K hangs on few modes, and is the least sure.

With the heat capacity C, the mean conductivity gives the diffusivity κ/C, which sets how fast a change of temperature spreads, and the effusivity √(κC), which sets how much heat a surface takes up.

| T (K) | κ (W/(m K)) | C (MJ/(m³ K)) | Diffusivity (mm²/s) | Effusivity (W √s/(m² K)) |
| --- | --- | --- | --- | --- |
| 100 | 0.825 | 1.04 | 0.793 | 930 |
| 300 | 0.405 | 1.23 | 0.328 | 710 |
| 600 | 0.308 | 1.26 | 0.245 | 620 |

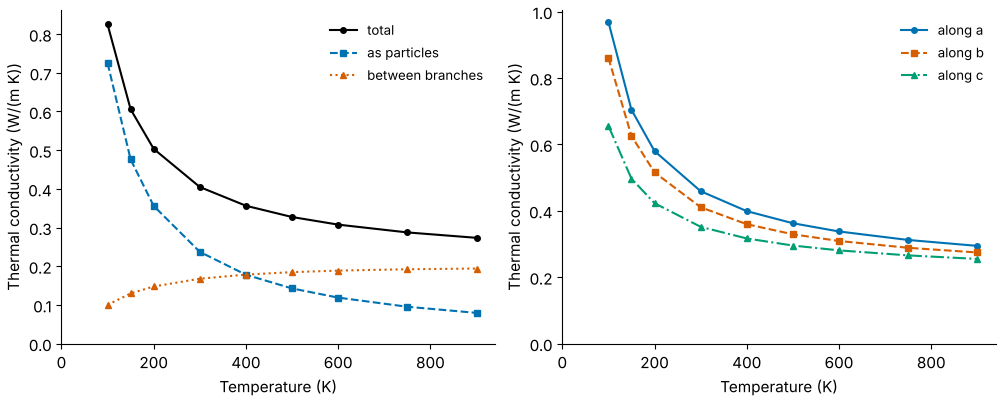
The lattice's thermal conductivity of S267, from the first run (on a mesh, with Lorentzian lines), as the mean over directions with its two parts (left), and in total along the conventional cell's axes (right).

#### Which phonons carry it

| Frequency (THz) | Particle conductivity at 300 K (mW/(m K)) |
| --- | --- |
| 0.00 to 0.37 | 38.4 |
| 0.37 to 0.74 | 96.3 |
| 0.74 to 1.11 | 41.2 |
| 1.11 to 1.47 | 15.2 |
| 1.47 to 1.84 | 9.2 |
| 1.84 to 2.21 | 8.1 |
| 2.21 to 2.58 | 5.9 |
| 2.58 to 2.95 | 4.9 |
| 2.95 to 3.32 | 3.7 |
| 3.32 to 3.69 | 3.6 |
| 3.69 to 4.06 | 2.7 |
| 4.06 to 4.42 | 1.5 |
| 4.42 to 4.79 | 0.6 |
| 4.79 to 5.16 | 2.1 |
| 5.16 to 5.53 | 0.0 |
| 5.53 to 5.90 | 0.4 |
| 5.90 to 6.27 | 0.3 |
| 6.27 to 6.64 | 0.2 |
| 6.64 to 7.01 | 1.3 |
| 7.01 to 7.37 | 1.5 |

| Mean free path up to (nm) | Share of the particle conductivity |
| --- | --- |
| 0.24 | 1.1% |
| 0.48 | 7.4% |
| 0.96 | 18.1% |
| 1.9 | 28.1% |
| 3.9 | 37.6% |
| 7.7 | 47.2% |
| 15 | 64.5% |
| 31 | 77.9% |
| 62 | 93.4% |

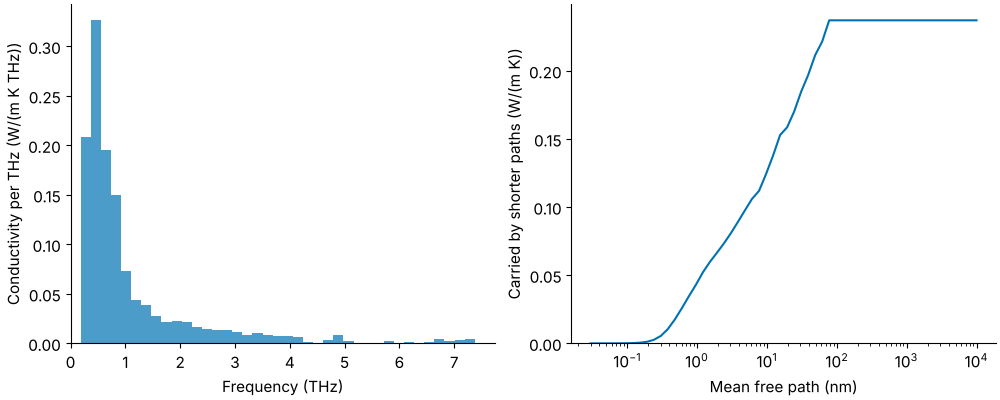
Which phonons of S267 carry the particle part of the conductivity at 300 K, by frequency (left) and accumulated over mean free path (right). Half of it comes from under 0.7 THz, and half from paths shorter than 8.5 nm.

Walls a distance L apart add a rate of about v/L to each mode. This is the mean conductivity with them, taking the terms between branches as unchanged, beside that of an isotopically pure crystal.

| T (K) | Large crystal | L = 10 nm | L = 30 nm | L = 100 nm | L = 1,000 nm | No isotopes |
| --- | --- | --- | --- | --- | --- | --- |
| 100 | 0.825 | 0.359 | 0.483 | 0.622 | 0.787 | 0.833 |
| 300 | 0.405 | 0.300 | 0.340 | 0.375 | 0.401 | 0.407 |
| 600 | 0.308 | 0.268 | 0.286 | 0.299 | 0.307 | 0.308 |

#### Convergence

At 300 K, as means over directions in W/(m K):

| Run | Wave vectors | Range of the constants (Å) | As particles | Between branches | Total |
| --- | --- | --- | --- | --- | --- |
| Main | 384 | 6.58 | 0.237 | 0.168 | 0.405 |
| Coarser mesh | 144 | 6.58 | 0.215 | 0.168 | 0.383 |
| Coarser mesh and shorter range | 144 | 5.41 | 0.211 | 0.167 | 0.379 |

The bar below also uses the test against r²SCAN+rVV10 that was made for the thermal expansion, in which the potential's harmonic forces were 1.02 times DFT's, and its anharmonic ones 1.05 times.

The runs' differences give an error bar on the mean at 300 K. Where the finer mesh gives more, what a mesh misses is taken to go as its spacing. The particle part goes as the harmonic constants to the power 3.5, over the square of the cubic ones, and the coherence roughly as the root of the harmonic ones. Scaling each set to match DFT's forces gives the last two rows.

| Source | Arithmetic | Change (W/(m K)) |
| --- | --- | --- |
| Mesh, carried on to an endless one | (0.405 − 0.383)/(∛(384/144) − 1) | 0.057 |
| Range of the constants | 0.379 − 0.383 | −0.004 |
| The potential against DFT, in the particle part | 0.237 × (1.05²/1.02^3.5 − 1) | 0.007 |
| The potential against DFT, in the coherence | 0.168 × (1/√1.02 − 1) | −0.002 |

The root of the sum of their squares is 0.058 W/(m K).

A finite mesh misses the longest sound waves, and relaxation times treat collisions that keep the crystal momentum as if they resisted the flow. Both tend to make the value too low, and leaving out four-phonon scattering and defects makes it too high.

### The polymorph's values

At 300 K the mean is 0.40 ± 0.06 W/(m K). That bar is the mean's alone, and covers the mesh and the range of the third-order constants, and the potential's difference from DFT. It doesn't cover the harmonic supercell's size, four-phonon scattering, the shift of frequencies with temperature or defects, which may matter more.

At 300 K S267 conducts 0.459, 0.411 and 0.352 W/(m K) along its conventional axes a, b and c. Half of its particle part comes from mean free paths under 8.5 nm, and grains of 30 nm would bring the mean down to 0.340 W/(m K).

The potential has no spins, so magnetic order, its heat capacity and its coupling to the lattice are left out. In S267 44% of the rms force at 600 K isn't harmonic, so its values at that temperature and above are rough. No separate long-range electric term is added to the phonons, so the splitting of longitudinal from transverse optical modes is missing at Γ and rough near it. The values are for a perfect crystal, and assume that the phase survives at each temperature.



Further known sources of error: the mesh of k-points or wave vectors.

## Optical properties of BaEuZnBr6 in polymorph S267

It is one ordered structure, in space group P1.

#### Set-up

The cell has 18 atoms, and these vectors in Å, which fix the axes x, y and z and all fractional coordinates: a₁ = (7.5496, 0.0003, 0.0323); a₂ = (0.1193, 7.5974, 0.0043); a₃ = (2.5673, 2.0110, 10.3034). The ground state is that of r²SCAN+rVV10 in VASP, at 600 eV on a 3×3×3 mesh, with 162 valence electrons. A Hubbard U − J of 5.3 eV on the f shell of Eu is added, as calculated in VASP for this composition, chosen within the range tried to match HSE06's gap, and the structure is kept as it was relaxed, without a U and with the relaxation's own spins. The spins are in the lowest collinear order that was found for a cell of 18 atoms, with all parallel.

```
       N       E                     dE             d eps       ncg     rms          rms(c)
DAV:   1     0.202605116509E+04    0.20261E+04   -0.66556E+04  6555   0.193E+03
DAV:   2     0.287311395201E+03   -0.17387E+04   -0.16156E+04  7260   0.536E+02
DAV:   3    -0.273993829720E+03   -0.56131E+03   -0.52938E+03  9648   0.300E+02
DAV:   4    -0.353874917654E+03   -0.79881E+02   -0.78559E+02 10587   0.149E+02
DAV:   5    -0.359823560876E+03   -0.59486E+01   -0.58798E+01 10947   0.478E+01
DAV:   6    -0.360425303950E+03   -0.60174E+00   -0.59773E+00 11442   0.143E+01    0.525E+01
DAV:   7    -0.338917666181E+03    0.21508E+02   -0.12470E+01 10533   0.544E+01    0.327E+01
DAV:   8    -0.340064009283E+03   -0.11463E+01   -0.51673E+00 11280   0.165E+01    0.268E+01
DAV:   9    -0.339980136243E+03    0.83873E-01   -0.13904E+00 11100   0.538E+00    0.259E+01
DAV:  10    -0.340062803662E+03   -0.82667E-01   -0.48576E-01 11388   0.370E+00    0.170E+01
DAV:  11    -0.340102712592E+03   -0.39909E-01   -0.75605E-01 10254   0.613E+00    0.183E+01
DAV:  12    -0.340183601034E+03   -0.80888E-01   -0.42249E-01 11028   0.348E+00    0.334E+00
DAV:  13    -0.340163933631E+03    0.19667E-01   -0.22536E-01 10650   0.247E+00    0.266E+00
DAV:  14    -0.340168358978E+03   -0.44253E-02   -0.69106E-02 12369   0.101E+00    0.441E-01
DAV:  15    -0.340171220003E+03   -0.28610E-02   -0.36187E-02 12081   0.673E-01    0.292E-01
DAV:  16    -0.340173298442E+03   -0.20784E-02   -0.21201E-02 12378   0.359E-01    0.256E-01
DAV:  17    -0.340174610676E+03   -0.13122E-02   -0.13168E-02 12351   0.289E-01    0.195E-01
DAV:  18    -0.340175381588E+03   -0.77091E-03   -0.83242E-03 12360   0.202E-01    0.225E-01
DAV:  19    -0.340175846164E+03   -0.46458E-03   -0.52844E-03 12369   0.176E-01    0.782E-02
DAV:  20    -0.340176188468E+03   -0.34230E-03   -0.35210E-03 12297   0.113E-01    0.833E-02
DAV:  21    -0.340176412275E+03   -0.22381E-03   -0.22791E-03 11892   0.985E-02    0.732E-02
DAV:  22    -0.340176553064E+03   -0.14079E-03   -0.14223E-03 10848   0.654E-02    0.696E-02
DAV:  23    -0.340176647539E+03   -0.94475E-04   -0.91234E-04  8778   0.579E-02    0.756E-02
DAV:  24    -0.340176702593E+03   -0.55053E-04   -0.56223E-04  7734   0.487E-02    0.564E-02
DAV:  25    -0.340176735418E+03   -0.32825E-04   -0.36186E-04  6528   0.391E-02    0.324E-02
DAV:  26    -0.340176757666E+03   -0.22248E-04   -0.22664E-04  5880   0.333E-02    0.268E-02
DAV:  27    -0.340176773319E+03   -0.15653E-04   -0.15999E-04  5538   0.277E-02    0.226E-02
DAV:  28    -0.340176783356E+03   -0.10038E-04   -0.10458E-04  5205   0.250E-02    0.168E-02
DAV:  29    -0.340176790064E+03   -0.67080E-05   -0.67978E-05  4989   0.243E-02    0.949E-03
DAV:  30    -0.340176794610E+03   -0.45456E-05   -0.44438E-05  4935   0.186E-02
   1 F= -.34017679E+03 E0= -.34017679E+03  d E =-.269647E-27  mag=    14.0000
```

Its density was then held while many empty bands were found on other meshes. ε₂ is the sum of the squared dipoles of all the vertical transitions at each energy, integrated by tetrahedra, and ε₁ follows from it by the Kramers–Kronig relation. This treats electrons and holes as independent, so it has no excitons, no local fields and no transitions that need a phonon. These are the optical run's main settings.

```
ENCUT = 600
NBANDS = 261
ISMEAR = -5
SIGMA = 0.03
ISPIN = 2
LDAU = True
LDAUL = -1 -1 -1 3
LDAUU = 0.0 0.0 0.0 5.3
METAGGA = R2SCAN
LUSE_VDW = True
BPARAM = 11.95
CPARAM = 0.0093
ICHARG = 11
LOPTICS = True
OMEGAMAX = 120
NEDOS = 12001
CSHIFT = 1e-06
```

#### Convergence

On the 3×3×2 mesh VASP's real part begins with the static tensor:

```
  frequency dependent      REAL DIELECTRIC FUNCTION (independent particle, no local field effects) density-density
     E(ev)        X           Y           Z          XY          YZ          ZX
    0.000000    3.584415    3.590256    3.580569    0.032005   -0.020993    0.010779
```

On the 4×3×3 mesh VASP's real part begins with the static tensor:

```
  frequency dependent      REAL DIELECTRIC FUNCTION (independent particle, no local field effects) density-density
     E(ev)        X           Y           Z          XY          YZ          ZX
    0.000000    3.587333    3.595982    3.583701    0.031705   -0.021303    0.009070
```

| Mesh | Distinct points | Bands | Complete to (eV) | Least direct gap (eV) | ε₁(0) along x | Along y | Along z | Mean |
| --- | --- | --- | --- | --- | --- | --- | --- | --- |
| 3×3×2 | 10 | 270 | 23.13 | 2.889 | 3.584 | 3.590 | 3.581 | 3.585 |
| 4×3×3 | 19 | 300 | 25.84 | 2.889 | 3.587 | 3.596 | 3.584 | 3.589 |

A run is complete up to its top band's lowest level, measured from the valence top. VASP rounds the number of bands up to suit its processors, so two meshes can have unlike numbers. The finer mesh is the one used from here on. As a check, the static limit was also summed directly from the dipoles at the mesh's points, as ε = 1 + (8π e²/V) Σ w r²/ΔE, where r² is the squared dipole as a mean over x, y and z, with e² = 14.400 eV Å, V = 590.29 Å³ and w each point's weight with its spins. That gives 3.590, against 3.589 from VASP. Up to 21 eV, where both runs are complete, this sum is 3.493 on the coarser mesh and 3.491 on the finer. The table shows how this sum and the oscillator strengths build up with the transitions' energy.

| Up to (eV) | ε₁(0) so far | Electrons' worth of strength |
| --- | --- | --- |
| 3 | 1.000 | 0.00 |
| 4 | 1.015 | 0.08 |
| 5 | 1.086 | 0.73 |
| 6 | 1.285 | 3.39 |
| 7 | 1.664 | 10.34 |
| 8 | 2.156 | 22.15 |
| 9 | 2.487 | 32.34 |
| 10 | 2.717 | 41.19 |
| 12 | 3.031 | 57.15 |
| 14 | 3.214 | 70.21 |
| 16 | 3.309 | 79.29 |
| 18 | 3.408 | 91.60 |
| 20 | 3.473 | 101.54 |
| 22 | 3.509 | 108.34 |
| 24 | 3.543 | 116.09 |
| 26 | 3.567 | 122.43 |
| 28 | 3.577 | 125.56 |
| 30 | 3.582 | 127.33 |
| all | 3.590 | 131.06 |

A complete set of bands would give about the cell's 162 electrons, so 31 are missing, all in transitions above 25.84 eV. One electron's strength at the energy ΔE adds (4π e² ħ²/mV)/ΔE² = 2.34 eV²/ΔE² to the static permittivity. So the permittivity here is too low, by at most 31 × 2.34/25.84² = 0.11, and by less as far as those transitions lie higher.

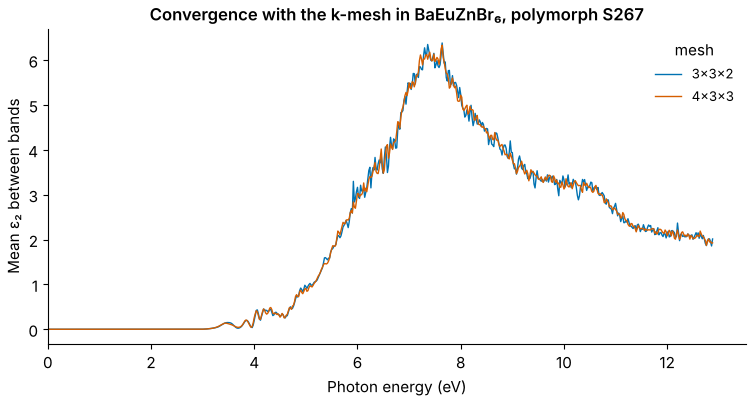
The mean ε₂ of transitions between bands on each k-mesh, as calculated, with no shift and no further smoothing.

#### The gap

The band edges were sought on the finer mesh and in a further run at the held density, at Γ and at the points where the band edges lay without a U. These are VASP's levels in eV round the gap, where the edges and the least direct gap lie.

```
 spin component 1
 k-point     2 :      -0.5000    0.0000   -0.5000
  band No.  band energies     occupation
     87       1.6112      1.00000
     88       1.6262      1.00000
     89       5.1797      0.00000
     90       5.3689      0.00000
 spin component 1
 k-point     1 :       0.0000    0.0000    0.0000
  band No.  band energies     occupation
     87       1.6063      1.00000
     88       1.6246      1.00000
     89       4.5132      0.00000
     90       5.1906      0.00000
```

So r²SCAN+rVV10+U has the valence top at (-0.5, 0, -0.5), spin 1 and the conduction bottom at Γ, spin 1, and its gap is 4.5132 − 1.6262 = 2.887 eV. The least direct gap is 2.889 eV, at Γ, spin 1.

A semilocal functional tends to make gaps too narrow, so the levels were calculated again in the hybrid HSE06, with no U. A gap needs fewer k-points than a spectrum does. It was run at 500 eV on a 2×2×2 mesh, with the points where the band edges lay without a U added at no weight where the mesh lacks them. r²SCAN+U was run first with the same settings and no rVV10, to give the starting orbitals and a gap to compare with.

```
 spin component 1
 k-point     1 :       0.0000    0.0000    0.0000
  band No.  band energies     occupation
     87       1.6192      1.00000
     88       1.6378      1.00000
     89       4.5823      0.00000
     90       5.2434      0.00000
 k-point     2 :       0.5000    0.0000    0.0000
  band No.  band energies     occupation
     87       1.6234      1.00000
     88       1.6368      1.00000
     89       5.0108      0.00000
     90       5.3857      0.00000
 k-point     3 :       0.0000    0.5000    0.0000
  band No.  band energies     occupation
     87       1.6180      1.00000
     88       1.6298      1.00000
     89       4.9896      0.00000
     90       5.4737      0.00000
 k-point     4 :       0.5000    0.5000    0.0000
  band No.  band energies     occupation
     87       1.6055      1.00000
     88       1.6275      1.00000
     89       5.3518      0.00000
     90       5.6049      0.00000
 k-point     5 :       0.0000    0.0000    0.5000
  band No.  band energies     occupation
     87       1.6198      1.00000
     88       1.6357      1.00000
     89       4.9043      0.00000
     90       5.3691      0.00000
 k-point     6 :       0.5000    0.0000    0.5000
  band No.  band energies     occupation
     87       1.6242      1.00000
     88       1.6394      1.00000
     89       5.2246      0.00000
     90       5.4129      0.00000
 k-point     7 :       0.0000    0.5000    0.5000
  band No.  band energies     occupation
     87       1.6195      1.00000
     88       1.6311      1.00000
     89       5.1359      0.00000
     90       5.4086      0.00000
 k-point     8 :       0.5000    0.5000    0.5000
  band No.  band energies     occupation
     87       1.6097      1.00000
     88       1.6246      1.00000
     89       5.3253      0.00000
     90       5.5056      0.00000
 spin component 2
 k-point     1 :       0.0000    0.0000    0.0000
  band No.  band energies     occupation
     73       0.1583      1.00000
     74       0.2173      1.00000
     75       4.6783      0.00000
     76       5.3038      0.00000
 k-point     2 :       0.5000    0.0000    0.0000
  band No.  band energies     occupation
     73       0.0402      1.00000
     74       0.1362      1.00000
     75       5.1420      0.00000
     76       5.4480      0.00000
 k-point     3 :       0.0000    0.5000    0.0000
  band No.  band energies     occupation
     73       0.0835      1.00000
     74       0.1921      1.00000
     75       5.0894      0.00000
     76       5.5375      0.00000
 k-point     4 :       0.5000    0.5000    0.0000
  band No.  band energies     occupation
     73      -0.0411      1.00000
     74       0.1209      1.00000
     75       5.4395      0.00000
     76       5.7212      0.00000
 k-point     5 :       0.0000    0.0000    0.5000
  band No.  band energies     occupation
     73       0.0960      1.00000
     74       0.1888      1.00000
     75       5.0052      0.00000
     76       5.4061      0.00000
 k-point     6 :       0.5000    0.0000    0.5000
  band No.  band energies     occupation
     73       0.0053      1.00000
     74       0.0698      1.00000
     75       5.3788      0.00000
     76       5.4568      0.00000
 k-point     7 :       0.0000    0.5000    0.5000
  band No.  band energies     occupation
     73       0.0286      1.00000
     74       0.1629      1.00000
     75       5.2315      0.00000
     76       5.5034      0.00000
 k-point     8 :       0.5000    0.5000    0.5000
  band No.  band energies     occupation
     73       0.0050      1.00000
     74       0.0423      1.00000
     75       5.4357      0.00000
     76       5.6354      0.00000
```

Its gap is 4.5823 − 1.6394 = 2.943 eV, and its least direct gap among these few points 2.945 eV. The hybrid then took these settings and cycles.

```
ENCUT = 500
NBANDS = 120
ISPIN = 2
GGA = PE
LHFCALC = True
HFSCREEN = 0.20787
PRECFOCK = Fast
```

```
       N       E                     dE             d eps       ncg     rms          rms(c)
DAV:   1    -0.115749876547E+03   -0.11575E+03   -0.44447E+00  5625   0.215E+01    0.547E+00
DAV:   2    -0.115799160685E+03   -0.49284E-01   -0.37417E-01  6615   0.307E+00    0.414E+00
DAV:   3    -0.115798457062E+03    0.70362E-03   -0.32013E-02  6540   0.135E+00    0.300E+00
DAV:   4    -0.115797766296E+03    0.69077E-03   -0.77543E-03  6360   0.650E-01    0.215E+00
DAV:   5    -0.115797540748E+03    0.22555E-03   -0.29473E-03  4830   0.256E-01    0.163E+00
DAV:   6    -0.115797456011E+03    0.84736E-04   -0.12805E-03  4125   0.140E-01    0.124E+00
DAV:   7    -0.115797435182E+03    0.20830E-04   -0.63273E-04  3255   0.149E-01
   1 F= -.11579744E+03 E0= -.11579744E+03  d E =-.135714E-18  mag=    14.0000
```

These are its levels at every point that was run.

```
 spin component 1
 k-point     1 :       0.0000    0.0000    0.0000
  band No.  band energies     occupation
     87       1.8333      1.00000
     88       1.8494      1.00000
     89       4.7901      0.00000
     90       5.5236      0.00000
 k-point     2 :       0.5000    0.0000    0.0000
  band No.  band energies     occupation
     87       1.8391      1.00000
     88       1.8514      1.00000
     89       5.3073      0.00000
     90       5.6783      0.00000
 k-point     3 :       0.0000    0.5000    0.0000
  band No.  band energies     occupation
     87       1.8334      1.00000
     88       1.8465      1.00000
     89       5.2973      0.00000
     90       5.7761      0.00000
 k-point     4 :       0.5000    0.5000    0.0000
  band No.  band energies     occupation
     87       1.8236      1.00000
     88       1.8416      1.00000
     89       5.6603      0.00000
     90       5.8931      0.00000
 k-point     5 :       0.0000    0.0000    0.5000
  band No.  band energies     occupation
     87       1.8336      1.00000
     88       1.8485      1.00000
     89       5.1889      0.00000
     90       5.6539      0.00000
 k-point     6 :       0.5000    0.0000    0.5000
  band No.  band energies     occupation
     87       1.8398      1.00000
     88       1.8530      1.00000
     89       5.5425      0.00000
     90       5.7249      0.00000
 k-point     7 :       0.0000    0.5000    0.5000
  band No.  band energies     occupation
     87       1.8346      1.00000
     88       1.8474      1.00000
     89       5.4526      0.00000
     90       5.7081      0.00000
 k-point     8 :       0.5000    0.5000    0.5000
  band No.  band energies     occupation
     87       1.8265      1.00000
     88       1.8398      1.00000
     89       5.6265      0.00000
     90       5.8108      0.00000
 spin component 2
 k-point     1 :       0.0000    0.0000    0.0000
  band No.  band energies     occupation
     73      -0.3055      1.00000
     74      -0.2519      1.00000
     75       4.8626      0.00000
     76       5.5833      0.00000
 k-point     2 :       0.5000    0.0000    0.0000
  band No.  band energies     occupation
     73      -0.4309      1.00000
     74      -0.3410      1.00000
     75       5.4284      0.00000
     76       5.7342      0.00000
 k-point     3 :       0.0000    0.5000    0.0000
  band No.  band energies     occupation
     73      -0.3942      1.00000
     74      -0.2809      1.00000
     75       5.3852      0.00000
     76       5.8307      0.00000
 k-point     4 :       0.5000    0.5000    0.0000
  band No.  band energies     occupation
     73      -0.5167      1.00000
     74      -0.3558      1.00000
     75       5.7531      0.00000
     76       6.0097      0.00000
 k-point     5 :       0.0000    0.0000    0.5000
  band No.  band energies     occupation
     73      -0.3721      1.00000
     74      -0.2785      1.00000
     75       5.2747      0.00000
     76       5.6865      0.00000
 k-point     6 :       0.5000    0.0000    0.5000
  band No.  band energies     occupation
     73      -0.4715      1.00000
     74      -0.4093      1.00000
     75       5.6958      0.00000
     76       5.7539      0.00000
 k-point     7 :       0.0000    0.5000    0.5000
  band No.  band energies     occupation
     73      -0.4503      1.00000
     74      -0.3096      1.00000
     75       5.5383      0.00000
     76       5.7927      0.00000
 k-point     8 :       0.5000    0.5000    0.5000
  band No.  band energies     occupation
     73      -0.4690      1.00000
     74      -0.4375      1.00000
     75       5.7404      0.00000
     76       5.9264      0.00000
```

The valence top lies at (0.5, 0, 0.5) in spin 1 and the conduction bottom at Γ in spin 1, so the gap is 4.7901 − 1.8530 = 2.937 eV. Among these points the least direct gap is 2.941 eV, at Γ. At the same settings the hybrid thus changes the gap by -0.006 eV. Those settings, with no rVV10, a lower cutoff and fewer points, take the gap from r²SCAN+rVV10+U's 2.887 to 2.943 eV, which no error bar here covers. Against the gap of the spectrum's own bands, HSE06's lies 2.9371 − 2.8870 = 0.0501 eV higher. Moving all their empty levels up by that puts their least direct gap at 2.889 + 0.050 = 2.94 eV.

U was chosen so that r²SCAN+U gives HSE06's gap in this composition, so the two gaps agree largely by construction.

These are the gaps within each spin, from the levels of those two runs.

| Spin | r²SCAN+U (eV) | HSE06 (eV) | Change |
| --- | --- | --- | --- |
| 1 | 2.943 | 2.937 | -0.006 |
| 2 | 4.461 | 5.115 | +0.654 |

So one shift doesn't suit every transition. The table of error bars also has the values with all of them moved by 0.654 eV, which shows what that could do to the permittivity and index, and doesn't apply to the edge.

For an error bar both were run again on a 2×2×1 mesh. First r²SCAN+U, then HSE06:

```
 spin component 1
 k-point     5 :      -0.5000    0.0000   -0.5000
  band No.  band energies     occupation
     87       1.6242      1.00000
     88       1.6382      1.00000
     89       5.2252      0.00000
     90       5.4135      0.00000
 spin component 1
 k-point     1 :       0.0000    0.0000    0.0000
  band No.  band energies     occupation
     87       1.6185      1.00000
     88       1.6370      1.00000
     89       4.5830      0.00000
     90       5.2440      0.00000
```

```
 spin component 1
 k-point     5 :      -0.5000    0.0000   -0.5000
  band No.  band energies     occupation
     87       1.8408      1.00000
     88       1.8529      1.00000
     89       5.5422      0.00000
     90       5.7244      0.00000
 spin component 1
 k-point     1 :       0.0000    0.0000    0.0000
  band No.  band energies     occupation
     87       1.8323      1.00000
     88       1.8482      1.00000
     89       4.7953      0.00000
     90       5.5263      0.00000
```

Here the gaps are 4.5830 − 1.6382 = 2.945 eV and 4.7953 − 1.8529 = 2.942 eV, so the hybrid's change is -0.002 eV. HSE06's gaps on the two meshes differ by |2.9371 − 2.9424| = 0.0053 eV.

Heavy atoms' orbitals make up part of the band edges, so r²SCAN+U was also run with spinors and spin–orbit coupling, self-consistently on a 2×2×1 mesh with the points where the band edges lay without a U added, and with the spins along z. Without the coupling it gave edges that are already printed above. These are the edges with it, where each level holds one electron.

```
 k-point     1 :       0.0000    0.0000    0.0000
  band No.  band energies     occupation
    159       1.7741      1.00000
    160       1.7938      1.00000
    161       1.8499      1.00000
    162       1.8664      1.00000
    163       4.5825      0.00000
    164       4.6789      0.00000
    165       5.2420      0.00000
    166       5.3029      0.00000
```

The gap goes from 4.5830 − 1.6382 = 2.945 eV to 4.5825 − 1.8664 = 2.716 eV, a change of -0.229 eV. Added to HSE06's gap, that gives 2.71 eV. The spectrum below leaves the coupling out.

#### Which transitions are allowed

A transition's oscillator strength along an axis is f = ΔE |r|² / (ħ²/2m), with r the dipole between its two states, read from VASP's file WAVEDER. It is added up over degenerate levels, for one spin. ħ²/2m is 3.810 eV Å². Here and below, physical constants are CODATA's. V1 is the highest filled band and C1 the lowest empty one. Here a transition counts as allowed if f reaches 0.05 along some axis, as forbidden if it stays under 0.001, and as weak in between. These are the lowest at the points of the further run, among those from at most the 11 highest filled bands to at most the 7 lowest empty ones, with r²SCAN+rVV10+U's own energies.

At Γ:

| ΔE (eV) | Spin | From | To | r² along x, y, z (Å²) | f along x | f along y | f along z | Kind |
| --- | --- | --- | --- | --- | --- | --- | --- | --- |
| 2.889 | 1 | V1 (Eu f 97%) | C1 (Zn s 42%, Br s 27% and Br p 19%) | 0.0028, 0.0000, 0.0158 | 0.0021 | 0.0000 | 0.0120 | weak |
| 2.907 | 1 | V2 (Eu f 97%) | C1 (Zn s 42%, Br s 27% and Br p 19%) | 0.0044, 0.0275, 0.0077 | 0.0034 | 0.0209 | 0.0059 | weak |
| 2.927 | 1 | V3 (Eu f 98%) | C1 (Zn s 42%, Br s 27% and Br p 19%) | 0.0328, 0.0056, 0.0016 | 0.0252 | 0.0043 | 0.0012 | weak |
| 2.932 | 1 | V4 (Eu f 98%) | C1 (Zn s 42%, Br s 27% and Br p 19%) | 0.0065, 0.0043, 0.0230 | 0.0050 | 0.0033 | 0.0177 | weak |
| 2.944 | 1 | V5 (Eu f 98%) | C1 (Zn s 42%, Br s 27% and Br p 19%) | 0.0009, 0.0001, 0.0276 | 0.0007 | 0.0001 | 0.0214 | weak |
| 2.952 | 1 | V6 (Eu f 99%) | C1 (Zn s 42%, Br s 27% and Br p 19%) | 0.0018, 0.0015, 0.0007 | 0.0014 | 0.0011 | 0.0006 | weak |
| 2.958 | 1 | V7 (Eu f 99%) | C1 (Zn s 42%, Br s 27% and Br p 19%) | 0.0029, 0.0105, 0.0039 | 0.0022 | 0.0081 | 0.0031 | weak |
| 2.964 | 1 | V8 (Eu f 99%) | C1 (Zn s 42%, Br s 27% and Br p 19%) | 0.0032, 0.0002, 0.0023 | 0.0025 | 0.0002 | 0.0018 | weak |
| 2.967 | 1 | V9 (Eu f 99%) | C1 (Zn s 42%, Br s 27% and Br p 19%) | 0.0056, 0.0075, 0.0021 | 0.0043 | 0.0059 | 0.0016 | weak |
| 2.973 | 1 | V10 (Eu f 99%) | C1 (Zn s 42%, Br s 27% and Br p 19%) | 0.0012, 0.0099, 0.0025 | 0.0010 | 0.0077 | 0.0020 | weak |
| 2.980 | 1 | V11 (Eu f 99%) | C1 (Zn s 42%, Br s 27% and Br p 19%) | 0.0012, 0.0005, 0.0002 | 0.0010 | 0.0004 | 0.0001 | forbidden |
| 3.566 | 1 | V1 (Eu f 97%) | C2 (Zn s 42%, Br p 22% and Br s 10%) | 0.0014, 0.0022, 0.0002 | 0.0014 | 0.0020 | 0.0002 | weak |

At (-0.5, 0, -0.5):

| ΔE (eV) | Spin | From | To | r² along x, y, z (Å²) | f along x | f along y | f along z | Kind |
| --- | --- | --- | --- | --- | --- | --- | --- | --- |
| 3.554 | 1 | V1 (Eu f 97%) | C1 (Zn s 37%, Br p 23% and Eu d 20%) | 0.0058, 0.0038, 0.0002 | 0.0054 | 0.0036 | 0.0002 | weak |
| 3.569 | 1 | V2 (Eu f 97%) | C1 (Zn s 37%, Br p 23% and Eu d 20%) | 0.0010, 0.0057, 0.0004 | 0.0009 | 0.0053 | 0.0004 | weak |
| 3.597 | 1 | V3 (Eu f 99%) | C1 (Zn s 37%, Br p 23% and Eu d 20%) | 0.0008, 0.0004, 0.0023 | 0.0008 | 0.0004 | 0.0022 | weak |
| 3.608 | 1 | V4 (Eu f 99%) | C1 (Zn s 37%, Br p 23% and Eu d 20%) | 0.0009, 0.0003, 0.0020 | 0.0008 | 0.0003 | 0.0019 | weak |
| 3.610 | 1 | V5 (Eu f 99%) | C1 (Zn s 37%, Br p 23% and Eu d 20%) | 0.0005, 0.0012, 0.0102 | 0.0005 | 0.0011 | 0.0097 | weak |
| 3.619 | 1 | V6 (Eu f 99%) | C1 (Zn s 37%, Br p 23% and Eu d 20%) | 0.0081, 0.0087, 0.0019 | 0.0077 | 0.0083 | 0.0018 | weak |
| 3.628 | 1 | V7 (Eu f 99%) | C1 (Zn s 37%, Br p 23% and Eu d 20%) | 0.0008, 0.0001, 0.0031 | 0.0007 | 0.0001 | 0.0030 | weak |
| 3.634 | 1 | V8 (Eu f 99%) | C1 (Zn s 37%, Br p 23% and Eu d 20%) | 0.0011, 0.0292, 0.0051 | 0.0010 | 0.0278 | 0.0048 | weak |
| 3.640 | 1 | V9 (Eu f 100%) | C1 (Zn s 37%, Br p 23% and Eu d 20%) | 0.0001, 0.0000, 0.0000 | 0.0001 | 0.0000 | 0.0001 | forbidden |
| 3.643 | 1 | V10 (Eu f 100%) | C1 (Zn s 37%, Br p 23% and Eu d 20%) | 0.0039, 0.0007, 0.0035 | 0.0038 | 0.0006 | 0.0034 | weak |
| 3.651 | 1 | V11 (Eu f 100%) | C1 (Zn s 37%, Br p 23% and Eu d 20%) | 0.0070, 0.0066, 0.0002 | 0.0067 | 0.0064 | 0.0001 | weak |
| 3.743 | 1 | V1 (Eu f 97%) | C2 (Zn s 43% and Br p 28%) | 0.0006, 0.0074, 0.0011 | 0.0006 | 0.0073 | 0.0010 | weak |

The lowest transition, at Γ, goes from Eu f 97% to Zn s 42%, Br s 27% and Br p 19%. It is weak, with f = 0.012 along z. None of the transitions listed is allowed.

#### The spectrum

These are rows of VASP's imaginary part, every 0.1 eV and then every 0.5, on the 4×3×3 mesh, from just under the gap, before any shift.

```
  frequency dependent IMAGINARY DIELECTRIC FUNCTION (independent particle, no local field effects) density-density
     E(ev)      X         Y         Z        XY        YZ        ZX
    2.600000    0.000000    0.000000    0.000000    0.000000    0.000000    0.000000
    2.700000    0.000000    0.000000    0.000000    0.000000    0.000000    0.000000
    2.800000    0.000000    0.000000    0.000000    0.000000    0.000000    0.000000
    2.900000    0.000002    0.000002    0.000006   -0.000001    0.000001   -0.000002
    3.000000    0.001270    0.001242    0.001732    0.000059    0.000416   -0.000592
    3.100000    0.008167    0.008055    0.010266    0.000814    0.002241   -0.002772
    3.200000    0.022927    0.023200    0.027155    0.002463    0.005873   -0.006526
    3.300000    0.061440    0.059948    0.062014    0.007530    0.015043   -0.012814
    3.400000    0.128279    0.117370    0.122191    0.013378    0.025060   -0.023191
    3.500000    0.123317    0.129216    0.116383    0.005861    0.024369   -0.011010
    3.600000    0.081522    0.082852    0.075503   -0.000287    0.008480   -0.004509
    3.700000    0.042369    0.039358    0.047619   -0.001277   -0.005380    0.002745
    3.800000    0.136727    0.120205    0.194829    0.002301   -0.020004    0.011124
    3.900000    0.125125    0.085813    0.141210    0.006886    0.002111    0.043245
    4.000000    0.255236    0.292909    0.233622   -0.026292   -0.057023   -0.048305
    4.100000    0.236126    0.216436    0.204197   -0.010321    0.006334   -0.017416
    4.200000    0.387516    0.392406    0.473989    0.001431    0.004222   -0.051873
    4.300000    0.445741    0.458491    0.525614   -0.020846    0.061976   -0.085355
    4.400000    0.351846    0.340602    0.388473   -0.009644    0.013654   -0.065687
    4.500000    0.287578    0.244165    0.262297   -0.016624    0.011833   -0.044699
    4.600000    0.219001    0.314096    0.283912   -0.004718    0.059964    0.005936
    4.700000    0.411400    0.459870    0.562621   -0.041309    0.058857    0.028225
    4.800000    0.750247    0.722364    0.744547   -0.080249    0.018150    0.097331
    4.900000    0.798890    0.839196    0.983114   -0.014758    0.031795    0.082279
    5.000000    0.915081    0.849280    0.966250    0.006857    0.004240    0.061686
    5.100000    0.904784    0.924187    1.026009    0.055697   -0.055685    0.120444
    5.200000    1.080530    1.036139    1.132865    0.023346    0.013190    0.075974
    5.300000    1.296606    1.330115    1.385727    0.032130    0.066483    0.023280
    5.400000    1.359998    1.431376    1.586785    0.109122   -0.005010    0.005421
    5.500000    1.600721    1.807410    1.983338    0.184641   -0.068721    0.157053
    5.600000    2.031562    2.001648    2.159031    0.159974   -0.146987    0.219176
    5.700000    2.266454    2.371435    2.253820    0.113495   -0.262429    0.169837
    5.800000    2.493910    2.478561    2.281175    0.131580   -0.220578    0.016794
    5.900000    2.535441    2.608417    2.464255    0.078050   -0.109571   -0.042974
    6.000000    2.861888    3.015166    3.288986   -0.125872    0.029123    0.055510
    6.100000    2.743300    2.964080    3.421502   -0.057413   -0.260516    0.089041
    6.200000    3.004842    3.018994    3.613938    0.101098   -0.197485    0.059552
    6.300000    3.241720    3.188139    4.181156    0.028677    0.208696   -0.064554
    6.400000    3.429854    3.168326    3.782108   -0.078275    0.219719   -0.016244
    6.500000    3.449950    3.107063    3.787282   -0.075131    0.034711    0.064265
    6.600000    3.562911    3.676155    4.103475   -0.272148    0.105691    0.058031
    6.700000    4.215570    4.221213    4.093462   -0.241475    0.223107   -0.194340
    6.800000    4.702861    4.602363    4.634548   -0.103859    0.154711   -0.207369
    6.900000    5.207551    5.131222    4.900052   -0.175633    0.165236   -0.264156
    7.000000    5.832787    5.323817    5.308760    0.248068    0.139891   -0.037769
    7.100000    5.851746    5.268645    5.136854    0.308662   -0.179494   -0.224991
    7.200000    6.047370    6.065303    6.051913    0.513064    0.103369   -0.122087
    7.300000    6.094993    6.148704    5.747796    0.667750   -0.260431   -0.008838
    7.400000    6.166236    6.461125    5.969143    0.717202   -0.635992   -0.234153
    7.500000    6.048721    6.315600    5.389560    0.832432   -0.479831   -0.110808
    7.600000    5.770220    6.269538    5.910552    0.676163   -0.020297   -0.121985
    7.700000    5.940391    5.704412    5.757187    0.534618   -0.314721    0.151323
    7.800000    5.574385    5.461680    5.238703    0.211886    0.046417    0.322096
    7.900000    5.553461    5.946039    4.952900    0.520554   -0.276977    0.035369
    8.000000    5.250200    5.495784    5.024962   -0.012676   -0.077543    0.164274
    8.100000    4.918298    5.215612    4.770983   -0.068536   -0.344549    0.090852
    8.200000    4.920323    5.031260    4.749674   -0.119146   -0.297023    0.127944
    8.300000    4.837486    4.993347    4.326107   -0.062269   -0.294564    0.197985
    8.400000    4.547556    4.769077    4.273753    0.213342   -0.224319    0.323864
    8.500000    4.372272    4.575013    4.120393    0.076621   -0.157437    0.191642
    8.600000    4.470073    4.463898    4.042488   -0.023253   -0.112887    0.162223
    8.700000    4.232103    4.275416    4.109059   -0.165148   -0.114284    0.129843
    8.800000    3.948657    4.267510    4.124094   -0.163664   -0.257716    0.098373
    8.900000    3.768286    3.978166    3.971045   -0.150802   -0.392022    0.068757
    9.000000    3.511917    3.876811    3.985663    0.010177   -0.055469    0.107917
    9.100000    3.567652    3.531251    3.453725   -0.198096   -0.186865    0.111235
    9.200000    3.633928    3.706385    3.570860   -0.019730   -0.093128    0.124624
    9.300000    3.611322    3.775967    3.095769    0.058542   -0.023156    0.151651
    9.400000    3.595884    3.680537    3.248270    0.246976    0.280139    0.067698
    9.500000    3.440441    3.405868    3.100391   -0.069299    0.052108    0.076026
    9.600000    3.474305    3.228265    3.055355    0.095827    0.008433   -0.001042
    9.700000    3.567073    3.584570    3.154077    0.076487   -0.051640    0.138643
    9.800000    3.334812    3.514983    3.383494    0.109355    0.029908    0.114654
    9.900000    3.340633    3.397874    3.131789    0.065835    0.028355    0.091819
   10.000000    3.159208    3.108966    3.001392    0.039789    0.030667    0.065124
   10.100000    3.324750    3.161785    3.050627   -0.121911    0.117741   -0.070167
   10.200000    3.379538    3.220934    3.266020    0.012827    0.088413    0.021990
   10.300000    3.232462    3.201203    3.142369   -0.039679    0.174806   -0.125637
   10.400000    3.296975    3.127329    3.195123   -0.002591   -0.001706   -0.110815
   10.500000    3.111447    3.215141    3.226352   -0.002135   -0.022775    0.012551
   10.600000    3.282794    3.060247    3.176064    0.072203    0.087247   -0.027981
   10.700000    3.208539    2.917823    2.978445   -0.122146    0.002426   -0.020162
   10.800000    2.894077    2.712467    2.821107   -0.025510   -0.003390   -0.078964
   10.900000    2.698807    2.793692    2.792461    0.005047    0.046178   -0.020562
   11.000000    2.588336    2.709345    2.707992   -0.083865   -0.002429    0.093064
   11.100000    2.413847    2.522488    2.488380   -0.145524   -0.009330    0.019988
   11.200000    2.412205    2.481535    2.415559   -0.125955    0.066398    0.073248
   11.300000    2.431763    2.358523    2.277944   -0.157800    0.113135   -0.054645
   11.400000    2.239598    2.118716    2.166918   -0.100548    0.083904   -0.029780
   11.500000    2.284323    2.137596    2.348767   -0.121892    0.124838   -0.007748
   11.600000    2.084486    2.191794    2.321885   -0.084595    0.086587   -0.126434
   11.700000    2.272668    2.272029    2.220690   -0.204209    0.080909   -0.160753
   11.800000    2.091918    2.035892    2.186723   -0.155782    0.047900   -0.081610
   11.900000    2.140566    2.152816    2.262287   -0.106183    0.126124   -0.105855
   12.000000    2.005048    2.066676    2.052115   -0.184226    0.065915   -0.091499
   12.100000    2.254216    2.068991    2.297057   -0.096110    0.065329   -0.074408
   12.200000    2.171960    2.239380    2.275863   -0.103375   -0.022231   -0.060348
   12.300000    2.231699    2.041627    2.285339   -0.141302    0.015852   -0.128373
   12.400000    1.998727    2.127846    2.280931   -0.079184    0.143219   -0.005500
   12.500000    2.077940    1.933666    2.069164   -0.096181    0.106218   -0.065470
   12.600000    2.049503    2.093795    2.091970   -0.093587    0.091153   -0.041891
   12.700000    2.076204    1.950492    2.240138   -0.122067   -0.017458   -0.009594
   12.800000    2.094728    1.953190    2.062084   -0.004713    0.068879    0.071021
   13.000000    1.895899    1.794284    1.949714    0.034121    0.090893    0.012412
   13.500000    1.726260    1.784145    1.675518   -0.039074    0.001766   -0.032261
   14.000000    1.517156    1.496842    1.448103    0.036687   -0.007554   -0.002300
   14.500000    1.232253    1.222332    1.281325    0.020090   -0.004985   -0.008230
   15.000000    1.061872    1.066437    1.080226    0.033968   -0.030809   -0.012051
   15.500000    0.942113    1.008347    1.120117    0.007419    0.004693    0.011318
   16.000000    0.891698    0.860204    1.074674    0.013197    0.048794   -0.063380
   16.500000    1.009722    0.971781    1.069624   -0.052597    0.017308   -0.102475
   17.000000    1.422607    1.115864    1.486235   -0.081805   -0.043875   -0.032959
   17.500000    1.781508    1.606228    1.599932   -0.095947    0.025277   -0.130302
   18.000000    1.427972    1.397411    1.183195   -0.075469   -0.043308    0.034201
   18.500000    1.220562    1.165632    1.089838    0.032249   -0.035573    0.011892
   19.000000    1.027697    0.949976    0.988954   -0.040280    0.063334    0.036526
   19.500000    0.651871    0.641138    0.663801   -0.030606    0.013256    0.020350
   20.000000    0.594162    0.632177    0.632310   -0.012468    0.005525    0.022193
   20.500000    0.560686    0.524772    0.519342    0.010211    0.012104   -0.002737
   21.000000    0.507999    0.504425    0.539901   -0.011099    0.012114    0.004212
   21.500000    0.654797    0.684346    0.725236    0.026183   -0.020177   -0.015349
   22.000000    0.545084    0.535873    0.499229    0.009292    0.035417   -0.011867
   22.500000    0.557823    0.588218    0.488032   -0.010465   -0.013843    0.029723
   23.000000    0.606533    0.473402    0.512692    0.009257    0.013717    0.015278
   23.500000    0.803157    0.767279    0.999163    0.050566   -0.048939   -0.035807
   24.000000    0.696095    0.783311    0.648587   -0.041046   -0.007416    0.053652
   24.500000    0.531596    0.462876    0.532170    0.001320   -0.016898    0.046796
```

Every transition under 30 eV was moved up by the 0.050 eV that brings the gap to HSE06's, with its dipole kept, and ε₁ was found again. That takes the mean static permittivity from 3.59 to 3.57, with principal values from 3.53 to 3.61.

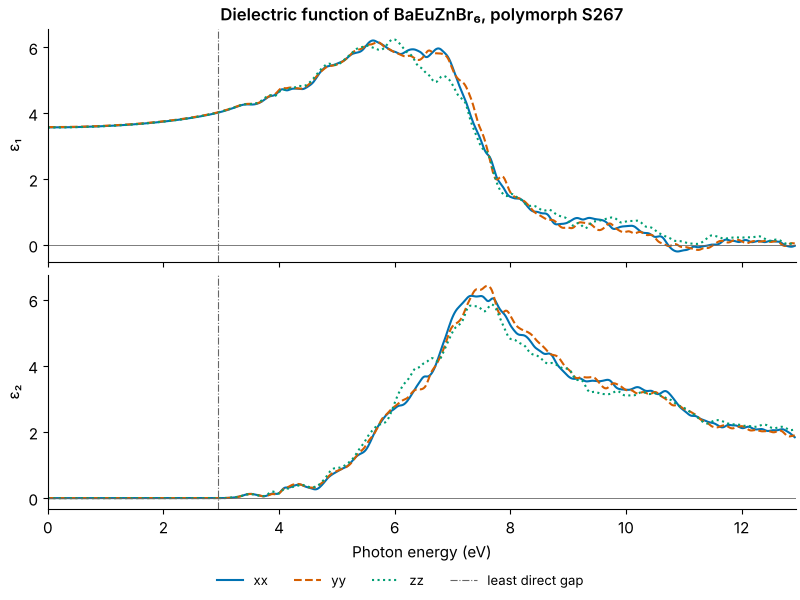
The real (top) and imaginary (bottom) diagonal parts of the dielectric tensor from independent transitions in r²SCAN+rVV10+U, moved up by 0.05 eV to HSE06's gap, smoothed by 0.05 eV.

The table gives the tensor that results, in the axes above, each value as a mean over 0.02 eV. The complex index is n + ik = √ε, the absorption coefficient is α = 4πk/λ, and the reflectance face on is |(√ε − 1)/(√ε + 1)|². In the table n, k and α are those of the mean of the tensor's diagonal, and R is the mean over its three principal polarisations.

| Energy (eV) | ε₁ xx | ε₁ yy | ε₁ zz | ε₁ xy | ε₁ xz | ε₁ yz | ε₂ xx | ε₂ yy | ε₂ zz | ε₂ xy | ε₂ xz | ε₂ yz | n | k | α (1/µm) | R (%) |
| --- | --- | --- | --- | --- | --- | --- | --- | --- | --- | --- | --- | --- | --- | --- | --- | --- |
| 0.0 | 3.57 | 3.58 | 3.57 | 0.03 | 0.01 | -0.02 | 0.00 | 0.00 | 0.00 | 0.00 | 0.00 | 0.00 | 1.890 | 0.000 | 0.00 | 9.5 |
| 0.5 | 3.58 | 3.59 | 3.58 | 0.03 | 0.01 | -0.02 | 0.00 | 0.00 | 0.00 | 0.00 | 0.00 | 0.00 | 1.893 | 0.000 | 0.00 | 9.5 |
| 1.0 | 3.61 | 3.62 | 3.61 | 0.03 | 0.01 | -0.02 | 0.00 | 0.00 | 0.00 | 0.00 | 0.00 | 0.00 | 1.901 | 0.000 | 0.00 | 9.6 |
| 1.5 | 3.67 | 3.68 | 3.66 | 0.03 | 0.01 | -0.02 | 0.00 | 0.00 | 0.00 | 0.00 | 0.00 | 0.00 | 1.915 | 0.000 | 0.00 | 9.9 |
| 2.0 | 3.75 | 3.76 | 3.75 | 0.03 | 0.01 | -0.02 | 0.00 | 0.00 | 0.00 | 0.00 | 0.00 | 0.00 | 1.936 | 0.000 | 0.00 | 10.2 |
| 2.1 | 3.77 | 3.78 | 3.77 | 0.04 | 0.01 | -0.02 | 0.00 | 0.00 | 0.00 | 0.00 | 0.00 | 0.00 | 1.942 | 0.000 | 0.00 | 10.2 |
| 2.2 | 3.79 | 3.80 | 3.79 | 0.04 | 0.01 | -0.02 | 0.00 | 0.00 | 0.00 | 0.00 | 0.00 | 0.00 | 1.947 | 0.000 | 0.00 | 10.3 |
| 2.3 | 3.81 | 3.82 | 3.81 | 0.04 | 0.01 | -0.02 | 0.00 | 0.00 | 0.00 | 0.00 | 0.00 | 0.00 | 1.953 | 0.000 | 0.00 | 10.4 |
| 2.4 | 3.84 | 3.85 | 3.84 | 0.04 | 0.01 | -0.02 | 0.00 | 0.00 | 0.00 | 0.00 | 0.00 | 0.00 | 1.960 | 0.000 | 0.00 | 10.5 |
| 2.5 | 3.86 | 3.88 | 3.87 | 0.04 | 0.01 | -0.02 | 0.00 | 0.00 | 0.00 | 0.00 | 0.00 | 0.00 | 1.967 | 0.000 | 0.00 | 10.6 |
| 2.6 | 3.89 | 3.90 | 3.90 | 0.04 | 0.01 | -0.02 | 0.00 | 0.00 | 0.00 | 0.00 | 0.00 | 0.00 | 1.974 | 0.000 | 0.00 | 10.7 |
| 2.7 | 3.93 | 3.94 | 3.93 | 0.04 | 0.01 | -0.02 | 0.00 | 0.00 | 0.00 | 0.00 | 0.00 | 0.00 | 1.983 | 0.000 | 0.00 | 10.9 |
| 2.8 | 3.96 | 3.97 | 3.96 | 0.04 | 0.01 | -0.02 | 0.00 | 0.00 | 0.00 | 0.00 | 0.00 | 0.00 | 1.991 | 0.000 | 0.00 | 11.0 |
| 2.9 | 4.00 | 4.01 | 4.00 | 0.04 | 0.01 | -0.02 | 0.00 | 0.00 | 0.00 | 0.00 | 0.00 | 0.00 | 2.001 | 0.000 | 0.00 | 11.1 |
| 3.0 | 4.04 | 4.06 | 4.05 | 0.04 | 0.01 | -0.02 | 0.00 | 0.00 | 0.00 | 0.00 | 0.00 | 0.00 | 2.012 | 0.000 | 0.00 | 11.3 |
| 3.1 | 4.10 | 4.11 | 4.10 | 0.04 | 0.01 | -0.02 | 0.00 | 0.00 | 0.01 | 0.00 | 0.00 | 0.00 | 2.025 | 0.001 | 0.03 | 11.5 |
| 3.2 | 4.15 | 4.17 | 4.16 | 0.05 | 0.00 | -0.02 | 0.01 | 0.01 | 0.02 | 0.00 | 0.00 | 0.00 | 2.040 | 0.004 | 0.12 | 11.7 |
| 3.3 | 4.22 | 4.23 | 4.22 | 0.05 | 0.00 | -0.01 | 0.04 | 0.04 | 0.04 | 0.00 | -0.01 | 0.01 | 2.056 | 0.010 | 0.32 | 11.9 |
| 3.4 | 4.28 | 4.28 | 4.28 | 0.05 | 0.01 | -0.02 | 0.09 | 0.09 | 0.09 | 0.01 | -0.02 | 0.02 | 2.069 | 0.022 | 0.77 | 12.1 |
| 3.5 | 4.26 | 4.29 | 4.27 | 0.04 | 0.03 | -0.03 | 0.14 | 0.13 | 0.13 | 0.01 | -0.02 | 0.03 | 2.068 | 0.033 | 1.16 | 12.1 |
| 3.6 | 4.27 | 4.29 | 4.29 | 0.04 | 0.03 | -0.05 | 0.10 | 0.11 | 0.10 | 0.00 | -0.01 | 0.02 | 2.070 | 0.025 | 0.93 | 12.2 |
| 3.7 | 4.34 | 4.36 | 4.38 | 0.04 | 0.03 | -0.05 | 0.06 | 0.05 | 0.05 | 0.00 | 0.00 | 0.00 | 2.088 | 0.013 | 0.47 | 12.4 |
| 3.8 | 4.50 | 4.50 | 4.55 | 0.04 | 0.03 | -0.04 | 0.06 | 0.06 | 0.09 | 0.00 | 0.01 | -0.01 | 2.125 | 0.017 | 0.64 | 13.0 |
| 3.9 | 4.52 | 4.54 | 4.51 | 0.04 | 0.03 | -0.03 | 0.17 | 0.17 | 0.27 | 0.01 | 0.04 | 0.01 | 2.127 | 0.047 | 1.87 | 13.0 |
| 4.0 | 4.68 | 4.74 | 4.64 | 0.03 | -0.04 | -0.05 | 0.06 | 0.05 | 0.04 | 0.01 | 0.00 | 0.01 | 2.165 | 0.012 | 0.49 | 13.6 |
| 4.1 | 4.68 | 4.72 | 4.67 | 0.05 | 0.01 | 0.00 | 0.42 | 0.37 | 0.41 | -0.04 | -0.05 | 0.02 | 2.167 | 0.093 | 3.85 | 13.7 |
| 4.2 | 4.78 | 4.85 | 4.87 | 0.08 | 0.00 | -0.04 | 0.33 | 0.43 | 0.28 | -0.03 | -0.05 | -0.02 | 2.200 | 0.079 | 3.35 | 14.1 |
| 4.3 | 4.73 | 4.80 | 4.81 | 0.07 | 0.01 | -0.02 | 0.37 | 0.43 | 0.23 | 0.05 | -0.03 | -0.02 | 2.188 | 0.079 | 3.45 | 13.9 |
| 4.4 | 4.67 | 4.71 | 4.76 | 0.05 | 0.06 | -0.05 | 0.40 | 0.39 | 0.40 | 0.00 | -0.03 | -0.01 | 2.173 | 0.092 | 4.09 | 13.7 |
| 4.5 | 4.83 | 4.86 | 4.85 | 0.06 | 0.10 | -0.02 | 0.31 | 0.34 | 0.36 | 0.03 | 0.01 | 0.03 | 2.203 | 0.077 | 3.50 | 14.2 |
| 4.6 | 4.93 | 4.98 | 5.06 | 0.03 | 0.08 | -0.04 | 0.28 | 0.33 | 0.39 | 0.00 | 0.01 | 0.04 | 2.235 | 0.075 | 3.50 | 14.6 |
| 4.7 | 5.26 | 5.27 | 5.34 | 0.02 | 0.08 | -0.03 | 0.32 | 0.39 | 0.40 | -0.01 | -0.03 | 0.06 | 2.301 | 0.081 | 3.84 | 15.6 |
| 4.8 | 5.43 | 5.40 | 5.47 | 0.07 | 0.11 | -0.06 | 0.51 | 0.52 | 0.54 | -0.07 | 0.05 | 0.05 | 2.334 | 0.113 | 5.49 | 16.1 |
| 4.9 | 5.44 | 5.46 | 5.46 | 0.14 | 0.07 | -0.08 | 0.64 | 0.70 | 0.85 | -0.04 | 0.06 | 0.05 | 2.340 | 0.156 | 7.73 | 16.3 |
| 5.0 | 5.51 | 5.51 | 5.46 | 0.14 | 0.03 | -0.14 | 0.74 | 0.80 | 0.90 | -0.02 | 0.05 | 0.02 | 2.350 | 0.174 | 8.81 | 16.5 |
| 5.1 | 5.59 | 5.60 | 5.62 | 0.14 | 0.06 | -0.13 | 0.90 | 0.89 | 0.89 | 0.02 | 0.07 | -0.04 | 2.374 | 0.189 | 9.74 | 16.8 |
| 5.2 | 5.73 | 5.72 | 5.73 | 0.11 | 0.00 | -0.05 | 0.97 | 0.97 | 1.06 | 0.04 | 0.10 | -0.04 | 2.403 | 0.208 | 10.97 | 17.3 |
| 5.3 | 5.83 | 5.90 | 5.90 | 0.13 | -0.02 | -0.07 | 1.21 | 1.17 | 1.22 | 0.02 | 0.05 | 0.04 | 2.437 | 0.247 | 13.25 | 17.9 |
| 5.4 | 5.85 | 5.93 | 5.98 | 0.18 | 0.03 | -0.18 | 1.35 | 1.44 | 1.56 | 0.07 | -0.01 | 0.05 | 2.451 | 0.296 | 16.20 | 18.3 |
| 5.5 | 6.05 | 6.11 | 6.10 | 0.15 | 0.14 | -0.21 | 1.40 | 1.54 | 1.73 | 0.16 | 0.02 | -0.06 | 2.487 | 0.313 | 17.46 | 18.8 |
| 5.6 | 6.22 | 6.02 | 5.94 | 0.07 | 0.08 | -0.20 | 1.76 | 1.81 | 1.99 | 0.09 | 0.22 | -0.12 | 2.490 | 0.372 | 21.12 | 19.1 |
| 5.7 | 6.10 | 6.12 | 5.89 | 0.03 | -0.05 | -0.17 | 2.13 | 2.04 | 2.23 | 0.22 | 0.18 | -0.20 | 2.494 | 0.428 | 24.70 | 19.5 |
| 5.8 | 6.09 | 5.97 | 5.94 | 0.02 | -0.19 | -0.03 | 2.40 | 2.45 | 2.21 | 0.09 | 0.13 | -0.24 | 2.494 | 0.472 | 27.75 | 19.8 |
| 5.9 | 5.97 | 6.01 | 6.19 | -0.07 | -0.11 | 0.06 | 2.62 | 2.60 | 2.39 | 0.20 | -0.05 | -0.20 | 2.512 | 0.505 | 30.18 | 20.2 |
| 6.0 | 5.89 | 5.78 | 6.23 | -0.10 | -0.02 | 0.11 | 2.63 | 2.67 | 2.83 | -0.09 | -0.02 | -0.03 | 2.502 | 0.542 | 32.94 | 20.3 |
| 6.1 | 5.69 | 5.75 | 6.11 | 0.11 | -0.03 | -0.10 | 2.79 | 2.88 | 3.26 | -0.08 | 0.00 | -0.16 | 2.492 | 0.597 | 36.91 | 20.6 |
| 6.2 | 5.84 | 5.61 | 5.83 | 0.13 | -0.02 | 0.14 | 2.87 | 2.94 | 3.53 | 0.09 | 0.06 | -0.19 | 2.480 | 0.627 | 39.43 | 20.7 |
| 6.3 | 5.91 | 5.67 | 5.78 | 0.01 | -0.15 | 0.34 | 3.17 | 3.30 | 3.71 | -0.01 | 0.13 | -0.11 | 2.499 | 0.679 | 43.33 | 21.3 |
| 6.4 | 5.84 | 5.51 | 5.28 | -0.08 | -0.12 | 0.10 | 3.49 | 3.41 | 3.95 | 0.07 | 0.06 | 0.27 | 2.465 | 0.733 | 47.57 | 21.4 |
| 6.5 | 5.84 | 5.69 | 5.34 | -0.01 | -0.06 | -0.11 | 3.93 | 3.44 | 4.36 | -0.11 | -0.01 | 0.19 | 2.497 | 0.783 | 51.57 | 22.3 |
| 6.6 | 5.82 | 6.14 | 5.32 | 0.04 | -0.14 | 0.00 | 3.73 | 3.86 | 4.32 | -0.30 | 0.01 | 0.02 | 2.525 | 0.786 | 52.56 | 22.6 |
| 6.7 | 5.93 | 5.83 | 4.84 | 0.30 | -0.28 | -0.01 | 4.02 | 4.00 | 4.27 | -0.20 | -0.15 | 0.10 | 2.491 | 0.822 | 55.82 | 22.6 |
| 6.8 | 6.02 | 5.88 | 5.24 | 0.40 | -0.08 | -0.13 | 4.51 | 4.24 | 4.15 | -0.01 | -0.18 | 0.11 | 2.536 | 0.848 | 58.43 | 23.3 |
| 6.9 | 5.83 | 5.86 | 5.13 | 0.35 | -0.08 | -0.14 | 4.98 | 4.79 | 4.63 | 0.04 | -0.10 | 0.19 | 2.549 | 0.942 | 65.90 | 24.4 |
| 7.0 | 5.36 | 5.28 | 4.87 | 0.66 | 0.08 | -0.26 | 5.46 | 5.24 | 5.04 | 0.06 | -0.20 | 0.10 | 2.503 | 1.047 | 74.32 | 25.2 |
| 7.1 | 4.91 | 5.07 | 4.51 | 0.48 | -0.01 | -0.47 | 5.73 | 5.34 | 5.25 | 0.49 | -0.28 | 0.00 | 2.461 | 1.106 | 79.56 | 25.4 |
| 7.2 | 4.47 | 4.95 | 4.48 | 0.48 | 0.19 | -0.23 | 5.98 | 5.60 | 5.38 | 0.41 | -0.25 | -0.15 | 2.443 | 1.157 | 84.42 | 25.9 |
| 7.3 | 3.94 | 4.50 | 3.70 | 0.41 | 0.11 | -0.53 | 6.15 | 5.95 | 5.78 | 0.58 | -0.06 | -0.22 | 2.372 | 1.257 | 92.98 | 26.7 |
| 7.4 | 3.54 | 3.94 | 3.35 | 0.22 | 0.02 | -0.44 | 6.07 | 6.37 | 5.77 | 0.62 | -0.18 | -0.45 | 2.310 | 1.314 | 98.58 | 27.1 |
| 7.5 | 3.25 | 3.52 | 2.86 | 0.09 | 0.25 | 0.03 | 6.12 | 6.12 | 5.73 | 0.68 | -0.26 | -0.75 | 2.237 | 1.339 | 101.79 | 27.0 |
| 7.6 | 2.65 | 2.86 | 2.92 | -0.22 | 0.30 | 0.30 | 5.88 | 6.51 | 5.74 | 0.80 | -0.17 | -0.31 | 2.176 | 1.388 | 106.94 | 27.5 |
| 7.7 | 2.36 | 2.03 | 2.21 | -0.40 | 0.45 | -0.06 | 6.28 | 6.41 | 5.89 | 0.74 | 0.07 | -0.15 | 2.095 | 1.479 | 115.43 | 28.8 |
| 7.8 | 1.90 | 1.97 | 1.63 | -0.49 | 0.30 | 0.20 | 5.80 | 5.50 | 5.62 | 0.36 | 0.38 | -0.20 | 1.970 | 1.431 | 113.12 | 27.6 |
| 7.9 | 1.68 | 2.09 | 1.42 | -0.27 | 0.03 | -0.14 | 5.67 | 5.74 | 5.20 | 0.45 | 0.19 | -0.16 | 1.940 | 1.427 | 114.25 | 27.3 |
| 8.0 | 1.45 | 1.52 | 1.60 | -0.71 | 0.17 | 0.05 | 5.13 | 5.46 | 4.67 | 0.27 | 0.09 | -0.22 | 1.849 | 1.376 | 111.53 | 26.2 |
| 8.1 | 1.37 | 1.40 | 1.40 | -0.42 | 0.08 | -0.10 | 4.91 | 5.09 | 4.68 | -0.04 | 0.10 | -0.21 | 1.800 | 1.359 | 111.60 | 25.8 |
| 8.2 | 1.43 | 1.35 | 1.40 | -0.35 | 0.10 | 0.04 | 4.87 | 5.01 | 4.55 | 0.00 | 0.11 | -0.23 | 1.789 | 1.344 | 111.73 | 25.4 |
| 8.3 | 1.11 | 1.19 | 1.07 | -0.18 | 0.15 | 0.10 | 4.84 | 5.04 | 4.46 | -0.08 | 0.12 | -0.32 | 1.736 | 1.376 | 115.74 | 25.9 |
| 8.4 | 0.95 | 0.99 | 1.21 | -0.03 | 0.12 | 0.17 | 4.51 | 4.87 | 4.33 | 0.13 | 0.27 | -0.17 | 1.694 | 1.349 | 114.84 | 25.3 |
| 8.5 | 1.00 | 0.94 | 1.09 | -0.26 | -0.07 | 0.21 | 4.47 | 4.69 | 4.33 | 0.10 | 0.29 | -0.31 | 1.676 | 1.342 | 115.63 | 25.2 |
| 8.6 | 0.98 | 0.81 | 0.99 | -0.34 | -0.06 | 0.16 | 4.23 | 4.51 | 4.09 | 0.04 | 0.13 | -0.08 | 1.628 | 1.313 | 114.48 | 24.6 |
| 8.7 | 0.84 | 0.82 | 1.13 | -0.31 | -0.05 | 0.14 | 4.46 | 4.33 | 4.12 | -0.06 | 0.13 | -0.14 | 1.633 | 1.318 | 116.18 | 24.7 |
| 8.8 | 0.60 | 0.69 | 0.92 | -0.18 | -0.03 | 0.08 | 4.01 | 4.33 | 3.95 | -0.19 | 0.13 | -0.11 | 1.565 | 1.308 | 116.69 | 24.5 |
| 8.9 | 0.63 | 0.47 | 0.85 | -0.04 | -0.10 | 0.10 | 3.88 | 4.08 | 3.84 | -0.08 | 0.16 | -0.21 | 1.522 | 1.292 | 116.53 | 24.2 |
| 9.0 | 0.70 | 0.60 | 0.84 | -0.07 | 0.00 | 0.39 | 3.71 | 3.92 | 3.96 | 0.02 | 0.12 | -0.21 | 1.523 | 1.267 | 115.59 | 23.6 |
| 9.1 | 0.78 | 0.47 | 0.48 | -0.20 | -0.02 | 0.23 | 3.68 | 3.65 | 3.61 | -0.02 | 0.16 | -0.15 | 1.461 | 1.248 | 115.08 | 23.3 |
| 9.2 | 0.81 | 0.75 | 0.78 | 0.02 | -0.06 | 0.36 | 3.65 | 3.65 | 3.66 | -0.08 | 0.17 | -0.04 | 1.503 | 1.215 | 113.34 | 22.4 |
| 9.3 | 0.83 | 0.71 | 0.48 | -0.01 | -0.11 | 0.33 | 3.45 | 3.59 | 3.41 | -0.08 | 0.03 | -0.01 | 1.452 | 1.199 | 113.01 | 22.2 |
| 9.4 | 0.86 | 0.71 | 0.82 | 0.03 | -0.12 | 0.35 | 3.59 | 3.68 | 3.22 | 0.00 | 0.11 | 0.08 | 1.479 | 1.181 | 112.54 | 21.6 |
| 9.5 | 0.82 | 0.42 | 0.68 | -0.16 | -0.09 | 0.05 | 3.52 | 3.56 | 3.20 | 0.07 | 0.00 | 0.17 | 1.437 | 1.194 | 114.93 | 22.0 |
| 9.6 | 0.78 | 0.47 | 0.76 | 0.03 | -0.12 | 0.06 | 3.60 | 3.36 | 3.17 | 0.05 | 0.09 | 0.08 | 1.435 | 1.178 | 114.57 | 21.6 |
| 9.7 | 0.64 | 0.69 | 0.77 | -0.10 | -0.04 | 0.05 | 3.64 | 3.31 | 3.13 | 0.11 | -0.04 | -0.13 | 1.437 | 1.169 | 114.92 | 21.3 |
| 9.8 | 0.42 | 0.45 | 0.83 | -0.09 | -0.13 | 0.19 | 3.36 | 3.47 | 3.22 | 0.16 | 0.02 | -0.01 | 1.408 | 1.190 | 118.21 | 22.0 |
| 9.9 | 0.58 | 0.44 | 0.60 | -0.19 | -0.12 | 0.15 | 3.30 | 3.41 | 3.18 | 0.01 | 0.07 | 0.04 | 1.393 | 1.184 | 118.82 | 21.9 |
| 10.0 | 0.61 | 0.42 | 0.77 | -0.17 | -0.14 | 0.14 | 3.30 | 3.25 | 3.13 | 0.05 | 0.01 | 0.01 | 1.393 | 1.158 | 117.32 | 21.2 |
| 10.1 | 0.60 | 0.35 | 0.71 | -0.25 | -0.22 | 0.18 | 3.31 | 3.42 | 3.18 | -0.01 | -0.06 | 0.10 | 1.398 | 1.182 | 121.04 | 22.0 |
| 10.2 | 0.46 | 0.37 | 0.72 | -0.10 | -0.05 | 0.11 | 3.38 | 3.10 | 3.12 | -0.06 | -0.07 | 0.10 | 1.371 | 1.167 | 120.63 | 21.5 |
| 10.3 | 0.33 | 0.36 | 0.55 | -0.20 | -0.17 | 0.10 | 3.25 | 3.21 | 3.28 | -0.03 | 0.03 | 0.14 | 1.358 | 1.196 | 124.87 | 22.4 |
| 10.4 | 0.40 | 0.27 | 0.57 | -0.09 | -0.06 | -0.01 | 3.17 | 3.03 | 3.04 | -0.08 | -0.15 | 0.06 | 1.326 | 1.161 | 122.33 | 21.5 |
| 10.5 | 0.16 | 0.25 | 0.47 | -0.06 | 0.01 | 0.06 | 3.19 | 3.29 | 3.20 | -0.07 | -0.05 | 0.00 | 1.329 | 1.214 | 129.19 | 23.0 |
| 10.6 | 0.27 | 0.05 | 0.33 | -0.07 | -0.05 | 0.11 | 3.14 | 3.04 | 3.01 | 0.01 | 0.01 | 0.09 | 1.282 | 1.195 | 128.36 | 22.8 |
| 10.7 | 0.02 | -0.07 | 0.20 | -0.22 | -0.03 | 0.00 | 3.26 | 3.01 | 2.96 | -0.02 | -0.04 | 0.07 | 1.250 | 1.230 | 133.43 | 24.0 |
| 10.8 | -0.15 | -0.03 | 0.10 | -0.10 | -0.07 | 0.06 | 3.10 | 2.77 | 3.03 | -0.12 | -0.03 | -0.03 | 1.212 | 1.223 | 133.89 | 24.2 |
| 10.9 | -0.24 | 0.00 | 0.09 | -0.12 | 0.01 | 0.09 | 2.82 | 2.91 | 2.79 | -0.06 | -0.03 | 0.01 | 1.181 | 1.203 | 132.94 | 23.9 |
| 11.0 | -0.13 | -0.04 | 0.09 | -0.17 | 0.03 | 0.06 | 2.66 | 2.64 | 2.72 | -0.09 | 0.03 | 0.01 | 1.150 | 1.162 | 129.54 | 23.1 |
| 11.1 | -0.12 | -0.10 | 0.04 | -0.17 | -0.08 | 0.11 | 2.47 | 2.63 | 2.59 | -0.10 | 0.04 | 0.04 | 1.120 | 1.145 | 128.86 | 23.0 |
| 11.2 | -0.03 | -0.12 | 0.02 | -0.12 | -0.05 | 0.14 | 2.58 | 2.58 | 2.58 | -0.11 | 0.06 | 0.00 | 1.127 | 1.146 | 130.04 | 22.9 |
| 11.3 | -0.04 | -0.16 | 0.04 | -0.10 | -0.14 | 0.11 | 2.34 | 2.29 | 2.34 | -0.11 | 0.01 | 0.05 | 1.065 | 1.091 | 124.90 | 22.0 |
| 11.4 | -0.05 | -0.12 | 0.19 | -0.04 | -0.08 | 0.07 | 2.30 | 2.34 | 2.23 | -0.14 | -0.04 | 0.05 | 1.072 | 1.069 | 123.49 | 21.2 |
| 11.5 | 0.00 | 0.00 | 0.29 | -0.06 | -0.09 | 0.10 | 2.31 | 2.17 | 2.39 | -0.15 | 0.02 | 0.15 | 1.093 | 1.048 | 122.12 | 20.4 |
| 11.6 | -0.01 | 0.12 | 0.24 | -0.04 | -0.15 | 0.04 | 2.20 | 2.09 | 2.37 | -0.11 | -0.04 | 0.06 | 1.082 | 1.026 | 120.67 | 19.8 |
| 11.7 | 0.19 | 0.09 | 0.18 | -0.07 | -0.12 | 0.04 | 2.11 | 2.23 | 2.31 | -0.21 | -0.16 | 0.16 | 1.091 | 1.016 | 120.49 | 19.4 |
| 11.8 | 0.06 | 0.03 | 0.23 | 0.01 | -0.01 | 0.00 | 2.23 | 2.08 | 2.26 | -0.16 | -0.14 | 0.11 | 1.072 | 1.021 | 122.10 | 19.7 |
| 11.9 | 0.13 | 0.19 | 0.26 | 0.02 | -0.03 | 0.09 | 2.29 | 2.16 | 2.24 | -0.15 | -0.09 | 0.09 | 1.102 | 1.010 | 121.87 | 19.0 |
| 12.0 | 0.12 | 0.18 | 0.21 | -0.01 | -0.01 | -0.02 | 2.09 | 2.22 | 2.22 | -0.11 | -0.13 | 0.16 | 1.085 | 1.003 | 121.96 | 18.9 |
| 12.1 | 0.18 | 0.01 | 0.22 | 0.08 | 0.04 | -0.05 | 2.23 | 2.11 | 2.22 | -0.16 | -0.08 | 0.08 | 1.078 | 1.013 | 124.29 | 19.3 |
| 12.2 | 0.06 | 0.16 | 0.22 | 0.05 | 0.02 | -0.03 | 1.99 | 1.99 | 2.07 | -0.07 | -0.05 | 0.01 | 1.042 | 0.969 | 119.81 | 18.4 |
| 12.3 | 0.15 | 0.10 | 0.32 | 0.02 | -0.02 | 0.04 | 2.00 | 1.98 | 2.11 | -0.08 | -0.11 | 0.04 | 1.055 | 0.963 | 119.99 | 18.1 |
| 12.4 | 0.05 | 0.14 | 0.19 | 0.08 | 0.09 | 0.09 | 2.04 | 2.01 | 2.22 | -0.10 | -0.08 | 0.12 | 1.053 | 0.992 | 124.65 | 19.0 |
| 12.5 | 0.19 | 0.08 | 0.09 | 0.03 | 0.01 | 0.01 | 2.04 | 2.01 | 2.10 | -0.07 | -0.02 | 0.08 | 1.043 | 0.983 | 124.53 | 18.8 |
| 12.6 | 0.09 | 0.18 | 0.20 | 0.05 | 0.03 | -0.04 | 2.01 | 2.00 | 2.12 | -0.07 | -0.02 | 0.16 | 1.051 | 0.974 | 124.33 | 18.4 |
| 12.7 | 0.08 | -0.01 | 0.09 | 0.07 | 0.06 | -0.08 | 2.16 | 2.09 | 2.22 | -0.06 | -0.05 | 0.07 | 1.052 | 1.026 | 132.04 | 20.0 |
| 12.8 | -0.03 | -0.01 | -0.04 | 0.15 | 0.06 | 0.03 | 1.95 | 1.78 | 2.04 | -0.05 | -0.01 | 0.00 | 0.974 | 0.987 | 128.08 | 20.0 |
| 12.9 | -0.07 | 0.04 | 0.06 | 0.09 | -0.01 | 0.01 | 1.81 | 1.91 | 2.10 | 0.00 | 0.05 | 0.11 | 0.987 | 0.982 | 128.45 | 19.7 |
| 13.0 | 0.01 | 0.02 | -0.08 | 0.07 | 0.02 | -0.03 | 1.96 | 1.85 | 2.01 | 0.02 | -0.05 | 0.10 | 0.981 | 0.990 | 130.46 | 20.0 |
| 13.5 | -0.09 | 0.05 | -0.12 | 0.05 | 0.00 | -0.04 | 1.67 | 1.67 | 1.63 | -0.05 | -0.01 | -0.05 | 0.896 | 0.925 | 126.61 | 19.5 |
| 14.0 | -0.02 | 0.00 | 0.07 | 0.04 | 0.03 | -0.01 | 1.45 | 1.49 | 1.36 | 0.01 | -0.01 | 0.00 | 0.851 | 0.842 | 119.52 | 17.7 |
| 14.5 | -0.07 | -0.04 | 0.04 | 0.05 | -0.04 | -0.01 | 1.26 | 1.30 | 1.29 | 0.02 | -0.01 | -0.02 | 0.793 | 0.807 | 118.60 | 18.0 |
| 15.0 | 0.11 | 0.09 | 0.23 | -0.01 | 0.00 | -0.02 | 1.07 | 1.13 | 1.14 | 0.00 | -0.04 | 0.01 | 0.796 | 0.700 | 106.41 | 14.3 |
| 15.5 | 0.27 | 0.22 | 0.41 | -0.04 | -0.02 | 0.05 | 0.96 | 0.98 | 1.09 | 0.03 | 0.02 | -0.02 | 0.823 | 0.614 | 96.39 | 11.1 |
| 16.0 | 0.48 | 0.39 | 0.55 | -0.04 | -0.06 | 0.02 | 0.91 | 0.90 | 1.08 | 0.03 | -0.03 | 0.05 | 0.879 | 0.549 | 89.05 | 8.3 |
| 16.5 | 0.70 | 0.69 | 0.84 | -0.09 | -0.02 | -0.01 | 0.98 | 1.02 | 1.17 | -0.03 | -0.07 | 0.02 | 1.008 | 0.523 | 87.49 | 6.4 |
| 17.0 | 0.97 | 0.69 | 0.57 | -0.06 | -0.06 | -0.10 | 1.38 | 1.35 | 1.55 | 0.07 | -0.07 | 0.04 | 1.085 | 0.658 | 113.38 | 9.4 |
| 17.5 | 0.51 | 0.56 | 0.37 | 0.00 | 0.05 | 0.05 | 1.53 | 1.51 | 1.46 | -0.07 | -0.13 | 0.02 | 1.014 | 0.740 | 131.25 | 11.9 |
| 18.0 | 0.26 | 0.20 | -0.11 | -0.05 | 0.07 | -0.05 | 1.59 | 1.51 | 1.34 | 0.00 | 0.06 | -0.05 | 0.893 | 0.828 | 151.01 | 16.8 |
| 18.5 | -0.15 | -0.23 | 0.01 | 0.01 | 0.02 | 0.00 | 1.18 | 1.19 | 1.05 | -0.03 | -0.01 | -0.05 | 0.716 | 0.796 | 149.29 | 19.9 |
| 19.0 | -0.07 | -0.12 | -0.08 | -0.02 | 0.01 | 0.05 | 1.02 | 0.97 | 0.96 | -0.02 | 0.00 | 0.00 | 0.670 | 0.735 | 141.45 | 19.5 |
| 19.5 | -0.05 | -0.06 | -0.09 | 0.00 | 0.04 | -0.01 | 0.70 | 0.69 | 0.66 | -0.04 | 0.02 | -0.01 | 0.555 | 0.613 | 121.22 | 20.6 |
| 20.0 | 0.09 | 0.10 | 0.11 | 0.02 | 0.01 | 0.01 | 0.60 | 0.67 | 0.64 | 0.00 | 0.01 | 0.00 | 0.611 | 0.522 | 105.85 | 14.8 |
| 20.5 | 0.15 | 0.17 | 0.19 | 0.00 | 0.00 | 0.01 | 0.59 | 0.62 | 0.59 | -0.01 | -0.03 | 0.01 | 0.630 | 0.478 | 99.37 | 12.7 |
| 21.0 | 0.25 | 0.28 | 0.31 | -0.01 | 0.01 | 0.01 | 0.58 | 0.55 | 0.52 | -0.03 | 0.01 | 0.01 | 0.670 | 0.411 | 87.51 | 9.4 |
| 21.5 | 0.41 | 0.44 | 0.45 | 0.05 | -0.01 | -0.01 | 0.56 | 0.61 | 0.70 | 0.02 | -0.01 | -0.02 | 0.773 | 0.405 | 88.26 | 6.6 |
| 22.0 | 0.28 | 0.28 | 0.15 | -0.01 | 0.03 | -0.02 | 0.67 | 0.60 | 0.55 | 0.01 | 0.00 | 0.03 | 0.667 | 0.456 | 101.59 | 10.9 |
| 22.5 | 0.36 | 0.33 | 0.35 | -0.01 | 0.01 | -0.02 | 0.60 | 0.63 | 0.50 | 0.02 | 0.04 | -0.01 | 0.713 | 0.403 | 92.00 | 7.9 |
| 23.0 | 0.50 | 0.42 | 0.51 | 0.00 | -0.01 | 0.02 | 0.62 | 0.56 | 0.56 | 0.02 | 0.01 | -0.01 | 0.782 | 0.368 | 85.88 | 5.6 |
| 23.5 | 0.44 | 0.43 | 0.59 | 0.02 | -0.04 | -0.07 | 0.65 | 0.83 | 1.10 | 0.03 | -0.01 | 0.06 | 0.859 | 0.500 | 119.17 | 7.4 |
| 24.0 | 0.35 | 0.33 | 0.29 | 0.00 | 0.13 | -0.01 | 0.79 | 0.77 | 0.69 | 0.01 | 0.12 | -0.02 | 0.755 | 0.496 | 120.77 | 9.7 |
| 24.5 | 0.07 | 0.08 | 0.16 | 0.03 | -0.04 | 0.01 | 0.56 | 0.51 | 0.53 | -0.01 | 0.04 | -0.02 | 0.567 | 0.469 | 116.38 | 15.2 |
| 25.0 | 0.15 | 0.18 | 0.15 | -0.01 | -0.04 | 0.01 | 0.46 | 0.45 | 0.44 | -0.02 | -0.04 | 0.01 | 0.564 | 0.399 | 101.13 | 13.6 |

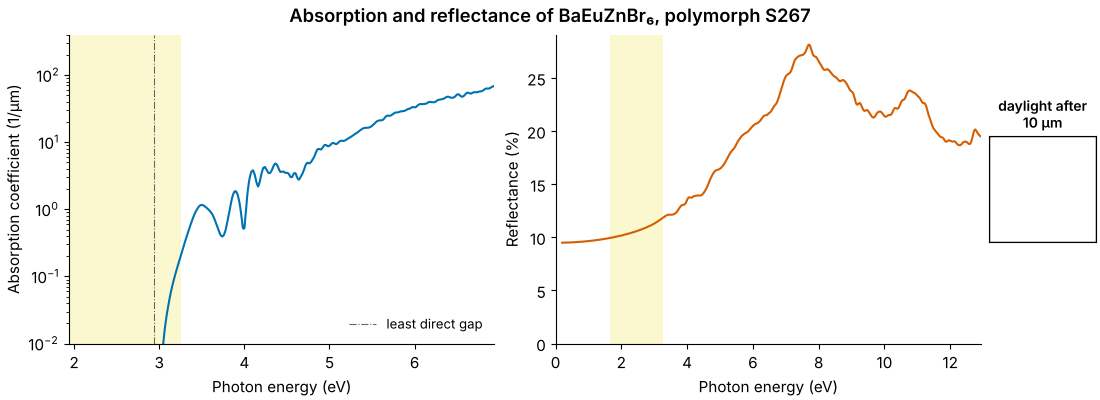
The absorption coefficient of the mean permittivity (left), and the reflectance face on as a mean over polarisations, smoothed by 0.05 eV (middle), moved up by 0.05 eV to HSE06's gap. Yellow marks the visible range. The square is the colour of daylight after 10 µm of the crystal, with no loss to reflection.

Daylight that has passed 10 µm of the crystal has the CIELAB coordinates L* 100, a* 0, b* 0, which is colourless. With no shift it has L* 100, a* 0, b* 0, which is colourless. Daylight and the eye are the CIE's standards, D65 and the observer of 1931. Excitons, which are left out, absorb below the gap, and so could colour it.

These are the most prominent peaks of the mean ε₂ between bands below 13 eV, after smoothing by 0.1 eV. The shares are those of the transitions within 0.25 eV of each, by the shells on which they start and end.

| Energy (eV) | ε₂ | Largest shares |
| --- | --- | --- |
| 7.48 | 6.05 | Br p → Ba d 26%, Br p → Eu d 24% and Br p → Br p 14% |

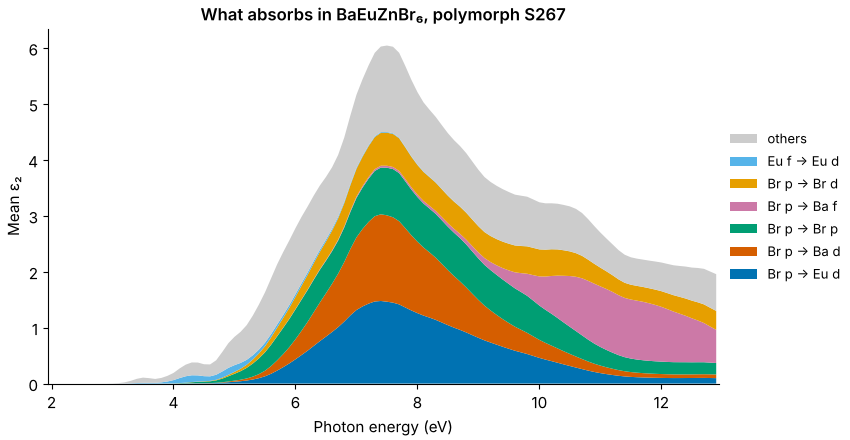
The mean ε₂, moved up by 0.05 eV to HSE06's gap, smoothed by 0.1 eV and split by the shells on which its transitions start and end. The shares are those at the coarser mesh's points, by the states' weights in the atoms' spheres.

#### Energy loss and films

A fast electron loses energy in proportion to −Im(1/ε), which peaks at a plasmon, where ε₁ passes through zero. A peak at which ε₁ stays far from zero comes from transitions between bands, and the main plasmon can lie above the range shown. Local fields, which are left out, move such peaks, and transitions above 30 eV count here only by their static part. The curve is highest near the end of its range, and isn't reliable there, since local fields can damp such a rise strongly and the calculated bands are running out.

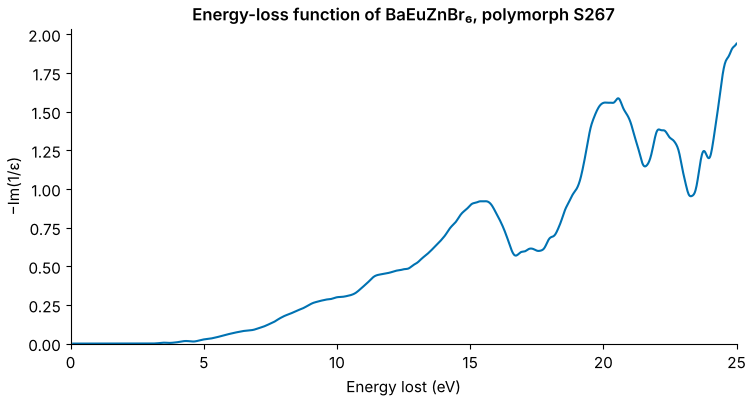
The loss function of the mean permittivity, as fast electrons would see it at small angles, moved up by 0.05 eV to HSE06's gap, smoothed by 0.1 eV.

| Peak (eV) | −Im(1/ε) | ε₁ there | ε₂ there |
| --- | --- | --- | --- |
| 15.58 | 0.92 | 0.28 | 0.97 |
| 20.56 | 1.59 | 0.16 | 0.53 |
| 22.08 | 1.38 | 0.31 | 0.56 |

A free-standing film of thickness d passes the share |(1 − r²) e^(iδ) / (1 − r² e^(2iδ))|² of the light, with r = (√ε − 1)/(√ε + 1) and δ = 2π √ε d/λ. The table gives it in %, for the mean permittivity.

| Wavelength (nm) | 50 nm | 200 nm | 1000 nm |
| --- | --- | --- | --- |
| 193 | 6.5 | 0.0 | 0.0 |
| 248 | 56.3 | 12.3 | 0.0 |
| 355 | 60.4 | 55.3 | 23.3 |
| 405 | 63.2 | 99.6 | 97.8 |
| 486 | 67.1 | 68.5 | 94.2 |
| 589 | 72.6 | 73.5 | 68.2 |
| 656 | 75.8 | 87.7 | 94.4 |
| 1064 | 88.1 | 77.6 | 69.2 |
| 1550 | 93.8 | 68.1 | 68.6 |
| 2500 | 97.5 | 76.4 | 68.3 |

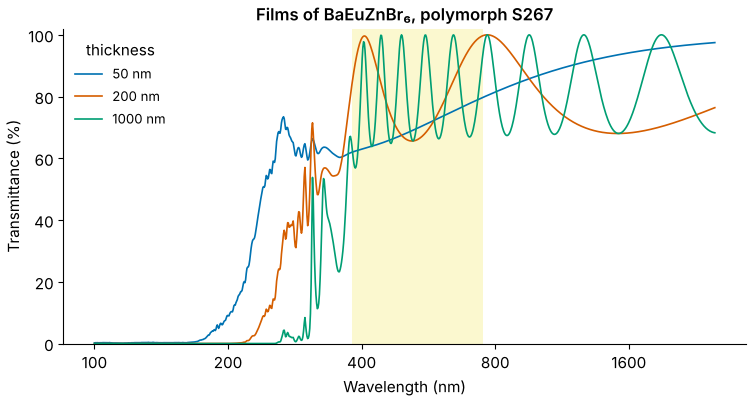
The transmittance of free-standing films of fine grains, with their interference fringes, moved up by 0.05 eV to HSE06's gap. Yellow marks the visible range.

#### Refractive index

Under the gap the principal indices are the roots of the tensor's eigenvalues, and the birefringence is the greatest less the least. The lattice's part, which lowers the index in the infrared, is left out.

| Wavelength (nm) | Least | Middle | Greatest | Mean | Birefringence |
| --- | --- | --- | --- | --- | --- |
| 486 | 1.958 | 1.972 | 1.981 | 1.971 | 0.023 |
| 589 | 1.930 | 1.943 | 1.952 | 1.942 | 0.022 |
| 656 | 1.919 | 1.932 | 1.941 | 1.931 | 0.022 |
| 1064 | 1.894 | 1.906 | 1.915 | 1.905 | 0.021 |
| 1550 | 1.886 | 1.898 | 1.907 | 1.897 | 0.021 |
| 2500 | 1.882 | 1.894 | 1.903 | 1.893 | 0.021 |
| 5000 | 1.880 | 1.892 | 1.901 | 1.891 | 0.021 |

The Abbe number is (n₅₈₉ − 1)/(n₄₈₆ − n₆₅₆) = 0.9420/0.03953 = 24. Infrared phonons and excitons, which are missing, would both lower it.

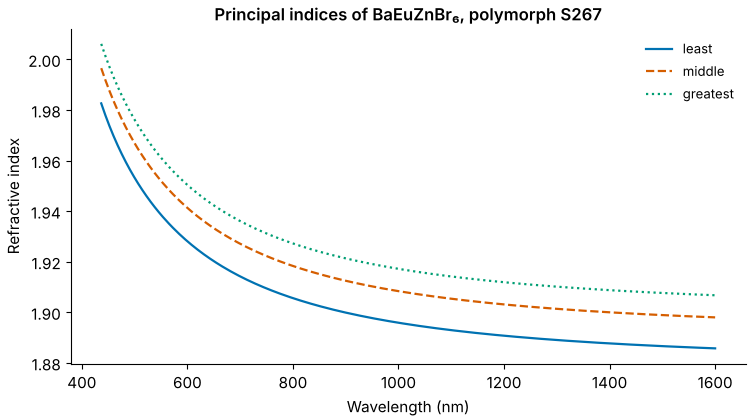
The three principal refractive indices where the crystal doesn't absorb by direct transitions, moved up by 0.05 eV to HSE06's gap. The lattice's part is left out.

Up to 2.20 eV the mean permittivity fits Sellmeier's form n² = 1.9778 + 1.5960 λ²/(λ² − 0.03822), with λ in µm, and misses by 3.8e-05 as a root mean square. From it come the group index, n − λ dn/dλ, and the dispersion of the group velocity, λ³/(2πc²) d²n/dλ². The lattice's part, which turns the dispersion negative in the infrared, is left out.

| Wavelength (nm) | Index | Group index | Dispersion (fs²/mm) |
| --- | --- | --- | --- |
| 589 | 1.942 | 2.056 | 410 |
| 656 | 1.931 | 2.020 | 343 |
| 1064 | 1.905 | 1.935 | 178 |
| 1550 | 1.897 | 1.911 | 116 |
| 2500 | 1.893 | 1.898 | 70 |

#### As a solar absorber

A film of thickness d with a mirror behind it absorbs the share 1 − exp(−2αd) of each energy in the standard spectrum AM1.5G (ASTM G173, 1000 W/m²), which gives its short-circuit current J. Its dark current is taken as the emission of a perfect absorber with its gap of 2.9371 eV, without spin–orbit coupling, at 300 K: J₀ = 2πq (kT)³ (x² + 2x + 2) exp(−x)/(h³c²) = 1.64e-43 mA/cm², with q the electron's charge and x the gap over kT. So a weak edge lowers the current, and isn't allowed to raise the open-circuit voltage, V = kT ln(J/J₀ + 1)/q. The efficiency is the greatest power on the diode's curve, J × V × the fill factor, over the sunlight's. All the sunlight above the gap would give 2.2 mA/cm² and 5.4%, which is Shockley and Queisser's limit. Defects, reflection and transport are left out.

| Thickness (nm) | J (mA/cm²) | Share of the light above the gap (%) | V (V) | Fill factor | Efficiency (%) |
| --- | --- | --- | --- | --- | --- |
| 50 | 0.07 | 3 | 2.478 | 0.942 | 0.2 |
| 100 | 0.14 | 6 | 2.495 | 0.943 | 0.3 |
| 200 | 0.25 | 11 | 2.511 | 0.943 | 0.6 |
| 500 | 0.51 | 23 | 2.529 | 0.943 | 1.2 |
| 1000 | 0.75 | 34 | 2.540 | 0.944 | 1.8 |
| 2000 | 0.99 | 44 | 2.547 | 0.944 | 2.4 |
| 5000 | 1.23 | 55 | 2.552 | 0.944 | 3.0 |

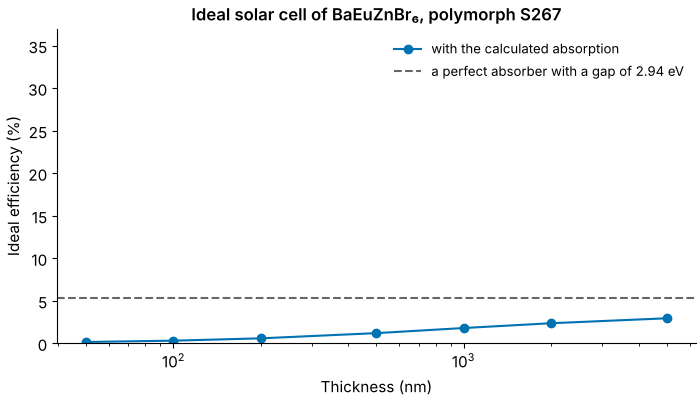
An ideal solar cell's efficiency against the film's thickness, with two passes of the light and a perfect absorber's dark current.

#### Error bars

Each value was found again from the coarser mesh's spectrum, and with the gap raised by its own error bar. Its error bar is the root of the sum of the two changes' squares. That covers the sampling of the Brillouin zone alone, and not along a₂, where both meshes have the same count. The last column has each value with r²SCAN+rVV10+U's own gap. Neither covers excitons, local fields or the lattice's motion.

|  | Finer mesh | Coarser mesh | Gap raised by its error bar | ± | Shifted by 0.65 eV | With no shift |
| --- | --- | --- | --- | --- | --- | --- |
| Mean electronic permittivity after the shift | 3.574 | 3.576 | 3.572 | 0.003 | 3.405 | 3.589 |
| Least principal permittivity | 3.532 | 3.534 | 3.531 | 0.002 | 3.367 | 3.547 |
| Greatest principal permittivity | 3.611 | 3.612 | 3.609 | 0.002 | 3.439 | 3.626 |
| Mean index at 589 nm | 1.9420 | 1.9428 | 1.9414 | 0.0009 | 1.8854 | 1.9472 |
| Birefringence at 589 nm without local fields | 0.0223 | 0.0224 | 0.0223 | 0.0000 | 0.0208 | 0.0225 |
| Abbe number | 23.8 | 23.8 | 23.9 | 0.1 | 29.9 | 23.3 |
| Energy at which absorption first reaches 1 per µm (eV) | 3.443 | 3.445 | 3.448 | 0.005 | 4.017 | 3.396 |
| Absorption 0.5 eV above the least direct gap (1/µm) | 0.98 | 0.96 | 0.98 | 0.02 | 1.16 | 0.96 |
| Absorption 1 eV above the least direct gap (1/µm) | 1.33 | 1.47 | 1.33 | 0.14 | 1.55 | 1.31 |
| Ideal solar efficiency of a 500 nm film (%) | 1.21 | 1.19 | 1.19 | 0.02 | 0.10 | 1.36 |
| Ideal solar efficiency of a 2 µm film (%) | 2.37 | 2.33 | 2.34 | 0.05 | 0.26 | 2.65 |
| Solar limit of a perfect absorber with the same gap (%) | 5.38 | 5.38 | 5.32 | 0.07 | 1.11 | 5.98 |
| Reflectance at 589 nm (%) | 10.25 | 10.26 | 10.24 | 0.01 | 9.42 | 10.33 |

The error bar of HSE06's gaps is the 0.0053 eV between its two meshes, and covers the mesh alone.

#### Limits

The filling of the f shell comes from one start, and other fillings weren't searched here.

The shift rests on HSE06. Another hybrid can give another gap, which the error bars don't cover.

Local fields differ between the axes, so they can change the birefringence by far more than its error bar here. A self-consistent response to a field includes them, and this spectrum doesn't.

Transitions within an open shell (d–d or f–f), which are weak but can set a crystal's colour, aren't described by independent electrons. Nor are the multiplets and the pull of a hole left in such a shell, so an edge that starts on one is rough.



Further known sources of error: the limited number of empty bands.

## Carrier masses and polarons of BaEuZnBr6 (S267)

The bands are VASP's, in r²SCAN, with a Hubbard U where the polymorph has one.

The values are those of state S267, which stands for the polymorph.

### The bands

The cell, in Å, is the one relaxed in r²SCAN+rVV10, with 18 atoms. Tensors below are in its Cartesian frame, directions in square brackets are the nearest short multiples of its vectors, within 8°, and k-points are fractions of its reciprocal vectors.

```
    7.5496     0.0003     0.0323
    0.1193     7.5974     0.0043
    2.5673     2.0110    10.3034
```

The density was found in r²SCAN+U without spin–orbit coupling, in VASP, with plane waves to 500 eV on a 4×4×3 mesh. rVV10, which serves the forces, is left out. U − J is 5.3 eV on Eu f, as fixed by matching HSE06's gap in this compound. The moments were started parallel, as in the lowest of the calculated orders, and the cell ended with 14.0 μB. That state is kept at every temperature. That parts the two spins' edges by over 1.2 eV for holes and 96 meV for electrons. Once heat disorders the moments both spins would count alike, which can double a band's effective density of states and add up to (k/e) ln 2 to the size of its Seebeck coefficient.

VASP printed these iterations, with the energy, its change and the residuals:

```
       N       E                     dE             d eps       ncg     rms          rms(c)
DAV:   1     0.187624649696E+04    0.18762E+04   -0.59906E+04 12270   0.155E+03
DAV:   2     0.225906482655E+03   -0.16503E+04   -0.15269E+04 13015   0.464E+02
DAV:   3    -0.298971208168E+03   -0.52488E+03   -0.49748E+03 18640   0.263E+02
DAV:   4    -0.361305808318E+03   -0.62335E+02   -0.61365E+02 19560   0.123E+02
DAV:   5    -0.365520773287E+03   -0.42150E+01   -0.41657E+01 20320   0.378E+01
DAV:   6    -0.365933474325E+03   -0.41270E+00   -0.41012E+00 21320   0.116E+01    0.531E+01
DAV:   7    -0.344470111524E+03    0.21463E+02   -0.11968E+01 20540   0.455E+01    0.332E+01
DAV:   8    -0.345592715497E+03   -0.11226E+01   -0.48019E+00 21870   0.146E+01    0.271E+01
DAV:   9    -0.345464638072E+03    0.12808E+00   -0.14053E+00 21000   0.510E+00    0.262E+01
DAV:  10    -0.345554889632E+03   -0.90252E-01   -0.46559E-01 22390   0.401E+00    0.159E+01
DAV:  11    -0.345615135003E+03   -0.60245E-01   -0.54338E-01 20660   0.452E+00    0.160E+01
DAV:  12    -0.345689184042E+03   -0.74049E-01   -0.29280E-01 20120   0.286E+00    0.153E+00
DAV:  13    -0.345671698425E+03    0.17486E-01   -0.16483E-01 20540   0.201E+00    0.304E+00
DAV:  14    -0.345674365104E+03   -0.26667E-02   -0.47082E-02 23430   0.820E-01    0.577E-01
DAV:  15    -0.345676291601E+03   -0.19265E-02   -0.21331E-02 22850   0.452E-01    0.648E-01
DAV:  16    -0.345677703211E+03   -0.14116E-02   -0.12611E-02 23430   0.274E-01    0.115E-01
DAV:  17    -0.345678458311E+03   -0.75510E-03   -0.74515E-03 23170   0.198E-01    0.909E-02
DAV:  18    -0.345678880909E+03   -0.42260E-03   -0.44927E-03 19430   0.136E-01    0.151E-01
DAV:  19    -0.345679069115E+03   -0.18821E-03   -0.27558E-03 16820   0.124E-01    0.812E-02
DAV:  20    -0.345679238584E+03   -0.16947E-03   -0.17184E-03 13640   0.870E-02    0.771E-02
DAV:  21    -0.345679337355E+03   -0.98771E-04   -0.10863E-03 11370   0.837E-02    0.771E-02
DAV:  22    -0.345679395907E+03   -0.58553E-04   -0.66350E-04 10330   0.589E-02    0.596E-02
DAV:  23    -0.345679439871E+03   -0.43964E-04   -0.42106E-04  9930   0.588E-02    0.128E-02
DAV:  24    -0.345679464267E+03   -0.24396E-04   -0.27053E-04  9880   0.424E-02    0.243E-02
DAV:  25    -0.345679479696E+03   -0.15428E-04   -0.18479E-04  9880   0.409E-02    0.254E-02
DAV:  26    -0.345679489559E+03   -0.98633E-05   -0.11847E-04  9880   0.329E-02    0.266E-02
DAV:  27    -0.345679495285E+03   -0.57259E-05   -0.75756E-05  9580   0.322E-02    0.297E-02
DAV:  28    -0.345679499203E+03   -0.39180E-05   -0.49346E-05  9200   0.265E-02    0.295E-02
DAV:  29    -0.345679501153E+03   -0.19500E-05   -0.33830E-05  9070   0.269E-02
   1 F= -.34567950E+03 E0= -.34567950E+03  d E =-.442603E-25  mag=    14.0000
```

Transport needs the bands' slopes within a few kT of each edge, which a uniform mesh smooths over where a valley is narrow. So the levels were found on a 6×6×4 mesh, and its spacing was then halved, up to three times, wherever a band bends sharply near an edge. That gave 119 distinct k-points, 76 of them on the uniform mesh. 14 valence and 6 conduction levels come within 1.2 eV of the edges, and BoltzTraP2 fitted each by a Fourier series that reaches 83 Å in real space.

These are the levels in eV that VASP returned at those k-points, beginning with the nearest to either edge. V1 is the highest valence level and C1 the lowest conduction level.

| k | V3 | V2 | V1 | C1 | C2 | C3 |
| --- | --- | --- | --- | --- | --- | --- |
| (0, 0, 0) | 1.6001 | 1.6199 | 1.6384 | 4.5817 | 4.6778 | 5.2430 |
| (0.333, 0, 0.25) | 1.5961 | 1.6235 | 1.6403 | 5.0385 | 5.1462 | 5.3529 |
| (0.5, 0, 0.5) | 1.5964 | 1.6249 | 1.6401 | 5.2242 | 5.3782 | 5.4125 |
| (0.25, 0, 0.125) | 1.5965 | 1.6220 | 1.6397 | 4.8588 | 4.9581 | 5.3252 |
| (0.167, 0, 0.25) | 1.5980 | 1.6215 | 1.6396 | 4.8189 | 4.9127 | 5.3386 |
| (0.333, 0, 0.5) | 1.5960 | 1.6239 | 1.6395 | 5.1105 | 5.2256 | 5.4682 |
| (0.167, 0, 0.125) | 1.5977 | 1.6210 | 1.6395 | 4.7376 | 4.8326 | 5.2996 |
| (0.25, 0.083, 0.125) | 1.5964 | 1.6200 | 1.6394 | 4.8798 | 4.9802 | 5.3158 |
| (0.167, −0.167, 0.25) | 1.6008 | 1.6171 | 1.6393 | 4.9122 | 5.0092 | 5.4111 |
| (0.083, −0.083, 0.125) | 1.6007 | 1.6189 | 1.6393 | 4.6885 | 4.7838 | 5.2938 |
| (0.167, 0.083, 0.125) | 1.5967 | 1.6196 | 1.6393 | 4.7659 | 4.8600 | 5.2926 |
| (0.083, −0.167, 0.125) | 1.6007 | 1.6170 | 1.6392 | 4.7763 | 4.8719 | 5.3370 |
| (0.167, 0.167, 0.25) | 1.5971 | 1.6174 | 1.6389 | 4.8945 | 4.9893 | 5.3424 |
| (0.5, 0, 0.25) | 1.5964 | 1.6244 | 1.6389 | 5.1095 | 5.2432 | 5.4007 |
| (0.083, 0.083, 0.125) | 1.5984 | 1.6194 | 1.6389 | 4.6765 | 4.7703 | 5.2715 |
| (0.083, −0.083, 0) | 1.6003 | 1.6184 | 1.6389 | 4.6476 | 4.7436 | 5.2796 |
| (0.083, −0.083, 0.25) | 1.6009 | 1.6196 | 1.6389 | 4.7890 | 4.8841 | 5.3334 |
| (0, 0.083, 0) | 1.6000 | 1.6189 | 1.6388 | 4.6181 | 4.7135 | 5.2561 |
| (0.083, 0, 0.125) | 1.5995 | 1.6203 | 1.6388 | 4.6498 | 4.7447 | 5.2702 |
| (0.083, −0.167, 0) | 1.6004 | 1.6165 | 1.6388 | 4.7318 | 4.8274 | 5.3234 |
| (0.167, −0.083, 0) | 1.5991 | 1.6188 | 1.6388 | 4.7393 | 4.8364 | 5.3234 |
| (0, 0.167, 0) | 1.5995 | 1.6176 | 1.6386 | 4.7115 | 4.8060 | 5.2942 |
| (0.167, 0.167, 0.5) | 1.5962 | 1.6182 | 1.6386 | 5.0329 | 5.1372 | 5.4395 |
| (0, 0.167, −0.125) | 1.5996 | 1.6181 | 1.6386 | 4.7685 | 4.8636 | 5.3165 |
| (0.083, 0.083, 0) | 1.5985 | 1.6193 | 1.6386 | 4.6624 | 4.7570 | 5.2627 |
| (0.167, −0.167, 0) | 1.6001 | 1.6159 | 1.6385 | 4.8097 | 4.9065 | 5.3754 |
| (0.333, −0.167, 0.25) | 1.5974 | 1.6192 | 1.6385 | 5.1135 | 5.2117 | 5.4484 |
| (0.083, 0.167, 0.125) | 1.5982 | 1.6177 | 1.6385 | 4.7565 | 4.8496 | 5.2999 |
| (0.167, 0, 0) | 1.5976 | 1.6205 | 1.6384 | 4.7209 | 4.8176 | 5.2925 |
| (0.333, 0.167, 0.5) | 1.5965 | 1.6183 | 1.6384 | 5.1876 | 5.3099 | 5.4477 |
| (0, 0.083, 0.125) | 1.5998 | 1.6189 | 1.6384 | 4.6480 | 4.7430 | 5.2695 |
| (0, 0.083, −0.125) | 1.6002 | 1.6193 | 1.6384 | 4.6757 | 4.7707 | 5.2747 |
| (0.083, 0, 0) | 1.5992 | 1.6200 | 1.6384 | 4.6208 | 4.7166 | 5.2573 |
| (0.083, 0.167, 0) | 1.5982 | 1.6178 | 1.6384 | 4.7537 | 4.8476 | 5.2986 |
| (0.167, 0.083, 0) | 1.5970 | 1.6195 | 1.6384 | 4.7598 | 4.8559 | 5.2939 |
| (0, 0.167, 0.125) | 1.5993 | 1.6174 | 1.6383 | 4.7253 | 4.8196 | 5.3046 |
| (0.083, 0, 0.25) | 1.5997 | 1.6208 | 1.6383 | 4.7507 | 4.8447 | 5.3100 |
| (0.25, 0, 0) | 1.5969 | 1.6217 | 1.6383 | 4.8400 | 4.9427 | 5.3310 |
| (0.25, −0.083, 0) | 1.5978 | 1.6203 | 1.6383 | 4.8562 | 4.9581 | 5.3660 |
| (0, 0.167, −0.25) | 1.5996 | 1.6185 | 1.6382 | 4.8611 | 4.9589 | 5.3620 |
| (0.083, 0.083, 0.375) | 1.5982 | 1.6200 | 1.6381 | 4.8744 | 4.9706 | 5.3603 |
| (0.167, 0.167, 0) | 1.5972 | 1.6171 | 1.6380 | 4.8364 | 4.9332 | 5.3314 |
| (0, 0, 0.125) | 1.6001 | 1.6200 | 1.6380 | 4.6286 | 4.7240 | 5.2586 |
| (0, 0.167, 0.25) | 1.5992 | 1.6176 | 1.6379 | 4.8038 | 4.8993 | 5.3398 |
| (0.333, 0, 0) | 1.5968 | 1.6228 | 1.6379 | 4.9368 | 5.0514 | 5.3601 |
| (0.083, −0.083, −0.125) | 1.6000 | 1.6182 | 1.6379 | 4.6903 | 4.7863 | 5.2965 |
| (0.167, 0, 0.5) | 1.5984 | 1.6216 | 1.6378 | 4.9644 | 5.0669 | 5.4352 |
| (0, 0.083, −0.25) | 1.6001 | 1.6197 | 1.6378 | 4.7869 | 4.8827 | 5.3191 |
| (0.083, 0.083, −0.125) | 1.5985 | 1.6196 | 1.6378 | 4.7284 | 4.8236 | 5.2898 |
| (0.333, 0.167, 0.25) | 1.5973 | 1.6174 | 1.6377 | 5.0638 | 5.1835 | 5.3660 |
| (0, 0.083, 0.25) | 1.5995 | 1.6190 | 1.6377 | 4.7493 | 4.8443 | 5.3084 |
| (0, 0.167, 0.5) | 1.5993 | 1.6184 | 1.6376 | 4.9537 | 5.0570 | 5.4079 |
| (0.167, 0.167, −0.25) | 1.5967 | 1.6180 | 1.6376 | 4.9646 | 5.0704 | 5.4331 |
| (0.083, 0, 0.375) | 1.5997 | 1.6210 | 1.6376 | 4.8636 | 4.9599 | 5.3589 |
| (0.333, 0, −0.25) | 1.5969 | 1.6231 | 1.6375 | 5.0118 | 5.1316 | 5.4626 |
| (0.333, 0.167, −0.25) | 1.5958 | 1.6177 | 1.6375 | 5.1126 | 5.2322 | 5.4935 |
| (0.5, 0, 0) | 1.5969 | 1.6240 | 1.6375 | 5.0103 | 5.1416 | 5.3854 |
| (0.167, −0.083, −0.125) | 1.5992 | 1.6185 | 1.6375 | 4.7816 | 4.8804 | 5.3452 |
| (0.083, 0, −0.125) | 1.5991 | 1.6200 | 1.6374 | 4.6795 | 4.7752 | 5.2777 |
| (0.5, 0.167, −0.25) | 1.5963 | 1.6197 | 1.6373 | 5.2346 | 5.3513 | 5.4459 |
| (0, 0, 0.25) | 1.6000 | 1.6203 | 1.6372 | 4.7430 | 4.8380 | 5.2995 |
| (0.167, −0.167, 0.5) | 1.6014 | 1.6171 | 1.6372 | 4.9962 | 5.1026 | 5.4634 |
| (0, 0.083, 0.375) | 1.5995 | 1.6193 | 1.6372 | 4.8618 | 4.9600 | 5.3549 |
| (0.167, 0, −0.125) | 1.5979 | 1.6204 | 1.6371 | 4.7760 | 4.8747 | 5.3231 |
| (0, 0.25, 0) | 1.5987 | 1.6173 | 1.6370 | 4.8232 | 4.9182 | 5.3520 |
| (0.083, −0.25, 0) | 1.5995 | 1.6160 | 1.6370 | 4.8394 | 4.9353 | 5.3792 |
| (0.083, −0.083, −0.25) | 1.6000 | 1.6183 | 1.6370 | 4.7914 | 4.8887 | 5.3379 |
| (0.167, 0, −0.25) | 1.5981 | 1.6206 | 1.6366 | 4.8680 | 4.9702 | 5.3812 |
| (0.333, 0.167, 0) | 1.5967 | 1.6169 | 1.6366 | 4.9997 | 5.1180 | 5.4068 |
| (0.5, 0.167, 0.5) | 1.5979 | 1.6205 | 1.6366 | 5.2417 | 5.3811 | 5.4527 |
| (0, 0, 0.375) | 1.5999 | 1.6205 | 1.6366 | 4.8574 | 4.9554 | 5.3467 |
| (0, 0.25, 0.125) | 1.5986 | 1.6172 | 1.6366 | 4.8285 | 4.9233 | 5.3546 |
| (0.083, 0, −0.25) | 1.5992 | 1.6202 | 1.6366 | 4.7913 | 4.8884 | 5.3251 |
| (0.083, 0.25, 0.125) | 1.5980 | 1.6170 | 1.6366 | 4.8562 | 4.9506 | 5.3500 |
| (0, 0, 0.5) | 1.5998 | 1.6205 | 1.6364 | 4.9038 | 5.0046 | 5.3685 |
| (0.167, −0.167, −0.25) | 1.6007 | 1.6159 | 1.6364 | 4.9033 | 5.0052 | 5.4211 |
| (0.333, −0.167, 0) | 1.5979 | 1.6185 | 1.6363 | 5.0153 | 5.1224 | 5.4540 |
| (0.333, −0.167, 0.5) | 1.5990 | 1.6196 | 1.6363 | 5.1165 | 5.2307 | 5.5105 |
| (0.5, 0.167, 0) | 1.5970 | 1.6191 | 1.6350 | 5.0822 | 5.2090 | 5.4503 |
| (0, 0.333, 0.5) | 1.5986 | 1.6188 | 1.6349 | 5.0645 | 5.1665 | 5.4282 |
| (0, 0.333, −0.25) | 1.5987 | 1.6183 | 1.6349 | 5.0011 | 5.1020 | 5.4406 |
| (0.167, 0.333, −0.25) | 1.5970 | 1.6160 | 1.6346 | 5.0816 | 5.1897 | 5.4730 |
| (0.167, 0.333, 0.5) | 1.5974 | 1.6162 | 1.6345 | 5.1481 | 5.2516 | 5.4283 |
| (0, 0.333, 0) | 1.5981 | 1.6177 | 1.6342 | 4.9153 | 5.0124 | 5.4137 |
| (0.5, 0.167, 0.25) | 1.5984 | 1.6198 | 1.6342 | 5.1015 | 5.2387 | 5.4273 |
| (0.333, −0.167, −0.25) | 1.5995 | 1.6188 | 1.6341 | 5.0353 | 5.1526 | 5.4791 |
| (0, 0.333, 0.25) | 1.5983 | 1.6182 | 1.6340 | 4.9675 | 5.0651 | 5.4072 |
| (0.167, −0.333, 0.25) | 1.6003 | 1.6148 | 1.6339 | 5.0513 | 5.1508 | 5.4766 |
| (0.167, −0.333, 0) | 1.5991 | 1.6143 | 1.6337 | 4.9938 | 5.0906 | 5.4748 |
| (0.167, 0.333, 0) | 1.5976 | 1.6153 | 1.6333 | 4.9865 | 5.0898 | 5.4559 |
| (0.167, 0.333, 0.25) | 1.5983 | 1.6156 | 1.6332 | 5.0349 | 5.1356 | 5.4120 |
| (0.333, 0.333, −0.25) | 1.5967 | 1.6114 | 1.6330 | 5.2539 | 5.3630 | 5.5217 |
| (0.167, −0.333, 0.5) | 1.6012 | 1.6156 | 1.6329 | 5.0983 | 5.2039 | 5.4665 |
| (0.167, −0.333, −0.25) | 1.5998 | 1.6152 | 1.6328 | 5.0476 | 5.1458 | 5.4562 |
| (0.333, −0.333, 0.25) | 1.5999 | 1.6122 | 1.6323 | 5.2262 | 5.3167 | 5.5201 |
| (0.333, 0.333, 0.5) | 1.5990 | 1.6124 | 1.6320 | 5.2889 | 5.4016 | 5.4343 |
| (0, 0.5, 0.5) | 1.5980 | 1.6202 | 1.6317 | 5.1353 | 5.2309 | 5.4084 |
| (0.333, −0.333, 0) | 1.5986 | 1.6115 | 1.6317 | 5.1863 | 5.2776 | 5.5507 |
| (0.333, 0.333, 0) | 1.5971 | 1.6105 | 1.6314 | 5.1223 | 5.2391 | 5.5276 |
| (0.5, 0.333, −0.25) | 1.5981 | 1.6115 | 1.6314 | 5.4014 | 5.4641 | 5.4832 |
| (0, 0.5, 0.25) | 1.5983 | 1.6195 | 1.6311 | 5.0533 | 5.1522 | 5.4351 |
| (0.167, 0.5, −0.25) | 1.5978 | 1.6163 | 1.6309 | 5.1398 | 5.2383 | 5.4481 |
| (0, 0.5, 0) | 1.5979 | 1.6187 | 1.6305 | 4.9891 | 5.0889 | 5.4733 |
| (0.333, 0.333, 0.25) | 1.5990 | 1.6115 | 1.6305 | 5.1423 | 5.2636 | 5.4623 |
| (0.5, 0.333, 0) | 1.5974 | 1.6101 | 1.6303 | 5.2451 | 5.3532 | 5.5672 |
| (0.167, 0.5, 0.5) | 1.5991 | 1.6171 | 1.6299 | 5.1920 | 5.2878 | 5.4192 |
| (0.333, −0.333, 0.5) | 1.6019 | 1.6131 | 1.6299 | 5.1946 | 5.3080 | 5.5160 |
| (0.167, 0.5, 0) | 1.5981 | 1.6158 | 1.6296 | 5.0584 | 5.1609 | 5.5046 |
| (0.333, −0.333, −0.25) | 1.6007 | 1.6126 | 1.6295 | 5.1746 | 5.2798 | 5.5019 |
| (0.5, 0.333, 0.5) | 1.6008 | 1.6130 | 1.6291 | 5.2956 | 5.4180 | 5.4961 |
| (0.167, 0.5, 0.25) | 1.5991 | 1.6165 | 1.6288 | 5.1032 | 5.2032 | 5.4627 |
| (0.333, 0.5, −0.25) | 1.5990 | 1.6101 | 1.6287 | 5.3145 | 5.3966 | 5.4808 |
| (0.333, 0.5, 0) | 1.5980 | 1.6094 | 1.6285 | 5.2296 | 5.3305 | 5.5742 |
| (0.5, 0.5, 0) | 1.5979 | 1.6060 | 1.6282 | 5.3514 | 5.4391 | 5.6047 |
| (0.5, 0.333, 0.25) | 1.6002 | 1.6117 | 1.6280 | 5.1982 | 5.3272 | 5.5172 |
| (0.333, 0.5, 0.5) | 1.6011 | 1.6120 | 1.6267 | 5.2859 | 5.3880 | 5.4640 |
| (0.5, 0.5, 0.25) | 1.5999 | 1.6082 | 1.6267 | 5.3412 | 5.4374 | 5.5569 |
| (0.333, 0.5, 0.25) | 1.5998 | 1.6112 | 1.6266 | 5.2302 | 5.3339 | 5.5056 |
| (0.5, 0.5, 0.5) | 1.6021 | 1.6102 | 1.6253 | 5.3250 | 5.4353 | 5.5052 |

BoltzTraP2 returned 1.6405 eV for the valence band's top and 4.5817 eV for the conduction band's bottom. Their difference is a gap of 2.941 eV, against 0.942 eV in the run that relaxed the cell, which had rVV10 and other settings, and no Hubbard term. The gap is left as it is, with no hybrid's correction.

A series can swing between its points, so 40 further k-points beside the edges were calculated and kept out of the fit:

| k | V1 calculated | V1 fitted | C1 calculated | C1 fitted |
| --- | --- | --- | --- | --- |
| (−0.012, −0.007, 0.007) | 1.6384 | 1.6384 | 4.5833 | 4.5833 |
| (−0.009, 0.019, −0.039) | 1.6384 | 1.6384 | 4.5892 | 4.5892 |
| (0.032, −0.047, −0.024) | 1.6385 | 1.6385 | 4.5990 | 4.5990 |
| (0.059, 0.038, −0.102) | 1.6378 | 1.6378 | 4.6567 | 4.6567 |
| (−0.012, −0.007, 0.257) | 1.6370 | 1.6370 | 4.7563 | 4.7563 |
| (−0.009, 0.019, 0.211) | 1.6374 | 1.6374 | 4.7029 | 4.7029 |
| (0.032, −0.047, 0.226) | 1.6380 | 1.6380 | 4.7331 | 4.7331 |
| (0.059, 0.038, 0.148) | 1.6385 | 1.6385 | 4.6530 | 4.6531 |
| (−0.012, 0.159, 0.007) | 1.6387 | 1.6387 | 4.6999 | 4.6999 |
| (−0.009, 0.185, −0.039) | 1.6385 | 1.6385 | 4.7466 | 4.7466 |
| (0.032, 0.12, −0.024) | 1.6387 | 1.6387 | 4.6695 | 4.6695 |
| (0.059, 0.205, −0.102) | 1.6378 | 1.6379 | 4.8270 | 4.8262 |
| (−0.012, 0.159, 0.257) | 1.6378 | 1.6378 | 4.8052 | 4.8051 |
| (−0.009, 0.185, 0.211) | 1.6377 | 1.6378 | 4.7940 | 4.7940 |
| (0.032, 0.12, 0.226) | 1.6383 | 1.6383 | 4.7469 | 4.7471 |
| (0.059, 0.205, 0.148) | 1.6378 | 1.6378 | 4.7946 | 4.7948 |
| (0.155, −0.007, 0.007) | 1.6385 | 1.6385 | 4.7026 | 4.7026 |
| (0.158, 0.019, −0.039) | 1.6380 | 1.6379 | 4.7243 | 4.7244 |
| (0.199, −0.047, −0.024) | 1.6382 | 1.6383 | 4.7732 | 4.7732 |
| (0.226, 0.038, −0.102) | 1.6374 | 1.6374 | 4.8494 | 4.8488 |
| (0.155, −0.007, 0.257) | 1.6394 | 1.6394 | 4.8128 | 4.8127 |
| (0.158, 0.019, 0.211) | 1.6395 | 1.6395 | 4.7787 | 4.7789 |
| (0.199, −0.047, 0.226) | 1.6401 | 1.6401 | 4.8494 | 4.8503 |
| (0.226, 0.038, 0.148) | 1.6398 | 1.6398 | 4.8368 | 4.8368 |
| (0.155, 0.159, 0.257) | 1.6390 | 1.6390 | 4.8812 | 4.8813 |
| (0.158, 0.185, 0.211) | 1.6384 | 1.6384 | 4.8796 | 4.8793 |
| (0.199, 0.12, 0.226) | 1.6396 | 1.6396 | 4.8803 | 4.8802 |
| (0.226, 0.205, 0.148) | 1.6374 | 1.6374 | 4.9407 | 4.9395 |
| (0.155, −0.174, 0.257) | 1.6391 | 1.6391 | 4.9131 | 4.9129 |
| (0.158, −0.148, 0.211) | 1.6397 | 1.6396 | 4.8625 | 4.8632 |
| (0.199, −0.214, 0.226) | 1.6384 | 1.6383 | 4.9727 | 4.9730 |
| (0.226, −0.129, 0.148) | 1.6398 | 1.6397 | 4.8892 | 4.8918 |
| (0.322, −0.007, 0.257) | 1.6403 | 1.6404 | 5.0291 | 5.0298 |
| (0.325, 0.019, 0.211) | 1.6401 | 1.6401 | 5.0028 | 5.0033 |
| (0.365, −0.047, 0.226) | 1.6399 | 1.6399 | 5.0714 | 5.0693 |
| (0.392, 0.038, 0.148) | 1.6388 | 1.6387 | 5.0247 | 5.0230 |
| (0.488, −0.007, −0.493) | 1.6400 | 1.6401 | 5.2223 | 5.2227 |
| (0.491, 0.019, 0.461) | 1.6399 | 1.6400 | 5.2190 | 5.2186 |
| (−0.468, −0.047, 0.476) | 1.6399 | 1.6399 | 5.2250 | 5.2229 |
| (−0.441, 0.038, 0.398) | 1.6389 | 1.6389 | 5.1548 | 5.1628 |

Over all the bands, weighted by how near each level is to its edge, the root mean square miss is 0.1 meV. The series doesn't overshoot the calculated edges.

### Valleys and band edges

A valley is a minimum of a band's distance from the gap. Minima with a barrier of under 15 meV between them count as one valley, which is placed at a point of symmetry if it holds one, and its depth is that of its lowest point. These lie within 0.3 eV of their edge. Copies are those that symmetry makes, less any that are joined in that way, and more copies or bands hold more carriers at the same energy. Each band here holds one electron to a cell, since the two spins are counted apart.

| Carriers | k | Depth (eV) | Copies | Bands |
| --- | --- | --- | --- | --- |
| holes | (0.5, 0, 0.5) | 0.000 | 1 | 1 |
| holes | (0.5, 0, 0.5) | 0.016 | 1 | 1 |
| holes | (0.5, 0.5, 0.5) | 0.038 | 1 | 1 |
| holes | (0, 0, 0) | 0.046 | 1 | 1 |
| holes | (0.5, 0.5, 0) | 0.054 | 1 | 1 |
| holes | (0.5, 0.5, 0.5) | 0.062 | 1 | 1 |
| holes | (0, 0, 0.5) | 0.070 | 1 | 1 |
| holes | (0, 0.5, 0.5) | 0.076 | 1 | 2 |
| holes | (0, 0, 0) | 0.080 | 1 | 1 |
| holes | (0, 0, 0.5) | 0.090 | 1 | 1 |
| electrons | (0, 0, 0) | 0.000 | 1 | 1 |
| electrons | (0, 0, 0) | 0.096 | 1 | 1 |

The highest valence band is 0.02 eV wide among the calculated points, and the lowest conduction band 0.82 eV.

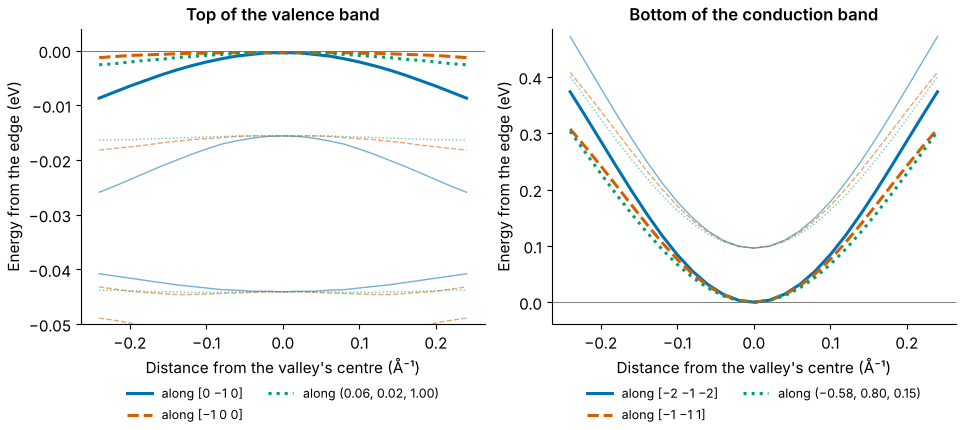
The interpolated bands of BaEuZnBr6 (S267) near each edge, in r²SCAN+U, along the three principal axes of that side's conductivity. Thick lines are the band at the edge, and thin ones any of the next three that come into view. The two panels have their own scales.

The band at the holes' edge, in eV from that edge, through k = (0.5, 0, 0.5):

| Distance (Å⁻¹) | Along [0 −1 0] | Along [−1 0 0] | Along (0.06, 0.02, 1.00) |
| --- | --- | --- | --- |
| −0.24 | −0.0087 | −0.0013 | −0.0026 |
| −0.22 | −0.0076 | −0.0011 | −0.0024 |
| −0.20 | −0.0065 | −0.0009 | −0.0021 |
| −0.18 | −0.0055 | −0.0008 | −0.0018 |
| −0.16 | −0.0045 | −0.0007 | −0.0016 |
| −0.14 | −0.0036 | −0.0006 | −0.0013 |
| −0.12 | −0.0028 | −0.0005 | −0.0011 |
| −0.10 | −0.0021 | −0.0005 | −0.0009 |
| −0.08 | −0.0015 | −0.0004 | −0.0007 |
| −0.06 | −0.0010 | −0.0004 | −0.0006 |
| −0.04 | −0.0007 | −0.0004 | −0.0005 |
| −0.02 | −0.0004 | −0.0004 | −0.0004 |
| 0.00 | −0.0004 | −0.0004 | −0.0004 |
| 0.02 | −0.0004 | −0.0004 | −0.0004 |
| 0.04 | −0.0007 | −0.0004 | −0.0005 |
| 0.06 | −0.0010 | −0.0004 | −0.0006 |
| 0.08 | −0.0015 | −0.0004 | −0.0007 |
| 0.10 | −0.0021 | −0.0005 | −0.0009 |
| 0.12 | −0.0028 | −0.0005 | −0.0011 |
| 0.14 | −0.0036 | −0.0006 | −0.0013 |
| 0.16 | −0.0045 | −0.0007 | −0.0016 |
| 0.18 | −0.0055 | −0.0008 | −0.0018 |
| 0.20 | −0.0065 | −0.0009 | −0.0021 |
| 0.22 | −0.0076 | −0.0011 | −0.0024 |
| 0.24 | −0.0087 | −0.0013 | −0.0026 |

Its rise is its mean move away from the gap at ±0.04 Å⁻¹, and a parabola has m/mₑ = 3.81 eV Å² × k² over that rise. These masses are the fitted series' at this one point, and the next section's average over all the warm carriers.

| Along | Rise (meV) | Mass (mₑ) |
| --- | --- | --- |
| [0 −1 0] | 0.30 | 20 |
| [−1 0 0] | 0.00 | flat |
| (0.06, 0.02, 1.00) | 0.10 | flat |

The band at the electrons' edge, in eV from that edge, through k = (0, 0, 0):

| Distance (Å⁻¹) | Along [−2 −1 −2] | Along [−1 −1 1] | Along (−0.58, 0.80, 0.15) |
| --- | --- | --- | --- |
| −0.24 | 0.3738 | 0.3077 | 0.3036 |
| −0.22 | 0.3305 | 0.2757 | 0.2658 |
| −0.20 | 0.2863 | 0.2422 | 0.2286 |
| −0.18 | 0.2419 | 0.2078 | 0.1923 |
| −0.16 | 0.1985 | 0.1730 | 0.1575 |
| −0.14 | 0.1571 | 0.1388 | 0.1246 |
| −0.12 | 0.1187 | 0.1062 | 0.0942 |
| −0.10 | 0.0844 | 0.0762 | 0.0671 |
| −0.08 | 0.0550 | 0.0501 | 0.0439 |
| −0.06 | 0.0314 | 0.0288 | 0.0251 |
| −0.04 | 0.0141 | 0.0130 | 0.0113 |
| −0.02 | 0.0035 | 0.0033 | 0.0028 |
| 0.00 | 0.0000 | 0.0000 | 0.0000 |
| 0.02 | 0.0035 | 0.0033 | 0.0028 |
| 0.04 | 0.0141 | 0.0130 | 0.0113 |
| 0.06 | 0.0314 | 0.0288 | 0.0251 |
| 0.08 | 0.0550 | 0.0501 | 0.0439 |
| 0.10 | 0.0844 | 0.0762 | 0.0671 |
| 0.12 | 0.1187 | 0.1062 | 0.0942 |
| 0.14 | 0.1571 | 0.1388 | 0.1246 |
| 0.16 | 0.1985 | 0.1730 | 0.1575 |
| 0.18 | 0.2419 | 0.2078 | 0.1923 |
| 0.20 | 0.2863 | 0.2422 | 0.2286 |
| 0.22 | 0.3305 | 0.2757 | 0.2658 |
| 0.24 | 0.3738 | 0.3077 | 0.3036 |

Its rises and masses are found in the same way.

| Along | Rise (meV) | Mass (mₑ) |
| --- | --- | --- |
| [−2 −1 −2] | 14.10 | 0.43 |
| [−1 −1 1] | 13.00 | 0.47 |
| (−0.58, 0.80, 0.15) | 11.30 | 0.54 |

### Effective masses

The mass that counts for conduction averages over every valley and band that the carriers occupy. With one time τ between collisions, σ = ne²τ/m, so the calculated σ/τ and n give the tensor 1/m without any knowledge of τ.

For holes at 300 K, BoltzTraP2 returned these densities and conductivities, with σ/τ in 10¹⁶ S/(m s):

| Fermi level into the band (eV) | Holes per cm³ | xx | xy | xz | yy | yz | zz |
| --- | --- | --- | --- | --- | --- | --- | --- |
| −0.320 | 1.41×10¹⁶ | 0.0000 | 0.0000 | 0.0000 | 0.0001 | 0.0000 | 0.0000 |
| −0.300 | 3.06×10¹⁶ | 0.0001 | 0.0000 | 0.0000 | 0.0003 | 0.0000 | 0.0000 |
| −0.280 | 6.62×10¹⁶ | 0.0002 | 0.0000 | 0.0000 | 0.0006 | 0.0000 | 0.0001 |
| −0.260 | 1.44×10¹⁷ | 0.0004 | 0.0000 | 0.0000 | 0.0012 | 0.0000 | 0.0001 |
| −0.240 | 3.11×10¹⁷ | 0.0008 | 0.0001 | 0.0000 | 0.0026 | 0.0000 | 0.0003 |
| −0.220 | 6.75×10¹⁷ | 0.0018 | 0.0002 | −0.0001 | 0.0056 | −0.0001 | 0.0006 |
| −0.200 | 1.46×10¹⁸ | 0.0039 | 0.0005 | −0.0002 | 0.0122 | −0.0002 | 0.0012 |
| −0.180 | 3.17×10¹⁸ | 0.0084 | 0.0011 | −0.0003 | 0.0263 | −0.0005 | 0.0026 |
| −0.160 | 6.86×10¹⁸ | 0.0181 | 0.0023 | −0.0007 | 0.0570 | −0.0010 | 0.0057 |
| −0.140 | 1.49×10¹⁹ | 0.0392 | 0.0050 | −0.0016 | 0.1232 | −0.0022 | 0.0124 |
| −0.120 | 3.21×10¹⁹ | 0.0847 | 0.0109 | −0.0035 | 0.2655 | −0.0046 | 0.0267 |
| −0.100 | 6.93×10¹⁹ | 0.1820 | 0.0232 | −0.0074 | 0.5679 | −0.0099 | 0.0571 |

Between those rows, the 1.0×10¹⁷ holes per cm³ of a net doping of 10¹⁷ have this σ/τ, in the same unit:

```
    0.000264     0.000034    -0.000011
    0.000034     0.000832    -0.000015
   -0.000011    -0.000015     0.000084
```

Dividing by ne²/mₑ = 0.2818, also in that unit, gives 1/m in 1/mₑ:

```
    0.00094     0.00012    -0.00004
    0.00012     0.00295    -0.00005
   -0.00004    -0.00005     0.00030
```

Its principal masses are over 30 along [0 1 0], over 30 along [1 0 0] and over 30 along (0.06, 0.02, 1.00). The conductivity mass of grains side by side is their harmonic mean, 717 mₑ, which says only that the band is flat and its carriers are localised. The Fermi level lies 0.269 eV from the edge, inside the gap, where one parabolic band of free electrons would hold 7.49×10¹⁴ per cm³. The density-of-states mass is therefore (1.00×10¹⁷/7.49×10¹⁴)^(2/3) = 26.1 mₑ.

With four different tenths of the k-points left out of the fit, though never the two at the edges, the conductivity mass is 718.1, 723.7, 723.9 and 721.2. Its largest change, 7.2 mₑ, is taken as the error from the sampling.

For electrons at 300 K, BoltzTraP2 returned these densities and conductivities, with σ/τ in 10¹⁶ S/(m s):

| Fermi level into the band (eV) | Electrons per cm³ | xx | xy | xz | yy | yz | zz |
| --- | --- | --- | --- | --- | --- | --- | --- |
| −0.151 | 1.32×10¹⁶ | 0.0710 | 0.0062 | 0.0043 | 0.0658 | 0.0011 | 0.0725 |
| −0.131 | 2.87×10¹⁶ | 0.1538 | 0.0134 | 0.0093 | 0.1425 | 0.0024 | 0.1570 |
| −0.111 | 6.20×10¹⁶ | 0.3325 | 0.0289 | 0.0201 | 0.3082 | 0.0051 | 0.3395 |
| −0.091 | 1.34×10¹⁷ | 0.7169 | 0.0622 | 0.0433 | 0.6643 | 0.0111 | 0.7319 |
| −0.071 | 2.87×10¹⁷ | 1.5362 | 0.1334 | 0.0929 | 1.4233 | 0.0238 | 1.5681 |
| −0.051 | 6.08×10¹⁷ | 3.2506 | 0.2821 | 0.1973 | 3.0110 | 0.0507 | 3.3171 |
| −0.031 | 1.26×10¹⁸ | 6.7126 | 0.5822 | 0.4105 | 6.2147 | 0.1058 | 6.8463 |
| −0.011 | 2.50×10¹⁸ | 13.2830 | 1.1506 | 0.8236 | 12.2861 | 0.2136 | 13.5332 |
| +0.009 | 4.69×10¹⁸ | 24.6589 | 2.1306 | 1.5647 | 22.7709 | 0.4100 | 25.0768 |
| +0.029 | 8.16×10¹⁸ | 42.3303 | 3.6405 | 2.7792 | 38.9917 | 0.7384 | 42.9203 |
| +0.049 | 1.32×10¹⁹ | 67.1827 | 5.7332 | 4.6101 | 61.6738 | 1.2444 | 67.8267 |
| +0.069 | 2.00×10¹⁹ | 99.7474 | 8.4108 | 7.2031 | 91.1775 | 1.9797 | 100.1270 |
| +0.089 | 2.89×10¹⁹ | 140.7030 | 11.6655 | 10.7268 | 127.9670 | 3.0109 | 140.2360 |
| +0.109 | 4.03×10¹⁹ | 190.8970 | 15.4884 | 15.3746 | 172.6430 | 4.4226 | 188.6620 |
| +0.129 | 5.44×10¹⁹ | 250.8110 | 19.8334 | 21.3453 | 225.4350 | 6.3153 | 245.4440 |
| +0.149 | 7.16×10¹⁹ | 320.1530 | 24.5860 | 28.8196 | 285.8130 | 8.7906 | 309.6940 |

Between those rows, the 1.0×10¹⁷ electrons per cm³ of a net doping of 10¹⁷ have this σ/τ, in the same unit:

```
    0.5362     0.0466     0.0324
    0.0466     0.4969     0.0083
    0.0324     0.0083     0.5474
```

Dividing by ne²/mₑ = 0.2818, also in that unit, gives 1/m in 1/mₑ:

```
    1.903     0.165     0.115
    0.165     1.763     0.029
    0.115     0.029     1.943
```

Its principal masses are 0.48 along [2 1 2], 0.54 along [−1 −1 1] and 0.61 along (−0.58, 0.80, 0.15). The conductivity mass of grains side by side is their harmonic mean, 0.535 mₑ. The Fermi level lies 0.099 eV from the edge, inside the gap, where one parabolic band of free electrons would hold 5.45×10¹⁷ per cm³. The density-of-states mass is therefore (1.00×10¹⁷/5.45×10¹⁷)^(2/3) = 0.323 mₑ.

With four different tenths of the k-points left out of the fit, though never the two at the edges, the conductivity mass is 0.5347, 0.5347, 0.5348 and 0.5347. Its largest change, 2.1×10⁻⁴ mₑ, is taken as the error from the sampling. BoltzTraP2's four fits and sums, for both carriers, took 14 s on 4 CPUs (Intel Xeon @ 2.80GHz).

Hotter carriers reach further from the edge, where a band is no longer a parabola and other valleys begin:

| Carriers | T (K) | Lightest | Middle | Heaviest | Conductivity mass | Density-of-states mass |
| --- | --- | --- | --- | --- | --- | --- |
| holes | 300 | over 30 | over 30 | over 30 | over 30 | 26.1 |
| holes | 600 | over 30 | over 30 | over 30 | over 30 | 22.0 |
| holes | 900 | over 30 | over 30 | over 30 | over 30 | 18.5 |
| electrons | 300 | 0.477 | 0.536 | 0.607 | 0.535 | 0.323 |
| electrons | 600 | 0.556 | 0.663 | 0.717 | 0.638 | 0.382 |
| electrons | 900 | 0.688 | 0.879 | 0.898 | 0.810 | 0.462 |

### Polarons

A carrier in a polar crystal polarises the ions round it, and drags that cloud along. The coupling comes from the gap between the electronic permittivity ε∞ and the static one ε₀, which were calculated with the infrared response:

```
    3.277     0.041     0.016
    0.041     3.277    -0.027
    0.016    -0.027     3.280
```

```
    7.174    -0.075     0.609
   -0.075     7.048    -0.306
    0.609    -0.306     7.499
```

For long waves along x, y and z the longitudinal modes are the zeros of ε(ω), and each contributes a part of 1/ε∞ − 1/ε₀, here divided by three for the mean over the directions. The strongest are:

| Wave along | Energy (meV) | Frequency (THz) | Part of 1/ε∞ − 1/ε₀ |
| --- | --- | --- | --- |
| x | 17.9 | 4.34 | 0.0192 |
| z | 21.2 | 5.12 | 0.0144 |
| z | 29.2 | 7.07 | 0.0099 |
| y | 20.1 | 4.87 | 0.0086 |
| x | 29.7 | 7.17 | 0.0082 |
| y | 16.6 | 4.01 | 0.0064 |
| y | 29.2 | 7.06 | 0.0053 |
| y | 14.3 | 3.47 | 0.0052 |
| z | 15.6 | 3.77 | 0.0048 |
| z | 11.6 | 2.82 | 0.0044 |
| y | 23.7 | 5.74 | 0.0041 |
| z | 15.3 | 3.70 | 0.0035 |
| y | 27.6 | 6.67 | 0.0035 |
| y | 7.0 | 1.69 | 0.0032 |
| x | 15.1 | 3.65 | 0.0031 |
| z | 14.7 | 3.54 | 0.0029 |
| x | 3.8 | 0.92 | 0.0029 |
| x | 16.6 | 4.02 | 0.0027 |
| y | 17.0 | 4.11 | 0.0026 |
| x | 27.4 | 6.61 | 0.0026 |
| z | 16.1 | 3.89 | 0.0022 |
| z | 25.3 | 6.11 | 0.0022 |
| z | 3.8 | 0.91 | 0.0020 |
| y | 7.7 | 1.87 | 0.0020 |
| x | 23.5 | 5.68 | 0.0019 |
| y | 25.2 | 6.09 | 0.0018 |
| x | 19.1 | 4.63 | 0.0018 |
| x | 6.8 | 1.64 | 0.0017 |
| y | 28.5 | 6.88 | 0.0015 |
| y | 15.7 | 3.80 | 0.0013 |

All of them add up to 0.1669. They are replaced by the one phonon that a slow carrier would absorb as often, which is 15.5 meV at 300 K.

The holes have a mass over 30, so they are localised already, and the models of a polaron and a hydrogen-like dopant don't apply to them.

For electrons, with their conductivity mass at 300 K, Fröhlich's coupling is α = (1/ε∞ − 1/ε₀) √(m Ry/ħω) = 0.1669 × √(0.535 × 13.606/0.0155) = 3.62. Feynman's model ties the carrier by a spring to a second particle that stands for the cloud, and chooses its two frequencies v and w, in units of ω, to make the energy least. At 0 K they are 3.56 and 2.45, which binds the polaron by 59.2 meV. At 300 K the free energy is least for 13.28 and 9.57. The length √(ħ/mω) is 30.3 Å, so the radius is 30.3 × √(3v/(2(v² − w²))) = 15 Å. That spans many atoms, so the continuum applies. The mass rises by a factor of about (v/w)² = 1.92, and Hellwarth and Biaggio's formula gives a mobility of 12 cm²/(V s).

| Carriers | T (K) | Phonon (meV) | α | v | w | Radius (Å) | Mobility (cm²/(V s)) |
| --- | --- | --- | --- | --- | --- | --- | --- |
| electrons | 300 | 15.5 | 3.62 | 13.28 | 9.57 | 15 | 12 |
| electrons | 600 | 15.5 | 3.62 | 24.79 | 19.81 | 12 | 9.7 |
| electrons | 900 | 15.4 | 3.62 | 36.27 | 30.29 | 11 | 8.4 |

The model takes one round, parabolic band, with its mass at 300 K in every row, and one phonon, and leaves out the short-range pull of the lattice, which can trap a carrier even where the radius is large.

### The undoped crystal, and its dopants

A band holds carriers as N = 2(m kT/2πħ²)^(3/2) levels at its edge would, with m the density-of-states mass above. Heat then excites nᵢ = √(N_c N_v) exp(−E_g/2kT) of each kind. The gap is 2.941 eV, as these bands have it, and is kept at its value for atoms at rest.

| T (K) | N_c (per cm³) | N_v (per cm³) | E_g/2kT | nᵢ (per cm³) | Fermi level above the valence top (eV) |
| --- | --- | --- | --- | --- | --- |
| 300 | 4.60×10¹⁸ | 3.35×10²¹ | 56.89 | 2.45×10⁻⁵ | 1.556 |
| 600 | 1.68×10¹⁹ | 7.33×10²¹ | 28.44 | 1.56×10⁸ | 1.628 |
| 900 | 4.09×10¹⁹ | 1.04×10²² | 18.96 | 3.79×10¹² | 1.685 |

A singly charged donor that kept the band's shape would hold one of its electrons as a hydrogen atom does. With the mean static permittivity of 7.240, it is bound by 13.606 eV × 0.535/7.240² = 139 meV, at a radius of 0.529 Å × 7.240/0.535 = 7.2 Å.

Doping fills the band, which moves the absorption edge up once the Fermi level is inside it, and the free carriers reflect light below their plasma energy ħ√((σ/τ)/(ε_vac ε∞)), where ε_vac is the vacuum's permittivity. Carriers with a mass over 3 are left out. With a mean ε∞ of 3.28, at 300 K:

| Carriers | Per cm³ | Fermi level into the band (eV) | Mean σ/τ (10¹⁶ S/(m s)) | Plasma energy (eV) |
| --- | --- | --- | --- | --- |
| electrons | 10¹⁸ | −0.038 | 5.24 | 0.0280 |
| electrons | 10¹⁹ | +0.037 | 50.4 | 0.0867 |
| electrons | 10²⁰ | +0.176 | 403 | 0.245 |
| electrons | 10²¹ | +0.446 | 1460 | 0.466 |

### The Hall effect

With one kind of carrier alone, a Hall measurement gives n/r in place of the carriers' density n. With one time between collisions, the factor r is 1 for a single parabolic band, and departs from it where bands are warped or where light and heavy carriers conduct together. The sums were taken on a mesh of 75×75×49. For each carrier, S is the sum of v²(−∂f/∂E) along an axis, in 1/mₑ, and A is that of the slopes times the band's curvature in the plane of two axes, in 1/mₑ². For a field along axis 3, r₃ = A₁₂/(S₁S₂), and likewise for the others. None is given where the carriers would have to move along an axis with a mass over 3, since they would hop. A time that changes with energy would raise r.

For electrons, axes 1, 2 and 3 lie along [−2 −1 −2], [−1 −1 1] and (−0.58, 0.80, 0.15).

| T (K) | Per cm³ | S₁ | S₂ | S₃ | A₂₃ | A₁₃ | A₁₂ | r₁ | r₂ | r₃ |
| --- | --- | --- | --- | --- | --- | --- | --- | --- | --- | --- |
| 300 | 10¹⁷ | 2.096 | 1.865 | 1.647 | 3.098 | 3.475 | 3.937 | 1.01 | 1.01 | 1.01 |
| 300 | 10¹⁹ | 2.017 | 1.768 | 1.576 | 2.815 | 3.203 | 3.598 | 1.01 | 1.01 | 1.01 |
| 300 | 10²⁰ | 1.667 | 1.343 | 1.283 | 1.770 | 2.181 | 2.290 | 1.03 | 1.02 | 1.02 |
| 600 | 10¹⁷ | 1.795 | 1.509 | 1.397 | 2.228 | 2.617 | 2.854 | 1.06 | 1.04 | 1.05 |
| 600 | 10¹⁹ | 1.749 | 1.455 | 1.359 | 2.097 | 2.488 | 2.691 | 1.06 | 1.05 | 1.06 |
| 600 | 10²⁰ | 1.471 | 1.137 | 1.139 | 1.416 | 1.798 | 1.820 | 1.09 | 1.08 | 1.09 |
| 900 | 10¹⁷ | 1.442 | 1.140 | 1.124 | 1.494 | 1.847 | 1.912 | 1.17 | 1.14 | 1.16 |
| 900 | 10¹⁹ | 1.414 | 1.110 | 1.102 | 1.432 | 1.783 | 1.833 | 1.17 | 1.15 | 1.17 |
| 900 | 10²⁰ | 1.221 | 0.9082 | 0.9536 | 1.041 | 1.370 | 1.329 | 1.20 | 1.18 | 1.20 |

### Limits

A mass's error bar is its largest change when a tenth of the k-points is left out of the fit. That covers the sampling alone, and not the functional or the model. Spin–orbit coupling is left out of S267, though heavy elements make up much of a band edge in the run that relaxed the cell, so that side's mass is uncertain. Spin–orbit coupling is left out, though it's strong in the open f shell of Eu. So the moments are of spin alone, and wherever f states carry the current these values may be off by far more than their error bars. Any open shell's filling is the one in which the run settled, and wasn't compared with others. No Boltzmann mobility is given. Moments that heat has disordered would scatter the carriers and change their bands, which this calculation leaves out. Whether the crystal can be doped is a question for its defects.

## The gap against temperature of BaEuZnBr6 in polymorph S267

Structure: S267 (P1), 18 atoms
Spins: parallel (Eu↑, Eu↑), held fully ordered at every temperature; U − J: Eu 5.3 eV, from the calculation of the Hubbard U

Atoms move even at 0 K, and that moves the band edges. The shift is found here by freezing the motion. In a supercell every phonon is given its root mean square amplitude at a temperature, with a random sign, and DFT gives the levels of that one arrangement. Each pattern of signs is calculated forward and reversed, which cancels every term that is odd in the displacements, and several patterns show how much is left of the cross terms between modes. The same signs serve at every temperature. Freezing the atoms is sound between levels that lie far more than a phonon's energy apart, and is rough for closer ones.

The levels are from VASP with r²SCAN+rVV10+U at a cutoff of 500 eV. The density is summed at the one wave vector (¼, ¼, ¼) of the supercell, which can split degenerate levels a little, and the wave vectors of the band edges, as they were found without a U from a start with parallel spins, are added with no weight. The weighted point alone sets the Fermi level, so the occupations that VASP prints at the others mean nothing, and the edges are found by counting bands. Only differences from the same supercell at rest are used. A single edge's shift is measured from the cell's mean electrostatic potential, and only the gap's is free of that reference.

### The supercells and their phonons

A displaced supercell samples only the phonons whose waves fit it, so it should be wide in every direction. Among the multiples of the cell of its size, the roundest was taken, and a smaller one to show how much the size matters.

| Supercell | Atoms | Rows, in the cell's vectors | Lengths (Å) | Volume (Å³) |
| --- | --- | --- | --- | --- |
| Main | 36 | 1 −1 0; 1 1 0; 0 0 1 | 10.63, 10.80, 10.81 | 1181 |
| Small | 18 | 1 0 0; 0 1 0; 0 0 1 | 7.55, 7.60, 10.81 | 590 |

The phonons come from PET-MAD, a potential learned from r²SCAN, which is the one meant here unless another is named, by displacements of 0.02 Å at DFT's lattice. Its atoms were first relaxed, and moved by at most 0.388 Å. The modes are then laid on DFT's own positions. The main supercell has 105 modes besides the translations, all real. Their frequencies in THz are:

```
0.76 0.81 0.90 1.00 1.05 1.12 1.16 1.16 1.21 1.22 1.34 1.35 1.38 1.41 1.44 1.45
1.50 1.53 1.53 1.58 1.61 1.69 1.70 1.73 1.78 1.82 1.85 1.91 1.92 1.97 2.03 2.04
2.06 2.09 2.14 2.15 2.23 2.25 2.29 2.35 2.41 2.42 2.45 2.46 2.47 2.54 2.64 2.67
2.67 2.78 2.82 2.84 2.87 2.88 2.94 2.99 3.02 3.05 3.12 3.14 3.18 3.21 3.22 3.25
3.25 3.34 3.37 3.40 3.45 3.49 3.56 3.56 3.62 3.66 3.67 3.77 3.80 3.81 3.91 3.99
4.16 4.22 4.23 4.40 4.54 4.65 4.69 4.85 4.89 5.20 5.22 5.39 5.40 5.43 5.55 5.61
5.75 5.78 5.89 6.54 6.70 6.77 6.78 7.25 7.31
```

A mode of angular frequency ω has the mean square amplitude σ² = (ħ/2ω) coth(ħω/2kT), in coordinates weighted by the square root of the mass. Summed over the modes, that gives each element's root mean square displacement along one axis, in pm:

| T (K) | Zn | Br | Ba | Eu |
| --- | --- | --- | --- | --- |
| 0 | 5.3 | 5.1 | 4.2 | 3.7 |
| 75 | 7.6 | 7.2 | 6.1 | 5.2 |
| 150 | 10.2 | 9.7 | 8.3 | 7.1 |
| 300 | 14.3 | 13.5 | 11.7 | 9.9 |
| 600 | 20.1 | 19.0 | 16.5 | 14.0 |

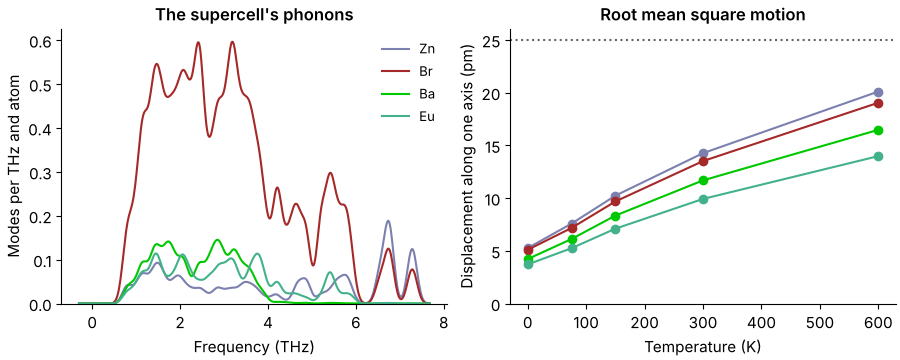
The phonons from which the supercell of 36 atoms is displaced, divided among the elements by their shares of each mode's kinetic energy (left), and each element's harmonic motion (right). Temperatures at which any element passes the dotted line aren't used.

Harmonic motion is taken as a guide only up to 25 pm, and the supercells are displaced as at 0, 300 and 600 K.

### The main supercell, of 36 atoms

At rest its 324 electrons fill 176 and 148 bands in the two spins. VASP's settings, its cycles and its levels round the gap were:

```
ENCUT = 500
EDIFF = 1.08e-05
NBANDS = 221
ISMEAR = 0
SIGMA = 0.02
ISPIN = 2
NUPDOWN = 28
LDAU = True
LDAUL = -1 -1 -1 3
LDAUU = 0.0 0.0 0.0 5.3
METAGGA = R2SCAN
LUSE_VDW = True
BPARAM = 11.95
CPARAM = 0.0093
ISYM = -1
```

```
       N       E                     dE             d eps       ncg     rms          rms(c)
DAV:   1     0.403441461459E+04    0.40344E+04   -0.11653E+05  2800   0.158E+03
DAV:   2     0.693222695113E+03   -0.33412E+04   -0.31372E+04  2848   0.490E+02
DAV:   3    -0.472644793215E+03   -0.11659E+04   -0.10798E+04  4104   0.291E+02
DAV:   4    -0.698828783133E+03   -0.22618E+03   -0.22103E+03  4504   0.170E+02
DAV:   5    -0.718830352523E+03   -0.20002E+02   -0.19756E+02  4560   0.653E+01
DAV:   6    -0.720607155493E+03   -0.17768E+01   -0.17636E+01  4720   0.180E+01    0.757E+01
DAV:   7    -0.677755545221E+03    0.42852E+02   -0.27381E+01  4600   0.479E+01    0.470E+01
DAV:   8    -0.680143533190E+03   -0.23880E+01   -0.89552E+00  4872   0.152E+01    0.366E+01
DAV:   9    -0.679765177550E+03    0.37836E+00   -0.33646E+00  4592   0.625E+00    0.371E+01
DAV:  10    -0.679852128705E+03   -0.86951E-01   -0.11636E+00  5040   0.521E+00    0.244E+01
DAV:  11    -0.680098251160E+03   -0.24612E+00   -0.13366E+00  4544   0.532E+00    0.287E+01
DAV:  12    -0.680151512694E+03   -0.53262E-01   -0.55239E-01  4672   0.584E+00    0.120E+01
DAV:  13    -0.680183388061E+03   -0.31875E-01   -0.17239E-01  4696   0.196E+00    0.744E+00
DAV:  14    -0.680184514763E+03   -0.11267E-02   -0.10528E-01  4888   0.157E+00    0.295E+00
DAV:  15    -0.680189361664E+03   -0.48469E-02   -0.52213E-02  5368   0.678E-01    0.116E+00
DAV:  16    -0.680192379594E+03   -0.30179E-02   -0.26804E-02  5248   0.464E-01    0.382E-01
DAV:  17    -0.680194036445E+03   -0.16569E-02   -0.15640E-02  5376   0.267E-01    0.210E-01
DAV:  18    -0.680194935302E+03   -0.89886E-03   -0.96459E-03  5376   0.213E-01    0.102E-01
DAV:  19    -0.680195485038E+03   -0.54974E-03   -0.59944E-03  5240   0.157E-01    0.146E-01
DAV:  20    -0.680195783727E+03   -0.29869E-03   -0.40043E-03  5232   0.152E-01    0.953E-02
DAV:  21    -0.680196002355E+03   -0.21863E-03   -0.24327E-03  5360   0.882E-02    0.700E-02
DAV:  22    -0.680196133461E+03   -0.13111E-03   -0.14628E-03  4704   0.738E-02    0.520E-02
DAV:  23    -0.680196214779E+03   -0.81318E-04   -0.87695E-04  3672   0.465E-02    0.343E-02
DAV:  24    -0.680196257262E+03   -0.42484E-04   -0.55515E-04  2944   0.420E-02    0.187E-02
DAV:  25    -0.680196293477E+03   -0.36214E-04   -0.34648E-04  2464   0.336E-02    0.110E-02
DAV:  26    -0.680196312612E+03   -0.19136E-04   -0.23291E-04  2152   0.265E-02    0.135E-02
DAV:  27    -0.680196327096E+03   -0.14484E-04   -0.16781E-04  2072   0.247E-02    0.124E-02
DAV:  28    -0.680196332953E+03   -0.58564E-05   -0.98321E-05  2016   0.203E-02
   1 F= -.68019633E+03 E0= -.68019633E+03  d E =-.103892E-30  mag=    28.0000
```

```
 spin component 1
 k-point     1 :       0.2500    0.2500    0.2500
  band No.  band energies     occupation
    171       1.6042      1.00000
    172       1.6065      1.00000
    173       1.6215      1.00000
    174       1.6311      1.00000
    175       1.6380      1.00000
    176       1.6483      1.00000
    177       4.8742      0.00000
    178       5.1864      0.00000
    179       5.3102      0.00000
    180       5.4108      0.00000
    181       5.5480      0.00000
    182       5.5887      0.00000
 spin component 1
 k-point     3 :       0.0000    0.0000    0.0000
  band No.  band energies     occupation
    171       1.6061      1.00000
    172       1.6084      1.00000
    173       1.6145      1.00000
    174       1.6285      1.00000
    175       1.6362      1.00000
    176       1.6463      1.00000
    177       4.5133      0.00000
    178       5.1909      0.00000
    179       5.3058      0.00000
    180       5.5495      0.00000
    181       5.5638      0.00000
    182       5.5878      0.00000
```
The first 28 valence levels, from the gap outwards: 1.6483 1.6380 1.6311 1.6215 1.6065 1.6042 1.5998 1.5989 1.5926 1.5913 1.5823 1.5812 1.5760 1.5742 1.5708 1.5701 1.5650 1.5649 1.5602 1.5600 1.5548 1.5533 1.5514 1.5482 1.5422 1.5414 1.5411 1.5399

In the supercell's zone the valence edge lies at (0.25, 0.25, 0.25) in spin 1, and the conduction edge at Γ in spin 1. The gap at rest is 4.5133 − 1.6483 = 2.8650 eV, the energy is −680.1963 eV, and the root mean square force 0.027 eV/Å.

Vibrations mix levels that are closer than a phonon's energy, which here reaches 30 meV. So each edge is followed as the mean of a group of levels, cut off at the widest spacing that starts within 35 meV of the edge and ends beyond 35 meV. That is the mean of 4 levels within 0.027 eV for the valence edge, at 1.6347 eV, and one level for the conduction edge, at 4.5133 eV. Their separation at rest is 2.8786 eV, and its change is taken as the gap's shift.

#### Main supercell at 0 K

Pattern 1, forward: 29 cycles, energy −679.8376 eV, root mean square force 0.214 eV/Å.

```
 spin component 1
 k-point     1 :       0.2500    0.2500    0.2500
  band No.  band energies     occupation
    171       1.6642      1.00000
    172       1.6741      1.00000
    173       1.6813      1.00000
    174       1.6981      1.00000
    175       1.7014      1.00000
    176       1.7439      1.00000
    177       4.8813      0.00000
    178       5.2167      0.00000
    179       5.3383      0.00000
    180       5.4101      0.00000
    181       5.5383      0.00000
    182       5.5863      0.00000
 spin component 1
 k-point     3 :       0.0000    0.0000    0.0000
  band No.  band energies     occupation
    171       1.6648      1.00000
    172       1.6740      1.00000
    173       1.6802      1.00000
    174       1.6986      1.00000
    175       1.7024      1.00000
    176       1.7423      1.00000
    177       4.5314      0.00000
    178       5.2280      0.00000
    179       5.3196      0.00000
    180       5.5266      0.00000
    181       5.5623      0.00000
    182       5.5933      0.00000
```
The first 28 valence levels, from the gap outwards: 1.7439 1.7014 1.6981 1.6813 1.6741 1.6642 1.6576 1.6407 1.6155 1.6058 1.5966 1.5901 1.5865 1.5769 1.5730 1.5676 1.5637 1.5580 1.5572 1.5520 1.5469 1.5425 1.5364 1.5302 1.5249 1.5221 1.5155 1.5074

Pattern 1, reversed: 28 cycles, energy −679.8818 eV, root mean square force 0.176 eV/Å.

```
 spin component 1
 k-point     1 :       0.2500    0.2500    0.2500
  band No.  band energies     occupation
    171       1.6148      1.00000
    172       1.6226      1.00000
    173       1.6350      1.00000
    174       1.6436      1.00000
    175       1.6461      1.00000
    176       1.6650      1.00000
    177       4.8248      0.00000
    178       5.1016      0.00000
    179       5.2326      0.00000
    180       5.3775      0.00000
    181       5.5167      0.00000
    182       5.5759      0.00000
 spin component 1
 k-point     3 :       0.0000    0.0000    0.0000
  band No.  band energies     occupation
    171       1.6136      1.00000
    172       1.6233      1.00000
    173       1.6340      1.00000
    174       1.6409      1.00000
    175       1.6450      1.00000
    176       1.6634      1.00000
    177       4.4580      0.00000
    178       5.1076      0.00000
    179       5.2500      0.00000
    180       5.4892      0.00000
    181       5.5431      0.00000
    182       5.5999      0.00000
```
The first 28 valence levels, from the gap outwards: 1.6650 1.6461 1.6436 1.6350 1.6226 1.6148 1.6100 1.6063 1.6033 1.6010 1.5986 1.5924 1.5878 1.5806 1.5770 1.5731 1.5726 1.5666 1.5637 1.5575 1.5561 1.4917 1.4755 1.4614 1.4531 1.4464 1.4380 1.4345

Pattern 2, forward: 26 cycles, energy −679.8641 eV, root mean square force 0.201 eV/Å.

```
 spin component 1
 k-point     1 :       0.2500    0.2500    0.2500
  band No.  band energies     occupation
    171       1.6795      1.00000
    172       1.6824      1.00000
    173       1.6888      1.00000
    174       1.6911      1.00000
    175       1.7196      1.00000
    176       1.7305      1.00000
    177       4.8139      0.00000
    178       5.1487      0.00000
    179       5.2985      0.00000
    180       5.3650      0.00000
    181       5.5168      0.00000
    182       5.6094      0.00000
 spin component 1
 k-point     3 :       0.0000    0.0000    0.0000
  band No.  band energies     occupation
    171       1.6817      1.00000
    172       1.6862      1.00000
    173       1.6889      1.00000
    174       1.6923      1.00000
    175       1.7155      1.00000
    176       1.7299      1.00000
    177       4.4776      0.00000
    178       5.1197      0.00000
    179       5.3140      0.00000
    180       5.5114      0.00000
    181       5.5272      0.00000
    182       5.5942      0.00000
```
The first 28 valence levels, from the gap outwards: 1.7305 1.7196 1.6911 1.6888 1.6824 1.6795 1.6668 1.6650 1.6593 1.6541 1.6495 1.6452 1.6420 1.6375 1.6263 1.6104 1.6041 1.5977 1.5837 1.5761 1.5723 1.5462 1.5243 1.5132 1.4957 1.4908 1.4862 1.4841

Pattern 2, reversed: 28 cycles, energy −679.8942 eV, root mean square force 0.196 eV/Å.

```
 spin component 1
 k-point     1 :       0.2500    0.2500    0.2500
  band No.  band energies     occupation
    171       1.6384      1.00000
    172       1.6409      1.00000
    173       1.6467      1.00000
    174       1.6612      1.00000
    175       1.6723      1.00000
    176       1.7074      1.00000
    177       4.8514      0.00000
    178       5.1948      0.00000
    179       5.3398      0.00000
    180       5.4286      0.00000
    181       5.5124      0.00000
    182       5.5924      0.00000
 spin component 1
 k-point     3 :       0.0000    0.0000    0.0000
  band No.  band energies     occupation
    171       1.6392      1.00000
    172       1.6418      1.00000
    173       1.6463      1.00000
    174       1.6627      1.00000
    175       1.6735      1.00000
    176       1.7065      1.00000
    177       4.5088      0.00000
    178       5.1486      0.00000
    179       5.3723      0.00000
    180       5.5058      0.00000
    181       5.5614      0.00000
    182       5.6112      0.00000
```
The first 28 valence levels, from the gap outwards: 1.7074 1.6723 1.6612 1.6467 1.6409 1.6384 1.6338 1.6225 1.5942 1.5841 1.5709 1.5631 1.5566 1.5507 1.5458 1.5305 1.5185 1.5081 1.4976 1.4948 1.4923 1.4876 1.4761 1.4643 1.4507 1.4429 1.4378 1.4337

Pattern 3, forward: 29 cycles, energy −679.8550 eV, root mean square force 0.212 eV/Å.

```
 spin component 1
 k-point     1 :       0.2500    0.2500    0.2500
  band No.  band energies     occupation
    171       1.6675      1.00000
    172       1.6694      1.00000
    173       1.6786      1.00000
    174       1.6924      1.00000
    175       1.7020      1.00000
    176       1.7367      1.00000
    177       4.9228      0.00000
    178       5.2702      0.00000
    179       5.3649      0.00000
    180       5.4412      0.00000
    181       5.5645      0.00000
    182       5.6374      0.00000
 spin component 1
 k-point     3 :       0.0000    0.0000    0.0000
  band No.  band energies     occupation
    171       1.6676      1.00000
    172       1.6680      1.00000
    173       1.6753      1.00000
    174       1.6928      1.00000
    175       1.7028      1.00000
    176       1.7352      1.00000
    177       4.5669      0.00000
    178       5.2516      0.00000
    179       5.4140      0.00000
    180       5.5697      0.00000
    181       5.5754      0.00000
    182       5.6144      0.00000
```
The first 28 valence levels, from the gap outwards: 1.7367 1.7020 1.6924 1.6786 1.6694 1.6675 1.6609 1.6560 1.6451 1.6275 1.6254 1.6176 1.6090 1.6021 1.5992 1.5950 1.5906 1.5799 1.5762 1.5638 1.5616 1.5565 1.5490 1.5419 1.5326 1.5275 1.5196 1.5167

Pattern 3, reversed: 28 cycles, energy −679.8575 eV, root mean square force 0.201 eV/Å.

```
 spin component 1
 k-point     1 :       0.2500    0.2500    0.2500
  band No.  band energies     occupation
    171       1.6150      1.00000
    172       1.6195      1.00000
    173       1.6254      1.00000
    174       1.6294      1.00000
    175       1.6538      1.00000
    176       1.6630      1.00000
    177       4.7627      0.00000
    178       5.0700      0.00000
    179       5.2333      0.00000
    180       5.3718      0.00000
    181       5.4857      0.00000
    182       5.5597      0.00000
 spin component 1
 k-point     3 :       0.0000    0.0000    0.0000
  band No.  band energies     occupation
    171       1.6143      1.00000
    172       1.6203      1.00000
    173       1.6246      1.00000
    174       1.6316      1.00000
    175       1.6511      1.00000
    176       1.6613      1.00000
    177       4.4226      0.00000
    178       5.0692      0.00000
    179       5.2125      0.00000
    180       5.4822      0.00000
    181       5.5168      0.00000
    182       5.5548      0.00000
```
The first 28 valence levels, from the gap outwards: 1.6630 1.6538 1.6294 1.6254 1.6195 1.6150 1.6068 1.6021 1.5970 1.5920 1.5906 1.5855 1.5803 1.5762 1.5686 1.5430 1.5288 1.5242 1.5142 1.5073 1.5018 1.4991 1.4947 1.4849 1.4677 1.4651 1.4554 1.4528

| Pattern | Separation, forward (eV) | Reversed (eV) | Their mean (eV) | Less that at rest (meV) | Valence edge's shift (meV) | Conduction edge's shift (meV) |
| --- | --- | --- | --- | --- | --- | --- |
| 1 | 2.8252 | 2.8106 | 2.8179 | −60.7 | +42.1 | −18.6 |
| 2 | 2.7701 | 2.8369 | 2.8035 | −75.1 | +55.0 | −20.1 |
| 3 | 2.8645 | 2.7797 | 2.8221 | −56.5 | +37.9 | −18.6 |

The mean shift of the gap is −64.1 meV, with a standard error of 5.6 meV over the 3 patterns.

#### Main supercell at 300 K

Pattern 1, forward: 29 cycles, energy −678.6128 eV, root mean square force 0.393 eV/Å.

```
 spin component 1
 k-point     1 :       0.2500    0.2500    0.2500
  band No.  band energies     occupation
    171       1.7141      1.00000
    172       1.7284      1.00000
    173       1.7345      1.00000
    174       1.7557      1.00000
    175       1.7589      1.00000
    176       1.8159      1.00000
    177       4.7804      0.00000
    178       5.1477      0.00000
    179       5.2851      0.00000
    180       5.3428      0.00000
    181       5.4572      0.00000
    182       5.5185      0.00000
 spin component 1
 k-point     3 :       0.0000    0.0000    0.0000
  band No.  band energies     occupation
    171       1.7143      1.00000
    172       1.7288      1.00000
    173       1.7349      1.00000
    174       1.7561      1.00000
    175       1.7594      1.00000
    176       1.8142      1.00000
    177       4.4434      0.00000
    178       5.2121      0.00000
    179       5.2560      0.00000
    180       5.3735      0.00000
    181       5.5016      0.00000
    182       5.5496      0.00000
```
The first 28 valence levels, from the gap outwards: 1.8159 1.7589 1.7557 1.7345 1.7284 1.7141 1.7066 1.6634 1.6269 1.6068 1.5992 1.5877 1.5823 1.5764 1.5488 1.5412 1.5296 1.5045 1.4959 1.4917 1.4838 1.4812 1.4730 1.4655 1.4593 1.4565 1.4470 1.4375

Pattern 1, reversed: 28 cycles, energy −678.6737 eV, root mean square force 0.345 eV/Å.

```
 spin component 1
 k-point     1 :       0.2500    0.2500    0.2500
  band No.  band energies     occupation
    171       1.6588      1.00000
    172       1.6671      1.00000
    173       1.6684      1.00000
    174       1.6774      1.00000
    175       1.6843      1.00000
    176       1.7117      1.00000
    177       4.6197      0.00000
    178       4.9477      0.00000
    179       5.1330      0.00000
    180       5.3108      0.00000
    181       5.4558      0.00000
    182       5.5053      0.00000
 spin component 1
 k-point     3 :       0.0000    0.0000    0.0000
  band No.  band energies     occupation
    171       1.6602      1.00000
    172       1.6682      1.00000
    173       1.6696      1.00000
    174       1.6728      1.00000
    175       1.6847      1.00000
    176       1.7107      1.00000
    177       4.3145      0.00000
    178       4.9553      0.00000
    179       5.1245      0.00000
    180       5.3829      0.00000
    181       5.5169      0.00000
    182       5.5592      0.00000
```
The first 28 valence levels, from the gap outwards: 1.7117 1.6843 1.6774 1.6684 1.6671 1.6588 1.6516 1.6480 1.6440 1.6335 1.6276 1.6227 1.6164 1.6133 1.6096 1.6053 1.5930 1.5787 1.5721 1.5643 1.5582 1.4493 1.4374 1.4188 1.4117 1.3993 1.3947 1.3881

Pattern 2, forward: 27 cycles, energy −678.7570 eV, root mean square force 0.343 eV/Å.

```
 spin component 1
 k-point     1 :       0.2500    0.2500    0.2500
  band No.  band energies     occupation
    171       1.7499      1.00000
    172       1.7562      1.00000
    173       1.7605      1.00000
    174       1.7635      1.00000
    175       1.7910      1.00000
    176       1.8049      1.00000
    177       4.6729      0.00000
    178       5.0670      0.00000
    179       5.2465      0.00000
    180       5.3150      0.00000
    181       5.4412      0.00000
    182       5.5454      0.00000
 spin component 1
 k-point     3 :       0.0000    0.0000    0.0000
  band No.  band energies     occupation
    171       1.7522      1.00000
    172       1.7560      1.00000
    173       1.7607      1.00000
    174       1.7644      1.00000
    175       1.7871      1.00000
    176       1.8052      1.00000
    177       4.3832      0.00000
    178       4.9812      0.00000
    179       5.3144      0.00000
    180       5.3951      0.00000
    181       5.4568      0.00000
    182       5.5859      0.00000
```
The first 28 valence levels, from the gap outwards: 1.8049 1.7910 1.7635 1.7605 1.7562 1.7499 1.7462 1.7388 1.7344 1.7312 1.7261 1.7213 1.7169 1.7111 1.7041 1.7028 1.6964 1.6929 1.6849 1.6818 1.6778 1.4993 1.4752 1.4594 1.4419 1.4343 1.4293 1.4246

Pattern 2, reversed: 29 cycles, energy −678.7330 eV, root mean square force 0.394 eV/Å.

```
 spin component 1
 k-point     1 :       0.2500    0.2500    0.2500
  band No.  band energies     occupation
    171       1.6851      1.00000
    172       1.6912      1.00000
    173       1.6996      1.00000
    174       1.7091      1.00000
    175       1.7239      1.00000
    176       1.7616      1.00000
    177       4.7332      0.00000
    178       5.1324      0.00000
    179       5.3428      0.00000
    180       5.4025      0.00000
    181       5.4360      0.00000
    182       5.5585      0.00000
 spin component 1
 k-point     3 :       0.0000    0.0000    0.0000
  band No.  band energies     occupation
    171       1.6842      1.00000
    172       1.6928      1.00000
    173       1.7004      1.00000
    174       1.7102      1.00000
    175       1.7255      1.00000
    176       1.7616      1.00000
    177       4.4255      0.00000
    178       5.0544      0.00000
    179       5.4139      0.00000
    180       5.4370      0.00000
    181       5.5066      0.00000
    182       5.5965      0.00000
```
The first 28 valence levels, from the gap outwards: 1.7616 1.7239 1.7091 1.6996 1.6912 1.6851 1.6815 1.6419 1.6085 1.5978 1.5713 1.5647 1.5541 1.5459 1.5374 1.5161 1.5045 1.4843 1.4783 1.4762 1.4715 1.4123 1.3802 1.3713 1.3505 1.3447 1.3353 1.3300

Pattern 3, forward: 28 cycles, energy −678.7006 eV, root mean square force 0.389 eV/Å.

```
 spin component 1
 k-point     1 :       0.2500    0.2500    0.2500
  band No.  band energies     occupation
    171       1.7177      1.00000
    172       1.7196      1.00000
    173       1.7229      1.00000
    174       1.7411      1.00000
    175       1.7686      1.00000
    176       1.7901      1.00000
    177       4.8796      0.00000
    178       5.2070      0.00000
    179       5.4027      0.00000
    180       5.4373      0.00000
    181       5.5453      0.00000
    182       5.7006      0.00000
 spin component 1
 k-point     3 :       0.0000    0.0000    0.0000
  band No.  band energies     occupation
    171       1.7174      1.00000
    172       1.7185      1.00000
    173       1.7226      1.00000
    174       1.7423      1.00000
    175       1.7699      1.00000
    176       1.7894      1.00000
    177       4.5378      0.00000
    178       5.2054      0.00000
    179       5.4827      0.00000
    180       5.5514      0.00000
    181       5.5686      0.00000
    182       5.5806      0.00000
```
The first 28 valence levels, from the gap outwards: 1.7901 1.7686 1.7411 1.7229 1.7196 1.7177 1.7108 1.6675 1.6600 1.6363 1.6307 1.6172 1.6121 1.6001 1.5963 1.5928 1.5879 1.5832 1.5799 1.5695 1.5671 1.5537 1.5479 1.5227 1.5188 1.5126 1.5048 1.5028

Pattern 3, reversed: 29 cycles, energy −678.6428 eV, root mean square force 0.414 eV/Å.

```
 spin component 1
 k-point     1 :       0.2500    0.2500    0.2500
  band No.  band energies     occupation
    171       1.6819      1.00000
    172       1.6908      1.00000
    173       1.6967      1.00000
    174       1.7066      1.00000
    175       1.7127      1.00000
    176       1.7412      1.00000
    177       4.6400      0.00000
    178       4.9345      0.00000
    179       5.1406      0.00000
    180       5.3375      0.00000
    181       5.3868      0.00000
    182       5.5112      0.00000
 spin component 1
 k-point     3 :       0.0000    0.0000    0.0000
  band No.  band energies     occupation
    171       1.6842      1.00000
    172       1.6853      1.00000
    173       1.6958      1.00000
    174       1.7070      1.00000
    175       1.7111      1.00000
    176       1.7415      1.00000
    177       4.3227      0.00000
    178       4.9356      0.00000
    179       5.1104      0.00000
    180       5.4128      0.00000
    181       5.4276      0.00000
    182       5.5268      0.00000
```
The first 28 valence levels, from the gap outwards: 1.7412 1.7127 1.7066 1.6967 1.6908 1.6819 1.6730 1.6689 1.6492 1.6349 1.6300 1.6235 1.6112 1.6080 1.5563 1.5283 1.5089 1.5018 1.4924 1.4795 1.4757 1.4349 1.4217 1.4078 1.3877 1.3826 1.3710 1.3671

| Pattern | Separation, forward (eV) | Reversed (eV) | Their mean (eV) | Less that at rest (meV) | Valence edge's shift (meV) | Conduction edge's shift (meV) |
| --- | --- | --- | --- | --- | --- | --- |
| 1 | 2.6771 | 2.6290 | 2.6531 | −225.5 | +91.1 | −134.4 |
| 2 | 2.6032 | 2.7020 | 2.6526 | −226.0 | +117.0 | −108.9 |
| 3 | 2.7821 | 2.6084 | 2.6953 | −183.3 | +100.3 | −83.1 |

The mean shift of the gap is −211.6 meV, with a standard error of 14.1 meV over the 3 patterns.

#### Main supercell at 600 K

Pattern 1, forward: 28 cycles, energy −677.0205 eV, root mean square force 0.585 eV/Å.

```
 spin component 1
 k-point     1 :       0.2500    0.2500    0.2500
  band No.  band energies     occupation
    171       1.7704      1.00000
    172       1.7885      1.00000
    173       1.7964      1.00000
    174       1.8185      1.00000
    175       1.8224      1.00000
    176       1.8934      1.00000
    177       4.6641      0.00000
    178       5.0419      0.00000
    179       5.2257      0.00000
    180       5.2717      0.00000
    181       5.3735      0.00000
    182       5.4143      0.00000
 spin component 1
 k-point     3 :       0.0000    0.0000    0.0000
  band No.  band energies     occupation
    171       1.7707      1.00000
    172       1.7890      1.00000
    173       1.7973      1.00000
    174       1.8188      1.00000
    175       1.8227      1.00000
    176       1.8919      1.00000
    177       4.3418      0.00000
    178       5.1108      0.00000
    179       5.1936      0.00000
    180       5.2908      0.00000
    181       5.3985      0.00000
    182       5.4785      0.00000
```
The first 28 valence levels, from the gap outwards: 1.8934 1.8224 1.8185 1.7964 1.7885 1.7704 1.7626 1.6831 1.6424 1.6181 1.6127 1.6006 1.5923 1.5860 1.5146 1.5033 1.4913 1.4664 1.4566 1.4496 1.4432 1.4377 1.4337 1.4230 1.4017 1.3980 1.3843 1.3755

Pattern 1, reversed: 30 cycles, energy −677.0971 eV, root mean square force 0.515 eV/Å.

```
 spin component 1
 k-point     1 :       0.2500    0.2500    0.2500
  band No.  band energies     occupation
    171       1.6978      1.00000
    172       1.7027      1.00000
    173       1.7096      1.00000
    174       1.7206      1.00000
    175       1.7360      1.00000
    176       1.7602      1.00000
    177       4.2815      0.00000
    178       4.8303      0.00000
    179       5.0189      0.00000
    180       5.1756      0.00000
    181       5.3864      0.00000
    182       5.4588      0.00000
 spin component 1
 k-point     3 :       0.0000    0.0000    0.0000
  band No.  band energies     occupation
    171       1.6984      1.00000
    172       1.7022      1.00000
    173       1.7103      1.00000
    174       1.7213      1.00000
    175       1.7362      1.00000
    176       1.7601      1.00000
    177       4.0811      0.00000
    178       4.7517      0.00000
    179       5.0340      0.00000
    180       5.2267      0.00000
    181       5.4575      0.00000
    182       5.4800      0.00000
```
The first 28 valence levels, from the gap outwards: 1.7602 1.7360 1.7206 1.7096 1.7027 1.6978 1.6895 1.6749 1.6663 1.6418 1.6387 1.6309 1.6237 1.6180 1.6113 1.6098 1.6026 1.5865 1.5803 1.5695 1.5627 1.4039 1.3904 1.3674 1.3609 1.3447 1.3388 1.3316

Pattern 2, forward: 30 cycles, energy −677.3069 eV, root mean square force 0.501 eV/Å.

```
 spin component 1
 k-point     1 :       0.2500    0.2500    0.2500
  band No.  band energies     occupation
    171       1.8229      1.00000
    172       1.8276      1.00000
    173       1.8328      1.00000
    174       1.8430      1.00000
    175       1.8579      1.00000
    176       1.8780      1.00000
    177       4.5156      0.00000
    178       4.8767      0.00000
    179       5.1659      0.00000
    180       5.2827      0.00000
    181       5.4024      0.00000
    182       5.4749      0.00000
 spin component 1
 k-point     3 :       0.0000    0.0000    0.0000
  band No.  band energies     occupation
    171       1.8244      1.00000
    172       1.8288      1.00000
    173       1.8349      1.00000
    174       1.8385      1.00000
    175       1.8575      1.00000
    176       1.8769      1.00000
    177       4.2598      0.00000
    178       4.8131      0.00000
    179       5.2297      0.00000
    180       5.2601      0.00000
    181       5.4443      0.00000
    182       5.5262      0.00000
```
The first 28 valence levels, from the gap outwards: 1.8780 1.8579 1.8430 1.8328 1.8276 1.8229 1.8187 1.8116 1.8058 1.7994 1.7958 1.7924 1.7889 1.7829 1.7808 1.7763 1.7720 1.7699 1.7673 1.7652 1.7588 1.4510 1.4266 1.4075 1.3895 1.3816 1.3750 1.3698

Pattern 2, reversed: 30 cycles, energy −677.1654 eV, root mean square force 0.626 eV/Å.

```
 spin component 1
 k-point     1 :       0.2500    0.2500    0.2500
  band No.  band energies     occupation
    171       1.7229      1.00000
    172       1.7324      1.00000
    173       1.7444      1.00000
    174       1.7485      1.00000
    175       1.7675      1.00000
    176       1.8067      1.00000
    177       4.6142      0.00000
    178       5.0314      0.00000
    179       5.2902      0.00000
    180       5.3492      0.00000
    181       5.3726      0.00000
    182       5.5134      0.00000
 spin component 1
 k-point     3 :       0.0000    0.0000    0.0000
  band No.  band energies     occupation
    171       1.7216      1.00000
    172       1.7336      1.00000
    173       1.7456      1.00000
    174       1.7495      1.00000
    175       1.7694      1.00000
    176       1.8073      1.00000
    177       4.3325      0.00000
    178       4.9489      0.00000
    179       5.3320      0.00000
    180       5.3807      0.00000
    181       5.4217      0.00000
    182       5.5555      0.00000
```
The first 28 valence levels, from the gap outwards: 1.8067 1.7675 1.7485 1.7444 1.7324 1.7229 1.7196 1.6851 1.6499 1.6377 1.6048 1.5956 1.5839 1.5743 1.5195 1.4975 1.4854 1.4638 1.4592 1.4549 1.4490 1.3309 1.2923 1.2832 1.2596 1.2529 1.2409 1.2338

Pattern 3, forward: 28 cycles, energy −677.1291 eV, root mean square force 0.600 eV/Å.

```
 spin component 1
 k-point     1 :       0.2500    0.2500    0.2500
  band No.  band energies     occupation
    171       1.7594      1.00000
    172       1.7621      1.00000
    173       1.7638      1.00000
    174       1.7901      1.00000
    175       1.8282      1.00000
    176       1.8362      1.00000
    177       4.8253      0.00000
    178       5.1338      0.00000
    179       5.3795      0.00000
    180       5.4780      0.00000
    181       5.5414      0.00000
    182       5.7074      0.00000
 spin component 1
 k-point     3 :       0.0000    0.0000    0.0000
  band No.  band energies     occupation
    171       1.7602      1.00000
    172       1.7610      1.00000
    173       1.7641      1.00000
    174       1.7914      1.00000
    175       1.8295      1.00000
    176       1.8363      1.00000
    177       4.4962      0.00000
    178       5.1405      0.00000
    179       5.4674      0.00000
    180       5.5439      0.00000
    181       5.5559      0.00000
    182       5.6319      0.00000
```
The first 28 valence levels, from the gap outwards: 1.8362 1.8282 1.7901 1.7638 1.7621 1.7594 1.7521 1.6963 1.6737 1.6665 1.6450 1.6266 1.6234 1.6165 1.6101 1.6053 1.6004 1.5988 1.5937 1.5900 1.5859 1.5529 1.5466 1.5113 1.5089 1.5027 1.4953 1.4936

Pattern 3, reversed: 29 cycles, energy −676.9269 eV, root mean square force 0.671 eV/Å.

```
 spin component 1
 k-point     1 :       0.2500    0.2500    0.2500
  band No.  band energies     occupation
    171       1.7589      1.00000
    172       1.7689      1.00000
    173       1.7766      1.00000
    174       1.7851      1.00000
    175       1.7994      1.00000
    176       1.8326      1.00000
    177       4.5071      0.00000
    178       4.7996      0.00000
    179       5.0156      0.00000
    180       5.2582      0.00000
    181       5.3137      0.00000
    182       5.4758      0.00000
 spin component 1
 k-point     3 :       0.0000    0.0000    0.0000
  band No.  band energies     occupation
    171       1.7581      1.00000
    172       1.7681      1.00000
    173       1.7757      1.00000
    174       1.7850      1.00000
    175       1.7988      1.00000
    176       1.8335      1.00000
    177       4.2125      0.00000
    178       4.7865      0.00000
    179       5.0127      0.00000
    180       5.3111      0.00000
    181       5.3448      0.00000
    182       5.4846      0.00000
```
The first 28 valence levels, from the gap outwards: 1.8326 1.7994 1.7851 1.7766 1.7689 1.7589 1.7486 1.7152 1.6807 1.6649 1.6584 1.6499 1.6374 1.6350 1.5387 1.5111 1.4873 1.4801 1.4705 1.4545 1.4514 1.3541 1.3426 1.3264 1.3088 1.3002 1.2888 1.2839

| Pattern | Separation, forward (eV) | Reversed (eV) | Their mean (eV) | Less that at rest (meV) | Valence edge's shift (meV) | Conduction edge's shift (meV) |
| --- | --- | --- | --- | --- | --- | --- |
| 1 | 2.5091 | 2.3495 | 2.4293 | −449.3 | +147.4 | −301.8 |
| 2 | 2.4069 | 2.5657 | 2.4863 | −392.3 | +175.1 | −217.2 |
| 3 | 2.6916 | 2.4141 | 2.5529 | −325.7 | +166.8 | −158.9 |

The mean shift of the gap is −389.1 meV, with a standard error of 35.7 meV over the 3 patterns.

### The small supercell, of 18 atoms

At rest its 162 electrons fill 88 and 74 bands in the two spins. VASP's settings, its cycles and its levels round the gap were:

```
ENCUT = 500
EDIFF = 5.4e-06
NBANDS = 111
ISMEAR = 0
SIGMA = 0.02
ISPIN = 2
NUPDOWN = 14
LDAU = True
LDAUL = -1 -1 -1 3
LDAUU = 0.0 0.0 0.0 5.3
METAGGA = R2SCAN
LUSE_VDW = True
BPARAM = 11.95
CPARAM = 0.0093
ISYM = -1
```

```
       N       E                     dE             d eps       ncg     rms          rms(c)
DAV:   1     0.192626042414E+04    0.19263E+04   -0.59405E+04  1400   0.159E+03
DAV:   2     0.271857143802E+03   -0.16544E+04   -0.15571E+04  1456   0.484E+02
DAV:   3    -0.277744608367E+03   -0.54960E+03   -0.51660E+03  2136   0.281E+02
DAV:   4    -0.354320715289E+03   -0.76576E+02   -0.75230E+02  2224   0.140E+02
DAV:   5    -0.359831333994E+03   -0.55106E+01   -0.54453E+01  2256   0.456E+01
DAV:   6    -0.360379446228E+03   -0.54811E+00   -0.54448E+00  2400   0.131E+01    0.520E+01
DAV:   7    -0.338901376557E+03    0.21478E+02   -0.12667E+01  2280   0.471E+01    0.330E+01
DAV:   8    -0.340006220297E+03   -0.11048E+01   -0.48287E+00  2400   0.154E+01    0.275E+01
DAV:   9    -0.339950701068E+03    0.55519E-01   -0.12049E+00  2296   0.474E+00    0.266E+01
DAV:  10    -0.339976112410E+03   -0.25411E-01   -0.35570E-01  2512   0.323E+00    0.195E+01
DAV:  11    -0.340038649401E+03   -0.62537E-01   -0.72498E-01  2232   0.585E+00    0.228E+01
DAV:  12    -0.340082014717E+03   -0.43365E-01   -0.25334E-01  2424   0.313E+00    0.545E+00
DAV:  13    -0.340100011048E+03   -0.17996E-01   -0.74688E-02  2448   0.137E+00    0.476E+00
DAV:  14    -0.340093701555E+03    0.63095E-02   -0.65127E-02  2304   0.141E+00    0.138E+00
DAV:  15    -0.340094809318E+03   -0.11078E-02   -0.26358E-02  2672   0.553E-01    0.284E-01
DAV:  16    -0.340096026263E+03   -0.12169E-02   -0.11901E-02  2624   0.348E-01    0.374E-01
DAV:  17    -0.340096759485E+03   -0.73322E-03   -0.71495E-03  2648   0.196E-01    0.151E-01
DAV:  18    -0.340097182556E+03   -0.42307E-03   -0.44472E-03  2640   0.169E-01    0.528E-02
DAV:  19    -0.340097414565E+03   -0.23201E-03   -0.27794E-03  2632   0.110E-01    0.969E-02
DAV:  20    -0.340097557537E+03   -0.14297E-03   -0.18360E-03  2664   0.972E-02    0.553E-02
DAV:  21    -0.340097644344E+03   -0.86807E-04   -0.11339E-03  2416   0.732E-02    0.548E-02
DAV:  22    -0.340097701069E+03   -0.56725E-04   -0.71725E-04  2136   0.599E-02    0.405E-02
DAV:  23    -0.340097741085E+03   -0.40016E-04   -0.43568E-04  1672   0.410E-02    0.254E-02
DAV:  24    -0.340097763114E+03   -0.22030E-04   -0.28242E-04  1392   0.339E-02    0.152E-02
DAV:  25    -0.340097779023E+03   -0.15909E-04   -0.18528E-04  1272   0.262E-02    0.687E-03
DAV:  26    -0.340097787947E+03   -0.89241E-05   -0.12134E-04  1120   0.259E-02    0.815E-03
DAV:  27    -0.340097794164E+03   -0.62170E-05   -0.78555E-05  1104   0.204E-02    0.686E-03
DAV:  28    -0.340097797228E+03   -0.30638E-05   -0.53505E-05  1104   0.182E-02
   1 F= -.34009780E+03 E0= -.34009780E+03  d E =-.211127E-12  mag=    14.0000
```

```
 spin component 1
 k-point     2 :      -0.5000    0.0000   -0.5000
  band No.  band energies     occupation
     83       1.5814      1.00000
     84       1.5908      1.00000
     85       1.5946      1.00000
     86       1.6059      1.00000
     87       1.6311      1.00000
     88       1.6493      1.00000
     89       5.1793      0.00000
     90       5.3697      0.00000
     91       5.6385      0.00000
     92       5.7812      0.00000
     93       5.8353      0.00000
     94       6.0014      0.00000
 spin component 1
 k-point     3 :       0.0000    0.0000    0.0000
  band No.  band energies     occupation
     83       1.5828      1.00000
     84       1.5894      1.00000
     85       1.6031      1.00000
     86       1.6087      1.00000
     87       1.6278      1.00000
     88       1.6466      1.00000
     89       4.5138      0.00000
     90       5.1913      0.00000
     91       5.5643      0.00000
     92       5.8014      0.00000
     93       5.8193      0.00000
     94       5.8692      0.00000
```
The first 14 valence levels, from the gap outwards: 1.6493 1.6311 1.6059 1.5946 1.5908 1.5814 1.5745 1.5666 1.5629 1.5585 1.5494 1.5450 1.5429 1.5352

In the supercell's zone the valence edge lies at (−0.5, 0, −0.5) in spin 1, and the conduction edge at Γ in spin 1. The gap at rest is 4.5138 − 1.6493 = 2.8645 eV, the energy is −340.0978 eV, and the root mean square force 0.030 eV/Å.

Vibrations mix levels that are closer than a phonon's energy, which here reaches 30 meV. So each edge is followed as the mean of a group of levels, cut off at the widest spacing that starts within 35 meV of the edge and ends beyond 35 meV. That is the mean of 2 levels within 0.018 eV for the valence edge, at 1.6402 eV, and one level for the conduction edge, at 4.5138 eV. Their separation at rest is 2.8736 eV, and its change is taken as the gap's shift.

#### Small supercell at 300 K

Pattern 1, forward: 29 cycles, energy −339.3318 eV, root mean square force 0.439 eV/Å.

```
 spin component 1
 k-point     2 :      -0.5000    0.0000   -0.5000
  band No.  band energies     occupation
     83       1.5723      1.00000
     84       1.5749      1.00000
     85       1.5859      1.00000
     86       1.5968      1.00000
     87       1.6112      1.00000
     88       1.6527      1.00000
     89       5.1229      0.00000
     90       5.4150      0.00000
     91       5.6481      0.00000
     92       5.6817      0.00000
     93       5.7730      0.00000
     94       6.0617      0.00000
 spin component 1
 k-point     3 :       0.0000    0.0000    0.0000
  band No.  band energies     occupation
     83       1.5738      1.00000
     84       1.5777      1.00000
     85       1.5839      1.00000
     86       1.6017      1.00000
     87       1.6171      1.00000
     88       1.6543      1.00000
     89       4.5209      0.00000
     90       5.2586      0.00000
     91       5.4488      0.00000
     92       5.6893      0.00000
     93       5.6990      0.00000
     94       5.9167      0.00000
```
The first 14 valence levels, from the gap outwards: 1.6527 1.6112 1.5968 1.5859 1.5749 1.5723 1.5626 1.5084 1.4775 1.4625 1.4570 1.4479 1.4442 1.4398

Pattern 1, reversed: 28 cycles, energy −339.3170 eV, root mean square force 0.377 eV/Å.

```
 spin component 1
 k-point     2 :      -0.5000    0.0000   -0.5000
  band No.  band energies     occupation
     83       1.6737      1.00000
     84       1.6799      1.00000
     85       1.6881      1.00000
     86       1.7099      1.00000
     87       1.7275      1.00000
     88       1.7516      1.00000
     89       4.8006      0.00000
     90       5.2856      0.00000
     91       5.6473      0.00000
     92       5.6785      0.00000
     93       5.8901      0.00000
     94       5.9409      0.00000
 spin component 1
 k-point     3 :       0.0000    0.0000    0.0000
  band No.  band energies     occupation
     83       1.6764      1.00000
     84       1.6845      1.00000
     85       1.6928      1.00000
     86       1.6991      1.00000
     87       1.7257      1.00000
     88       1.7559      1.00000
     89       4.1081      0.00000
     90       5.1098      0.00000
     91       5.5894      0.00000
     92       5.7565      0.00000
     93       5.8838      0.00000
     94       5.9068      0.00000
```
The first 14 valence levels, from the gap outwards: 1.7516 1.7275 1.7099 1.6881 1.6799 1.6737 1.6681 1.6587 1.6516 1.6467 1.6320 1.6282 1.6268 1.6229

Pattern 2, forward: 28 cycles, energy −339.2722 eV, root mean square force 0.446 eV/Å.

```
 spin component 1
 k-point     2 :      -0.5000    0.0000   -0.5000
  band No.  band energies     occupation
     83       1.6632      1.00000
     84       1.6677      1.00000
     85       1.6835      1.00000
     86       1.6921      1.00000
     87       1.7009      1.00000
     88       1.7363      1.00000
     89       4.9231      0.00000
     90       5.3217      0.00000
     91       5.5894      0.00000
     92       5.6858      0.00000
     93       5.7110      0.00000
     94       5.8530      0.00000
 spin component 1
 k-point     3 :       0.0000    0.0000    0.0000
  band No.  band energies     occupation
     83       1.6649      1.00000
     84       1.6674      1.00000
     85       1.6796      1.00000
     86       1.6922      1.00000
     87       1.7074      1.00000
     88       1.7346      1.00000
     89       4.4525      0.00000
     90       5.1196      0.00000
     91       5.4285      0.00000
     92       5.6490      0.00000
     93       5.6950      0.00000
     94       5.8772      0.00000
```
The first 14 valence levels, from the gap outwards: 1.7363 1.7009 1.6921 1.6835 1.6677 1.6632 1.6543 1.5714 1.5401 1.5362 1.5093 1.5019 1.4953 1.4867

Pattern 2, reversed: 27 cycles, energy −339.4237 eV, root mean square force 0.333 eV/Å.

```
 spin component 1
 k-point     2 :      -0.5000    0.0000   -0.5000
  band No.  band energies     occupation
     83       1.5842      1.00000
     84       1.5894      1.00000
     85       1.6042      1.00000
     86       1.6067      1.00000
     87       1.6263      1.00000
     88       1.6469      1.00000
     89       4.8906      0.00000
     90       5.4574      0.00000
     91       5.6756      0.00000
     92       5.8475      0.00000
     93       5.8960      0.00000
     94       6.0014      0.00000
 spin component 1
 k-point     3 :       0.0000    0.0000    0.0000
  band No.  band energies     occupation
     83       1.5863      1.00000
     84       1.5929      1.00000
     85       1.6014      1.00000
     86       1.6120      1.00000
     87       1.6372      1.00000
     88       1.6499      1.00000
     89       4.3027      0.00000
     90       5.1656      0.00000
     91       5.6338      0.00000
     92       5.8132      0.00000
     93       5.8773      0.00000
     94       5.9111      0.00000
```
The first 14 valence levels, from the gap outwards: 1.6469 1.6263 1.6067 1.6042 1.5894 1.5842 1.5810 1.5258 1.5043 1.4817 1.4681 1.4650 1.4608 1.4532

| Pattern | Separation, forward (eV) | Reversed (eV) | Their mean (eV) | Less that at rest (meV) | Valence edge's shift (meV) | Conduction edge's shift (meV) |
| --- | --- | --- | --- | --- | --- | --- |
| 1 | 2.8890 | 2.3686 | 2.6288 | −244.8 | +45.5 | −199.3 |
| 2 | 2.7339 | 2.6661 | 2.7000 | −173.6 | +37.4 | −136.2 |

The mean shift of the gap is −209.2 meV, with a standard error of 35.6 meV over the 2 patterns.

### Wider groups of levels

Displacements also make the edge's levels repel those a little further out. That narrows the gap in the real crystal too, but a supercell holds only a few of those levels, and one that happens to lie close can push far too hard. In a flat band the outermost level is also just that of the site which the displacements favour most. The mean of a wider group, cut off at the widest spacing between 0.15 and 0.35 eV from the edge, has none of these effects among its own levels, real or not, though it keeps those with deeper ones, and may take in other bands that move differently. Its difference from the edge's own shift is counted as an error. In the main supercell the wide groups have 28 and 1 of the valence and conduction levels, whose means lie 2.9344 eV apart at rest. In the small supercell the wide groups have 14 and 1 of the valence and conduction levels, whose means lie 2.9361 eV apart at rest.

| Supercell | T (K) | Pattern | Separation, forward (eV) | Reversed (eV) | Their mean less that at rest (meV) |
| --- | --- | --- | --- | --- | --- |
| Main | 0 | 1 | 2.9375 | 2.8946 | −18.4 |
| Main | 0 | 2 | 2.8661 | 2.9580 | −22.4 |
| Main | 0 | 3 | 2.9597 | 2.8675 | −20.8 |
| Main | 300 | 1 | 2.8622 | 2.7393 | −133.6 |
| Main | 300 | 2 | 2.7240 | 2.8888 | −128.0 |
| Main | 300 | 3 | 2.9187 | 2.7640 | −93.1 |
| Main | 600 | 1 | 2.7644 | 2.5036 | −300.4 |
| Main | 600 | 2 | 2.5581 | 2.8041 | −253.3 |
| Main | 600 | 3 | 2.8592 | 2.6514 | −179.1 |
| Small | 300 | 1 | 2.9928 | 2.4391 | −220.1 |
| Small | 300 | 2 | 2.8497 | 2.7600 | −131.2 |

### The amplitudes against DFT's forces

The displaced supercells also test the amplitudes. DFT's forces F do the work W = −F·u against the displacements u, which for harmonic motion is twice the energy E above rest. So 2E − W/2 is the quadratic part of DFT's energy, which should equal the potential's harmonic energy, and W/2 − E is the quartic part.

| T (K) | Pattern | Potential's harmonic energy (eV) | E, mean of the pair (eV) | W, mean of the pair (eV) | Quadratic part (eV) | Quartic part (eV) |
| --- | --- | --- | --- | --- | --- | --- |
| 0 | 1 | 0.339 | 0.337 | 0.676 | 0.335 | 0.001 |
| 0 | 2 | 0.339 | 0.317 | 0.637 | 0.316 | 0.001 |
| 0 | 3 | 0.339 | 0.340 | 0.684 | 0.338 | 0.002 |
| 300 | 1 | 1.392 | 1.553 | 3.189 | 1.512 | 0.041 |
| 300 | 2 | 1.392 | 1.451 | 3.007 | 1.399 | 0.052 |
| 300 | 3 | 1.392 | 1.525 | 3.217 | 1.441 | 0.084 |
| 600 | 1 | 2.732 | 3.138 | 6.583 | 2.984 | 0.154 |
| 600 | 2 | 2.732 | 2.960 | 6.347 | 2.747 | 0.213 |
| 600 | 3 | 2.732 | 3.168 | 7.038 | 2.818 | 0.351 |

The mean work over twice the potential's mean harmonic energy is r = 0.983 at 0 K, r = 1.127 at 300 K and r = 1.218 at 600 K. A ratio above 1, from either part, means that DFT's own amplitudes would be smaller. Their squares, and with them the shift, go as 1/√r at 0 K and nearer to 1/r when warm.

### Polar waves longer than the supercell

A periodic supercell holds no wave longer than itself, and so misses the long-range field of those longitudinal optical phonons, which binds a free electron and a free hole. That part is added by Fröhlich's model, to lowest order, over a sphere of wave vectors with the volume of the supercell's zone. Its radius is q = (6π²/1181)^(1/3) = 0.3688 Å⁻¹. A phonon of energy ħω and strength s moves an edge of mass m into the gap by s (e²k/π) [(n + 1) arctan(q/k) + (n/2) ln|(q − k)/(q + k)|], where k = √(2mω/ħ), n is its Bose occupation and e² = 14.400 eV Å. The second term, for absorption, works against the first, so this part need not grow on warming. Its singularity at q = k is rounded off over a tenth of k.

The phonons and strengths are the poles of the inverse of the direction-averaged permittivity, from this structure's Born charges, modes at Γ and electronic permittivity, ε∞ = 3.278. Those three are taken from the calculation of the permittivity and Born charges, by perturbation theory and finite displacements. The strengths add up to 0.1667, which is 1/ε∞ less the inverse of the static permittivity. The bands' curvatures are second differences of VASP's r²SCAN levels in the relaxed structure, at each edge and 0.05 Å⁻¹ to either side of it:

| Inverse mass (1/mₑ) | Along x | Along y | Along z |
| --- | --- | --- | --- |
| Holes | 0.010 | 0.021 | 0.000 |
| Electrons | 2.205 | 2.089 | 2.268 |

The masses are the inverses of these, and are capped at 50 electron masses. An inverse mass under 0.1 means that the level moves by under 1 meV over that step, or the wrong way, so it shows little more than that the band is flat there. The formula is averaged over 400 directions d, along each of which the inverse mass is the sum of d²/m over x, y and z. Those masses are from a run without a U that started from parallel spins, and the permittivity has its own calculation's spin order and U, so they need not be of the supercell's electronic state.

| Phonon (meV) | Strength s | Hole at 0 K (meV) | Electron at 0 K (meV) | Hole at 300 K (meV) | Electron at 300 K (meV) | Hole at 600 K (meV) | Electron at 600 K (meV) |
| --- | --- | --- | --- | --- | --- | --- | --- |
| 3.52 | 0.0025 | 2.5 | 0.4 | 9.0 | 2.7 | 15.9 | 5.2 |
| 3.76 | 0.0045 | 4.7 | 0.7 | 14.8 | 4.7 | 25.7 | 9.1 |
| 4.68 | 0.0005 | 0.6 | 0.1 | 1.2 | 0.5 | 1.8 | 1.0 |
| 4.89 | 0.0002 | 0.2 | 0.0 | 0.3 | 0.1 | 0.4 | 0.3 |
| 5.26 | 0.0009 | 1.1 | 0.2 | 1.5 | 0.8 | 2.0 | 1.6 |
| 5.61 | 0.0004 | 0.5 | 0.1 | 0.5 | 0.3 | 0.6 | 0.7 |
| 6.05 | 0.0003 | 0.4 | 0.1 | 0.3 | 0.3 | 0.2 | 0.5 |
| 6.12 | 0.0021 | 2.5 | 0.4 | 1.9 | 1.8 | 1.2 | 3.3 |
| 6.46 | 0.0005 | 0.6 | 0.1 | 0.3 | 0.4 | 0.0 | 0.8 |
| 6.64 | 0.0003 | 0.4 | 0.1 | 0.2 | 0.2 | −0.1 | 0.4 |
| 6.83 | 0.0053 | 6.5 | 1.0 | 2.1 | 4.3 | −2.9 | 8.1 |
| 7.40 | 0.0009 | 1.2 | 0.2 | 0.0 | 0.7 | −1.3 | 1.4 |
| 7.67 | 0.0018 | 2.3 | 0.4 | −0.3 | 1.4 | −3.2 | 2.6 |
| 8.28 | 0.0013 | 1.6 | 0.3 | −0.6 | 1.0 | −3.2 | 1.8 |
| 8.59 | 0.0002 | 0.3 | 0.1 | −0.1 | 0.2 | −0.7 | 0.3 |
| 8.89 | 0.0002 | 0.3 | 0.0 | −0.2 | 0.2 | −0.7 | 0.3 |
| 9.10 | 0.0001 | 0.2 | 0.0 | −0.1 | 0.1 | −0.5 | 0.2 |
| 9.24 | 0.0002 | 0.2 | 0.0 | −0.1 | 0.1 | −0.6 | 0.2 |
| 9.48 | 0.0006 | 0.8 | 0.1 | −0.6 | 0.4 | −2.2 | 0.7 |
| 9.82 | 0.0002 | 0.2 | 0.0 | −0.2 | 0.1 | −0.7 | 0.2 |
| 10.03 | 0.0010 | 1.3 | 0.2 | −1.1 | 0.7 | −4.0 | 1.3 |
| 10.26 | 0.0002 | 0.3 | 0.1 | −0.2 | 0.2 | −0.9 | 0.3 |
| 10.63 | 0.0024 | 3.2 | 0.6 | −2.5 | 1.6 | −9.5 | 2.9 |
| 11.00 | 0.0026 | 3.4 | 0.6 | −2.5 | 1.7 | −9.8 | 3.1 |
| 11.36 | 0.0010 | 1.3 | 0.2 | −0.8 | 0.7 | −3.5 | 1.2 |
| 11.96 | 0.0006 | 0.8 | 0.1 | −0.4 | 0.4 | −1.8 | 0.7 |
| 12.50 | 0.0021 | 2.9 | 0.5 | −0.9 | 1.4 | −5.7 | 2.4 |
| 12.94 | 0.0007 | 0.9 | 0.2 | −0.2 | 0.4 | −1.6 | 0.8 |
| 13.24 | 0.0033 | 4.6 | 0.9 | −0.6 | 2.1 | −7.3 | 3.7 |
| 13.53 | 0.0002 | 0.3 | 0.1 | 0.0 | 0.1 | −0.4 | 0.2 |
| 13.73 | 0.0001 | 0.2 | 0.0 | 0.0 | 0.1 | −0.2 | 0.1 |
| 13.94 | 0.0006 | 0.8 | 0.2 | 0.0 | 0.4 | −1.0 | 0.6 |
| 14.69 | 0.0091 | 12.8 | 2.6 | 2.0 | 5.6 | −12.3 | 9.7 |
| 14.85 | 0.0008 | 1.1 | 0.2 | 0.2 | 0.5 | −1.0 | 0.9 |
| 15.04 | 0.0052 | 7.3 | 1.5 | 1.5 | 3.2 | −6.1 | 5.5 |
| 15.65 | 0.0049 | 7.0 | 1.4 | 2.0 | 3.0 | −4.6 | 5.1 |
| 16.50 | 0.0158 | 22.5 | 4.7 | 8.8 | 9.4 | −10.0 | 16.0 |
| 17.15 | 0.0153 | 21.9 | 4.6 | 9.9 | 9.1 | −6.7 | 15.3 |
| 19.26 | 0.0029 | 4.2 | 0.9 | 2.5 | 1.7 | 0.1 | 2.7 |
| 20.43 | 0.0282 | 41.4 | 9.2 | 27.5 | 16.1 | 6.9 | 26.4 |
| 22.27 | 0.0017 | 2.5 | 0.6 | 1.9 | 1.0 | 0.8 | 1.6 |
| 22.57 | 0.0005 | 0.7 | 0.2 | 0.5 | 0.3 | 0.2 | 0.4 |
| 23.53 | 0.0067 | 10.0 | 2.3 | 7.8 | 3.8 | 4.2 | 6.0 |
| 25.18 | 0.0044 | 6.6 | 1.6 | 5.4 | 2.4 | 3.4 | 3.8 |
| 26.93 | 0.0012 | 1.8 | 0.4 | 1.5 | 0.6 | 1.0 | 1.0 |
| 27.37 | 0.0065 | 9.8 | 2.4 | 8.3 | 3.5 | 5.9 | 5.5 |
| 28.52 | 0.0036 | 5.5 | 1.4 | 4.8 | 2.0 | 3.5 | 3.0 |
| 29.41 | 0.0222 | 33.9 | 8.5 | 29.8 | 12.1 | 22.7 | 18.4 |
| Sum | 0.1667 | 235.6 | 50.4 | 135.2 | 104.5 | −5.8 | 177.3 |

Both edges move into the gap, so its shift is minus their sum. A band isn't parabolic over the whole sphere, so the sum is repeated with every mass halved and doubled, and the larger change is its error bar.

| T (K) | Shift of the gap (meV) | With the masses halved | Doubled | Error bar |
| --- | --- | --- | --- | --- |
| 0 | −286.0 | −246.2 | −323.1 | 39.8 |
| 300 | −239.7 | −240.1 | −277.8 | 38.0 |
| 600 | −171.5 | −207.7 | −230.6 | 59.1 |

Fröhlich's coupling constant, the sum of s e²k/2ħω averaged over directions, is 34.92 for holes and 3.37 for electrons with these masses. The carriers' calculation uses its own bands' thermally averaged masses and one effective phonon, so its constants differ.

### Thermal expansion

The supercells keep the static lattice. In the calculation of compression and biaxial strain, VASP's relaxations under pressure changed this polymorph's gap by dE/d ln V = 0.27 eV. The calculation of thermal expansion and heat capacity works to first order in the phonons' Grüneisen tensors, in the structure search's learned potential, which isn't PET-MAD. It gave the volume's expansion coefficient, in 10⁻⁶/K, as 54.8 at 100 K, 62.5 at 200 K, 64.3 at 300 K, 64.9 at 400 K and 65.4 at 600 K. That is joined by straight lines from zero at 0 K and integrated. This leaves out the expansion by zero-point motion, and takes the cell to swell in the shape in which it shrinks under pressure.

| T (K) | ΔV/V | Shift of the gap (meV) |
| --- | --- | --- |
| 300 | 0.01494 | 0.27 eV × 0.01494 = +4.1 |
| 600 | 0.03444 | 0.27 eV × 0.03444 = +9.4 |

### Error bars and the sum

The sampling error is the standard error over the patterns. The error from the choice of levels is the difference from the wide groups' mean shifts, of −20.5 meV at 0 K, −118.2 meV at 300 K and −244.3 meV at 600 K. The error from the size is the difference between the two supercells' wide groups at 300 K, |−118.2 − (−175.7)| = 57.4 meV, or that difference's standard error of 46.2 meV if it is more. It includes the smaller supercell's sampling noise and its coarser sum over the electrons' wave vectors, and tests no direction in which the two are equally long. At another temperature it is multiplied by the ratio of the wide groups' shifts, capped at 2. The error from the amplitudes is the shift times |1/√r − 1| at 0 K, and times |1/r − 1| above.

| T (K) | Sampling (meV) | Choice of levels (meV) | Supercell's size, by the wider groups (meV) | Amplitudes (meV) | In quadrature (meV) | DFT's restoring work over the harmonic one |
| --- | --- | --- | --- | --- | --- | --- |
| 0 | 5.6 | 43.6 | 10.0 | 0.6 | 45.1 | 0.98 |
| 300 | 14.1 | 93.4 | 57.4 | 23.8 | 113.1 | 1.13 |
| 600 | 35.7 | 144.8 | 114.9 | 69.7 | 200.7 | 1.22 |

The parts add up as follows, and their bars in quadrature.

| T (K) | In the supercell (meV) | By longer polar waves (meV) | By expansion (meV) | In all (meV) |
| --- | --- | --- | --- | --- |
| 0 | −64 ± 45 | −286 ± 40 | 0 | −350 ± 60 |
| 300 | −212 ± 113 | −240 ± 38 | +4 | −448 ± 119 |
| 600 | −389 ± 201 | −171 ± 59 | +9 | −551 ± 209 |

Between 300 and 600 K the slope is (−551 − (−448))/300 = −0.343 meV/K. The patterns' own slopes in the supercell are −0.746, −0.554 and −0.475 meV/K, with a standard error of 0.081. The errors from the levels, the size and the amplitudes change between those temperatures by 0.172, 0.191 and 0.153 meV/K, and all four in quadrature give ±0.310 meV/K.

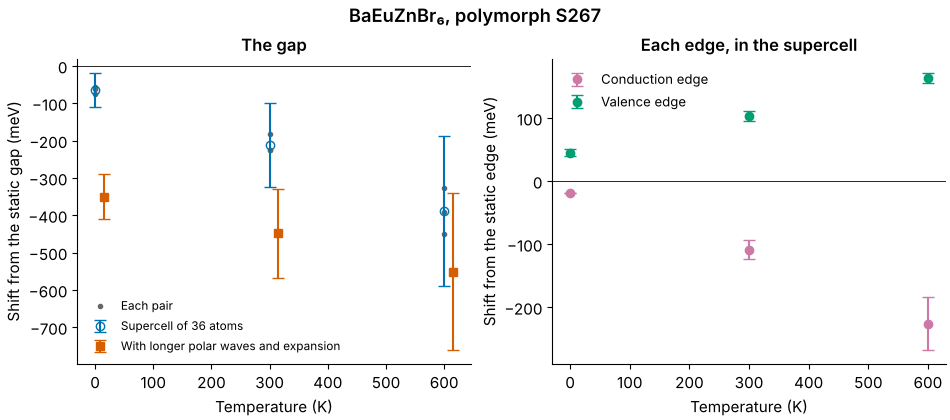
The gap's shift from its value with the atoms at rest, with its error bars (left), and each edge's shift in the main supercell, with its standard error (right). Points of one temperature are set a little apart.

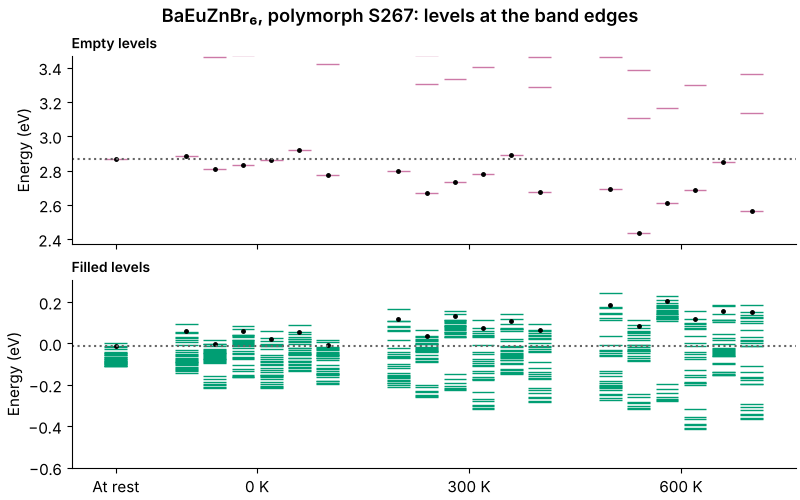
The levels at each band edge's wave vector in the main supercell, at rest and in each displaced arrangement that is used, measured from the highest filled level at rest. Black dots are the means that stand for the edges, and the dotted lines are those at rest.

### Limits

No bar covers the functional's error in the coupling, or the error of the expansion's part. Self-trapping, spin disorder and spin–orbit coupling are left out. Each edge is followed at one wave vector and in one spin, and another may pass it.

With spin–orbit coupling this polymorph's edges, and their masses, may not be those followed here, which no bar covers.

The valence edge lies among many close levels, so its outermost ones pick out whichever sites the displacements favour. Reversal doesn't cancel that, and it grows with the supercell. Its wider group moves by +1, +9 and +18 meV, which that edge's standard errors don't cover, and the error from the choice of levels is one-sided, towards a smaller shift.

The phonons are those of the potential's own structure, whose atoms lie up to 0.39 Å from DFT's.

Fröhlich's coupling constant is 34.9 for holes and 3.4 for electrons, from the masses at the very edges and summed over all polar phonons (thermally averaged masses and one effective phonon, as used for mobility, give other values). The longer polar waves are taken only to lowest order, which no bar covers.

The longer polar waves' part is for a free electron and a free hole, and would be smaller for a bound pair. Its bar is from halving and doubling the masses. They come from a run without a U that started from parallel spins, so this state's own may lie outside that range.

The expansion by zero-point motion is left out.

### Wall time and hardware

Phonons by finite displacements in PET-MAD, supercells of 36 and 18 atoms: 99 s of wall time on 16 virtual x86-64 CPUs (AMD EPYC), loading included

## Absorption with the atoms in motion, of BaEuZnBr6 in polymorph S267

Structure: S267 (P1), 18 atoms
Spins: parallel (Eu↑, Eu↑), held fully ordered at every temperature; U − J: Eu 5.3 eV, from the calculation of the Hubbard U

Displacing a supercell's atoms lets light drive transitions that the static crystal forbids, by momentum or by symmetry, and it shifts and smears the allowed ones. So the independent-particle spectrum of the main supercell of 36 atoms, from the calculation of the gap against temperature, is compared at rest and as displaced for 300 K. Each is VASP's, in r²SCAN+rVV10+U at the held density, on a 2×3×3 mesh of 9 distinct wave vectors, with Gaussians of 0.1 eV. It is used up to 5.50 eV, within which the empty bands cover every transition. The density comes from one wave vector and the mesh need not have the crystal's symmetry, so directions that should be alike can differ a little.

### At rest

The least gap on the mesh is 3.0126 eV. VASP printed these diagonal components:

```
  frequency dependent IMAGINARY DIELECTRIC FUNCTION (independent particle, no local field effects) density-density
     E(ev)      X         Y         Z
    2.500000    0.000000    0.000000    0.000000
    2.600000    0.000000    0.000000    0.000000
    2.700000    0.000000    0.000000    0.000000
    2.800000    0.000021    0.000034    0.000051
    2.900000    0.001087    0.001332    0.002101
    3.000000    0.009379    0.009675    0.015490
    3.100000    0.018687    0.019944    0.027500
    3.200000    0.045060    0.046008    0.051384
    3.300000    0.076497    0.078162    0.075717
    3.400000    0.084490    0.081341    0.079636
    3.500000    0.086662    0.081230    0.079551
    3.600000    0.090687    0.084784    0.086065
    3.700000    0.097312    0.090740    0.124001
    3.800000    0.120137    0.104604    0.157028
    3.900000    0.149761    0.140241    0.165546
    4.000000    0.264215    0.250116    0.235587
    4.100000    0.368888    0.372843    0.316774
    4.200000    0.376257    0.427743    0.366717
    4.300000    0.361493    0.388001    0.382783
    4.400000    0.330664    0.324007    0.386760
    4.500000    0.303001    0.329711    0.494327
    4.600000    0.358856    0.399863    0.585506
    4.700000    0.567056    0.605394    0.772692
    4.800000    0.776396    0.724848    0.802210
    4.900000    0.891671    0.820588    0.756427
    5.000000    0.917569    0.914469    0.855190
    5.100000    0.737884    0.861314    0.906549
    5.200000    0.920113    0.923749    0.945615
    5.300000    1.302505    1.215058    1.216218
    5.400000    1.353414    1.447560    1.591992
    5.500000    1.468105    1.541141    1.848813
```

### At 300 K, pattern 1, forward

The least gap on the mesh is 2.7716 eV. VASP printed these diagonal components:

```
  frequency dependent IMAGINARY DIELECTRIC FUNCTION (independent particle, no local field effects) density-density
     E(ev)      X         Y         Z
    2.500000    0.000000    0.000001    0.000000
    2.600000    0.000013    0.000111    0.000028
    2.700000    0.000391    0.001914    0.001042
    2.800000    0.002448    0.007549    0.006890
    2.900000    0.007413    0.013182    0.015073
    3.000000    0.019753    0.031338    0.035381
    3.100000    0.036036    0.052164    0.050430
    3.200000    0.058429    0.060543    0.059622
    3.300000    0.065717    0.071232    0.071196
    3.400000    0.061020    0.073795    0.071882
    3.500000    0.081401    0.084398    0.099818
    3.600000    0.108763    0.107554    0.128122
    3.700000    0.123145    0.116975    0.138956
    3.800000    0.167274    0.156076    0.187781
    3.900000    0.252401    0.239379    0.250400
    4.000000    0.300099    0.309929    0.271309
    4.100000    0.332031    0.352847    0.279875
    4.200000    0.372750    0.396493    0.355103
    4.300000    0.360237    0.379307    0.456233
    4.400000    0.374849    0.369657    0.523867
    4.500000    0.513150    0.463093    0.674341
    4.600000    0.695085    0.646067    0.765613
    4.700000    0.893906    0.780638    0.825575
    4.800000    0.925480    0.786031    0.741484
    4.900000    0.846245    0.666161    0.747747
    5.000000    0.840199    0.671271    0.939077
    5.100000    0.916321    0.785714    1.051844
    5.200000    1.095262    1.049646    1.195321
    5.300000    1.262674    1.351836    1.392305
    5.400000    1.307532    1.443976    1.610743
    5.500000    1.520415    1.619482    1.781198
```

### At 300 K, pattern 1, reversed

The least gap on the mesh is 2.7317 eV. VASP printed these diagonal components:

```
  frequency dependent IMAGINARY DIELECTRIC FUNCTION (independent particle, no local field effects) density-density
     E(ev)      X         Y         Z
    2.500000    0.000003    0.000011    0.000010
    2.600000    0.000248    0.000558    0.000671
    2.700000    0.004357    0.004938    0.008474
    2.800000    0.023706    0.014715    0.027589
    2.900000    0.070824    0.036402    0.055331
    3.000000    0.119821    0.053806    0.070281
    3.100000    0.076969    0.038202    0.042067
    3.200000    0.035523    0.032309    0.032996
    3.300000    0.050674    0.049696    0.056195
    3.400000    0.062359    0.062221    0.073741
    3.500000    0.069009    0.072861    0.101338
    3.600000    0.069755    0.077262    0.108170
    3.700000    0.074744    0.078230    0.095777
    3.800000    0.134534    0.132557    0.131422
    3.900000    0.200232    0.195948    0.181441
    4.000000    0.262293    0.252958    0.279307
    4.100000    0.306635    0.310640    0.414237
    4.200000    0.353150    0.412256    0.482748
    4.300000    0.444716    0.535949    0.583199
    4.400000    0.561071    0.601096    0.633963
    4.500000    0.695631    0.699913    0.645188
    4.600000    0.800982    0.812323    0.748295
    4.700000    0.866109    1.020557    0.854193
    4.800000    0.896463    1.046426    0.996200
    4.900000    1.017419    1.086782    1.187868
    5.000000    1.194302    1.268994    1.254751
    5.100000    1.405331    1.487248    1.374607
    5.200000    1.764802    1.735659    1.458229
    5.300000    1.963489    1.885716    1.575413
    5.400000    2.001896    1.963506    1.772323
    5.500000    2.135397    2.147528    1.965118
```

### At 300 K, pattern 2, forward

The least gap on the mesh is 2.6996 eV. VASP printed these diagonal components:

```
  frequency dependent IMAGINARY DIELECTRIC FUNCTION (independent particle, no local field effects) density-density
     E(ev)      X         Y         Z
    2.500000    0.000018    0.000069    0.000038
    2.600000    0.001027    0.002181    0.001800
    2.700000    0.010752    0.014244    0.016164
    2.800000    0.035649    0.038133    0.043093
    2.900000    0.073585    0.070076    0.068908
    3.000000    0.076630    0.062670    0.062961
    3.100000    0.032408    0.021890    0.030440
    3.200000    0.028618    0.015834    0.040017
    3.300000    0.051235    0.035565    0.073732
    3.400000    0.065081    0.050731    0.089855
    3.500000    0.108008    0.079385    0.142084
    3.600000    0.140884    0.110542    0.171938
    3.700000    0.131335    0.109380    0.139737
    3.800000    0.184031    0.141278    0.163398
    3.900000    0.259382    0.234381    0.240783
    4.000000    0.322416    0.342243    0.364961
    4.100000    0.349420    0.387693    0.425747
    4.200000    0.359378    0.380652    0.413873
    4.300000    0.384570    0.395796    0.396068
    4.400000    0.432514    0.498030    0.437313
    4.500000    0.554656    0.651339    0.635623
    4.600000    0.708093    0.720136    0.927341
    4.700000    0.847952    0.845110    1.073669
    4.800000    1.003067    0.935919    0.984741
    4.900000    1.089900    1.020124    1.125029
    5.000000    1.196522    1.101636    1.215587
    5.100000    1.199341    1.180439    1.233457
    5.200000    1.304625    1.391391    1.337650
    5.300000    1.615832    1.667429    1.616656
    5.400000    1.810615    1.868250    1.853352
    5.500000    2.019593    1.995119    2.140703
```

### At 300 K, pattern 2, reversed

The least gap on the mesh is 2.8009 eV. VASP printed these diagonal components:

```
  frequency dependent IMAGINARY DIELECTRIC FUNCTION (independent particle, no local field effects) density-density
     E(ev)      X         Y         Z
    2.500000    0.000000    0.000000    0.000000
    2.600000    0.000026    0.000013    0.000018
    2.700000    0.000917    0.000455    0.000700
    2.800000    0.006538    0.003831    0.005271
    2.900000    0.016874    0.018026    0.014677
    3.000000    0.040865    0.046527    0.033512
    3.100000    0.056619    0.087144    0.054065
    3.200000    0.049540    0.094651    0.055851
    3.300000    0.039204    0.050003    0.042292
    3.400000    0.033774    0.036643    0.041576
    3.500000    0.040527    0.051029    0.047510
    3.600000    0.061497    0.074103    0.067315
    3.700000    0.095941    0.101349    0.098765
    3.800000    0.140175    0.158956    0.147484
    3.900000    0.208146    0.239535    0.209309
    4.000000    0.278719    0.295956    0.272788
    4.100000    0.323928    0.347460    0.337051
    4.200000    0.369350    0.379910    0.377316
    4.300000    0.435589    0.423664    0.471527
    4.400000    0.479176    0.482633    0.618609
    4.500000    0.480349    0.534356    0.634746
    4.600000    0.531563    0.553447    0.672422
    4.700000    0.670101    0.629138    0.753398
    4.800000    0.762127    0.696229    0.751365
    4.900000    0.798696    0.802325    0.841985
    5.000000    0.891694    0.986585    0.892912
    5.100000    1.012037    1.259402    0.977225
    5.200000    1.271354    1.272377    1.319618
    5.300000    1.502072    1.286894    1.627063
    5.400000    1.807962    1.640291    1.874941
    5.500000    1.944041    1.939211    2.082702
```

### The onset and the weight

VASP's data file has the same curves more finely. Averaged over the three directions, over steps of 0.02 eV, and over each pair of arrangements, they are:

```
E (eV), at rest, pattern 1, pattern 2
2.54 0.0000 0.0000 0.0001
2.56 0.0000 0.0001 0.0002
2.58 0.0000 0.0001 0.0005
2.60 0.0000 0.0003 0.0008
2.62 0.0000 0.0005 0.0015
2.64 0.0000 0.0009 0.0024
2.66 0.0000 0.0015 0.0036
2.68 0.0000 0.0024 0.0052
2.70 0.0000 0.0035 0.0072
2.72 0.0000 0.0050 0.0096
2.74 0.0000 0.0068 0.0122
2.76 0.0000 0.0089 0.0152
2.78 0.0000 0.0112 0.0185
2.80 0.0000 0.0138 0.0221
2.82 0.0001 0.0168 0.0261
2.84 0.0002 0.0201 0.0303
2.86 0.0004 0.0239 0.0348
2.88 0.0008 0.0282 0.0393
2.90 0.0015 0.0331 0.0437
2.92 0.0026 0.0383 0.0476
2.94 0.0042 0.0435 0.0507
2.96 0.0063 0.0483 0.0529
2.98 0.0088 0.0523 0.0539
3.00 0.0115 0.0550 0.0538
3.02 0.0142 0.0561 0.0528
3.04 0.0167 0.0558 0.0513
3.06 0.0187 0.0543 0.0497
3.08 0.0204 0.0519 0.0482
3.10 0.0221 0.0493 0.0471
3.12 0.0244 0.0470 0.0465
3.14 0.0279 0.0454 0.0464
3.16 0.0330 0.0448 0.0465
3.18 0.0397 0.0452 0.0469
3.20 0.0475 0.0466 0.0474
3.22 0.0556 0.0489 0.0479
3.24 0.0632 0.0517 0.0482
3.26 0.0694 0.0549 0.0485
3.28 0.0739 0.0580 0.0486
3.30 0.0767 0.0607 0.0487
3.32 0.0784 0.0629 0.0488
3.34 0.0794 0.0645 0.0492
3.36 0.0802 0.0656 0.0498
3.38 0.0810 0.0665 0.0510
3.40 0.0818 0.0675 0.0530
3.42 0.0824 0.0692 0.0559
3.44 0.0827 0.0717 0.0600
3.46 0.0827 0.0753 0.0652
3.48 0.0826 0.0798 0.0713
3.50 0.0825 0.0848 0.0781
3.52 0.0827 0.0898 0.0850
3.54 0.0833 0.0941 0.0915
3.56 0.0842 0.0973 0.0970
3.58 0.0855 0.0992 0.1013
3.60 0.0872 0.0999 0.1043
3.62 0.0893 0.0999 0.1061
3.64 0.0919 0.0997 0.1072
3.66 0.0953 0.1000 0.1083
3.68 0.0993 0.1015 0.1099
3.70 0.1040 0.1048 0.1129
3.72 0.1092 0.1101 0.1176
3.74 0.1146 0.1176 0.1244
3.76 0.1195 0.1273 0.1332
3.78 0.1237 0.1388 0.1438
3.80 0.1272 0.1517 0.1560
3.82 0.1301 0.1653 0.1693
3.84 0.1330 0.1792 0.1837
3.86 0.1369 0.1931 0.1990
3.88 0.1429 0.2067 0.2151
3.90 0.1521 0.2199 0.2320
3.92 0.1652 0.2327 0.2493
3.94 0.1822 0.2451 0.2665
3.96 0.2028 0.2569 0.2832
3.98 0.2258 0.2683 0.2987
4.00 0.2500 0.2793 0.3128
4.02 0.2740 0.2900 0.3253
4.04 0.2969 0.3006 0.3363
4.06 0.3180 0.3111 0.3461
4.08 0.3367 0.3218 0.3547
4.10 0.3526 0.3327 0.3618
4.12 0.3657 0.3441 0.3674
4.14 0.3757 0.3559 0.3716
4.16 0.3828 0.3685 0.3747
4.18 0.3875 0.3817 0.3773
4.20 0.3901 0.3954 0.3801
4.22 0.3912 0.4094 0.3841
4.24 0.3907 0.4233 0.3897
4.26 0.3885 0.4366 0.3973
4.28 0.3840 0.4488 0.4068
4.30 0.3773 0.4599 0.4180
4.32 0.3690 0.4698 0.4306
4.34 0.3603 0.4789 0.4445
4.36 0.3529 0.4882 0.4594
4.38 0.3483 0.4985 0.4750
4.40 0.3474 0.5109 0.4914
4.42 0.3501 0.5264 0.5085
4.44 0.3554 0.5451 0.5262
4.46 0.3622 0.5668 0.5444
4.48 0.3690 0.5905 0.5630
4.50 0.3757 0.6152 0.5818
4.52 0.3827 0.6402 0.6010
4.54 0.3916 0.6651 0.6206
4.56 0.4043 0.6905 0.6410
4.58 0.4229 0.7169 0.6625
4.60 0.4486 0.7448 0.6856
4.62 0.4814 0.7741 0.7100
4.64 0.5204 0.8035 0.7352
4.66 0.5631 0.8311 0.7601
4.68 0.6066 0.8548 0.7831
4.70 0.6481 0.8731 0.8030
4.72 0.6849 0.8855 0.8188
4.74 0.7155 0.8926 0.8306
4.76 0.7390 0.8960 0.8394
4.78 0.7559 0.8975 0.8471
4.80 0.7676 0.8987 0.8557
4.82 0.7762 0.9007 0.8672
4.84 0.7841 0.9040 0.8825
4.86 0.7938 0.9089 0.9016
4.88 0.8066 0.9159 0.9233
4.90 0.8231 0.9256 0.9463
4.92 0.8420 0.9388 0.9692
4.94 0.8614 0.9561 0.9910
4.96 0.8784 0.9773 1.0113
4.98 0.8903 1.0018 1.0300
5.00 0.8952 1.0282 1.0475
5.02 0.8922 1.0553 1.0643
5.04 0.8819 1.0826 1.0813
5.06 0.8665 1.1102 1.0995
5.08 0.8497 1.1390 1.1201
5.10 0.8357 1.1704 1.1439
5.12 0.8290 1.2057 1.1715
5.14 0.8335 1.2453 1.2030
5.16 0.8516 1.2891 1.2379
5.18 0.8843 1.3357 1.2758
5.20 0.9305 1.3831 1.3163
5.22 0.9877 1.4291 1.3594
5.24 1.0519 1.4718 1.4048
5.26 1.1186 1.5100 1.4525
5.28 1.1837 1.5432 1.5020
5.30 1.2442 1.5717 1.5527
5.32 1.2988 1.5964 1.6041
5.34 1.3471 1.6186 1.6558
5.36 1.3902 1.6396 1.7075
5.38 1.4289 1.6607 1.7588
5.40 1.4641 1.6835 1.8091
5.42 1.4965 1.7094 1.8576
5.44 1.5268 1.7395 1.9034
5.46 1.5561 1.7749 1.9459
5.48 1.5861 1.8158 1.9848
```

Each is summed from zero, a row standing for 0.01 eV on either side, and the table gives the photon energy by which the area reaches each value. Areas are used since the mesh leaves spikes in the curve itself.

| Area under ε₂ from zero (eV) | Reached at rest by (eV) | At 300 K, pattern 1 (eV) | At 300 K, pattern 2 (eV) | Shift (meV) |
| --- | --- | --- | --- | --- |
| 0.01 | 3.273 | 3.041 | 2.998 | −254 ± 21 |
| 0.03 | 3.521 | 3.406 | 3.407 | −114 ± 1 |
| 0.1 | 4.034 | 3.953 | 3.946 | −84 ± 3 |
| 0.3 | 4.577 | 4.455 | 4.455 | −122 ± 1 |
| 1 | 5.386 | 5.207 | 5.224 | −171 ± 9 |

The area in each window, in eV, shows how the motion changes the absorption there.

| Window (eV) | At rest | At 300 K |
| --- | --- | --- |
| 2.5 to 3.0 | 0.0006 | 0.0089 ± 0.0012 |
| 3.0 to 3.5 | 0.0276 | 0.0276 ± 0.0017 |
| 3.5 to 4.0 | 0.0627 | 0.0777 ± 0.0021 |
| 4.0 to 4.5 | 0.1788 | 0.2118 ± 0.0022 |
| 4.5 to 5.0 | 0.3325 | 0.4185 ± 0.0078 |

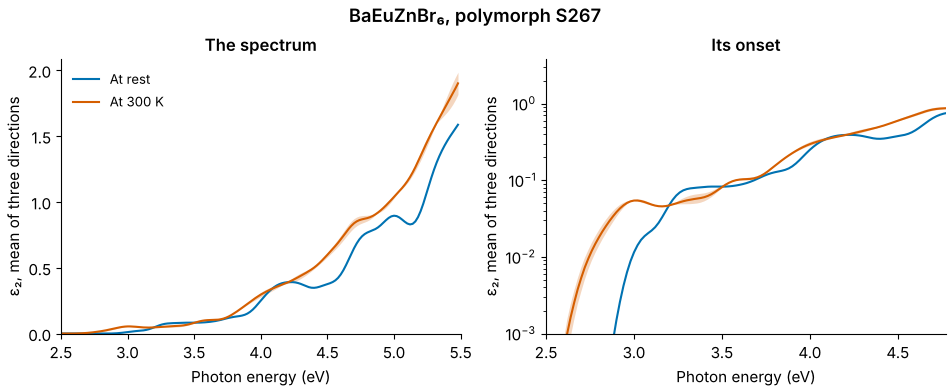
The imaginary part of the permittivity in a supercell of 36 atoms, at rest and displaced as at 300 K, on a linear and a logarithmic scale. The shading spans the two pairs of arrangements. Both curves have the same Gaussian smearing of 0.1 eV.

### Limits

The mesh's least gap at rest is 3.01 eV, against 2.87 eV at the wave vectors where the gap's shift is followed. A mesh this coarse can leave false peaks in either curve, and no finer one was tried.

The smallest areas can follow the smearing's tail and each arrangement's outermost levels, whose least gaps on the mesh are 2.77, 2.73, 2.70 and 2.80 eV. Those depend on the supercell's size, so these shifts aren't the gap's.

Electrons and holes don't interact, the gap is that of r²SCAN+rVV10+U, and spin–orbit coupling, thermal expansion and polar waves longer than the supercell are left out.

The bars are half the difference between two pairs of arrangements, and at least one in the last digit. They cover sampling alone, and two pairs can agree by chance.

The displacements are those of PET-MAD's harmonic phonons, and DFT's restoring work on them is 1.13 times the harmonic one.

### Wall time and hardware


## Molecular dynamics of BaEuZnBr6, polymorph S267

Classical molecular dynamics in a learned interatomic potential, by velocity Verlet with stochastic rescaling of the velocities and of the cell, which sample the constant-temperature, constant-pressure ensemble. It asks whether the structure survives heat, where it melts, and how its atoms move. The nuclei are classical, which overstates the heat capacity and the expansion of light or stiffly bound atoms near room temperature, and understates their motion. The potential has no explicit electrons or spins. The runs last tens of picoseconds in small boxes, so surviving them shows that nothing happens quickly, and says nothing of slow decomposition.

### The box

Relaxed again in the learned potential, the cell has 18 atoms, with a = 7.526, b = 7.571 and c = 10.832 Å, α = 79.1°, β = 76.6° and γ = 89.1°. Its volume is 32.736 Å³ per atom, 0.2% less than in r²SCAN+rVV10. This is the smallest cell with its shortest edges, and all directions below refer to it.

| Atom | Element | x | y | z |
| --- | --- | --- | --- | --- |
| 1 | Zn | 0.2062 | 0.2657 | 0.0735 |
| 2 | Zn | 0.8293 | 0.7339 | 0.9292 |
| 3 | Br | 0.2730 | 0.3201 | 0.8385 |
| 4 | Br | 0.7559 | 0.6728 | 0.1606 |
| 5 | Br | 0.7550 | 0.4452 | 0.5204 |
| 6 | Br | 0.2535 | 0.5482 | 0.5199 |
| 7 | Br | 0.8982 | 0.1537 | 0.1410 |
| 8 | Br | 0.1364 | 0.8526 | 0.8379 |
| 9 | Br | 0.6542 | 0.9416 | 0.4730 |
| 10 | Br | 0.1549 | 0.0750 | 0.4769 |
| 11 | Br | 0.6522 | 0.9585 | 0.8228 |
| 12 | Br | 0.3996 | 0.0354 | 0.1476 |
| 13 | Br | 0.7323 | 0.4638 | 0.8698 |
| 14 | Br | 0.2799 | 0.5373 | 0.1379 |
| 15 | Ba | 0.0290 | 0.7930 | 0.3263 |
| 16 | Ba | 0.5257 | 0.3045 | 0.3259 |
| 17 | Eu | 0.9820 | 0.2306 | 0.7008 |
| 18 | Eu | 0.4828 | 0.6681 | 0.6978 |

It was repeated 3×2×2 times, which gives 216 atoms and a box 14.9 Å wide at its narrowest. The time step was 3 fs, set by the lightest atom.

### Heating until it flows

Three independent runs began at 100 K and were heated at 20 K/ps at zero pressure, with the cell free to change size and shape. The first run's table has every element. Each row is a mean over 2 ps. An element's order is the projection of its 20 strongest Bragg amplitudes on those of the crystal at rest, Re Σ F(hkl) F₀(hkl)* / Σ |F₀(hkl)|². Vibration lowers it gently, and melting takes it to 0. Its move is the mean squared shift, in Å², of its atoms' mean positions since two rows before. The order counts as lost from where its mean over the atoms stays under 0.25, which sliding layers or turning groups can bring about too. The box flows from where every element's move stays over 1.5 Å².

| T (K) | Enthalpy (meV/atom) | V (Å³/atom) | Zn order | Br order | Ba order | Eu order | Mean order | Zn move | Br move | Ba move | Eu move |
| --- | --- | --- | --- | --- | --- | --- | --- | --- | --- | --- | --- |
| 120 | 0.0 | 32.944 | 0.99 | 0.96 | 0.99 | 0.99 | 0.97 | 0.00 | 0.00 | 0.00 | 0.00 |
| 160 | 8.8 | 32.800 | 0.98 | 0.95 | 0.99 | 0.99 | 0.96 | 0.00 | 0.00 | 0.00 | 0.00 |
| 199 | 21.2 | 33.000 | 0.98 | 0.93 | 0.99 | 0.99 | 0.95 | 0.00 | 0.00 | 0.00 | 0.00 |
| 239 | 32.3 | 33.191 | 0.98 | 0.92 | 0.98 | 0.98 | 0.94 | 0.00 | 0.00 | 0.00 | 0.00 |
| 279 | 40.1 | 33.232 | 0.97 | 0.92 | 0.98 | 0.98 | 0.94 | 0.00 | 0.00 | 0.00 | 0.00 |
| 319 | 50.8 | 33.334 | 0.97 | 0.91 | 0.98 | 0.98 | 0.93 | 0.00 | 0.00 | 0.00 | 0.00 |
| 358 | 62.3 | 33.340 | 0.96 | 0.89 | 0.98 | 0.98 | 0.92 | 0.00 | 0.01 | 0.00 | 0.00 |
| 398 | 69.5 | 33.292 | 0.96 | 0.88 | 0.98 | 0.97 | 0.91 | 0.00 | 0.01 | 0.00 | 0.01 |
| 438 | 86.0 | 33.725 | 0.95 | 0.79 | 0.96 | 0.95 | 0.85 | 0.04 | 0.08 | 0.04 | 0.08 |
| 478 | 98.0 | 34.005 | 0.94 | 0.80 | 0.96 | 0.95 | 0.85 | 0.01 | 0.02 | 0.01 | 0.02 |
| 518 | 103.7 | 33.865 | 0.94 | 0.79 | 0.96 | 0.95 | 0.84 | 0.06 | 0.11 | 0.07 | 0.08 |
| 557 | 112.5 | 33.970 | 0.94 | 0.81 | 0.96 | 0.95 | 0.86 | 0.01 | 0.02 | 0.01 | 0.02 |
| 597 | 130.2 | 34.295 | 0.93 | 0.78 | 0.95 | 0.94 | 0.83 | 0.03 | 0.08 | 0.05 | 0.05 |
| 637 | 153.5 | 34.761 | 0.91 | 0.76 | 0.94 | 0.92 | 0.81 | 0.02 | 0.03 | 0.01 | 0.05 |
| 677 | 159.3 | 34.371 | 0.91 | 0.75 | 0.93 | 0.91 | 0.80 | 0.02 | 0.05 | 0.03 | 0.03 |
| 716 | 165.6 | 34.466 | 0.89 | 0.69 | 0.93 | 0.90 | 0.77 | 0.06 | 0.08 | 0.04 | 0.09 |
| 756 | 172.8 | 34.034 | 0.89 | 0.71 | 0.93 | 0.90 | 0.77 | 0.03 | 0.06 | 0.04 | 0.05 |
| 796 | 193.2 | 34.318 | 0.88 | 0.64 | 0.90 | 0.91 | 0.72 | 0.04 | 0.09 | 0.07 | 0.10 |
| 836 | 199.3 | 34.810 | 0.86 | 0.65 | 0.91 | 0.89 | 0.73 | 0.06 | 0.08 | 0.05 | 0.06 |
| 876 | 213.5 | 34.767 | 0.86 | 0.64 | 0.91 | 0.88 | 0.72 | 0.13 | 0.17 | 0.13 | 0.12 |
| 915 | 209.2 | 34.860 | 0.88 | 0.64 | 0.91 | 0.89 | 0.73 | 0.05 | 0.06 | 0.04 | 0.05 |
| 955 | 235.7 | 35.551 | 0.86 | 0.62 | 0.90 | 0.87 | 0.70 | 0.07 | 0.11 | 0.05 | 0.09 |
| 995 | 244.6 | 35.263 | 0.86 | 0.62 | 0.90 | 0.89 | 0.71 | 0.03 | 0.07 | 0.03 | 0.05 |
| 1035 | 254.3 | 35.252 | 0.86 | 0.62 | 0.88 | 0.87 | 0.70 | 0.05 | 0.11 | 0.10 | 0.09 |
| 1074 | 264.5 | 35.008 | 0.83 | 0.61 | 0.90 | 0.85 | 0.69 | 0.06 | 0.09 | 0.06 | 0.08 |
| 1114 | 285.3 | 35.248 | 0.79 | 0.58 | 0.88 | 0.84 | 0.66 | 0.11 | 0.17 | 0.11 | 0.15 |
| 1154 | 299.8 | 35.512 | 0.80 | 0.51 | 0.84 | 0.84 | 0.61 | 0.08 | 0.24 | 0.08 | 0.12 |
| 1194 | 306.8 | 36.138 | 0.79 | 0.47 | 0.81 | 0.82 | 0.58 | 0.16 | 0.41 | 0.17 | 0.24 |
| 1234 | 336.8 | 36.421 | 0.78 | 0.46 | 0.82 | 0.81 | 0.58 | 0.15 | 0.97 | 0.15 | 0.17 |
| 1273 | 364.2 | 36.899 | 0.62 | 0.33 | 0.72 | 0.68 | 0.44 | 0.61 | 2.48 | 0.47 | 0.81 |
| 1313 | 380.6 | 37.374 | 0.59 | 0.27 | 0.68 | 0.65 | 0.39 | 0.65 | 2.57 | 0.60 | 1.25 |
| 1353 | 415.8 | 38.431 | 0.35 | 0.10 | 0.42 | 0.35 | 0.19 | 2.51 | 3.39 | 2.44 | 3.32 |
| 1393 | 439.0 | 39.736 | 0.16 | 0.01 | 0.23 | 0.12 | 0.06 | 5.48 | 5.76 | 3.66 | 7.18 |
| 1433 | 465.0 | 40.317 | 0.04 | 0.03 | 0.09 | 0.12 | 0.05 | 11.33 | 8.67 | 6.82 | 8.32 |
| 1472 | 476.0 | 41.030 | 0.05 | 0.02 | 0.08 | 0.10 | 0.04 | 12.30 | 8.67 | 6.98 | 9.16 |
| 1512 | 493.3 | 41.482 | 0.02 | 0.00 | 0.07 | 0.07 | 0.01 | 15.16 | 10.59 | 10.11 | 8.89 |
| 1552 | 496.0 | 41.973 | 0.01 | -0.01 | 0.06 | -0.01 | 0.00 | 15.17 | 14.15 | 12.51 | 11.10 |

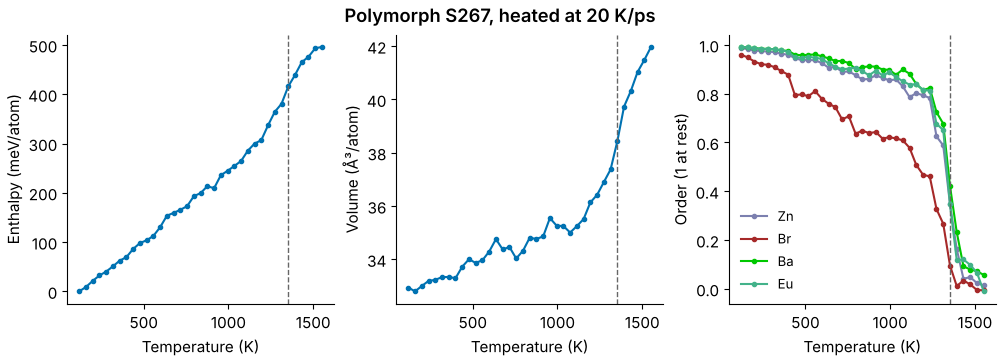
The enthalpy (from the first point), volume and each element's order as polymorph S267 is heated at 20 K/ps in the learned potential. The dashed line, at 1353 K, is where the order's mean over the atoms falls under 0.25 for good.

Heated at 20 K/ps, the crystal lost its order at about 1353 K and flowed from there. A perfect crystal with no surface superheats at this rate, so it would melt below where it flowed.

Another run, with the order's mean over the atoms, and the least move among the elements:

| T (K) | Enthalpy (meV/atom) | V (Å³/atom) | Mean order | Move |
| --- | --- | --- | --- | --- |
| 120 | 0.0 | 32.901 | 0.97 | 0.00 |
| 160 | 8.0 | 33.013 | 0.97 | 0.00 |
| 199 | 19.5 | 33.030 | 0.95 | 0.00 |
| 239 | 28.8 | 33.040 | 0.94 | 0.00 |
| 279 | 39.8 | 33.020 | 0.92 | 0.00 |
| 319 | 51.9 | 33.449 | 0.91 | 0.00 |
| 358 | 65.5 | 33.376 | 0.87 | 0.01 |
| 398 | 73.1 | 33.429 | 0.85 | 0.03 |
| 438 | 83.5 | 33.323 | 0.83 | 0.01 |
| 478 | 92.6 | 33.425 | 0.82 | 0.09 |
| 518 | 101.9 | 33.713 | 0.83 | 0.01 |
| 557 | 117.7 | 33.772 | 0.81 | 0.06 |
| 597 | 129.4 | 34.124 | 0.80 | 0.01 |
| 637 | 139.9 | 34.116 | 0.79 | 0.01 |
| 677 | 152.0 | 34.077 | 0.76 | 0.01 |
| 716 | 151.3 | 34.146 | 0.75 | 0.02 |
| 756 | 163.0 | 34.185 | 0.76 | 0.02 |
| 796 | 182.7 | 34.461 | 0.73 | 0.04 |
| 836 | 198.2 | 34.734 | 0.72 | 0.03 |
| 876 | 209.2 | 34.868 | 0.71 | 0.03 |
| 915 | 227.9 | 35.318 | 0.69 | 0.04 |
| 955 | 232.2 | 35.447 | 0.67 | 0.07 |
| 995 | 234.6 | 35.553 | 0.68 | 0.07 |
| 1035 | 270.0 | 35.498 | 0.65 | 0.08 |
| 1074 | 277.4 | 35.280 | 0.63 | 0.10 |
| 1114 | 279.4 | 35.285 | 0.65 | 0.10 |
| 1154 | 310.6 | 35.744 | 0.59 | 0.24 |
| 1194 | 351.4 | 36.676 | 0.45 | 0.44 |
| 1234 | 373.1 | 37.328 | 0.36 | 0.68 |
| 1273 | 386.4 | 37.742 | 0.22 | 1.59 |
| 1313 | 417.9 | 39.331 | 0.05 | 3.91 |
| 1353 | 457.2 | 40.627 | 0.05 | 6.20 |
| 1393 | 467.6 | 41.041 | 0.04 | 7.48 |
| 1433 | 485.8 | 42.162 | 0.00 | 8.04 |
| 1472 | 495.8 | 42.361 | 0.01 | 6.90 |

Another run, with the order's mean over the atoms, and the least move among the elements:

| T (K) | Enthalpy (meV/atom) | V (Å³/atom) | Mean order | Move |
| --- | --- | --- | --- | --- |
| 120 | 0.0 | 32.907 | 0.97 | 0.00 |
| 160 | 8.9 | 33.038 | 0.96 | 0.00 |
| 199 | 20.3 | 33.178 | 0.95 | 0.00 |
| 239 | 32.1 | 33.222 | 0.93 | 0.00 |
| 279 | 42.4 | 33.217 | 0.91 | 0.00 |
| 319 | 54.1 | 33.241 | 0.89 | 0.01 |
| 358 | 64.1 | 33.430 | 0.88 | 0.01 |
| 398 | 73.5 | 33.625 | 0.85 | 0.01 |
| 438 | 82.6 | 33.538 | 0.86 | 0.01 |
| 478 | 101.2 | 33.671 | 0.83 | 0.02 |
| 518 | 108.5 | 33.962 | 0.83 | 0.01 |
| 557 | 117.8 | 34.032 | 0.81 | 0.04 |
| 597 | 134.5 | 33.660 | 0.82 | 0.01 |
| 637 | 146.6 | 34.195 | 0.82 | 0.04 |
| 677 | 149.3 | 34.070 | 0.81 | 0.01 |
| 716 | 165.9 | 34.295 | 0.79 | 0.04 |
| 756 | 180.7 | 34.162 | 0.79 | 0.02 |
| 796 | 191.9 | 34.829 | 0.77 | 0.03 |
| 836 | 196.0 | 35.083 | 0.76 | 0.04 |
| 876 | 210.7 | 34.871 | 0.73 | 0.04 |
| 915 | 231.6 | 35.252 | 0.71 | 0.03 |
| 955 | 255.5 | 35.660 | 0.68 | 0.04 |
| 995 | 256.5 | 35.361 | 0.66 | 0.12 |
| 1035 | 270.4 | 35.846 | 0.64 | 0.06 |
| 1074 | 286.3 | 36.233 | 0.68 | 0.11 |
| 1114 | 320.1 | 36.481 | 0.62 | 0.16 |
| 1154 | 326.7 | 36.807 | 0.57 | 0.17 |
| 1194 | 336.8 | 36.777 | 0.51 | 0.40 |
| 1234 | 374.3 | 37.250 | 0.32 | 0.84 |
| 1273 | 391.8 | 37.032 | 0.29 | 1.38 |
| 1313 | 427.5 | 38.330 | 0.14 | 3.15 |
| 1353 | 428.9 | 38.468 | 0.08 | 3.58 |
| 1393 | 448.9 | 39.779 | 0.05 | 3.74 |
| 1433 | 461.9 | 40.362 | 0.02 | 8.46 |
| 1472 | 477.5 | 41.079 | 0.01 | 8.97 |
| 1512 | 487.3 | 41.865 | 0.01 | 7.24 |
| 1552 | 507.6 | 41.596 | 0.00 | 5.43 |

Read in the same way, the runs give:

| Run | Order lost (K) | Flows (K) |
| --- | --- | --- |
| 1 | 1353 | 1353 |
| 2 | 1273 | 1273 |
| 3 | 1313 | 1313 |

Over 3 independent heating runs the order was lost at 1313 ± 23 K. That error is the runs' scatter, and leaves out the potential's own. It is the standard error of the mean, or half the step between rows if that is larger.

### The crystal beside its own melt

A second copy of the box was melted, and cooled to 960 K. That melt and the crystal were each followed there for 8 ps at zero pressure. The enthalpy is from the crystal at rest. Errors are from five blocks, and are doubled, since blocks so short are correlated.

|  | Enthalpy (meV/atom) | V (Å³/atom) |
| --- | --- | --- |
| Crystal | 278.6 ± 6.7 | 35.425 ± 0.333 |
| Melt | 346.0 ± 4.4 | 37.925 ± 0.246 |

So the heat of melting at that temperature is 346.0 − 278.6 = 67 ± 8 meV per atom, and the volume changes by 37.925/35.425 − 1 = 7%. A melt that is thick at that temperature may not have had time to settle, which those errors leave out.

A surface takes away the barrier to melting, so such a melt was stacked on a slab of the crystal 30.5 Å thick, cut across the b axis where that leaves the least dipole. That gave 648 atoms, 47.8 Å long, with two interfaces of 503 Å². Copies settled for 4 ps at each temperature and then ran for 40 ps at zero pressure. Melting takes up heat and freezing gives it out, so the enthalpy shows which side grows. The table has it in meV per atom, from the mean of each run's first three values.

| Time (ps) | 780 K | 880 K | 970 K | 1070 K | 1170 K | 1270 K |
| --- | --- | --- | --- | --- | --- | --- |
| 1 | 6.0 | -0.3 | 0.8 | 2.0 | -10.0 | -6.3 |
| 3 | -1.1 | 0.7 | -1.8 | -1.6 | 4.2 | 5.5 |
| 5 | -5.0 | -0.4 | 1.0 | -0.3 | 5.8 | 0.8 |
| 7 | -1.3 | 1.1 | 1.0 | 3.6 | 9.0 | 12.6 |
| 9 | -1.6 | 1.4 | 9.7 | 14.8 | 8.8 | 18.7 |
| 11 | -4.4 | 4.9 | 12.0 | 8.7 | 16.4 | 14.8 |
| 13 | -4.8 | 7.3 | 4.3 | 19.2 | 14.8 | 23.0 |
| 15 | -2.2 | 11.1 | 13.4 | 25.7 | 12.3 | 17.0 |
| 17 | 2.5 | 14.5 | 8.2 | 24.8 | 11.4 | 22.5 |
| 19 | -3.3 | 7.5 | 13.0 | 23.8 | 15.9 | 19.2 |
| 21 | -6.8 | 10.2 | 11.4 | 28.9 | 9.2 | 30.1 |
| 23 | 2.2 | 5.9 | 13.1 | 22.2 | 17.5 | 32.5 |
| 25 | -0.2 | 14.9 | 16.7 | 22.3 | 20.7 | 27.7 |
| 27 | -4.4 | 7.8 | 11.5 | 22.3 | 13.4 | 21.4 |
| 29 | -4.8 | 17.0 | 16.5 | 23.1 | 8.2 | 17.1 |
| 31 | -3.9 | 13.5 | 26.7 | 23.6 | -2.6 | 22.3 |
| 33 | -4.0 | 12.2 | 24.3 | 19.9 | 13.1 | 24.8 |
| 35 | -0.5 | 4.5 | 40.7 | 24.9 | 19.0 | 23.0 |
| 37 | -4.1 | 11.0 | 27.8 | 26.6 | 11.7 | 20.5 |
| 39 | -4.2 | -0.1 | 27.3 | 28.0 | 22.9 | 6.1 |

The mean of the last three values, over the heat of melting of 67 meV per atom, is the run's rise, which is about the share of the box that melted between those times. It misses what melted sooner, so it can be small in a hot run whose slab has gone. Its error is from the scatter between successive values, taken 1.6 times since they are correlated. The table also gives the share of each element's atoms in the slab that ended within 1.5 Å of where they began, and the share of the melt's atoms within 0.7 Å of the crystal's lattice, carried on beyond its faces, at the start and at the end. A run melts if its rise is over 6% and over twice its error. If instead no element kept 30% of its places, its slab counts as gone, by melting while it settled, provided that a colder run melted. Otherwise it has only left its places, as sliding would do too. It grows if half the melt ends on the lattice, or if the enthalpy fell by 6% and the share on the lattice rose by 10 points, since a cold melt also gives out heat by relaxing.

| T (K) | Rise (%) | Zn kept (%) | Br kept (%) | Ba kept (%) | Eu kept (%) | Melt on the lattice (%) | Verdict |
| --- | --- | --- | --- | --- | --- | --- | --- |
| 780 | -4 ± 5 | 94 | 93 | 94 | 94 | 3 to 6 | steady |
| 880 | 8 ± 8 | 71 | 61 | 88 | 81 | 2 to 4 | steady |
| 970 | 47 ± 9 | 10 | 5 | 8 | 4 | 3 to 1 | melts |
| 1070 | 39 ± 7 | 2 | 2 | 2 | 4 | 4 to 2 | melts |
| 1170 | 26 ± 10 | 0 | 1 | 0 | 0 | 1 to 0 | melts |
| 1270 | 24 ± 10 | 0 | 0 | 0 | 0 | 2 to 2 | melts |

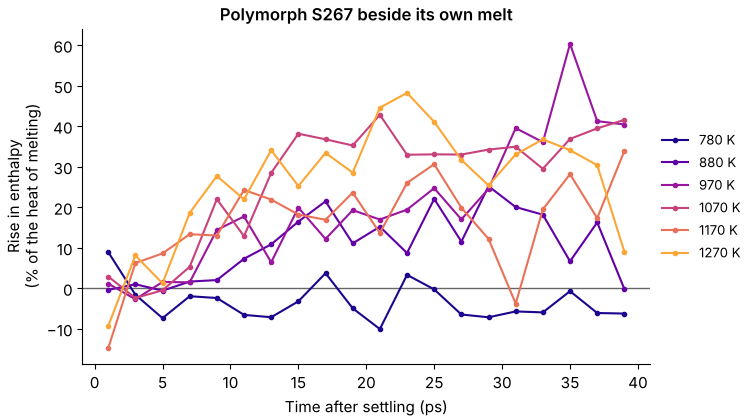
The enthalpy of a box of polymorph S267 and its melt against time, at 6 temperatures, from each run's start and as a share of the heat of melting. A rising line is melting, and a falling one is growth or a relaxing melt. A level line is a slab that neither melts nor grows, or one that has already gone.

Beside its own melt it melted from 970 K, and at 880 K did not clearly melt in 40 ps. It was never seen to grow, so the melting point may be well below 970 K, and below runs in which the slab stood. A complex crystal grows far more slowly than it melts, and a slab this thin can melt a little below the bulk. This is melting to a liquid of the same composition, and a real sample may first split into other compounds, which takes longer than any of these runs.

### Runs at fixed temperatures

Independent runs began from the crystal at rest. Each settled for 10 ps and was measured for 20 ps at zero pressure, and then ran for 20 ps in its mean cell with a weak thermostat, so that the vibrations are undisturbed. The temperatures were chosen from the runs above. The enthalpy is measured from the crystal at rest, and errors are from five blocks.

| T set (K) | T found (K) | Enthalpy (meV/atom) | V (Å³/atom) | a (Å) | b (Å) | c (Å) | α (°) | β (°) | γ (°) |
| --- | --- | --- | --- | --- | --- | --- | --- | --- | --- |
| 300 | 302 | 80.0 ± 1.0 | 33.406 ± 0.035 | 7.568 ± 0.005 | 7.619 ± 0.009 | 10.878 ± 0.017 | 79.29 ± 0.19 | 77.53 ± 0.37 | 89.62 ± 0.07 |
| 425 | 414 | 110.1 ± 0.7 | 33.533 ± 0.064 | 7.581 ± 0.009 | 7.609 ± 0.007 | 10.867 ± 0.020 | 79.16 ± 0.39 | 78.92 ± 0.35 | 90.01 ± 0.17 |
| 550 | 554 | 149.0 ± 3.1 | 33.840 ± 0.084 | 7.590 ± 0.023 | 7.681 ± 0.014 | 10.848 ± 0.048 | 79.06 ± 0.15 | 79.06 ± 0.32 | 90.04 ± 0.13 |
| 675 | 677 | 184.0 ± 1.2 | 34.152 ± 0.064 | 7.706 ± 0.020 | 7.669 ± 0.036 | 10.874 ± 0.042 | 79.22 ± 0.11 | 77.04 ± 0.18 | 89.20 ± 0.26 |
| 800 | 813 | 225.4 ± 1.9 | 34.736 ± 0.130 | 7.664 ± 0.018 | 7.796 ± 0.025 | 10.871 ± 0.016 | 77.72 ± 0.26 | 80.43 ± 0.40 | 90.15 ± 0.24 |

A run that is still changing shows a drift. These are successive tenths of each measured stretch, as the enthalpy in meV per atom and V in Å³ per atom.

| Tenth | 300 K | 425 K | 550 K | 675 K | 800 K |
| --- | --- | --- | --- | --- | --- |
| 1 | 77.6, 33.558 | 108.3, 33.754 | 156.6, 33.733 | 186.2, 33.908 | 218.8, 34.440 |
| 2 | 77.6, 33.467 | 109.1, 33.483 | 153.4, 33.727 | 179.1, 33.955 | 218.8, 34.187 |
| 3 | 82.9, 33.364 | 110.7, 33.493 | 157.8, 34.321 | 181.1, 34.374 | 224.7, 34.564 |
| 4 | 80.1, 33.444 | 108.5, 33.671 | 153.6, 34.001 | 180.6, 34.225 | 233.4, 35.022 |
| 5 | 79.1, 33.408 | 111.2, 33.528 | 138.9, 33.591 | 187.1, 34.080 | 227.0, 34.907 |
| 6 | 77.4, 33.188 | 113.7, 33.868 | 138.7, 34.045 | 183.3, 34.278 | 223.5, 35.355 |
| 7 | 79.1, 33.403 | 109.1, 33.444 | 149.4, 33.666 | 186.3, 34.261 | 227.0, 34.967 |
| 8 | 80.6, 33.370 | 108.9, 33.360 | 144.1, 33.699 | 189.0, 33.958 | 222.7, 34.491 |
| 9 | 84.4, 33.474 | 110.2, 33.391 | 150.3, 33.636 | 180.9, 34.035 | 225.8, 34.490 |
| 10 | 81.1, 33.389 | 111.1, 33.342 | 146.8, 33.979 | 186.0, 34.448 | 232.3, 34.933 |

Straight lines were put through the runs at 300, 425, 550, 675 and 800 K. They take the two coldest runs, and further ones for as long as the framework stands, no element diffuses and the relaxed frame stays within 3 meV per atom of the coldest's (below). A line's slope is Σ (T − T̄) y / Σ (T − T̄)², where T is the temperature found and Σ (T − T̄)² = 165294 K². With y = ln V, the volume's expansion is 12.445/165294 = 75 ± 9 × 10⁻⁶/K. The same for a, b and c gives 32 ± 12, 42 ± 13 and 0 ± 5 × 10⁻⁶/K. With y the enthalpy in meV, the heat capacity is 46930/165294 = 0.2839 meV/K per atom, or 3.29 ± 0.05 k. The errors are from the blocks' errors, or from the points' scatter about the line where that is larger. These are means over that range with classical nuclei, and a classical harmonic crystal has exactly 3 k.

### Whether it survives

The last frame of each run was relaxed at 0 K, cell and all. A crystal that only vibrated returns to its starting energy, one that gathered defects ends above it, and an end below it is a lower structure or distortion that this box can hold. The framework counts as standing if the order's mean over the atoms is over 0.2 and some element's is over 0.3.

| T (K) | Zn order | Br order | Ba order | Eu order | Mean order | Relaxed energy (meV/atom) | Relaxed V (Å³/atom) | Atoms off their sites |
| --- | --- | --- | --- | --- | --- | --- | --- | --- |
| 300 | 0.97 | 0.89 | 0.98 | 0.98 | 0.92 | 0.0 | 32.727 | 0 |
| 425 | 0.94 | 0.78 | 0.96 | 0.95 | 0.84 | -2.7 | 32.246 | 24 Br |
| 550 | 0.93 | 0.75 | 0.95 | 0.94 | 0.82 | -0.4 | 32.502 | 12 Br |
| 675 | 0.91 | 0.75 | 0.94 | 0.93 | 0.81 | -0.4 | 32.504 | 12 Br |
| 800 | 0.89 | 0.64 | 0.91 | 0.90 | 0.73 | -2.7 | 32.246 | 24 Br |

The framework stood for 50 ps at 300, 425, 550, 675 and 800 K. Relaxed at 0 K, the last frame from 300 K returned to the starting structure. That from 800 K ended 2.7 meV per atom below the starting structure, with 24 atoms more than 0.7 Å from any starting site of their element, and 425 K gave a lower state too. That from 675 K ended level with the starting structure, with 12 atoms more than 0.7 Å from any starting site of their element, and 550 K gave such a state too. No element's own diffusion was resolved while the framework stood.

### Thermal motion

The atoms' paths were followed over the last 40 ps of each run.

The mean squared displacement of Zn, in Å²:

| Time (ps) | 300 K | 425 K | 550 K | 675 K | 800 K |
| --- | --- | --- | --- | --- | --- |
| 0.05 | 0.024 | 0.034 | 0.044 | 0.054 | 0.065 |
| 0.10 | 0.057 | 0.082 | 0.106 | 0.133 | 0.161 |
| 0.15 | 0.084 | 0.119 | 0.156 | 0.196 | 0.238 |
| 0.26 | 0.149 | 0.209 | 0.276 | 0.344 | 0.415 |
| 0.46 | 0.170 | 0.241 | 0.321 | 0.419 | 0.524 |
| 0.77 | 0.137 | 0.206 | 0.271 | 0.366 | 0.502 |
| 1.33 | 0.139 | 0.209 | 0.277 | 0.353 | 0.492 |
| 2.29 | 0.143 | 0.203 | 0.280 | 0.358 | 0.475 |
| 3.98 | 0.140 | 0.213 | 0.278 | 0.364 | 0.475 |
| 6.02 | 0.141 | 0.214 | 0.269 | 0.353 | 0.477 |
| 8.01 | 0.144 | 0.210 | 0.279 | 0.349 | 0.446 |
| 10.00 | 0.133 | 0.199 | 0.277 | 0.349 | 0.478 |
| 11.98 | 0.150 | 0.211 | 0.292 | 0.356 | 0.468 |
| 13.97 | 0.146 | 0.216 | 0.279 | 0.365 | 0.504 |
| 16.01 | 0.144 | 0.206 | 0.270 | 0.337 | 0.504 |

The mean squared displacement of Br, in Å²:

| Time (ps) | 300 K | 425 K | 550 K | 675 K | 800 K |
| --- | --- | --- | --- | --- | --- |
| 0.05 | 0.023 | 0.032 | 0.041 | 0.050 | 0.061 |
| 0.10 | 0.072 | 0.100 | 0.129 | 0.158 | 0.192 |
| 0.15 | 0.118 | 0.165 | 0.214 | 0.265 | 0.323 |
| 0.26 | 0.174 | 0.243 | 0.322 | 0.408 | 0.505 |
| 0.46 | 0.209 | 0.298 | 0.403 | 0.525 | 0.677 |
| 0.77 | 0.191 | 0.283 | 0.386 | 0.503 | 0.693 |
| 1.33 | 0.190 | 0.286 | 0.374 | 0.469 | 0.667 |
| 2.29 | 0.196 | 0.283 | 0.388 | 0.471 | 0.653 |
| 3.98 | 0.194 | 0.305 | 0.387 | 0.487 | 0.658 |
| 6.02 | 0.203 | 0.310 | 0.384 | 0.477 | 0.655 |
| 8.01 | 0.207 | 0.297 | 0.384 | 0.471 | 0.656 |
| 10.00 | 0.204 | 0.270 | 0.376 | 0.455 | 0.673 |
| 11.98 | 0.219 | 0.279 | 0.397 | 0.452 | 0.681 |
| 13.97 | 0.211 | 0.302 | 0.392 | 0.481 | 0.655 |
| 16.01 | 0.215 | 0.317 | 0.395 | 0.455 | 0.650 |

The mean squared displacement of Ba, in Å²:

| Time (ps) | 300 K | 425 K | 550 K | 675 K | 800 K |
| --- | --- | --- | --- | --- | --- |
| 0.05 | 0.014 | 0.019 | 0.025 | 0.030 | 0.037 |
| 0.10 | 0.046 | 0.064 | 0.082 | 0.101 | 0.122 |
| 0.15 | 0.079 | 0.110 | 0.143 | 0.178 | 0.216 |
| 0.26 | 0.116 | 0.166 | 0.222 | 0.281 | 0.349 |
| 0.46 | 0.135 | 0.197 | 0.267 | 0.356 | 0.461 |
| 0.77 | 0.109 | 0.168 | 0.231 | 0.310 | 0.436 |
| 1.33 | 0.113 | 0.174 | 0.239 | 0.300 | 0.428 |
| 2.29 | 0.119 | 0.169 | 0.244 | 0.295 | 0.419 |
| 3.98 | 0.108 | 0.178 | 0.247 | 0.302 | 0.429 |
| 6.02 | 0.120 | 0.180 | 0.246 | 0.307 | 0.410 |
| 8.01 | 0.120 | 0.179 | 0.232 | 0.305 | 0.417 |
| 10.00 | 0.114 | 0.166 | 0.240 | 0.294 | 0.428 |
| 11.98 | 0.125 | 0.171 | 0.251 | 0.308 | 0.433 |
| 13.97 | 0.114 | 0.171 | 0.236 | 0.297 | 0.406 |
| 16.01 | 0.126 | 0.177 | 0.220 | 0.296 | 0.425 |

The mean squared displacement of Eu, in Å²:

| Time (ps) | 300 K | 425 K | 550 K | 675 K | 800 K |
| --- | --- | --- | --- | --- | --- |
| 0.05 | 0.013 | 0.018 | 0.023 | 0.028 | 0.034 |
| 0.10 | 0.044 | 0.061 | 0.078 | 0.095 | 0.116 |
| 0.15 | 0.079 | 0.111 | 0.144 | 0.175 | 0.214 |
| 0.26 | 0.134 | 0.191 | 0.254 | 0.312 | 0.390 |
| 0.46 | 0.180 | 0.255 | 0.352 | 0.453 | 0.584 |
| 0.77 | 0.160 | 0.239 | 0.336 | 0.444 | 0.612 |
| 1.33 | 0.145 | 0.221 | 0.300 | 0.398 | 0.573 |
| 2.29 | 0.157 | 0.229 | 0.315 | 0.403 | 0.562 |
| 3.98 | 0.158 | 0.237 | 0.313 | 0.416 | 0.570 |
| 6.02 | 0.163 | 0.253 | 0.315 | 0.404 | 0.555 |
| 8.01 | 0.162 | 0.240 | 0.322 | 0.406 | 0.550 |
| 10.00 | 0.158 | 0.219 | 0.305 | 0.390 | 0.576 |
| 11.98 | 0.180 | 0.227 | 0.317 | 0.380 | 0.540 |
| 13.97 | 0.167 | 0.236 | 0.316 | 0.387 | 0.574 |
| 16.01 | 0.155 | 0.240 | 0.296 | 0.377 | 0.570 |

U is the variance of an atom's position along one direction, for the atoms that kept to one site, with their mean position over each picosecond within 1 Å of it, and B = 8π²U is the thermal factor that diffraction would measure. Their errors are from the scatter among copies of one site, and from how far the run was off its temperature, and are doubled, since the copies don't move independently. The counts and the furthest move compare an atom's mean position in the last picosecond with that in the first, so they leave out vibration and fast turning. D is a sixth of the slope of the mean squared displacement, between a tenth and four tenths of the run. It is resolved if it's over three times its error, from resampling the atoms, and ten atoms went beyond 2 Å, or if it's over twice its error and five went beyond 6 Å. The element then diffuses if two went beyond 6 Å, and otherwise D is an upper limit. Short of that, it changes place if any atom went beyond 2 Å, and strays if over a quarter of its atoms didn't keep to one site. Otherwise it vibrates, off its site if half its atoms ended over 0.5 Å from any.

| T (K) | Element | Atoms | Kept one site | Median from a site (Å) | U (Å²) | B (Å²) | Over 2 Å | Over 6 Å | Furthest (Å) | D (cm²/s) | Verdict |
| --- | --- | --- | --- | --- | --- | --- | --- | --- | --- | --- | --- |
| 300 | Zn | 24 | 24 | 0.09 | 0.0232 ± 0.0007 | 1.83 ± 0.06 | 0 | 0 | 0.2 | not resolved | vibrates |
| 300 | Br | 144 | 142 | 0.10 | 0.0325 ± 0.0007 | 2.56 ± 0.05 | 0 | 0 | 0.6 | not resolved | vibrates |
| 300 | Ba | 24 | 24 | 0.07 | 0.0191 ± 0.0006 | 1.51 ± 0.05 | 0 | 0 | 0.2 | not resolved | vibrates |
| 300 | Eu | 24 | 24 | 0.16 | 0.0260 ± 0.0009 | 2.06 ± 0.07 | 0 | 0 | 0.3 | not resolved | vibrates |
| 425 | Zn | 24 | 24 | 0.14 | 0.0340 ± 0.0019 | 2.69 ± 0.15 | 0 | 0 | 0.3 | not resolved | vibrates |
| 425 | Br | 144 | 124 | 0.20 | 0.0433 ± 0.0023 | 3.42 ± 0.18 | 0 | 0 | 0.9 | not resolved | vibrates |
| 425 | Ba | 24 | 24 | 0.12 | 0.0285 ± 0.0016 | 2.25 ± 0.12 | 0 | 0 | 0.3 | not resolved | vibrates |
| 425 | Eu | 24 | 24 | 0.32 | 0.0383 ± 0.0022 | 3.02 ± 0.17 | 0 | 0 | 0.5 | not resolved | vibrates |
| 550 | Zn | 24 | 24 | 0.16 | 0.0464 ± 0.0014 | 3.66 ± 0.11 | 0 | 0 | 0.3 | not resolved | vibrates |
| 550 | Br | 144 | 127 | 0.17 | 0.0594 ± 0.0012 | 4.69 ± 0.09 | 0 | 0 | 0.8 | not resolved | vibrates |
| 550 | Ba | 24 | 24 | 0.20 | 0.0400 ± 0.0013 | 3.16 ± 0.10 | 0 | 0 | 0.3 | not resolved | vibrates |
| 550 | Eu | 24 | 24 | 0.18 | 0.0517 ± 0.0013 | 4.08 ± 0.10 | 0 | 0 | 0.5 | not resolved | vibrates |
| 675 | Zn | 24 | 24 | 0.16 | 0.0583 ± 0.0017 | 4.60 ± 0.13 | 0 | 0 | 0.5 | not resolved | vibrates |
| 675 | Br | 144 | 135 | 0.20 | 0.0760 ± 0.0011 | 6.00 ± 0.09 | 0 | 0 | 1.1 | not resolved | vibrates |
| 675 | Ba | 24 | 24 | 0.14 | 0.0496 ± 0.0015 | 3.91 ± 0.12 | 0 | 0 | 0.4 | not resolved | vibrates |
| 675 | Eu | 24 | 24 | 0.22 | 0.0660 ± 0.0021 | 5.21 ± 0.17 | 0 | 0 | 0.6 | not resolved | vibrates |
| 800 | Zn | 24 | 24 | 0.23 | 0.0789 ± 0.0042 | 6.23 ± 0.33 | 0 | 0 | 0.6 | not resolved | vibrates |
| 800 | Br | 144 | 112 | 0.36 | 0.1011 ± 0.0038 | 7.98 ± 0.30 | 0 | 0 | 1.1 | not resolved | vibrates |
| 800 | Ba | 24 | 24 | 0.28 | 0.0699 ± 0.0031 | 5.52 ± 0.24 | 0 | 0 | 0.7 | not resolved | vibrates |
| 800 | Eu | 24 | 23 | 0.36 | 0.0916 ± 0.0044 | 7.23 ± 0.34 | 0 | 0 | 0.6 | not resolved | vibrates |

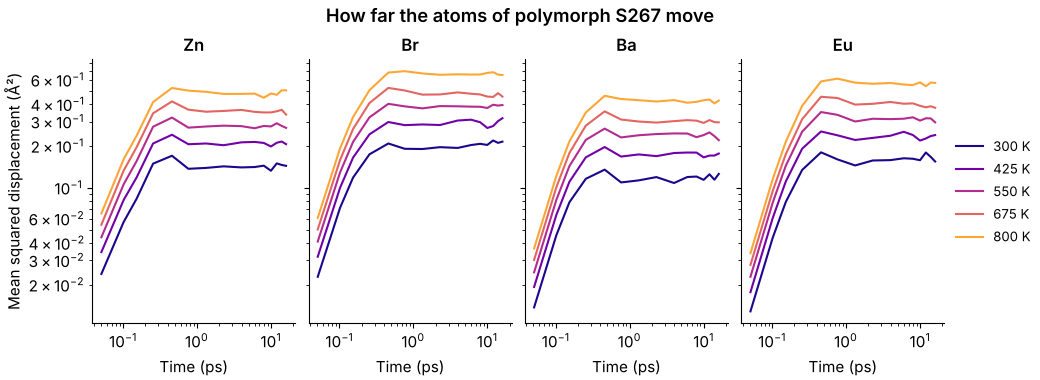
Each element's mean squared displacement against time in polymorph S267, with no defects put in. A level line is bounded motion, such as vibration or a group's turning, and one that keeps rising is hopping, diffusion or the sliding of layers or chains.

### Radial distributions

g(r) is the density of one element's atoms at a distance r from another's, over their mean density. It was gathered in the mean cell in steps of 0.05 Å, and is printed in steps of 0.1 Å from the first that isn't empty.

At 300 K:

| r (Å) | Zn–Zn | Zn–Br | Zn–Ba | Zn–Eu | Br–Br | Br–Ba | Br–Eu | Ba–Ba | Ba–Eu | Eu–Eu |
| --- | --- | --- | --- | --- | --- | --- | --- | --- | --- | --- |
| 2.15 | 0 | 0.01 | 0 | 0 | 0 | 0 | 0 | 0 | 0 | 0 |
| 2.25 | 0 | 1.06 | 0 | 0 | 0 | 0 | 0 | 0 | 0 | 0 |
| 2.35 | 0 | 10.60 | 0 | 0 | 0 | 0 | 0 | 0 | 0 | 0 |
| 2.45 | 0 | 12.02 | 0 | 0 | 0 | 0 | 0 | 0 | 0 | 0 |
| 2.55 | 0 | 3.24 | 0 | 0 | 0 | 0 | 0 | 0 | 0 | 0 |
| 2.65 | 0 | 0.33 | 0 | 0 | 0 | 0 | 0 | 0 | 0 | 0 |
| 2.75 | 0 | 0.01 | 0 | 0 | 0 | 0 | 0.11 | 0 | 0 | 0 |
| 2.85 | 0 | 0 | 0 | 0 | 0 | 0 | 1.24 | 0 | 0 | 0 |
| 2.95 | 0 | 0 | 0 | 0 | 0 | 0.13 | 4.01 | 0 | 0 | 0 |
| 3.05 | 0 | 0 | 0 | 0 | 0 | 1.42 | 6.62 | 0 | 0 | 0 |
| 3.15 | 0 | 0 | 0 | 0 | 0 | 4.87 | 6.90 | 0 | 0 | 0 |
| 3.25 | 0 | 0 | 0 | 0 | 0.01 | 7.83 | 4.63 | 0 | 0 | 0 |
| 3.35 | 0 | 0 | 0 | 0 | 0.11 | 7.15 | 2.64 | 0 | 0 | 0 |
| 3.45 | 0 | 0 | 0 | 0 | 0.42 | 4.36 | 1.23 | 0 | 0 | 0 |
| 3.55 | 0 | 0 | 0 | 0 | 1.11 | 1.98 | 0.65 | 0 | 0 | 0 |
| 3.65 | 0 | 0.02 | 0 | 0 | 2.16 | 0.77 | 0.33 | 0 | 0 | 0 |
| 3.75 | 0 | 0.02 | 0.06 | 0.14 | 3.28 | 0.28 | 0.23 | 0 | 0 | 0 |
| 3.85 | 0 | 0.12 | 0.42 | 0.56 | 3.69 | 0.10 | 0.19 | 0 | 0 | 0 |
| 3.95 | 0 | 0.25 | 1.19 | 1.65 | 3.38 | 0.04 | 0.16 | 0 | 0 | 0 |
| 4.05 | 0 | 0.43 | 2.78 | 2.58 | 2.75 | 0.01 | 0.17 | 0 | 0 | 0 |
| 4.15 | 0 | 0.75 | 4.03 | 3.47 | 2.04 | 0 | 0.20 | 0 | 0 | 0 |
| 4.25 | 0.20 | 1.03 | 2.89 | 2.95 | 1.46 | 0 | 0.25 | 0 | 0 | 0 |
| 4.35 | 0.19 | 1.38 | 1.70 | 1.94 | 1.09 | 0.02 | 0.31 | 0 | 0 | 0 |
| 4.45 | 0.80 | 1.64 | 0.61 | 1.07 | 0.90 | 0.04 | 0.39 | 0 | 0 | 0 |
| 4.55 | 1.18 | 1.81 | 0.19 | 1.20 | 0.84 | 0.08 | 0.39 | 0 | 0.01 | 0.02 |
| 4.65 | 1.94 | 1.64 | 0.40 | 2.19 | 0.78 | 0.14 | 0.40 | 0 | 0.05 | 0.11 |
| 4.75 | 1.86 | 1.45 | 0.94 | 2.98 | 0.75 | 0.20 | 0.41 | 0 | 0.24 | 0.48 |
| 4.85 | 1.70 | 1.15 | 1.57 | 3.28 | 0.68 | 0.27 | 0.32 | 0.02 | 0.75 | 1.28 |
| 4.95 | 1.44 | 0.80 | 2.56 | 3.40 | 0.58 | 0.32 | 0.25 | 0.23 | 1.90 | 2.89 |
| 5.05 | 0.80 | 0.66 | 2.85 | 2.65 | 0.51 | 0.28 | 0.21 | 1.24 | 2.95 | 3.84 |
| 5.15 | 0.44 | 0.69 | 3.12 | 1.88 | 0.47 | 0.34 | 0.27 | 3.27 | 3.86 | 4.40 |
| 5.25 | 0.68 | 0.85 | 2.73 | 1.01 | 0.52 | 0.45 | 0.32 | 6.28 | 3.87 | 3.56 |
| 5.35 | 1.31 | 1.19 | 1.99 | 0.50 | 0.63 | 0.63 | 0.50 | 8.43 | 3.39 | 3.04 |
| 5.45 | 2.11 | 1.60 | 1.18 | 0.21 | 0.82 | 0.86 | 0.64 | 6.98 | 3.68 | 2.39 |
| 5.55 | 2.88 | 1.72 | 0.51 | 0.05 | 0.90 | 1.13 | 0.96 | 4.54 | 3.17 | 3.00 |
| 5.65 | 2.84 | 1.51 | 0.22 | 0.03 | 0.93 | 1.57 | 1.27 | 1.66 | 3.24 | 2.94 |
| 5.75 | 2.42 | 1.28 | 0.04 | 0 | 0.91 | 1.77 | 1.60 | 0.46 | 2.52 | 2.43 |
| 5.85 | 1.78 | 1.02 | 0.04 | 0.02 | 0.94 | 1.97 | 1.84 | 0.08 | 1.81 | 1.55 |
| 5.95 | 1.10 | 1.02 | 0.08 | 0.08 | 0.86 | 1.87 | 1.80 | 0.02 | 0.81 | 0.83 |

At 425 K:

| r (Å) | Zn–Zn | Zn–Br | Zn–Ba | Zn–Eu | Br–Br | Br–Ba | Br–Eu | Ba–Ba | Ba–Eu | Eu–Eu |
| --- | --- | --- | --- | --- | --- | --- | --- | --- | --- | --- |
| 2.15 | 0 | 0.04 | 0 | 0 | 0 | 0 | 0 | 0 | 0 | 0 |
| 2.25 | 0 | 1.82 | 0 | 0 | 0 | 0 | 0 | 0 | 0 | 0 |
| 2.35 | 0 | 9.99 | 0 | 0 | 0 | 0 | 0 | 0 | 0 | 0 |
| 2.45 | 0 | 10.58 | 0 | 0 | 0 | 0 | 0 | 0 | 0 | 0 |
| 2.55 | 0 | 3.95 | 0 | 0 | 0 | 0 | 0 | 0 | 0 | 0 |
| 2.65 | 0 | 0.74 | 0 | 0 | 0 | 0 | 0 | 0 | 0 | 0 |
| 2.75 | 0 | 0.13 | 0 | 0 | 0 | 0 | 0.17 | 0 | 0 | 0 |
| 2.85 | 0 | 0.02 | 0 | 0 | 0 | 0.02 | 1.23 | 0 | 0 | 0 |
| 2.95 | 0 | 0 | 0 | 0 | 0 | 0.31 | 3.68 | 0 | 0 | 0 |
| 3.05 | 0 | 0 | 0 | 0 | 0 | 2.10 | 5.85 | 0 | 0 | 0 |
| 3.15 | 0 | 0 | 0 | 0 | 0.02 | 4.97 | 6.08 | 0 | 0 | 0 |
| 3.25 | 0 | 0 | 0 | 0 | 0.05 | 7.08 | 4.79 | 0 | 0 | 0 |
| 3.35 | 0 | 0 | 0 | 0 | 0.25 | 6.29 | 3.18 | 0 | 0 | 0 |
| 3.45 | 0 | 0 | 0 | 0 | 0.68 | 4.15 | 1.87 | 0 | 0 | 0 |
| 3.55 | 0 | 0.02 | 0 | 0 | 1.42 | 2.26 | 1.08 | 0 | 0 | 0 |
| 3.65 | 0 | 0.03 | 0.08 | 0.05 | 2.32 | 1.02 | 0.65 | 0 | 0 | 0 |
| 3.75 | 0 | 0.09 | 0.13 | 0.43 | 3.04 | 0.45 | 0.42 | 0 | 0 | 0 |
| 3.85 | 0.03 | 0.15 | 0.52 | 0.78 | 3.43 | 0.18 | 0.29 | 0 | 0 | 0 |
| 3.95 | 0 | 0.34 | 1.38 | 1.76 | 3.05 | 0.11 | 0.23 | 0 | 0 | 0 |
| 4.05 | 0 | 0.50 | 2.19 | 2.68 | 2.55 | 0.03 | 0.18 | 0 | 0 | 0 |
| 4.15 | 0.17 | 0.72 | 2.97 | 3.07 | 1.92 | 0.03 | 0.20 | 0 | 0 | 0 |
| 4.25 | 0.29 | 1.09 | 3.04 | 2.41 | 1.34 | 0.02 | 0.18 | 0 | 0 | 0 |
| 4.35 | 0.52 | 1.23 | 1.95 | 1.69 | 1.07 | 0.05 | 0.22 | 0 | 0 | 0 |
| 4.45 | 0.78 | 1.49 | 1.05 | 1.29 | 0.83 | 0.07 | 0.24 | 0 | 0 | 0 |
| 4.55 | 1.26 | 1.59 | 0.59 | 1.19 | 0.81 | 0.10 | 0.26 | 0 | 0.01 | 0 |
| 4.65 | 1.45 | 1.61 | 0.69 | 1.94 | 0.73 | 0.16 | 0.31 | 0 | 0.05 | 0.04 |
| 4.75 | 1.88 | 1.38 | 1.00 | 2.24 | 0.72 | 0.17 | 0.26 | 0.05 | 0.24 | 0.25 |
| 4.85 | 1.46 | 1.20 | 1.81 | 2.84 | 0.74 | 0.22 | 0.28 | 0.07 | 0.53 | 0.93 |
| 4.95 | 1.32 | 1.03 | 2.46 | 3.16 | 0.69 | 0.30 | 0.27 | 0.75 | 1.47 | 1.73 |
| 5.05 | 1.17 | 0.79 | 2.67 | 2.42 | 0.66 | 0.32 | 0.26 | 1.76 | 2.66 | 3.26 |
| 5.15 | 1.03 | 0.81 | 2.66 | 1.92 | 0.67 | 0.32 | 0.29 | 3.29 | 3.87 | 3.66 |
| 5.25 | 1.02 | 0.95 | 2.35 | 1.56 | 0.72 | 0.45 | 0.35 | 6.43 | 4.81 | 4.86 |
| 5.35 | 1.44 | 1.15 | 1.90 | 0.93 | 0.77 | 0.58 | 0.46 | 6.72 | 4.75 | 4.61 |
| 5.45 | 2.15 | 1.40 | 1.24 | 0.50 | 0.88 | 0.75 | 0.64 | 6.37 | 4.30 | 4.21 |
| 5.55 | 2.43 | 1.49 | 0.72 | 0.31 | 0.96 | 1.04 | 0.90 | 4.38 | 3.59 | 3.63 |
| 5.65 | 2.64 | 1.43 | 0.41 | 0.15 | 0.98 | 1.32 | 1.20 | 2.00 | 2.74 | 2.36 |
| 5.75 | 1.78 | 1.30 | 0.17 | 0.07 | 0.94 | 1.42 | 1.41 | 1.04 | 2.06 | 1.70 |
| 5.85 | 1.62 | 1.24 | 0.04 | 0.08 | 0.91 | 1.70 | 1.60 | 0.39 | 1.18 | 1.09 |
| 5.95 | 1.25 | 1.13 | 0.08 | 0.12 | 0.83 | 1.69 | 1.79 | 0.06 | 0.50 | 0.63 |

At 550 K:

| r (Å) | Zn–Zn | Zn–Br | Zn–Ba | Zn–Eu | Br–Br | Br–Ba | Br–Eu | Ba–Ba | Ba–Eu | Eu–Eu |
| --- | --- | --- | --- | --- | --- | --- | --- | --- | --- | --- |
| 2.15 | 0 | 0.09 | 0 | 0 | 0 | 0 | 0 | 0 | 0 | 0 |
| 2.25 | 0 | 2.40 | 0 | 0 | 0 | 0 | 0 | 0 | 0 | 0 |
| 2.35 | 0 | 9.81 | 0 | 0 | 0 | 0 | 0 | 0 | 0 | 0 |
| 2.45 | 0 | 9.49 | 0 | 0 | 0 | 0 | 0 | 0 | 0 | 0 |
| 2.55 | 0 | 4.29 | 0 | 0 | 0 | 0 | 0 | 0 | 0 | 0 |
| 2.65 | 0 | 1.09 | 0 | 0 | 0 | 0 | 0.02 | 0 | 0 | 0 |
| 2.75 | 0 | 0.24 | 0 | 0 | 0 | 0 | 0.23 | 0 | 0 | 0 |
| 2.85 | 0 | 0.06 | 0 | 0 | 0 | 0.03 | 1.67 | 0 | 0 | 0 |
| 2.95 | 0 | 0.01 | 0 | 0 | 0 | 0.50 | 4.13 | 0 | 0 | 0 |
| 3.05 | 0 | 0 | 0 | 0 | 0 | 2.34 | 5.55 | 0 | 0 | 0 |
| 3.15 | 0 | 0 | 0 | 0 | 0.02 | 4.90 | 5.37 | 0 | 0 | 0 |
| 3.25 | 0 | 0 | 0 | 0 | 0.10 | 6.23 | 4.52 | 0 | 0 | 0 |
| 3.35 | 0 | 0.01 | 0 | 0 | 0.29 | 5.88 | 2.87 | 0 | 0 | 0 |
| 3.45 | 0 | 0.01 | 0 | 0 | 0.76 | 4.15 | 1.83 | 0 | 0 | 0 |
| 3.55 | 0 | 0.01 | 0 | 0.03 | 1.43 | 2.32 | 1.19 | 0 | 0 | 0 |
| 3.65 | 0 | 0.07 | 0.05 | 0.12 | 2.16 | 1.35 | 0.67 | 0 | 0 | 0 |
| 3.75 | 0 | 0.11 | 0.28 | 0.32 | 2.91 | 0.66 | 0.46 | 0 | 0 | 0 |
| 3.85 | 0 | 0.21 | 0.65 | 0.93 | 3.07 | 0.35 | 0.40 | 0 | 0 | 0 |
| 3.95 | 0.05 | 0.35 | 1.62 | 1.75 | 2.98 | 0.20 | 0.31 | 0 | 0 | 0 |
| 4.05 | 0.10 | 0.50 | 2.21 | 2.53 | 2.56 | 0.08 | 0.26 | 0 | 0 | 0 |
| 4.15 | 0.17 | 0.73 | 2.61 | 2.67 | 2.08 | 0.05 | 0.27 | 0 | 0 | 0 |
| 4.25 | 0.37 | 0.95 | 2.63 | 2.40 | 1.50 | 0.04 | 0.26 | 0 | 0 | 0 |
| 4.35 | 0.63 | 1.21 | 1.94 | 2.12 | 1.23 | 0.07 | 0.25 | 0 | 0 | 0 |
| 4.45 | 0.90 | 1.33 | 1.23 | 1.59 | 0.98 | 0.09 | 0.29 | 0.02 | 0.01 | 0.02 |
| 4.55 | 1.21 | 1.53 | 0.80 | 1.81 | 0.86 | 0.14 | 0.30 | 0.02 | 0.03 | 0.04 |
| 4.65 | 1.22 | 1.47 | 0.93 | 1.98 | 0.82 | 0.15 | 0.28 | 0 | 0.13 | 0.17 |
| 4.75 | 1.77 | 1.34 | 1.36 | 2.36 | 0.71 | 0.18 | 0.26 | 0.02 | 0.37 | 0.55 |
| 4.85 | 1.30 | 1.26 | 1.74 | 2.57 | 0.66 | 0.24 | 0.31 | 0.23 | 0.68 | 1.23 |
| 4.95 | 1.20 | 1.05 | 2.11 | 2.56 | 0.70 | 0.28 | 0.25 | 0.82 | 1.30 | 1.93 |
| 5.05 | 1.10 | 0.89 | 2.47 | 2.38 | 0.63 | 0.31 | 0.29 | 1.77 | 2.33 | 2.91 |
| 5.15 | 0.87 | 0.88 | 2.16 | 1.89 | 0.61 | 0.44 | 0.33 | 3.19 | 3.53 | 3.96 |
| 5.25 | 1.33 | 1.01 | 2.34 | 1.43 | 0.66 | 0.49 | 0.40 | 5.05 | 4.04 | 3.83 |
| 5.35 | 1.57 | 1.12 | 1.99 | 0.88 | 0.71 | 0.65 | 0.54 | 6.14 | 4.55 | 3.82 |
| 5.45 | 1.73 | 1.30 | 1.37 | 0.56 | 0.80 | 0.78 | 0.64 | 5.98 | 4.32 | 3.45 |
| 5.55 | 2.15 | 1.46 | 0.91 | 0.45 | 0.89 | 1.05 | 0.88 | 4.40 | 3.51 | 3.18 |
| 5.65 | 2.45 | 1.44 | 0.46 | 0.25 | 0.88 | 1.29 | 1.10 | 2.62 | 2.96 | 2.55 |
| 5.75 | 2.10 | 1.35 | 0.21 | 0.14 | 0.89 | 1.46 | 1.40 | 1.69 | 2.10 | 1.81 |
| 5.85 | 1.78 | 1.24 | 0.17 | 0.11 | 0.87 | 1.61 | 1.52 | 0.83 | 1.53 | 1.59 |
| 5.95 | 1.42 | 1.15 | 0.12 | 0.16 | 0.89 | 1.64 | 1.73 | 0.29 | 0.85 | 1.12 |

At 675 K:

| r (Å) | Zn–Zn | Zn–Br | Zn–Ba | Zn–Eu | Br–Br | Br–Ba | Br–Eu | Ba–Ba | Ba–Eu | Eu–Eu |
| --- | --- | --- | --- | --- | --- | --- | --- | --- | --- | --- |
| 2.15 | 0 | 0.17 | 0 | 0 | 0 | 0 | 0 | 0 | 0 | 0 |
| 2.25 | 0 | 2.85 | 0 | 0 | 0 | 0 | 0 | 0 | 0 | 0 |
| 2.35 | 0 | 9.05 | 0 | 0 | 0 | 0 | 0 | 0 | 0 | 0 |
| 2.45 | 0 | 9.27 | 0 | 0 | 0 | 0 | 0 | 0 | 0 | 0 |
| 2.55 | 0 | 4.27 | 0 | 0 | 0 | 0 | 0 | 0 | 0 | 0 |
| 2.65 | 0 | 1.41 | 0 | 0 | 0 | 0 | 0.04 | 0 | 0 | 0 |
| 2.75 | 0 | 0.44 | 0 | 0 | 0 | 0 | 0.60 | 0 | 0 | 0 |
| 2.85 | 0 | 0.09 | 0 | 0 | 0 | 0.09 | 2.07 | 0 | 0 | 0 |
| 2.95 | 0 | 0.05 | 0 | 0 | 0 | 0.80 | 4.16 | 0 | 0 | 0 |
| 3.05 | 0 | 0 | 0 | 0 | 0 | 2.45 | 5.27 | 0 | 0 | 0 |
| 3.15 | 0 | 0 | 0 | 0 | 0.02 | 4.62 | 5.26 | 0 | 0 | 0 |
| 3.25 | 0 | 0.01 | 0 | 0 | 0.13 | 5.65 | 4.14 | 0 | 0 | 0 |
| 3.35 | 0 | 0.01 | 0.02 | 0.02 | 0.33 | 5.29 | 2.65 | 0 | 0 | 0 |
| 3.45 | 0 | 0.03 | 0.02 | 0.02 | 0.81 | 4.04 | 1.79 | 0 | 0 | 0 |
| 3.55 | 0 | 0.05 | 0 | 0.07 | 1.40 | 2.62 | 1.04 | 0 | 0 | 0 |
| 3.65 | 0 | 0.10 | 0.12 | 0.19 | 2.13 | 1.44 | 0.83 | 0 | 0 | 0 |
| 3.75 | 0.03 | 0.18 | 0.25 | 0.27 | 2.66 | 0.87 | 0.49 | 0 | 0 | 0 |
| 3.85 | 0.06 | 0.30 | 0.74 | 0.87 | 2.88 | 0.55 | 0.36 | 0 | 0 | 0 |
| 3.95 | 0.08 | 0.40 | 1.30 | 1.37 | 2.84 | 0.28 | 0.28 | 0 | 0 | 0 |
| 4.05 | 0.08 | 0.57 | 2.04 | 2.01 | 2.53 | 0.17 | 0.29 | 0 | 0 | 0 |
| 4.15 | 0.17 | 0.74 | 2.48 | 2.11 | 2.15 | 0.12 | 0.32 | 0 | 0 | 0 |
| 4.25 | 0.34 | 0.88 | 2.27 | 2.58 | 1.72 | 0.11 | 0.27 | 0 | 0 | 0 |
| 4.35 | 0.44 | 1.14 | 2.02 | 2.56 | 1.37 | 0.10 | 0.31 | 0 | 0 | 0.02 |
| 4.45 | 0.86 | 1.28 | 1.59 | 2.11 | 1.18 | 0.11 | 0.32 | 0 | 0.04 | 0.04 |
| 4.55 | 1.16 | 1.29 | 1.07 | 2.31 | 0.97 | 0.17 | 0.30 | 0 | 0.11 | 0.08 |
| 4.65 | 1.33 | 1.32 | 1.23 | 2.23 | 0.83 | 0.16 | 0.31 | 0 | 0.33 | 0.56 |
| 4.75 | 1.20 | 1.30 | 1.35 | 2.41 | 0.75 | 0.25 | 0.34 | 0.09 | 0.59 | 0.76 |
| 4.85 | 1.21 | 1.20 | 1.76 | 2.93 | 0.66 | 0.23 | 0.35 | 0.25 | 1.17 | 1.47 |
| 4.95 | 1.29 | 1.01 | 1.89 | 2.55 | 0.64 | 0.31 | 0.34 | 1.00 | 1.70 | 1.91 |
| 5.05 | 1.09 | 0.99 | 2.30 | 2.33 | 0.60 | 0.42 | 0.33 | 1.66 | 2.53 | 2.98 |
| 5.15 | 1.08 | 0.92 | 2.45 | 1.94 | 0.54 | 0.50 | 0.42 | 3.05 | 2.82 | 3.49 |
| 5.25 | 1.12 | 1.02 | 2.26 | 1.27 | 0.61 | 0.57 | 0.49 | 4.54 | 3.29 | 3.47 |
| 5.35 | 1.53 | 1.10 | 1.77 | 0.85 | 0.59 | 0.67 | 0.56 | 4.69 | 3.39 | 3.24 |
| 5.45 | 1.58 | 1.23 | 1.41 | 0.58 | 0.70 | 0.83 | 0.71 | 4.79 | 3.28 | 2.67 |
| 5.55 | 1.86 | 1.30 | 0.94 | 0.31 | 0.78 | 1.07 | 0.90 | 4.90 | 3.20 | 2.39 |
| 5.65 | 1.98 | 1.45 | 0.56 | 0.20 | 0.82 | 1.21 | 1.13 | 3.42 | 2.65 | 2.34 |
| 5.75 | 2.01 | 1.36 | 0.45 | 0.11 | 0.89 | 1.40 | 1.33 | 2.34 | 2.44 | 1.97 |
| 5.85 | 2.15 | 1.35 | 0.19 | 0.18 | 0.91 | 1.49 | 1.50 | 1.29 | 1.76 | 1.75 |
| 5.95 | 1.81 | 1.24 | 0.36 | 0.22 | 0.95 | 1.61 | 1.55 | 0.68 | 1.45 | 1.30 |

At 800 K:

| r (Å) | Zn–Zn | Zn–Br | Zn–Ba | Zn–Eu | Br–Br | Br–Ba | Br–Eu | Ba–Ba | Ba–Eu | Eu–Eu |
| --- | --- | --- | --- | --- | --- | --- | --- | --- | --- | --- |
| 2.15 | 0 | 0.41 | 0 | 0 | 0 | 0 | 0 | 0 | 0 | 0 |
| 2.25 | 0 | 3.14 | 0 | 0 | 0 | 0 | 0 | 0 | 0 | 0 |
| 2.35 | 0 | 8.48 | 0 | 0 | 0 | 0 | 0 | 0 | 0 | 0 |
| 2.45 | 0 | 8.64 | 0 | 0 | 0 | 0 | 0 | 0 | 0 | 0 |
| 2.55 | 0 | 4.63 | 0 | 0 | 0 | 0 | 0.01 | 0 | 0 | 0 |
| 2.65 | 0 | 1.79 | 0 | 0 | 0 | 0 | 0.11 | 0 | 0 | 0 |
| 2.75 | 0 | 0.52 | 0 | 0 | 0 | 0.01 | 0.64 | 0 | 0 | 0 |
| 2.85 | 0 | 0.24 | 0 | 0 | 0 | 0.17 | 2.24 | 0 | 0 | 0 |
| 2.95 | 0 | 0.05 | 0 | 0 | 0 | 1.03 | 3.94 | 0 | 0 | 0 |
| 3.05 | 0 | 0.03 | 0 | 0 | 0.02 | 2.77 | 5.06 | 0 | 0 | 0 |
| 3.15 | 0 | 0.02 | 0 | 0 | 0.06 | 4.55 | 4.82 | 0 | 0 | 0 |
| 3.25 | 0 | 0.02 | 0 | 0 | 0.19 | 5.40 | 3.68 | 0 | 0 | 0 |
| 3.35 | 0 | 0.02 | 0 | 0 | 0.42 | 4.73 | 2.75 | 0 | 0 | 0 |
| 3.45 | 0.04 | 0.03 | 0 | 0.02 | 0.82 | 3.63 | 1.97 | 0 | 0 | 0 |
| 3.55 | 0 | 0.06 | 0.07 | 0.18 | 1.45 | 2.55 | 1.34 | 0 | 0 | 0 |
| 3.65 | 0 | 0.14 | 0.19 | 0.30 | 2.06 | 1.64 | 0.87 | 0 | 0 | 0 |
| 3.75 | 0 | 0.17 | 0.53 | 0.84 | 2.45 | 1.05 | 0.67 | 0 | 0 | 0 |
| 3.85 | 0.09 | 0.31 | 0.97 | 1.14 | 2.74 | 0.64 | 0.54 | 0 | 0 | 0 |
| 3.95 | 0.14 | 0.40 | 1.49 | 1.87 | 2.63 | 0.43 | 0.43 | 0 | 0 | 0 |
| 4.05 | 0.15 | 0.48 | 1.65 | 1.96 | 2.51 | 0.27 | 0.35 | 0 | 0 | 0 |
| 4.15 | 0.15 | 0.67 | 2.23 | 2.47 | 2.17 | 0.22 | 0.33 | 0 | 0 | 0 |
| 4.25 | 0.42 | 0.77 | 2.44 | 2.47 | 1.76 | 0.19 | 0.33 | 0 | 0 | 0 |
| 4.35 | 0.58 | 0.98 | 1.95 | 2.21 | 1.38 | 0.15 | 0.31 | 0 | 0.01 | 0.05 |
| 4.45 | 0.83 | 1.08 | 1.57 | 1.82 | 1.15 | 0.17 | 0.30 | 0.02 | 0.03 | 0.02 |
| 4.55 | 0.86 | 1.26 | 1.31 | 1.63 | 0.98 | 0.17 | 0.28 | 0.06 | 0.14 | 0.29 |
| 4.65 | 1.25 | 1.31 | 1.40 | 1.98 | 0.88 | 0.19 | 0.32 | 0.04 | 0.32 | 0.31 |
| 4.75 | 1.22 | 1.30 | 1.49 | 1.95 | 0.73 | 0.23 | 0.31 | 0.19 | 0.51 | 1.07 |
| 4.85 | 1.54 | 1.23 | 2.00 | 1.85 | 0.71 | 0.24 | 0.33 | 0.47 | 0.91 | 1.20 |
| 4.95 | 1.21 | 1.12 | 1.68 | 2.09 | 0.69 | 0.30 | 0.31 | 1.02 | 1.84 | 1.90 |
| 5.05 | 1.19 | 1.13 | 1.98 | 2.18 | 0.65 | 0.34 | 0.35 | 1.79 | 2.33 | 2.37 |
| 5.15 | 1.32 | 1.07 | 2.13 | 1.72 | 0.64 | 0.46 | 0.38 | 2.74 | 2.90 | 2.66 |
| 5.25 | 1.06 | 1.12 | 1.80 | 1.45 | 0.68 | 0.53 | 0.49 | 3.59 | 3.22 | 3.44 |
| 5.35 | 1.60 | 1.10 | 1.64 | 1.03 | 0.71 | 0.71 | 0.55 | 4.52 | 3.22 | 3.34 |
| 5.45 | 1.55 | 1.16 | 1.54 | 0.88 | 0.75 | 0.81 | 0.72 | 4.57 | 3.85 | 2.89 |
| 5.55 | 1.80 | 1.28 | 1.09 | 0.69 | 0.79 | 0.99 | 0.89 | 4.30 | 3.08 | 2.54 |
| 5.65 | 1.76 | 1.31 | 0.65 | 0.46 | 0.83 | 1.12 | 1.02 | 3.56 | 2.98 | 2.40 |
| 5.75 | 1.59 | 1.27 | 0.56 | 0.48 | 0.85 | 1.25 | 1.20 | 2.47 | 2.23 | 2.19 |
| 5.85 | 1.85 | 1.34 | 0.40 | 0.36 | 0.90 | 1.44 | 1.44 | 1.60 | 1.76 | 1.97 |
| 5.95 | 1.53 | 1.29 | 0.32 | 0.30 | 0.87 | 1.46 | 1.51 | 1.05 | 1.44 | 1.53 |

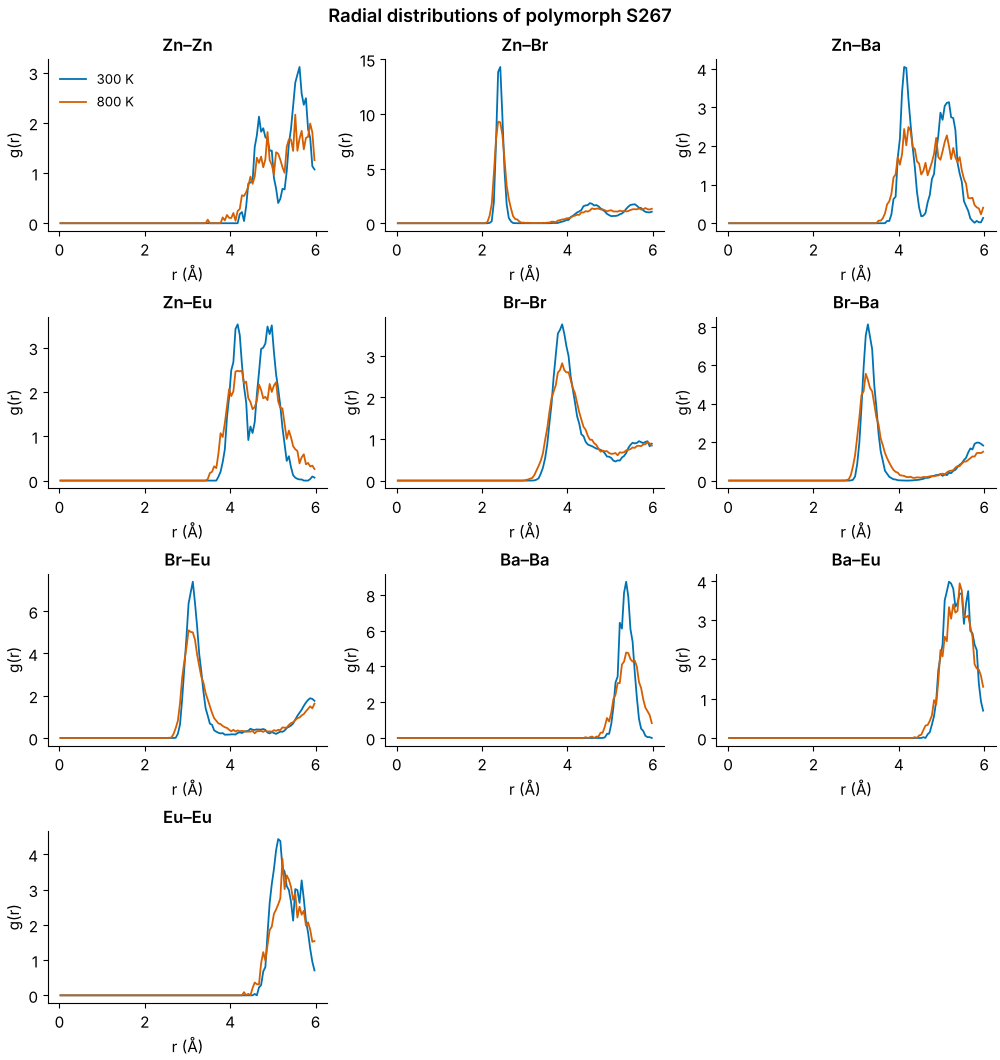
The radial distribution of each pair of elements in polymorph S267, at 300 and 800 K.

The number of neighbours is the integral of 4πr²ρ g(r) out to the minimum after the first peak, on the finer steps. A peak under 0.8 doesn't count, and a pair is left out unless g(r), smoothed, then falls to under 1 and under 0.6 of the peak within the range gathered.

| T (K) | Pair | Peak (Å) | Height | Minimum (Å) | Of the second round the first | Of the first round the second |
| --- | --- | --- | --- | --- | --- | --- |
| 300 | Zn–Zn | 4.67 | 2.1 | 5.20 | 1.00 | 1.00 |
| 300 | Zn–Br | 2.43 | 14.3 | 2.95 | 4.00 | 0.67 |
| 425 | Zn–Br | 2.43 | 12.1 | 3.10 | 4.00 | 0.67 |
| 550 | Zn–Br | 2.38 | 11.2 | 3.15 | 4.00 | 0.67 |
| 675 | Zn–Br | 2.38 | 10.6 | 3.20 | 4.00 | 0.67 |
| 800 | Zn–Br | 2.38 | 9.3 | 3.25 | 4.00 | 0.67 |
| 300 | Zn–Ba | 4.12 | 4.0 | 4.60 | 1.01 | 1.01 |
| 425 | Zn–Ba | 4.12 | 3.2 | 4.60 | 1.02 | 1.02 |
| 550 | Zn–Ba | 4.17 | 2.8 | 4.60 | 1.01 | 1.01 |
| 300 | Br–Br | 3.88 | 3.8 | 5.15 | 11.25 | 11.25 |
| 425 | Br–Br | 3.83 | 3.5 | 5.10 | 10.91 | 10.91 |
| 550 | Br–Br | 3.88 | 3.1 | 5.15 | 11.11 | 11.11 |
| 675 | Br–Br | 3.93 | 3.0 | 5.15 | 11.11 | 11.11 |
| 800 | Br–Br | 3.88 | 2.8 | 5.15 | 10.92 | 10.92 |
| 300 | Br–Ba | 3.28 | 8.1 | 4.20 | 1.33 | 8.00 |
| 425 | Br–Ba | 3.28 | 7.1 | 4.25 | 1.33 | 8.00 |
| 550 | Br–Ba | 3.28 | 6.3 | 4.25 | 1.33 | 8.01 |
| 675 | Br–Ba | 3.33 | 5.7 | 4.30 | 1.34 | 8.03 |
| 800 | Br–Ba | 3.23 | 5.6 | 4.45 | 1.35 | 8.09 |
| 300 | Br–Eu | 3.12 | 7.4 | 4.00 | 1.21 | 7.27 |
| 425 | Br–Eu | 3.08 | 6.4 | 4.25 | 1.29 | 7.77 |
| 550 | Br–Eu | 3.12 | 5.8 | 4.15 | 1.26 | 7.57 |
| 675 | Br–Eu | 3.12 | 5.5 | 4.05 | 1.21 | 7.28 |
| 800 | Br–Eu | 3.03 | 5.1 | 4.60 | 1.34 | 8.05 |

### Vibrational spectra

Each element's spectrum is the power of the Fourier transform of its velocities, in overlapping windows of 4 ps, with the frequencies corrected for the time step. For comparison the 648 harmonic modes of the same box were found at 0 K by finite displacements, up to 7.4 THz, and none is imaginary beyond 0.3i THz. The difference between the two is from expansion and anharmonic motion.

The spectrum of Zn in 1/THz, smoothed by a Gaussian of σ = 0.15 THz, up to 8.4 THz and without the empty rows:

| THz | Harmonic | 300 K | 425 K | 550 K | 675 K | 800 K |
| --- | --- | --- | --- | --- | --- | --- |
| 0.12 | 0.007 | 0.005 | 0.006 | 0.007 | 0.007 | 0.010 |
| 0.38 | 0.008 | 0.020 | 0.022 | 0.026 | 0.029 | 0.035 |
| 0.62 | 0.043 | 0.058 | 0.057 | 0.065 | 0.070 | 0.079 |
| 0.88 | 0.108 | 0.121 | 0.116 | 0.122 | 0.126 | 0.130 |
| 1.12 | 0.189 | 0.183 | 0.173 | 0.181 | 0.176 | 0.173 |
| 1.38 | 0.219 | 0.208 | 0.192 | 0.203 | 0.188 | 0.191 |
| 1.62 | 0.224 | 0.199 | 0.178 | 0.174 | 0.170 | 0.177 |
| 1.88 | 0.167 | 0.167 | 0.151 | 0.147 | 0.151 | 0.153 |
| 2.12 | 0.128 | 0.138 | 0.137 | 0.145 | 0.146 | 0.142 |
| 2.38 | 0.134 | 0.132 | 0.137 | 0.144 | 0.144 | 0.139 |
| 2.62 | 0.116 | 0.125 | 0.134 | 0.136 | 0.136 | 0.136 |
| 2.88 | 0.098 | 0.114 | 0.121 | 0.120 | 0.125 | 0.122 |
| 3.12 | 0.097 | 0.102 | 0.104 | 0.098 | 0.109 | 0.099 |
| 3.38 | 0.090 | 0.080 | 0.082 | 0.075 | 0.083 | 0.078 |
| 3.62 | 0.058 | 0.054 | 0.055 | 0.053 | 0.061 | 0.061 |
| 3.88 | 0.035 | 0.034 | 0.033 | 0.036 | 0.046 | 0.047 |
| 4.12 | 0.014 | 0.021 | 0.023 | 0.028 | 0.038 | 0.041 |
| 4.38 | 0.004 | 0.016 | 0.021 | 0.028 | 0.039 | 0.044 |
| 4.62 | 0.003 | 0.016 | 0.023 | 0.034 | 0.048 | 0.057 |
| 4.88 | 0.002 | 0.023 | 0.031 | 0.047 | 0.069 | 0.078 |
| 5.12 | 0.001 | 0.041 | 0.059 | 0.070 | 0.103 | 0.109 |
| 5.38 | 0.011 | 0.084 | 0.109 | 0.112 | 0.146 | 0.149 |
| 5.62 | 0.100 | 0.134 | 0.163 | 0.172 | 0.189 | 0.190 |
| 5.88 | 0.215 | 0.184 | 0.229 | 0.249 | 0.226 | 0.230 |
| 6.12 | 0.245 | 0.286 | 0.316 | 0.326 | 0.267 | 0.249 |
| 6.38 | 0.199 | 0.408 | 0.371 | 0.339 | 0.282 | 0.242 |
| 6.62 | 0.443 | 0.390 | 0.335 | 0.274 | 0.244 | 0.210 |
| 6.88 | 0.479 | 0.277 | 0.234 | 0.186 | 0.173 | 0.155 |
| 7.12 | 0.361 | 0.166 | 0.130 | 0.111 | 0.106 | 0.106 |
| 7.38 | 0.181 | 0.072 | 0.065 | 0.066 | 0.064 | 0.076 |
| 7.62 | 0.016 | 0.031 | 0.038 | 0.043 | 0.041 | 0.055 |
| 7.88 | 0.000 | 0.020 | 0.027 | 0.031 | 0.029 | 0.039 |
| 8.12 | 0.000 | 0.014 | 0.020 | 0.024 | 0.022 | 0.028 |
| 8.38 | 0.000 | 0.010 | 0.014 | 0.017 | 0.018 | 0.021 |

The spectrum of Br in 1/THz, smoothed by a Gaussian of σ = 0.15 THz, up to 8.4 THz and without the empty rows:

| THz | Harmonic | 300 K | 425 K | 550 K | 675 K | 800 K |
| --- | --- | --- | --- | --- | --- | --- |
| 0.12 | 0.008 | 0.011 | 0.013 | 0.014 | 0.015 | 0.019 |
| 0.38 | 0.014 | 0.036 | 0.043 | 0.049 | 0.053 | 0.061 |
| 0.62 | 0.078 | 0.093 | 0.097 | 0.112 | 0.123 | 0.129 |
| 0.88 | 0.175 | 0.171 | 0.169 | 0.183 | 0.201 | 0.203 |
| 1.12 | 0.244 | 0.231 | 0.226 | 0.238 | 0.244 | 0.251 |
| 1.38 | 0.248 | 0.247 | 0.246 | 0.256 | 0.250 | 0.265 |
| 1.62 | 0.235 | 0.249 | 0.248 | 0.245 | 0.247 | 0.257 |
| 1.88 | 0.207 | 0.254 | 0.248 | 0.247 | 0.248 | 0.248 |
| 2.12 | 0.258 | 0.268 | 0.257 | 0.267 | 0.256 | 0.248 |
| 2.38 | 0.310 | 0.279 | 0.271 | 0.271 | 0.261 | 0.248 |
| 2.62 | 0.292 | 0.266 | 0.271 | 0.259 | 0.255 | 0.247 |
| 2.88 | 0.270 | 0.253 | 0.255 | 0.247 | 0.249 | 0.242 |
| 3.12 | 0.247 | 0.250 | 0.247 | 0.238 | 0.239 | 0.231 |
| 3.38 | 0.238 | 0.238 | 0.244 | 0.223 | 0.213 | 0.215 |
| 3.62 | 0.211 | 0.204 | 0.217 | 0.192 | 0.180 | 0.188 |
| 3.88 | 0.163 | 0.151 | 0.164 | 0.150 | 0.147 | 0.149 |
| 4.12 | 0.092 | 0.103 | 0.109 | 0.109 | 0.114 | 0.107 |
| 4.38 | 0.036 | 0.078 | 0.069 | 0.076 | 0.084 | 0.077 |
| 4.62 | 0.082 | 0.055 | 0.047 | 0.056 | 0.062 | 0.065 |
| 4.88 | 0.068 | 0.040 | 0.045 | 0.057 | 0.063 | 0.069 |
| 5.12 | 0.021 | 0.068 | 0.070 | 0.081 | 0.081 | 0.081 |
| 5.38 | 0.116 | 0.101 | 0.090 | 0.089 | 0.085 | 0.078 |
| 5.62 | 0.102 | 0.078 | 0.070 | 0.067 | 0.068 | 0.060 |
| 5.88 | 0.041 | 0.043 | 0.049 | 0.051 | 0.051 | 0.048 |
| 6.12 | 0.039 | 0.042 | 0.049 | 0.050 | 0.045 | 0.043 |
| 6.38 | 0.027 | 0.052 | 0.051 | 0.047 | 0.041 | 0.037 |
| 6.62 | 0.053 | 0.047 | 0.043 | 0.036 | 0.033 | 0.031 |
| 6.88 | 0.055 | 0.033 | 0.030 | 0.025 | 0.024 | 0.022 |
| 7.12 | 0.040 | 0.020 | 0.017 | 0.015 | 0.015 | 0.015 |
| 7.38 | 0.020 | 0.009 | 0.009 | 0.009 | 0.010 | 0.011 |
| 7.62 | 0.002 | 0.004 | 0.006 | 0.006 | 0.007 | 0.008 |
| 7.88 | 0.000 | 0.003 | 0.004 | 0.005 | 0.005 | 0.006 |
| 8.12 | 0.000 | 0.002 | 0.003 | 0.004 | 0.004 | 0.004 |
| 8.38 | 0.000 | 0.001 | 0.002 | 0.003 | 0.003 | 0.003 |

The spectrum of Ba in 1/THz, smoothed by a Gaussian of σ = 0.15 THz, up to 8.4 THz and without the empty rows:

| THz | Harmonic | 300 K | 425 K | 550 K | 675 K | 800 K |
| --- | --- | --- | --- | --- | --- | --- |
| 0.12 | 0.014 | 0.008 | 0.011 | 0.013 | 0.014 | 0.020 |
| 0.38 | 0.018 | 0.030 | 0.037 | 0.046 | 0.051 | 0.064 |
| 0.62 | 0.073 | 0.091 | 0.100 | 0.110 | 0.130 | 0.141 |
| 0.88 | 0.178 | 0.193 | 0.196 | 0.200 | 0.239 | 0.241 |
| 1.12 | 0.275 | 0.290 | 0.286 | 0.298 | 0.327 | 0.328 |
| 1.38 | 0.329 | 0.338 | 0.347 | 0.356 | 0.351 | 0.365 |
| 1.62 | 0.323 | 0.335 | 0.352 | 0.343 | 0.318 | 0.340 |
| 1.88 | 0.245 | 0.295 | 0.296 | 0.301 | 0.283 | 0.291 |
| 2.12 | 0.226 | 0.261 | 0.253 | 0.279 | 0.277 | 0.268 |
| 2.38 | 0.268 | 0.269 | 0.261 | 0.281 | 0.288 | 0.265 |
| 2.62 | 0.290 | 0.286 | 0.271 | 0.288 | 0.292 | 0.258 |
| 2.88 | 0.295 | 0.287 | 0.278 | 0.279 | 0.271 | 0.258 |
| 3.12 | 0.320 | 0.297 | 0.286 | 0.268 | 0.246 | 0.252 |
| 3.38 | 0.337 | 0.290 | 0.274 | 0.245 | 0.226 | 0.221 |
| 3.62 | 0.325 | 0.247 | 0.235 | 0.199 | 0.194 | 0.182 |
| 3.88 | 0.254 | 0.180 | 0.173 | 0.145 | 0.145 | 0.136 |
| 4.12 | 0.111 | 0.105 | 0.108 | 0.100 | 0.096 | 0.094 |
| 4.38 | 0.031 | 0.056 | 0.064 | 0.068 | 0.064 | 0.064 |
| 4.62 | 0.025 | 0.034 | 0.041 | 0.043 | 0.042 | 0.045 |
| 4.88 | 0.021 | 0.021 | 0.027 | 0.028 | 0.029 | 0.033 |
| 5.12 | 0.005 | 0.015 | 0.019 | 0.021 | 0.023 | 0.026 |
| 5.38 | 0.006 | 0.013 | 0.016 | 0.016 | 0.018 | 0.020 |
| 5.62 | 0.004 | 0.011 | 0.013 | 0.013 | 0.014 | 0.016 |
| 5.88 | 0.001 | 0.008 | 0.010 | 0.010 | 0.012 | 0.013 |
| 6.12 | 0.002 | 0.007 | 0.009 | 0.009 | 0.010 | 0.010 |
| 6.38 | 0.001 | 0.007 | 0.007 | 0.008 | 0.008 | 0.008 |
| 6.62 | 0.002 | 0.005 | 0.006 | 0.006 | 0.006 | 0.007 |
| 6.88 | 0.003 | 0.004 | 0.005 | 0.004 | 0.005 | 0.005 |
| 7.12 | 0.002 | 0.003 | 0.003 | 0.003 | 0.003 | 0.004 |
| 7.38 | 0.002 | 0.002 | 0.002 | 0.002 | 0.003 | 0.003 |
| 7.62 | 0.000 | 0.001 | 0.001 | 0.002 | 0.002 | 0.002 |
| 7.88 | 0.000 | 0.001 | 0.001 | 0.001 | 0.002 | 0.002 |
| 8.12 | 0.000 | 0.001 | 0.001 | 0.001 | 0.001 | 0.001 |
| 8.38 | 0.000 | 0.000 | 0.001 | 0.001 | 0.001 | 0.001 |

The spectrum of Eu in 1/THz, smoothed by a Gaussian of σ = 0.15 THz, up to 8.4 THz and without the empty rows:

| THz | Harmonic | 300 K | 425 K | 550 K | 675 K | 800 K |
| --- | --- | --- | --- | --- | --- | --- |
| 0.12 | 0.015 | 0.017 | 0.021 | 0.023 | 0.027 | 0.033 |
| 0.38 | 0.019 | 0.069 | 0.078 | 0.092 | 0.105 | 0.118 |
| 0.62 | 0.118 | 0.180 | 0.181 | 0.211 | 0.235 | 0.244 |
| 0.88 | 0.264 | 0.305 | 0.300 | 0.326 | 0.358 | 0.357 |
| 1.12 | 0.343 | 0.381 | 0.385 | 0.400 | 0.416 | 0.417 |
| 1.38 | 0.377 | 0.395 | 0.411 | 0.410 | 0.388 | 0.406 |
| 1.62 | 0.391 | 0.372 | 0.392 | 0.365 | 0.331 | 0.348 |
| 1.88 | 0.318 | 0.311 | 0.334 | 0.320 | 0.288 | 0.290 |
| 2.12 | 0.214 | 0.261 | 0.284 | 0.290 | 0.261 | 0.257 |
| 2.38 | 0.242 | 0.250 | 0.261 | 0.257 | 0.240 | 0.235 |
| 2.62 | 0.251 | 0.233 | 0.230 | 0.218 | 0.214 | 0.200 |
| 2.88 | 0.264 | 0.214 | 0.204 | 0.186 | 0.185 | 0.169 |
| 3.12 | 0.246 | 0.200 | 0.183 | 0.167 | 0.158 | 0.159 |
| 3.38 | 0.215 | 0.173 | 0.163 | 0.149 | 0.137 | 0.155 |
| 3.62 | 0.168 | 0.139 | 0.144 | 0.127 | 0.128 | 0.141 |
| 3.88 | 0.110 | 0.113 | 0.119 | 0.111 | 0.124 | 0.115 |
| 4.12 | 0.093 | 0.100 | 0.090 | 0.095 | 0.112 | 0.086 |
| 4.38 | 0.046 | 0.094 | 0.062 | 0.073 | 0.083 | 0.063 |
| 4.62 | 0.130 | 0.069 | 0.041 | 0.049 | 0.051 | 0.046 |
| 4.88 | 0.110 | 0.034 | 0.026 | 0.030 | 0.033 | 0.032 |
| 5.12 | 0.016 | 0.019 | 0.017 | 0.020 | 0.024 | 0.024 |
| 5.38 | 0.011 | 0.015 | 0.013 | 0.015 | 0.019 | 0.019 |
| 5.62 | 0.009 | 0.012 | 0.011 | 0.011 | 0.015 | 0.015 |
| 5.88 | 0.005 | 0.008 | 0.008 | 0.009 | 0.011 | 0.012 |
| 6.12 | 0.002 | 0.005 | 0.006 | 0.008 | 0.009 | 0.009 |
| 6.38 | 0.001 | 0.005 | 0.005 | 0.006 | 0.007 | 0.007 |
| 6.62 | 0.002 | 0.005 | 0.005 | 0.005 | 0.006 | 0.006 |
| 6.88 | 0.002 | 0.003 | 0.003 | 0.004 | 0.005 | 0.005 |
| 7.12 | 0.001 | 0.002 | 0.003 | 0.003 | 0.003 | 0.004 |
| 7.38 | 0.001 | 0.001 | 0.002 | 0.002 | 0.003 | 0.003 |
| 7.62 | 0.000 | 0.001 | 0.001 | 0.002 | 0.002 | 0.002 |
| 7.88 | 0.000 | 0.001 | 0.001 | 0.001 | 0.002 | 0.002 |
| 8.12 | 0.000 | 0.001 | 0.001 | 0.001 | 0.001 | 0.002 |
| 8.38 | 0.000 | 0.000 | 0.001 | 0.001 | 0.001 | 0.001 |

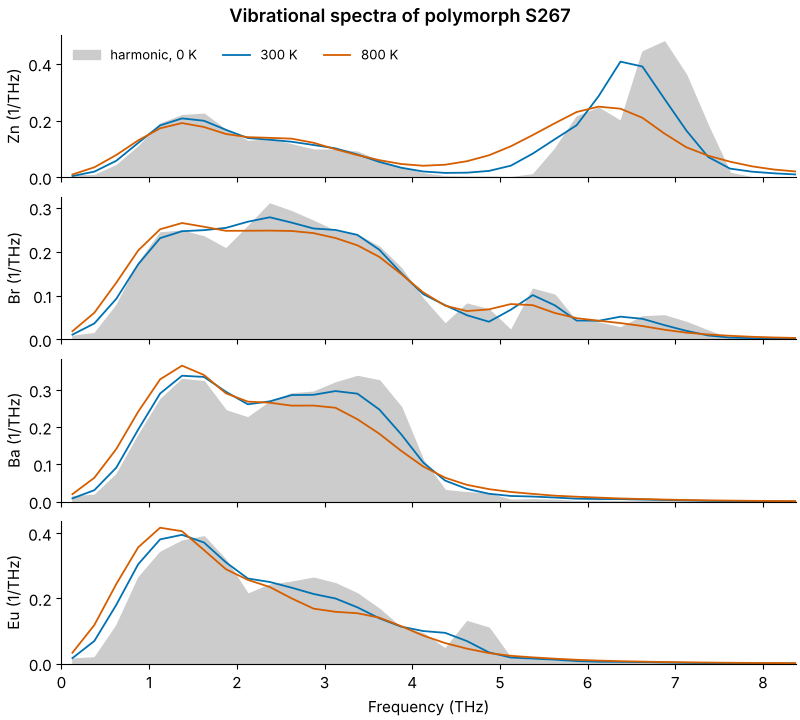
Each element's vibrational spectrum in polymorph S267, from its velocities at 300 and 800 K, over the harmonic spectrum of the same box at 0 K (grey). Each curve has an area of 1.

Each element's mean frequency is the first moment of its spectrum before smoothing, from 0.2 THz to a quarter above the highest harmonic mode. Broad tails count in it, so it can rise while the peaks fall. The table has it in THz, with the error from the scatter between parts of the run, and its change from the harmonic one.

| Element | Harmonic | 300 K | 425 K | 550 K | 675 K | 800 K |
| --- | --- | --- | --- | --- | --- | --- |
| Zn | 4.61 | 4.45 ± 0.04 (−3.5%) | 4.46 ± 0.04 (−3.3%) | 4.37 ± 0.10 (−5.2%) | 4.30 ± 0.05 (−6.9%) | 4.27 ± 0.02 (−7.5%) |
| Br | 2.94 | 2.89 ± 0.02 (−1.8%) | 2.89 ± 0.02 (−1.8%) | 2.85 ± 0.02 (−3.0%) | 2.83 ± 0.01 (−3.7%) | 2.80 ± 0.02 (−4.8%) |
| Ba | 2.49 | 2.45 ± 0.03 (−1.5%) | 2.46 ± 0.01 (−1.4%) | 2.41 ± 0.01 (−3.2%) | 2.38 ± 0.01 (−4.6%) | 2.36 ± 0.01 (−5.4%) |
| Eu | 2.36 | 2.22 ± 0.03 (−5.7%) | 2.16 ± 0.07 (−8.4%) | 2.14 ± 0.02 (−9.3%) | 2.16 ± 0.05 (−8.6%) | 2.12 ± 0.02 (−10.3%) |

## The melt of BaEuZnBr6

Classical molecular dynamics of the melt in a learned interatomic potential, with diffusion from mean squared displacements and viscosity from the Green–Kubo relation. A melt has no memory of a polymorph, so this holds for the composition. The box holds 216 atoms for 82 ps, so the melt cannot part into two liquids or lose a gas as a real one might, and diffusion in so small a box is somewhat too slow. The nuclei are classical, and the potential has no explicit electrons.

A box of 216 atoms was melted at 1513 K and drawn out into a cube. Copies were run at 1.05, 1.2 and 1.35 times 880 K, a working value that was set from the runs on polymorph S267 and is not a melting point. Each settled for 12 ps and was measured for 20 ps at zero pressure, and then ran for 50 ps at its mean volume with a weak thermostat. The time step was 3 fs.

A run is left out if it swelled to over 2.5 times the volume of the crystal at rest, as when something boils off, or if its volume drifted steadily by over 6% from the first three tenths of the measured stretch to the last three. So is any run hotter than one that swelled.

| T (K) | Volume over the crystal's | Drift (%) | Kept |
| --- | --- | --- | --- |
| 920 | 1.16 ± 0.01 | 0.2 | yes |
| 1060 | 1.18 ± 0.01 | -2.5 | yes |
| 1190 | 1.22 ± 0.02 | -4.6 | yes |

At 1190 K the volume still changed by over 3%, so the values there are rough.

### Density and heat capacity

The enthalpy is measured from the crystal at rest, whose volume is 32.74 Å³ per atom. Errors are from five blocks, and are doubled, since a melt's blocks are correlated. The density is 1.66054 × 92.677/V, where 92.677 is the mean atomic mass.

| T set (K) | T found (K) | Enthalpy (meV/atom) | V (Å³/atom) | Density (g/cm³) |
| --- | --- | --- | --- | --- |
| 920 | 912 | 330.5 ± 4.6 | 37.89 ± 0.19 | 4.061 ± 0.020 |
| 1060 | 1056 | 377.9 ± 7.9 | 38.75 ± 0.44 | 3.972 ± 0.045 |
| 1190 | 1172 | 417.6 ± 18.7 | 39.87 ± 0.80 | 3.860 ± 0.078 |

A melt that is still settling, or boiling, shows a drift. These are successive tenths of each measured stretch, as the enthalpy and V.

| Tenth | 920 K | 1060 K | 1190 K |
| --- | --- | --- | --- |
| 1 | 333.8, 37.45 | 383.8, 38.92 | 448.4, 40.95 |
| 2 | 332.0, 38.22 | 385.1, 39.96 | 435.6, 40.28 |
| 3 | 338.0, 37.80 | 367.0, 38.91 | 448.1, 40.79 |
| 4 | 334.8, 37.78 | 368.4, 39.15 | 426.2, 40.66 |
| 5 | 330.6, 37.76 | 376.1, 38.50 | 419.7, 40.62 |
| 6 | 333.6, 37.88 | 383.3, 38.81 | 404.7, 39.73 |
| 7 | 326.7, 38.36 | 372.2, 38.38 | 409.5, 39.19 |
| 8 | 318.9, 38.17 | 368.0, 38.39 | 392.1, 38.74 |
| 9 | 327.1, 38.12 | 386.2, 38.42 | 392.7, 38.24 |
| 10 | 329.6, 37.38 | 389.4, 38.02 | 399.5, 39.48 |

A straight line's slope is Σ (T − T̄) y / Σ (T − T̄)², with the temperatures found, and its error is from the points' errors or their scatter, whichever is larger. With y = ln V the expansion is 6.59/33931 = 194 ± 77 × 10⁻⁶/K, and with y the enthalpy the heat capacity is 11366/33931 = 0.3350 meV/K per atom, or 3.89 ± 0.83 k.

### Structure

g(r) is the density of one element's atoms at a distance r from another's, over their mean density. It was gathered in steps of 0.05 Å, and is printed in steps of 0.1 Å from the first that isn't empty.

At 920 K:

| r (Å) | Zn–Zn | Zn–Br | Zn–Ba | Zn–Eu | Br–Br | Br–Ba | Br–Eu | Ba–Ba | Ba–Eu | Eu–Eu |
| --- | --- | --- | --- | --- | --- | --- | --- | --- | --- | --- |
| 2.05 | 0 | 0.02 | 0 | 0 | 0 | 0 | 0 | 0 | 0 | 0 |
| 2.15 | 0 | 0.71 | 0 | 0 | 0 | 0 | 0 | 0 | 0 | 0 |
| 2.25 | 0 | 4.34 | 0 | 0 | 0 | 0 | 0 | 0 | 0 | 0 |
| 2.35 | 0 | 7.81 | 0 | 0 | 0 | 0 | 0 | 0 | 0 | 0 |
| 2.45 | 0 | 7.46 | 0 | 0 | 0 | 0 | 0 | 0 | 0 | 0 |
| 2.55 | 0 | 4.58 | 0 | 0 | 0 | 0 | 0.02 | 0 | 0 | 0 |
| 2.65 | 0 | 2.27 | 0 | 0 | 0 | 0 | 0.21 | 0 | 0 | 0 |
| 2.75 | 0.05 | 1.17 | 0 | 0 | 0 | 0.04 | 1.21 | 0 | 0 | 0 |
| 2.85 | 0.04 | 0.52 | 0 | 0 | 0 | 0.49 | 3.09 | 0 | 0 | 0 |
| 2.95 | 0.06 | 0.33 | 0 | 0.01 | 0.01 | 1.55 | 4.74 | 0 | 0 | 0 |
| 3.05 | 0.15 | 0.27 | 0 | 0 | 0.03 | 3.04 | 5.15 | 0 | 0 | 0 |
| 3.15 | 0.05 | 0.20 | 0 | 0.04 | 0.13 | 4.08 | 4.32 | 0 | 0 | 0 |
| 3.25 | 0.20 | 0.19 | 0.03 | 0.10 | 0.35 | 4.25 | 3.36 | 0 | 0 | 0 |
| 3.35 | 0.33 | 0.21 | 0.04 | 0.19 | 0.65 | 3.84 | 2.37 | 0 | 0 | 0 |
| 3.45 | 0.35 | 0.21 | 0.10 | 0.29 | 1.08 | 2.95 | 1.60 | 0 | 0.01 | 0 |
| 3.55 | 0.54 | 0.25 | 0.18 | 0.54 | 1.52 | 2.29 | 1.16 | 0 | 0 | 0 |
| 3.65 | 0.70 | 0.31 | 0.33 | 0.92 | 1.87 | 1.67 | 0.86 | 0 | 0.01 | 0.03 |
| 3.75 | 0.58 | 0.33 | 0.59 | 1.09 | 2.16 | 1.31 | 0.70 | 0 | 0 | 0 |
| 3.85 | 0.71 | 0.37 | 0.85 | 1.39 | 2.27 | 0.98 | 0.53 | 0.01 | 0.02 | 0.12 |
| 3.95 | 0.88 | 0.46 | 1.08 | 1.49 | 2.23 | 0.76 | 0.48 | 0 | 0.10 | 0.16 |
| 4.05 | 0.76 | 0.48 | 1.46 | 1.83 | 2.10 | 0.62 | 0.39 | 0.02 | 0.13 | 0.31 |
| 4.15 | 0.86 | 0.61 | 1.65 | 1.75 | 1.94 | 0.57 | 0.42 | 0.08 | 0.22 | 0.57 |
| 4.25 | 0.73 | 0.60 | 1.69 | 1.80 | 1.71 | 0.53 | 0.41 | 0.11 | 0.40 | 0.91 |
| 4.35 | 0.68 | 0.69 | 1.95 | 1.57 | 1.48 | 0.42 | 0.37 | 0.15 | 0.71 | 1.19 |
| 4.45 | 0.69 | 0.72 | 1.93 | 1.82 | 1.29 | 0.48 | 0.37 | 0.37 | 0.84 | 1.37 |
| 4.55 | 0.55 | 0.80 | 1.92 | 1.68 | 1.11 | 0.43 | 0.43 | 0.62 | 1.17 | 1.63 |
| 4.65 | 0.52 | 0.84 | 1.78 | 1.64 | 1.01 | 0.45 | 0.45 | 0.77 | 1.41 | 1.69 |
| 4.75 | 0.63 | 0.93 | 1.61 | 1.58 | 0.87 | 0.45 | 0.48 | 1.15 | 1.71 | 2.08 |
| 4.85 | 0.55 | 0.92 | 1.80 | 1.63 | 0.83 | 0.47 | 0.49 | 1.44 | 1.84 | 1.98 |
| 4.95 | 0.57 | 0.95 | 1.70 | 1.49 | 0.77 | 0.49 | 0.54 | 1.39 | 2.00 | 1.99 |
| 5.05 | 0.57 | 0.98 | 1.69 | 1.45 | 0.71 | 0.54 | 0.61 | 1.61 | 2.13 | 1.94 |
| 5.15 | 0.69 | 1.03 | 1.72 | 1.34 | 0.70 | 0.59 | 0.67 | 1.91 | 2.09 | 2.16 |
| 5.25 | 0.62 | 1.03 | 1.55 | 1.16 | 0.70 | 0.61 | 0.72 | 1.76 | 1.95 | 1.87 |
| 5.35 | 0.77 | 1.09 | 1.41 | 1.04 | 0.68 | 0.66 | 0.79 | 1.88 | 1.94 | 1.67 |
| 5.45 | 0.80 | 1.21 | 1.23 | 0.91 | 0.71 | 0.74 | 0.86 | 1.77 | 1.72 | 1.56 |
| 5.55 | 0.85 | 1.24 | 1.08 | 0.90 | 0.73 | 0.80 | 0.94 | 1.83 | 1.74 | 1.50 |
| 5.65 | 0.97 | 1.31 | 0.98 | 0.80 | 0.78 | 0.81 | 0.95 | 1.81 | 1.67 | 1.33 |
| 5.75 | 0.85 | 1.28 | 0.94 | 0.75 | 0.83 | 0.91 | 1.01 | 1.78 | 1.49 | 1.21 |
| 5.85 | 0.86 | 1.34 | 0.80 | 0.74 | 0.88 | 0.95 | 1.10 | 1.60 | 1.56 | 1.21 |
| 5.95 | 0.98 | 1.33 | 0.79 | 0.64 | 0.91 | 1.02 | 1.16 | 1.37 | 1.46 | 1.15 |

At 1060 K:

| r (Å) | Zn–Zn | Zn–Br | Zn–Ba | Zn–Eu | Br–Br | Br–Ba | Br–Eu | Ba–Ba | Ba–Eu | Eu–Eu |
| --- | --- | --- | --- | --- | --- | --- | --- | --- | --- | --- |
| 2.05 | 0 | 0.05 | 0 | 0 | 0 | 0 | 0 | 0 | 0 | 0 |
| 2.15 | 0 | 0.94 | 0 | 0 | 0 | 0 | 0 | 0 | 0 | 0 |
| 2.25 | 0 | 4.44 | 0 | 0 | 0 | 0 | 0 | 0 | 0 | 0 |
| 2.35 | 0 | 7.77 | 0 | 0 | 0 | 0 | 0 | 0 | 0 | 0 |
| 2.45 | 0 | 7.19 | 0 | 0 | 0 | 0 | 0 | 0 | 0 | 0 |
| 2.55 | 0 | 4.49 | 0 | 0 | 0 | 0 | 0.04 | 0 | 0 | 0 |
| 2.65 | 0 | 2.36 | 0 | 0 | 0 | 0.01 | 0.36 | 0 | 0 | 0 |
| 2.75 | 0.02 | 1.26 | 0 | 0 | 0 | 0.10 | 1.44 | 0 | 0 | 0 |
| 2.85 | 0.04 | 0.69 | 0 | 0 | 0 | 0.55 | 3.28 | 0 | 0 | 0 |
| 2.95 | 0.02 | 0.41 | 0 | 0.01 | 0.01 | 1.75 | 4.54 | 0 | 0 | 0 |
| 3.05 | 0.21 | 0.29 | 0 | 0.02 | 0.05 | 3.29 | 4.88 | 0 | 0 | 0 |
| 3.15 | 0.15 | 0.29 | 0.01 | 0.05 | 0.16 | 4.02 | 4.17 | 0 | 0 | 0 |
| 3.25 | 0.33 | 0.26 | 0.03 | 0.13 | 0.41 | 4.15 | 3.19 | 0 | 0 | 0 |
| 3.35 | 0.37 | 0.22 | 0.07 | 0.28 | 0.70 | 3.64 | 2.31 | 0 | 0 | 0 |
| 3.45 | 0.49 | 0.24 | 0.18 | 0.34 | 1.11 | 2.85 | 1.63 | 0 | 0 | 0 |
| 3.55 | 0.49 | 0.29 | 0.28 | 0.50 | 1.53 | 2.29 | 1.21 | 0 | 0 | 0 |
| 3.65 | 0.55 | 0.27 | 0.53 | 0.83 | 1.88 | 1.72 | 1.00 | 0 | 0.01 | 0.01 |
| 3.75 | 0.94 | 0.36 | 0.78 | 0.84 | 2.04 | 1.26 | 0.70 | 0 | 0 | 0 |
| 3.85 | 0.64 | 0.36 | 0.95 | 1.39 | 2.14 | 0.97 | 0.60 | 0 | 0.04 | 0.09 |
| 3.95 | 0.91 | 0.45 | 1.23 | 1.66 | 2.15 | 0.80 | 0.49 | 0.02 | 0.09 | 0.21 |
| 4.05 | 0.89 | 0.51 | 1.54 | 1.69 | 2.07 | 0.67 | 0.46 | 0.07 | 0.14 | 0.49 |
| 4.15 | 0.78 | 0.51 | 1.68 | 1.77 | 1.86 | 0.61 | 0.44 | 0.07 | 0.21 | 0.58 |
| 4.25 | 0.83 | 0.61 | 1.89 | 2.05 | 1.71 | 0.55 | 0.41 | 0.18 | 0.44 | 0.86 |
| 4.35 | 0.73 | 0.65 | 1.86 | 1.76 | 1.45 | 0.50 | 0.38 | 0.39 | 0.68 | 0.95 |
| 4.45 | 0.73 | 0.67 | 1.70 | 1.71 | 1.27 | 0.49 | 0.44 | 0.45 | 0.87 | 1.26 |
| 4.55 | 0.61 | 0.80 | 1.82 | 1.59 | 1.14 | 0.45 | 0.41 | 0.65 | 1.10 | 1.60 |
| 4.65 | 0.56 | 0.78 | 1.66 | 1.63 | 1.03 | 0.49 | 0.46 | 0.87 | 1.41 | 1.76 |
| 4.75 | 0.57 | 0.86 | 1.77 | 1.83 | 0.91 | 0.48 | 0.47 | 0.96 | 1.70 | 1.74 |
| 4.85 | 0.59 | 0.89 | 1.70 | 1.59 | 0.87 | 0.51 | 0.51 | 1.39 | 1.87 | 1.96 |
| 4.95 | 0.53 | 0.92 | 1.58 | 1.42 | 0.76 | 0.52 | 0.55 | 1.59 | 2.03 | 1.61 |
| 5.05 | 0.51 | 0.97 | 1.63 | 1.38 | 0.75 | 0.56 | 0.61 | 1.65 | 2.06 | 1.59 |
| 5.15 | 0.48 | 1.08 | 1.37 | 1.32 | 0.72 | 0.55 | 0.65 | 1.80 | 2.05 | 1.74 |
| 5.25 | 0.50 | 1.06 | 1.31 | 1.10 | 0.73 | 0.63 | 0.72 | 1.82 | 1.98 | 1.57 |
| 5.35 | 0.65 | 1.14 | 1.25 | 1.04 | 0.73 | 0.67 | 0.77 | 1.68 | 1.93 | 1.68 |
| 5.45 | 0.80 | 1.15 | 1.30 | 0.92 | 0.73 | 0.69 | 0.82 | 1.65 | 1.90 | 1.45 |
| 5.55 | 0.70 | 1.23 | 1.17 | 1.03 | 0.75 | 0.78 | 0.90 | 1.67 | 1.75 | 1.54 |
| 5.65 | 0.75 | 1.25 | 0.97 | 0.78 | 0.79 | 0.82 | 0.97 | 1.63 | 1.77 | 1.31 |
| 5.75 | 0.74 | 1.26 | 1.11 | 0.74 | 0.86 | 0.91 | 1.04 | 1.59 | 1.60 | 1.29 |
| 5.85 | 0.83 | 1.32 | 0.86 | 0.65 | 0.88 | 0.96 | 1.06 | 1.77 | 1.65 | 1.13 |
| 5.95 | 0.78 | 1.29 | 0.84 | 0.75 | 0.92 | 1.01 | 1.14 | 1.43 | 1.44 | 1.20 |

At 1190 K:

| r (Å) | Zn–Zn | Zn–Br | Zn–Ba | Zn–Eu | Br–Br | Br–Ba | Br–Eu | Ba–Ba | Ba–Eu | Eu–Eu |
| --- | --- | --- | --- | --- | --- | --- | --- | --- | --- | --- |
| 2.05 | 0 | 0.08 | 0 | 0 | 0 | 0 | 0 | 0 | 0 | 0 |
| 2.15 | 0 | 1.14 | 0 | 0 | 0 | 0 | 0 | 0 | 0 | 0 |
| 2.25 | 0 | 4.81 | 0 | 0 | 0 | 0 | 0 | 0 | 0 | 0 |
| 2.35 | 0 | 7.81 | 0 | 0 | 0 | 0 | 0 | 0 | 0 | 0 |
| 2.45 | 0 | 6.71 | 0 | 0 | 0 | 0 | 0.01 | 0 | 0 | 0 |
| 2.55 | 0 | 4.39 | 0 | 0 | 0 | 0 | 0.08 | 0 | 0 | 0 |
| 2.65 | 0 | 2.38 | 0 | 0 | 0 | 0.02 | 0.45 | 0 | 0 | 0 |
| 2.75 | 0.05 | 1.26 | 0 | 0 | 0 | 0.18 | 1.76 | 0 | 0 | 0 |
| 2.85 | 0.02 | 0.75 | 0 | 0 | 0.01 | 0.73 | 3.55 | 0 | 0 | 0 |
| 2.95 | 0.11 | 0.49 | 0 | 0.01 | 0.02 | 1.92 | 4.49 | 0 | 0 | 0 |
| 3.05 | 0.28 | 0.34 | 0 | 0.03 | 0.07 | 3.13 | 4.58 | 0 | 0 | 0 |
| 3.15 | 0.30 | 0.32 | 0.01 | 0.06 | 0.20 | 4.01 | 3.99 | 0 | 0 | 0 |
| 3.25 | 0.31 | 0.27 | 0.02 | 0.13 | 0.43 | 3.85 | 3.04 | 0 | 0 | 0 |
| 3.35 | 0.40 | 0.27 | 0.11 | 0.18 | 0.76 | 3.52 | 2.28 | 0 | 0 | 0 |
| 3.45 | 0.80 | 0.24 | 0.21 | 0.31 | 1.12 | 2.69 | 1.60 | 0 | 0 | 0 |
| 3.55 | 0.58 | 0.26 | 0.30 | 0.53 | 1.48 | 2.18 | 1.20 | 0 | 0.01 | 0.03 |
| 3.65 | 0.87 | 0.32 | 0.51 | 0.65 | 1.76 | 1.67 | 0.96 | 0 | 0.01 | 0.06 |
| 3.75 | 0.88 | 0.36 | 0.79 | 0.81 | 1.96 | 1.39 | 0.76 | 0 | 0.02 | 0.21 |
| 3.85 | 1.05 | 0.45 | 1.04 | 0.94 | 2.07 | 1.05 | 0.57 | 0.03 | 0.04 | 0.24 |
| 3.95 | 0.85 | 0.40 | 1.16 | 1.28 | 2.03 | 0.88 | 0.52 | 0.02 | 0.12 | 0.32 |
| 4.05 | 1.13 | 0.47 | 1.53 | 1.33 | 1.98 | 0.75 | 0.47 | 0.05 | 0.12 | 0.74 |
| 4.15 | 0.91 | 0.57 | 1.56 | 1.20 | 1.82 | 0.63 | 0.42 | 0.12 | 0.29 | 0.84 |
| 4.25 | 0.99 | 0.57 | 1.70 | 1.34 | 1.66 | 0.54 | 0.44 | 0.22 | 0.43 | 0.99 |
| 4.35 | 1.04 | 0.67 | 1.78 | 1.59 | 1.51 | 0.55 | 0.45 | 0.23 | 0.67 | 1.39 |
| 4.45 | 1.01 | 0.67 | 1.83 | 1.29 | 1.34 | 0.48 | 0.42 | 0.48 | 0.86 | 1.52 |
| 4.55 | 0.81 | 0.68 | 1.77 | 1.29 | 1.17 | 0.48 | 0.47 | 0.70 | 1.09 | 1.83 |
| 4.65 | 0.69 | 0.83 | 1.73 | 1.16 | 1.01 | 0.47 | 0.47 | 0.97 | 1.38 | 2.31 |
| 4.75 | 0.68 | 0.86 | 1.58 | 1.47 | 0.93 | 0.48 | 0.53 | 1.25 | 1.37 | 2.25 |
| 4.85 | 0.74 | 0.88 | 1.78 | 1.41 | 0.91 | 0.50 | 0.55 | 1.31 | 1.66 | 2.18 |
| 4.95 | 0.79 | 0.93 | 1.52 | 1.29 | 0.84 | 0.55 | 0.59 | 1.67 | 1.74 | 2.31 |
| 5.05 | 0.73 | 0.98 | 1.67 | 1.19 | 0.80 | 0.57 | 0.62 | 1.82 | 1.70 | 2.26 |
| 5.15 | 0.71 | 1.01 | 1.52 | 1.19 | 0.77 | 0.58 | 0.68 | 1.81 | 1.73 | 1.91 |
| 5.25 | 0.77 | 1.09 | 1.45 | 1.03 | 0.75 | 0.61 | 0.71 | 1.94 | 1.71 | 1.90 |
| 5.35 | 0.66 | 1.15 | 1.37 | 1.05 | 0.75 | 0.66 | 0.79 | 1.94 | 1.62 | 2.06 |
| 5.45 | 0.71 | 1.23 | 1.22 | 0.98 | 0.76 | 0.72 | 0.82 | 1.82 | 1.77 | 1.80 |
| 5.55 | 0.83 | 1.23 | 1.18 | 0.88 | 0.77 | 0.76 | 0.88 | 1.70 | 1.60 | 1.74 |
| 5.65 | 0.89 | 1.25 | 1.12 | 0.82 | 0.80 | 0.79 | 0.91 | 1.60 | 1.60 | 1.58 |
| 5.75 | 0.97 | 1.31 | 0.96 | 0.70 | 0.84 | 0.87 | 1.01 | 1.81 | 1.44 | 1.55 |
| 5.85 | 0.98 | 1.26 | 0.88 | 0.72 | 0.88 | 0.95 | 1.05 | 1.48 | 1.44 | 1.44 |
| 5.95 | 1.02 | 1.24 | 0.77 | 0.68 | 0.91 | 1.00 | 1.11 | 1.66 | 1.42 | 1.25 |

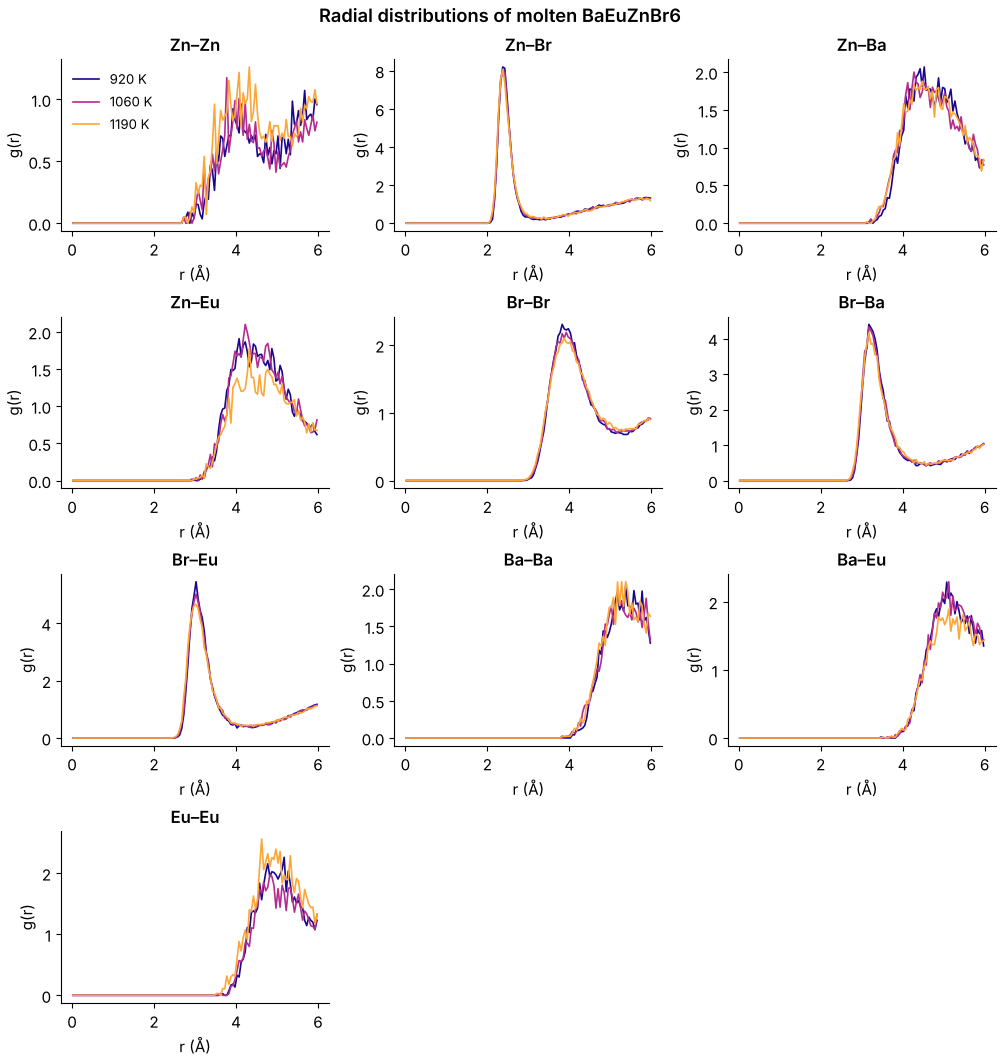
The radial distribution of each pair of elements in molten BaEuZnBr6, at 920, 1060 and 1190 K.

The number of neighbours is the integral of 4πr²ρ g(r) out to the minimum after the first peak, on the finer steps. A peak under 0.8 doesn't count, and a pair is left out unless g(r), smoothed, then falls to under 1 and under 0.6 of the peak within the range gathered.

| T (K) | Pair | Peak (Å) | Height | Minimum (Å) | Of the second round the first | Of the first round the second |
| --- | --- | --- | --- | --- | --- | --- |
| 1060 | Zn–Zn | 4.08 | 1.0 | 5.20 | 0.83 | 0.83 |
| 920 | Zn–Br | 2.38 | 8.2 | 3.35 | 4.04 | 0.67 |
| 1060 | Zn–Br | 2.38 | 8.0 | 3.35 | 4.04 | 0.67 |
| 1190 | Zn–Br | 2.38 | 8.1 | 3.50 | 4.07 | 0.68 |
| 1060 | Zn–Eu | 4.23 | 2.1 | 5.85 | 2.44 | 2.44 |
| 1190 | Zn–Eu | 4.33 | 1.8 | 5.85 | 2.02 | 2.02 |
| 920 | Br–Br | 3.83 | 2.3 | 5.35 | 10.81 | 10.81 |
| 1060 | Br–Br | 3.93 | 2.2 | 5.20 | 9.93 | 9.93 |
| 1190 | Br–Br | 3.88 | 2.1 | 5.35 | 10.32 | 10.32 |
| 920 | Br–Ba | 3.18 | 4.4 | 4.70 | 1.37 | 8.21 |
| 1060 | Br–Ba | 3.18 | 4.3 | 4.60 | 1.32 | 7.91 |
| 1190 | Br–Ba | 3.18 | 4.2 | 4.70 | 1.32 | 7.92 |
| 920 | Br–Eu | 3.03 | 5.4 | 4.45 | 1.22 | 7.33 |
| 1060 | Br–Eu | 3.03 | 5.0 | 4.35 | 1.18 | 7.06 |
| 1190 | Br–Eu | 3.03 | 4.7 | 4.45 | 1.17 | 7.03 |

### Diffusion

The mean squared displacement of Zn, in Å²:

| Time (ps) | 920 K | 1060 K | 1190 K |
| --- | --- | --- | --- |
| 0.1 | 0.20 | 0.22 | 0.25 |
| 0.2 | 0.45 | 0.52 | 0.61 |
| 0.3 | 0.65 | 0.77 | 0.93 |
| 0.4 | 0.80 | 0.98 | 1.19 |
| 0.7 | 1.17 | 1.53 | 1.98 |
| 1.2 | 1.62 | 2.22 | 3.12 |
| 1.9 | 2.14 | 3.02 | 4.55 |
| 3.1 | 2.92 | 4.33 | 6.99 |
| 5.0 | 4.20 | 6.37 | 10.89 |
| 7.5 | 5.90 | 8.86 | 16.43 |
| 10.0 | 7.76 | 11.16 | 21.48 |
| 12.5 | 9.72 | 13.26 | 26.02 |
| 15.0 | 11.80 | 15.35 | 32.04 |
| 17.5 | 14.24 | 17.28 | 37.23 |
| 20.0 | 16.30 | 19.05 | 42.75 |

The mean squared displacement of Br, in Å²:

| Time (ps) | 920 K | 1060 K | 1190 K |
| --- | --- | --- | --- |
| 0.1 | 0.22 | 0.25 | 0.28 |
| 0.2 | 0.52 | 0.60 | 0.71 |
| 0.3 | 0.75 | 0.88 | 1.07 |
| 0.4 | 0.94 | 1.12 | 1.38 |
| 0.7 | 1.34 | 1.68 | 2.18 |
| 1.2 | 1.85 | 2.42 | 3.31 |
| 1.9 | 2.47 | 3.29 | 4.77 |
| 3.1 | 3.46 | 4.72 | 7.14 |
| 5.0 | 5.03 | 6.85 | 10.99 |
| 7.5 | 7.18 | 9.66 | 16.31 |
| 10.0 | 9.33 | 12.23 | 21.48 |
| 12.5 | 11.43 | 14.52 | 26.61 |
| 15.0 | 13.84 | 16.69 | 32.28 |
| 17.5 | 16.17 | 19.10 | 37.27 |
| 20.0 | 18.43 | 21.47 | 42.07 |

The mean squared displacement of Ba, in Å²:

| Time (ps) | 920 K | 1060 K | 1190 K |
| --- | --- | --- | --- |
| 0.1 | 0.14 | 0.15 | 0.18 |
| 0.2 | 0.37 | 0.42 | 0.49 |
| 0.3 | 0.56 | 0.66 | 0.78 |
| 0.4 | 0.73 | 0.86 | 1.05 |
| 0.7 | 1.09 | 1.31 | 1.68 |
| 1.2 | 1.50 | 1.90 | 2.60 |
| 1.9 | 1.93 | 2.59 | 3.75 |
| 3.1 | 2.60 | 3.77 | 5.75 |
| 5.0 | 3.69 | 5.62 | 8.78 |
| 7.5 | 5.14 | 7.88 | 12.72 |
| 10.0 | 6.52 | 10.10 | 16.39 |
| 12.5 | 7.98 | 11.93 | 19.91 |
| 15.0 | 9.17 | 13.79 | 23.46 |
| 17.5 | 11.00 | 15.23 | 27.61 |
| 20.0 | 11.78 | 16.81 | 31.47 |

The mean squared displacement of Eu, in Å²:

| Time (ps) | 920 K | 1060 K | 1190 K |
| --- | --- | --- | --- |
| 0.1 | 0.12 | 0.14 | 0.16 |
| 0.2 | 0.33 | 0.39 | 0.44 |
| 0.3 | 0.52 | 0.62 | 0.72 |
| 0.4 | 0.67 | 0.84 | 0.98 |
| 0.7 | 1.01 | 1.32 | 1.59 |
| 1.2 | 1.42 | 1.94 | 2.46 |
| 1.9 | 1.90 | 2.62 | 3.55 |
| 3.1 | 2.61 | 3.72 | 5.33 |
| 5.0 | 3.64 | 5.50 | 8.11 |
| 7.5 | 5.03 | 7.83 | 11.86 |
| 10.0 | 6.36 | 9.71 | 15.56 |
| 12.5 | 7.80 | 11.28 | 19.05 |
| 15.0 | 9.38 | 12.83 | 23.13 |
| 17.5 | 10.86 | 14.25 | 26.81 |
| 20.0 | 12.32 | 15.50 | 31.45 |

D is a sixth of the slope between a tenth and four tenths of the run, with an error from resampling the atoms. The table has it in 10⁻⁵ cm²/s, which is a tenth of an Å²/ps.

| Element | 920 K | 1060 K | 1190 K |
| --- | --- | --- | --- |
| Zn | 1.35 ± 0.19 | 1.40 ± 0.26 | 3.51 ± 0.48 |
| Br | 1.49 ± 0.09 | 1.60 ± 0.09 | 3.47 ± 0.21 |
| Ba | 0.92 ± 0.12 | 1.23 ± 0.18 | 2.49 ± 0.39 |
| Eu | 0.97 ± 0.12 | 1.09 ± 0.14 | 2.55 ± 0.38 |

### Ionic conductivity

If the ions moved independently with their nominal charges, σ would be Σ N q² D / (V kT), which is 16.02 S/cm when q is in e, D in Å²/ps, V in Å³ and kT in eV. At 920 K that is 16.02 × (24 × 2² × 0.1354 + 144 × 1² × 0.1488 + 24 × 2² × 0.0918 + 24 × 2² × 0.0966)/(8184 × 0.0793) = 1.30 S/cm. Ions that are bound in a complex move together and carry less. So the second value uses the growth of the squared total dipole, Σ q r, between 1 and 3 ps, in the place of 6 t Σ N q² D. Its error is from five blocks.

| T (K) | Independent (S/cm) | Dipole's growth over 6 t V (e²/Å ps) | Together (S/cm) |
| --- | --- | --- | --- |
| 920 | 1.30 ± 0.07 | 4.31e-3 ± 6.42e-4 | 0.87 ± 0.13 |
| 1060 | 1.23 ± 0.07 | 5.48e-3 ± 6.17e-4 | 0.96 ± 0.11 |
| 1190 | 2.39 ± 0.14 | 7.23e-3 ± 1.31e-3 | 1.13 ± 0.21 |

### Viscosity

The viscosity is V/kT times the integral of a shear stress's correlation with itself. Five independent shear stresses were followed, each in two halves of the run, and the error is the standard error of those ten. The table has the integral in mPa s against its upper limit.

| Limit (ps) | 920 K | 1060 K | 1190 K |
| --- | --- | --- | --- |
| 0.2 | 1.34 ± 0.07 | 1.02 ± 0.06 | 1.08 ± 0.07 |
| 0.4 | 1.89 ± 0.15 | 1.32 ± 0.09 | 1.41 ± 0.12 |
| 0.6 | 2.31 ± 0.23 | 1.58 ± 0.13 | 1.57 ± 0.14 |
| 0.8 | 2.64 ± 0.29 | 1.77 ± 0.17 | 1.65 ± 0.16 |
| 1.0 | 2.93 ± 0.35 | 1.93 ± 0.21 | 1.72 ± 0.18 |
| 1.2 | 3.13 ± 0.42 | 2.03 ± 0.25 | 1.77 ± 0.21 |
| 1.4 | 3.20 ± 0.49 | 2.12 ± 0.28 | 1.81 ± 0.22 |
| 1.6 | 3.27 ± 0.55 | 2.21 ± 0.30 | 1.82 ± 0.24 |
| 1.8 | 3.34 ± 0.61 | 2.32 ± 0.30 | 1.88 ± 0.25 |
| 2.0 | 3.47 ± 0.68 | 2.38 ± 0.31 | 1.98 ± 0.25 |
| 2.2 | 3.64 ± 0.72 | 2.40 ± 0.33 | 2.08 ± 0.24 |
| 2.4 | 3.81 ± 0.79 | 2.44 ± 0.33 | 2.04 ± 0.25 |
| 2.6 | 3.92 ± 0.84 | 2.51 ± 0.34 | 2.00 ± 0.27 |
| 2.8 | 3.99 ± 0.94 | 2.58 ± 0.37 | 1.97 ± 0.31 |
| 3.0 | 4.05 ± 1.03 | 2.58 ± 0.38 | 1.95 ± 0.32 |
| 3.2 | 4.16 ± 1.13 | 2.58 ± 0.39 | 1.94 ± 0.34 |
| 3.4 | 4.27 ± 1.20 | 2.61 ± 0.41 | 1.89 ± 0.35 |
| 3.6 | 4.31 ± 1.29 | 2.63 ± 0.45 | 1.87 ± 0.34 |
| 3.8 | 4.35 ± 1.37 | 2.58 ± 0.47 | 1.80 ± 0.37 |
| 4.0 | 4.43 ± 1.47 | 2.58 ± 0.49 | 1.80 ± 0.38 |

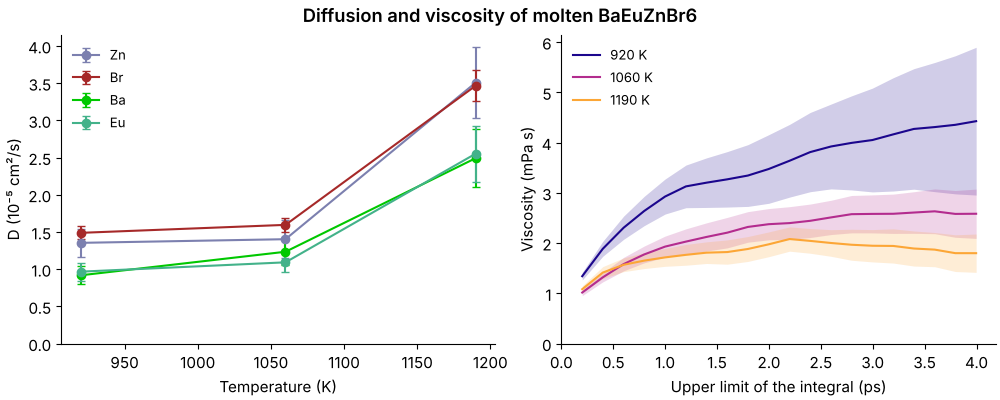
Each element's diffusion coefficient in molten BaEuZnBr6 against temperature (left), and the Green–Kubo integral of its shear stress with its standard error (right). Its noise grows with the limit, so a viscosity is read from the first stretch that rises by under 15%, if there is one, and leaves out any later drift.

Noise grows with the limit, so the value taken is the mean over the first stretch, from 0.6, 1, 1.4 or 2 ps to twice that, in which the integral rises by under 15%. Half that stretch's change is added to its error in quadrature. Failing such a stretch the last is used, and gives only a lower limit if the rise is larger than the error. At 920 K it is 4.04 ± 1.15 mPa s, from 2 to 4 ps. At 1060 K it is 2.53 ± 0.40 mPa s, from 2 to 4 ps. At 1190 K it is 1.68 ± 0.20 mPa s, from 0.6 to 1.2 ps.

## Field gradients and hyperfine fields at the nuclei of BaEuZnBr6, polymorph S267

A nucleus with a spin above 1/2 isn't spherical, so its energy depends on its direction in the gradient of the electric field at its site. That gradient is a traceless tensor, zero at a cubic site, and comes mostly from the atom's own p and d electrons close to the nucleus. It is therefore a sensitive mark of how a site is bonded. Its principal values are ordered so that |Vxx| ≤ |Vyy| ≤ |Vzz|, and it is described by Vzz and the asymmetry η = |Vxx − Vyy|/|Vzz|. The sign of Vzz means little where η is near 1.

VASP finds the tensor from the all-electron density that the PAW method rebuilds inside each atom. The structures are held as they were relaxed in r²SCAN+rVV10, and the dispersion term, which hardly touches the density, is left out here. Each run is made in r²SCAN+U and again in LAK, a meta-GGA of another design, and the difference is the error bar. Each functional has its own zero of total energy, so the two energies can't be compared. The bar shows how far a value hangs on the functional, and leaves out the error of the structure, vibrations and spin–orbit coupling. Like atoms' values are averaged. A gradient under 0.005×10²¹ V/m² is within the numerical noise, and gets no η or coupling.

The coupling C_Q = eQVzz/h sets the levels of H = h C_Q [3Iz² − I(I + 1) + η(Ix² − Iy²)]/(4I(2I − 1)), whose transitions in no magnetic field are the lines of quadrupole resonance. Nuclear constants, which are inputs: ⁶⁷Zn, spin 5/2, Q = 122 mb; ⁷⁹Br, spin 3/2, Q = 308.7 mb; ¹³⁷Ba, spin 3/2, Q = 236 mb.

In a magnet, the spin density at and around a nucleus gives it a field. The contact part has a share from the valence electrons and one from the core, which their exchange polarises. VASP estimates the core's share afterwards, and in PBE whatever the valence's functional. The field at an ion with a large moment also hangs strongly on how exchange is treated, so it is far less sure than the change between two meta-GGAs says. The core here is only what the PAW file freezes, so a semicore s shell that the file treats as valence counts in the valence share. The two shares have opposite signs at an ion with a large moment. The dipolar part, from the spin density round the nucleus, is a traceless tensor, of which the principal value of largest size is given. The orbital part is left out.

Polymorph S267 has the space group P1 and 18 atoms in its cell.

Spins in S267 are parallel (ferromagnetic), the lowest order found in this cell, though all that were tried are within 1 meV a cell; in EuBr2 are parallel (ferromagnetic), as relaxed, which need not be the lowest order. U − J is 5.3 eV on Eu (set by HSE06's gap), in r²SCAN and LAK alike. The orbitals' filling isn't controlled, so a shell that can be filled in several ways need not be in the lowest, or in the same one in every run.

For reference, BaZnBr4 and EuBr2 are relaxed in the same way and put through the same calculation. They made up the lowest mixture of competing phases at 0 K in the learned potential of the structure search. DFT may favour another mixture, so a sample that split could hold other phases, with other spectra.

Values at Eu are in VASP's tables but aren't used, since they hang on shells that this calculation treats poorly.

### BaEuZnBr6, polymorph S267

Within 0.02 Å its space group is P1, and its cell of 18 atoms has these vectors in Å, which fix x, y and z: a₁ = (7.5496, 0.0003, 0.0323); a₂ = (0.1193, 7.5974, 0.0043); a₃ = (2.5673, 2.0110, 10.3034). Each atom's number in VASP's tables for this cell (a supercell has its own), its site and its fractional coordinates are:

```
  1 Zn1   0.20923 0.26338 0.07434
  2 Zn2   0.83179 0.73634 0.92730
  3 Br1   0.27915 0.31516 0.83766
  4 Br2   0.75475 0.67558 0.16017
  5 Br3   0.75353 0.44061 0.52378
  6 Br4   0.25161 0.55286 0.52318
  7 Br5   0.89999 0.15489 0.14049
  8 Br6   0.14016 0.85214 0.83558
  9 Br7   0.64188 0.93591 0.47165
 10 Br8   0.14316 0.08392 0.47410
 11 Br9   0.65715 0.95893 0.81878
 12 Br10  0.40226 0.03381 0.14707
 13 Br11  0.73527 0.46411 0.87174
 14 Br12  0.27903 0.53706 0.13605
 15 Ba1   0.02626 0.79257 0.32733
 16 Ba2   0.52355 0.30610 0.32641
 17 Eu1   0.98533 0.23305 0.70328
 18 Eu2   0.48589 0.66358 0.70108
```

| Site | Atoms in the cell | Neighbours (within 1.2 times either atom's nearest, as they are or scaled by covalent radii, with no atom but hydrogen between; a cation among anions lists only those) |
| --- | --- | --- |
| Zn1 | 1 | 4 Br at 2.38–2.44 Å |
| Zn2 | 1 | 4 Br at 2.40–2.43 Å |
| Br1 | 1 | 1 Zn at 2.44 Å; 2 Eu at 3.03–3.06 Å; 1 Br at 3.58 Å |
| Br2 | 1 | 1 Zn at 2.40 Å; 2 Ba at 3.27–3.30 Å |
| Br3 | 1 | 2 Eu at 3.11–3.14 Å; 2 Ba at 3.36–3.43 Å |
| Br4 | 1 | 2 Eu at 3.14–3.19 Å; 2 Ba at 3.30–3.40 Å; 1 Br at 3.58 Å |
| Br5 | 1 | 1 Zn at 2.38 Å; 2 Ba at 3.36–3.38 Å |
| Br6 | 1 | 1 Zn at 2.41 Å; 2 Eu at 3.13–3.30 Å |
| Br7 | 1 | 1 Eu at 2.92 Å; 2 Ba at 3.18–3.22 Å |
| Br8 | 1 | 1 Eu at 2.90 Å; 2 Ba at 3.20–3.25 Å |
| Br9 | 1 | 1 Zn at 2.43 Å; 2 Eu at 3.12–3.21 Å |
| Br10 | 1 | 1 Zn at 2.39 Å; 2 Ba at 3.36 Å |
| Br11 | 1 | 1 Zn at 2.43 Å; 2 Eu at 3.07–3.13 Å |
| Br12 | 1 | 1 Zn at 2.40 Å; 2 Ba at 3.33–3.34 Å |
| Ba1 | 1 | 8 Br at 3.20–3.43 Å |
| Ba2 | 1 | 8 Br at 3.18–3.40 Å |
| Eu1 | 1 | 7 Br at 2.90–3.30 Å |
| Eu2 | 1 | 7 Br at 2.92–3.21 Å |

The main run is in r²SCAN+U, on a 3×3×3 mesh of k-points. Its settings, its last cycles and its gradients are:

```
ENCUT = 600
LASPH = True
EDIFF = 3.6e-06
ISMEAR = 0
SIGMA = 0.03
ISPIN = 2
LDAU = True
LDAUL = -1 -1 -1 3
LDAUU = 0.0 0.0 0.0 5.3
METAGGA = R2SCAN
LEFG = True
LHYPERFINE = True
NGYROMAG = 1 1 1 1

       N       E                     dE             d eps       ncg     rms          rms(c)
DAV:  26    -0.345746314070E+03   -0.70998E-05   -0.67321E-05  5940   0.150E-02    0.776E-03
DAV:  27    -0.345746318198E+03   -0.41276E-05   -0.43510E-05  5880   0.114E-02    0.779E-03
DAV:  28    -0.345746320901E+03   -0.27037E-05   -0.27929E-05  5880   0.104E-02
   1 F= -.34574632E+03 E0= -.34574632E+03  d E =-.658527E-13  mag=    14.0000

Electric field gradients (V/A^2)
---------------------------------------------------------------------
 ion       V_xx      V_yy      V_zz      V_xy      V_xz      V_yz
---------------------------------------------------------------------
   1     -13.023    -4.398    17.421    -1.517    -3.922     3.855
   2       0.755    11.410   -12.165    -9.655    -3.336    13.420
   3     -79.251  -101.293   180.544    46.707    20.174    11.405
   4    -115.945  -129.972   245.917    40.781     6.285   -21.266
   5      -2.280   -16.396    18.676     1.112    13.539     2.743
   6      -0.930   -15.535    16.465     2.262     7.208     1.207
   7     170.438   -75.342   -95.096    61.851   -88.313   -26.251
   8     136.313   -44.817   -91.496    38.235  -144.543   -53.377
   9     -13.817     6.264     7.553   -46.043   -26.361   -40.405
  10     -13.919     2.282    11.638    48.823   -13.143    33.032
  11      38.106    36.176   -74.282   -47.285   113.687  -105.292
  12      53.140    60.341  -113.481  -111.861    78.884   -82.041
  13     -32.157   132.034   -99.878    73.689    33.148    71.575
  14     -90.359   163.498   -73.139    66.563    37.709    89.513
  15     -20.316    -5.541    25.857     1.519   -12.021   -15.755
  16      -4.819   -22.322    27.140    -3.500    -3.453    27.681
  17      11.531     0.955   -12.486     2.985     3.359   -51.654
  18      30.362   -17.560   -12.801   -25.298    13.601    51.557
```

For an error bar it is repeated in LAK+U, on a 3×3×3 mesh of k-points. Its settings, its last cycles and its gradients are:

```
ENCUT = 600
LASPH = True
EDIFF = 3.6e-06
ISMEAR = 0
SIGMA = 0.03
ISPIN = 2
LDAU = True
LDAUL = -1 -1 -1 3
LDAUU = 0.0 0.0 0.0 5.3
METAGGA = LAK
LEFG = True
LHYPERFINE = True
NGYROMAG = 1 1 1 1

       N       E                     dE             d eps       ncg     rms          rms(c)
DAV:  29     0.349737884621E+03   -0.56527E-05   -0.48921E-05  6525   0.143E-02    0.122E-02
DAV:  30     0.349737880830E+03   -0.37906E-05   -0.31545E-05  6000   0.141E-02    0.768E-03
DAV:  31     0.349737878158E+03   -0.26721E-05   -0.19995E-05  5895   0.105E-02
   1 F= 0.34973788E+03 E0= 0.34973788E+03  d E =-.168233E-13  mag=    14.0000

Electric field gradients (V/A^2)
---------------------------------------------------------------------
 ion       V_xx      V_yy      V_zz      V_xy      V_xz      V_yz
---------------------------------------------------------------------
   1     -13.265    -4.449    17.714    -1.432    -3.844     3.881
   2       0.812    11.554   -12.367    -9.606    -3.239    13.361
   3     -74.347   -94.716   169.063    41.368    17.654    13.465
   4    -109.275  -123.730   233.004    34.564     4.082   -20.733
   5      -3.738   -14.311    18.049     2.395    10.142     3.179
   6      -2.161   -13.646    15.807     1.839     2.675     2.641
   7     159.366   -69.252   -90.114    59.856   -81.459   -20.919
   8     126.253   -42.577   -83.677    37.268  -136.287   -49.560
   9     -10.931     4.634     6.297   -41.123   -23.073   -34.100
  10     -11.854     0.807    11.047    44.080    -9.530    26.155
  11      35.136    33.041   -68.177   -43.873   107.504  -100.510
  12      50.098    57.842  -107.939  -104.877    77.079   -80.316
  13     -28.564   123.735   -95.170    70.552    29.343    65.392
  14     -85.018   152.836   -67.818    65.055    34.152    82.967
  15     -22.841    -5.047    27.888     1.739   -13.423   -18.029
  16      -4.260   -25.024    29.284    -3.884    -3.505    30.415
  17      10.905     3.217   -14.122     3.344     3.980   -58.289
  18      34.034   -20.092   -13.942   -27.492    15.364    57.464
```

In r²SCAN, every nucleus was given a gyromagnetic ratio of 1 MHz/T, so a coupling in MHz, times half of the cell's moment of 14.000 μB, is a field in tesla.

```
Fermi contact (isotropic) hyperfine coupling parameter (MHz)
 -------------------------------------------------------------
  ion      A_pw      A_1PS     A_1AE     A_1c      A_tot
 -------------------------------------------------------------
   1      -0.001    -0.001     0.032     0.000     0.032
   2      -0.001    -0.001     0.091     0.001     0.091
   3       0.006     0.006    -0.303     0.004    -0.303
   4       0.000     0.000     0.002     0.000     0.002
   5       0.005     0.005    -0.197     0.004    -0.197
   6       0.005     0.005    -0.168     0.003    -0.169
   7       0.000     0.000    -0.009     0.000    -0.009
   8       0.004     0.004    -0.180     0.003    -0.180
   9       0.004     0.004    -0.234     0.002    -0.234
  10       0.004     0.004    -0.238     0.003    -0.239
  11       0.005     0.005    -0.185     0.004    -0.185
  12       0.000     0.000    -0.007     0.000    -0.007
  13       0.005     0.006    -0.227     0.004    -0.228
  14       0.000     0.000     0.004     0.000     0.004
  15       0.000     0.000    -0.015    -0.000    -0.015
  16       0.000     0.000    -0.018    -0.000    -0.018
  17      14.160    14.170    75.456   -47.438    75.446
  18      14.159    14.170    75.444   -47.436    75.433

Dipolar hyperfine coupling parameters (MHz)
 ---------------------------------------------------------------------
  ion      A_xx      A_yy      A_zz      A_xy      A_xz      A_yz
 ---------------------------------------------------------------------
   1      -0.011    -0.013     0.024     0.003     0.002    -0.004
   2      -0.001     0.006    -0.005     0.003     0.006    -0.002
   3      -0.024    -0.010     0.034    -0.057    -0.010     0.018
   4      -0.012    -0.011     0.023    -0.000    -0.000    -0.000
   5      -0.000     0.007    -0.007     0.062    -0.007    -0.010
   6      -0.004     0.007    -0.003    -0.060    -0.005     0.005
   7      -0.012    -0.012     0.024     0.001     0.002     0.002
   8       0.028    -0.024    -0.004     0.051     0.005     0.003
   9       0.028     0.013    -0.041    -0.017     0.033     0.058
  10       0.031     0.015    -0.046     0.017     0.031    -0.061
  11      -0.002    -0.000     0.002    -0.072     0.015    -0.001
  12      -0.008    -0.007     0.014     0.001     0.001    -0.003
  13      -0.020     0.033    -0.013     0.059    -0.014    -0.000
  14      -0.015    -0.015     0.030     0.001    -0.001     0.000
  15      -0.010    -0.012     0.022    -0.001    -0.004    -0.004
  16      -0.010    -0.012     0.023     0.002    -0.004     0.004
  17       0.008     0.021    -0.029    -0.004     0.002     0.001
  18       0.016     0.012    -0.028     0.001    -0.002    -0.002
```

In LAK, every nucleus was given a gyromagnetic ratio of 1 MHz/T, so a coupling in MHz, times half of the cell's moment of 14.000 μB, is a field in tesla.

```
Fermi contact (isotropic) hyperfine coupling parameter (MHz)
 -------------------------------------------------------------
  ion      A_pw      A_1PS     A_1AE     A_1c      A_tot
 -------------------------------------------------------------
   1      -0.001    -0.001     0.027     0.000     0.027
   2      -0.001    -0.001     0.078     0.001     0.078
   3       0.007     0.006    -0.513     0.003    -0.512
   4       0.000     0.000    -0.003     0.000    -0.003
   5       0.006     0.006    -0.352     0.003    -0.352
   6       0.006     0.005    -0.310     0.003    -0.310
   7       0.000     0.000    -0.018     0.000    -0.018
   8       0.005     0.005    -0.339     0.002    -0.339
   9       0.005     0.004    -0.369     0.002    -0.368
  10       0.005     0.005    -0.378     0.002    -0.377
  11       0.006     0.006    -0.353     0.003    -0.352
  12       0.000     0.000    -0.012     0.000    -0.012
  13       0.007     0.006    -0.421     0.003    -0.421
  14       0.000     0.000    -0.000     0.000    -0.000
  15       0.000     0.000    -0.015    -0.000    -0.015
  16       0.000     0.000    -0.018    -0.000    -0.018
  17      14.093    14.118    97.732   -47.329    97.707
  18      14.093    14.118    97.697   -47.329    97.672

Dipolar hyperfine coupling parameters (MHz)
 ---------------------------------------------------------------------
  ion      A_xx      A_yy      A_zz      A_xy      A_xz      A_yz
 ---------------------------------------------------------------------
   1      -0.011    -0.013     0.024     0.003     0.003    -0.004
   2      -0.001     0.006    -0.005     0.002     0.006    -0.002
   3      -0.030    -0.012     0.042    -0.071    -0.015     0.022
   4      -0.011    -0.011     0.022    -0.000    -0.000    -0.000
   5       0.000     0.009    -0.009     0.072    -0.010    -0.011
   6      -0.005     0.009    -0.005    -0.070    -0.006     0.007
   7      -0.011    -0.011     0.023     0.001     0.002     0.002
   8       0.027    -0.030     0.003     0.064     0.009     0.002
   9       0.035     0.016    -0.051    -0.020     0.038     0.066
  10       0.039     0.017    -0.057     0.019     0.034    -0.070
  11      -0.006    -0.005     0.011    -0.089     0.016     0.003
  12      -0.007    -0.006     0.013     0.001     0.002    -0.003
  13      -0.025     0.033    -0.009     0.073    -0.016    -0.004
  14      -0.015    -0.015     0.030     0.000    -0.001     0.000
  15      -0.010    -0.012     0.022    -0.002    -0.004    -0.004
  16      -0.010    -0.013     0.023     0.002    -0.005     0.004
  17       0.009     0.025    -0.034    -0.002     0.004    -0.012
  18       0.024     0.008    -0.032    -0.008     0.001     0.011
```

At Br2, atom 4 of the table, the tensor's principal values are -81.82, -165.34 and 247.16 V/Å². As 1 V/Å² is 10²⁰ V/m², Vzz = 24.716×10²¹ V/m², and η = |-8.182 − (-16.534)|/24.716 = 0.34. Its coupling is C_Q = eQVzz/h = 0.02418 × (308.7) × (24.716) = 184.489 MHz.

| Site | Atoms | Vzz (10²¹ V/m²) | η |
| --- | --- | --- | --- |
| Zn1 | 1 | +1.862 ± 0.026 | 0.47 ± <0.01 |
| Zn2 | 1 | +2.229 ± 0.002 | 0.64 ± 0.01 |
| Br1 | 1 | +18.291 ± 1.154 | 0.51 ± 0.03 |
| Br2 | 1 | +24.716 ± 1.294 | 0.34 ± 0.03 |
| Br3 | 1 | +2.553 ± 0.309 | 0.30 ± 0.02 |
| Br4 | 1 | +1.917 ± 0.270 | 0.66 ± 0.06 |
| Br5 | 1 | +21.263 ± 1.404 | 0.16 ± 0.01 |
| Br6 | 1 | +21.917 ± 1.343 | 0.55 ± 0.02 |
| Br7 | 1 | -7.650 ± 0.975 | 0.37 ± 0.02 |
| Br8 | 1 | -6.807 ± 0.930 | 0.54 ± 0.01 |
| Br9 | 1 | +17.914 ± 0.995 | 0.89 ± <0.01 |
| Br10 | 1 | +20.885 ± 0.959 | 0.47 ± 0.02 |
| Br11 | 1 | +18.222 ± 1.154 | 0.34 ± <0.01 |
| Br12 | 1 | +21.223 ± 1.313 | 0.14 ± 0.01 |
| Ba1 | 1 | +3.488 ± 0.371 | 0.36 ± 0.02 |
| Ba2 | 1 | +4.000 ± 0.339 | 0.74 ± 0.05 |

| Site | Nucleus | C_Q (MHz) | Lines with no applied or hyperfine field (MHz) |
| --- | --- | --- | --- |
| Zn1 | ⁶⁷Zn | +5.49 ± 0.08 | 1.00, 1.59 |
| Zn2 | ⁶⁷Zn | +6.58 ± 0.01 | 1.35, 1.85 |
| Br1 | ⁷⁹Br | +136.5 ± 8.6 | 71.2 |
| Br2 | ⁷⁹Br | +184.5 ± 9.7 | 94.0 |
| Br3 | ⁷⁹Br | +19.05 ± 2.30 | 9.67 |
| Br4 | ⁷⁹Br | +14.31 ± 2.01 | 7.65 |
| Br5 | ⁷⁹Br | +158.7 ± 10.5 | 79.7 |
| Br6 | ⁷⁹Br | +163.6 ± 10.0 | 85.8 |
| Br7 | ⁷⁹Br | -57.1 ± 7.3 | 29.2 |
| Br8 | ⁷⁹Br | -50.8 ± 6.9 | 26.6 |
| Br9 | ⁷⁹Br | +133.7 ± 7.4 | 75.1 |
| Br10 | ⁷⁹Br | +155.9 ± 7.2 | 80.8 |
| Br11 | ⁷⁹Br | +136.0 ± 8.6 | 69.3 |
| Br12 | ⁷⁹Br | +158.4 ± 9.8 | 79.4 |
| Ba1 | ¹³⁷Ba | +19.91 ± 2.12 | 10.16 |
| Ba2 | ¹³⁷Ba | +22.82 ± 1.93 | 12.41 |

A contact field is the valence coupling A_tot and the core's A_1c together. The table's values are r²SCAN's, but for its last column. At Br1 the field is (-0.303 + (0.004)) × 7.000 = -2.09 T. A negative field opposes the cell's net magnetic moment. Moments are those inside a sphere round each atom.

| Site | Moment (μB) | Valence part (T) | Core part (T) | Contact field (T) | Largest dipolar part (T) | Contact field in LAK (T) |
| --- | --- | --- | --- | --- | --- | --- |
| Zn1 | +0.000 | +0.22 | +0.00 | +0.22 ± 0.04 | +0.17 | +0.19 |
| Zn2 | +0.000 | +0.64 | +0.01 | +0.64 ± 0.09 | -0.07 | +0.55 |
| Br1 | -0.015 | -2.12 | +0.03 | -2.09 ± 1.47 | -0.52 | -3.56 |
| Br2 | +0.000 | +0.01 | +0.00 | +0.01 ± 0.04 | +0.16 | -0.02 |
| Br3 | -0.014 | -1.38 | +0.03 | -1.35 ± 1.09 | +0.47 | -2.44 |
| Br4 | -0.013 | -1.18 | +0.02 | -1.16 ± 0.99 | +0.44 | -2.15 |
| Br5 | -0.001 | -0.06 | +0.00 | -0.06 ± 0.06 | +0.17 | -0.13 |
| Br6 | -0.011 | -1.26 | +0.02 | -1.24 ± 1.12 | +0.42 | -2.36 |
| Br7 | -0.011 | -1.64 | +0.01 | -1.62 ± 0.94 | -0.63 | -2.56 |
| Br8 | -0.011 | -1.67 | +0.02 | -1.65 ± 0.97 | -0.66 | -2.62 |
| Br9 | -0.014 | -1.29 | +0.03 | -1.27 ± 1.18 | -0.52 | -2.44 |
| Br10 | -0.001 | -0.05 | +0.00 | -0.05 ± 0.04 | +0.10 | -0.08 |
| Br11 | -0.014 | -1.60 | +0.03 | -1.57 ± 1.36 | +0.50 | -2.93 |
| Br12 | +0.000 | +0.03 | +0.00 | +0.03 ± 0.03 | +0.21 | +0.00 |
| Ba1 | +0.000 | -0.10 | +0.00 | -0.10 ± <0.01 | +0.16 | -0.10 |
| Ba2 | +0.000 | -0.13 | +0.00 | -0.13 ± <0.01 | +0.17 | -0.13 |

### BaZnBr4, a competing phase

Within 0.02 Å its space group is Pnna, and its cell of 24 atoms has these vectors in Å, which fix x, y and z: a₁ = (-7.6114, 0.0000, 0.0000); a₂ = (0.0000, 0.0000, -10.0998); a₃ = (0.0000, -10.1447, 0.0000). Each atom's number in VASP's tables for this cell (a supercell has its own), its site and its fractional coordinates are:

```
  1 Zn1   0.75000 0.67427 0.50000
  2 Zn1   0.75000 0.82574 0.00000
  3 Zn1   0.25000 0.32574 0.50000
  4 Zn1   0.25000 0.17427 0.00000
  5 Br1   0.00173 0.68507 0.04218
  6 Br1   0.00173 0.81493 0.45782
  7 Br1   0.49827 0.68507 0.95782
  8 Br1   0.49827 0.81493 0.54218
  9 Br1   0.99827 0.31493 0.95782
 10 Br1   0.99827 0.18507 0.54218
 11 Br1   0.50173 0.31493 0.04218
 12 Br1   0.50173 0.18507 0.45782
 13 Br2   0.33900 0.04805 0.81113
 14 Br2   0.33900 0.45194 0.68887
 15 Br2   0.16100 0.04805 0.18887
 16 Br2   0.16100 0.45194 0.31113
 17 Br2   0.66100 0.95194 0.18887
 18 Br2   0.66100 0.54805 0.31113
 19 Br2   0.83900 0.95194 0.81113
 20 Br2   0.83900 0.54805 0.68887
 21 Ba1   0.82488 0.25000 0.25000
 22 Ba1   0.67512 0.25000 0.75000
 23 Ba1   0.17512 0.75000 0.75000
 24 Ba1   0.32488 0.75000 0.25000
```

| Site | Atoms in the cell | Neighbours (within 1.2 times either atom's nearest, as they are or scaled by covalent radii, with no atom but hydrogen between; a cation among anions lists only those) |
| --- | --- | --- |
| Zn1 | 4 | 4 Br at 2.40–2.42 Å |
| Br1 | 8 | 1 Zn at 2.42 Å; 2 Ba at 3.31 Å |
| Br2 | 8 | 1 Zn at 2.40 Å; 2 Ba at 3.32–3.33 Å |
| Ba1 | 4 | 8 Br at 3.31–3.33 Å |

The main run is in r²SCAN, on a 3×3×3 mesh of k-points. Its settings, its last cycles and its gradients are:

```
ENCUT = 600
LASPH = True
EDIFF = 4.8e-06
ISMEAR = 0
SIGMA = 0.03
METAGGA = R2SCAN
LEFG = True

       N       E                     dE             d eps       ncg     rms          rms(c)
DAV:   7    -0.401996768147E+03    0.42972E-04   -0.44807E-05  3450   0.368E-02    0.749E-03
DAV:   8    -0.401996774541E+03   -0.63942E-05   -0.40752E-06  2040   0.405E-02    0.227E-03
DAV:   9    -0.401996775339E+03   -0.79787E-06   -0.27159E-06  1785   0.230E-02
   1 F= -.40199678E+03 E0= -.40199678E+03  d E =-.861989E-18

Electric field gradients (V/A^2)
---------------------------------------------------------------------
 ion       V_xx      V_yy      V_zz      V_xy      V_xz      V_yz
---------------------------------------------------------------------
   1      -2.330    -4.200     6.530   -11.386     0.000     0.000
   2      -2.330    -4.200     6.530    11.386     0.000    -0.000
   3      -2.330    -4.200     6.530   -11.386     0.000     0.000
   4      -2.330    -4.200     6.530    11.386    -0.000    -0.000
   5     105.647   -63.218   -42.429    45.867  -141.696   -30.447
   6     105.647   -63.218   -42.429   -45.867   141.696   -30.447
   7     105.647   -63.218   -42.429    45.867   141.696    30.447
   8     105.647   -63.218   -42.429   -45.867  -141.696    30.447
   9     105.647   -63.218   -42.429    45.867  -141.696   -30.447
  10     105.647   -63.218   -42.429   -45.867   141.696   -30.447
  11     105.647   -63.218   -42.429    45.867   141.696    30.447
  12     105.647   -63.218   -42.429   -45.867  -141.696    30.447
  13     -90.744    73.893    16.851  -100.168     8.206   139.324
  14     -90.744    73.893    16.851   100.168    -8.206   139.324
  15     -90.744    73.893    16.851  -100.168    -8.206  -139.324
  16     -90.744    73.893    16.851   100.168     8.206  -139.324
  17     -90.744    73.893    16.851  -100.168     8.206   139.324
  18     -90.744    73.893    16.851   100.168    -8.206   139.324
  19     -90.744    73.893    16.851  -100.168    -8.206  -139.324
  20     -90.744    73.893    16.851   100.168     8.206  -139.324
  21     -17.419    -1.483    18.902     0.000    -0.000     1.476
  22     -17.419    -1.483    18.902    -0.000     0.000    -1.476
  23     -17.419    -1.483    18.902    -0.000     0.000     1.476
  24     -17.419    -1.483    18.902    -0.000    -0.000    -1.476
```

For an error bar it is repeated in LAK, on a 3×3×3 mesh of k-points. Its settings, its last cycles and its gradients are:

```
ENCUT = 600
LASPH = True
EDIFF = 4.8e-06
ISMEAR = 0
SIGMA = 0.03
METAGGA = LAK
LEFG = True

       N       E                     dE             d eps       ncg     rms          rms(c)
DAV:   8     0.437733809020E+03   -0.66750E-05   -0.35800E-05  2685   0.384E-02    0.883E-03
DAV:   9     0.437733814652E+03    0.56320E-05   -0.33147E-06  1770   0.258E-02    0.295E-03
DAV:  10     0.437733815607E+03    0.95471E-06   -0.20693E-06  1800   0.200E-02
   1 F= 0.43773382E+03 E0= 0.43773382E+03  d E =-.233113E-13

Electric field gradients (V/A^2)
---------------------------------------------------------------------
 ion       V_xx      V_yy      V_zz      V_xy      V_xz      V_yz
---------------------------------------------------------------------
   1      -2.167    -4.271     6.437   -11.381     0.000     0.000
   2      -2.167    -4.271     6.437    11.381     0.000    -0.000
   3      -2.167    -4.271     6.437   -11.381     0.000     0.000
   4      -2.167    -4.271     6.437    11.381    -0.000    -0.000
   5      99.585   -62.186   -37.399    41.541  -133.795   -26.664
   6      99.585   -62.186   -37.399   -41.541   133.795   -26.664
   7      99.585   -62.186   -37.399    41.541   133.795    26.664
   8      99.585   -62.186   -37.399   -41.541  -133.795    26.664
   9      99.585   -62.186   -37.399    41.541  -133.795   -26.664
  10      99.585   -62.186   -37.399   -41.541   133.795   -26.664
  11      99.585   -62.186   -37.399    41.541   133.795    26.664
  12      99.585   -62.186   -37.399   -41.541  -133.795    26.664
  13     -86.080    73.184    12.896   -93.684     4.405   128.846
  14     -86.080    73.184    12.896    93.684    -4.405   128.846
  15     -86.080    73.184    12.896   -93.684    -4.405  -128.846
  16     -86.080    73.184    12.896    93.684     4.405  -128.846
  17     -86.080    73.184    12.896   -93.684     4.405   128.846
  18     -86.080    73.184    12.896    93.684    -4.405   128.846
  19     -86.080    73.184    12.896   -93.684    -4.405  -128.846
  20     -86.080    73.184    12.896    93.684     4.405  -128.846
  21     -18.676    -0.790    19.465     0.000    -0.000     2.865
  22     -18.676    -0.790    19.465    -0.000     0.000    -2.865
  23     -18.676    -0.790    19.465    -0.000    -0.000     2.865
  24     -18.676    -0.790    19.465    -0.000    -0.000    -2.865
```

At Br2, atom 13 of the table, the tensor's principal values are -35.33, -170.93 and 206.25 V/Å². As 1 V/Å² is 10²⁰ V/m², Vzz = 20.625×10²¹ V/m², and η = |-3.533 − (-17.093)|/20.625 = 0.66. Its coupling is C_Q = eQVzz/h = 0.02418 × (308.7) × (20.625) = 153.953 MHz.

| Site | Atoms | Vzz (10²¹ V/m²) | η |
| --- | --- | --- | --- |
| Zn1 | 4 | -1.469 ± 0.004 | 0.11 ± 0.01 |
| Br1 | 8 | +20.285 ± 1.184 | 0.27 ± 0.02 |
| Br2 | 8 | +20.625 ± 1.217 | 0.66 ± 0.04 |
| Ba1 | 4 | +1.901 ± 0.085 | 0.83 ± 0.05 |

| Site | Nucleus | C_Q (MHz) | Lines with no applied or hyperfine field (MHz) |
| --- | --- | --- | --- |
| Zn1 | ⁶⁷Zn | -4.33 ± 0.01 | 0.66, 1.30 |
| Br1 | ⁷⁹Br | +151.4 ± 8.8 | 76.6 |
| Br2 | ⁷⁹Br | +154.0 ± 9.1 | 82.3 |
| Ba1 | ¹³⁷Ba | +10.85 ± 0.49 | 6.02 |

### EuBr2, a competing phase

Within 0.02 Å its space group is P4/n, and its cell of 30 atoms has these vectors in Å, which fix x, y and z: a₁ = (0.0000, 0.0000, 7.0068); a₂ = (11.4549, 0.0000, 0.0000); a₃ = (0.0000, 11.4549, 0.0000). Each atom's number in VASP's tables for this cell (a supercell has its own), its site and its fractional coordinates are:

```
  1 Br1   0.50000 0.50000 0.50000
  2 Br1   0.50000 0.00000 0.00000
  3 Br2   0.00000 0.50000 0.50000
  4 Br2   0.00000 0.00000 0.00000
  5 Br3   0.10856 0.79170 0.41154
  6 Br3   0.10856 0.91154 0.70830
  7 Br3   0.10856 0.08846 0.29170
  8 Br3   0.10856 0.20830 0.58846
  9 Br3   0.89144 0.70830 0.08846
 10 Br3   0.89144 0.58846 0.79170
 11 Br4   0.37343 0.28944 0.09213
 12 Br4   0.37343 0.59213 0.21056
 13 Br4   0.37343 0.40787 0.78944
 14 Br4   0.37343 0.71056 0.90787
 15 Br4   0.62657 0.21056 0.40787
 16 Br4   0.62657 0.90787 0.28944
 17 Br4   0.62657 0.09213 0.71056
 18 Br4   0.62657 0.78944 0.59213
 19 Br3   0.89144 0.29170 0.91154
 20 Br3   0.89144 0.41154 0.20830
 21 Eu1   0.86315 0.00000 0.50000
 22 Eu1   0.13685 0.50000 0.00000
 23 Eu2   0.24962 0.66042 0.65012
 24 Eu2   0.24962 0.15012 0.83958
 25 Eu2   0.24962 0.84988 0.16042
 26 Eu2   0.24962 0.33958 0.34988
 27 Eu2   0.75038 0.83958 0.84988
 28 Eu2   0.75038 0.34988 0.66042
 29 Eu2   0.75038 0.65012 0.33958
 30 Eu2   0.75038 0.16042 0.15012
```

| Site | Atoms in the cell | Neighbours (within 1.2 times either atom's nearest, as they are or scaled by covalent radii, with no atom but hydrogen between; a cation among anions lists only those) |
| --- | --- | --- |
| Br1 | 2 | 4 Eu at 3.07 Å; 6 Br at 3.50–3.59 Å |
| Br2 | 2 | 4 Eu at 3.06 Å; 6 Br at 3.50–3.57 Å |
| Br3 | 8 | 4 Eu at 3.10–3.27 Å; 3 Br at 3.57–3.67 Å |
| Br4 | 8 | 4 Eu at 3.10–3.42 Å; 1 Br at 3.59 Å |
| Eu1 | 2 | 8 Br at 3.11 Å |
| Eu2 | 8 | 8 Br at 3.06–3.42 Å |

The main run is in r²SCAN+U, on a 4×2×2 mesh of k-points. Its settings, its last cycles and its gradients are:

```
ENCUT = 600
LASPH = True
EDIFF = 6e-06
ISMEAR = 0
SIGMA = 0.03
ISPIN = 2
LDAU = True
LDAUL = -1 3
LDAUU = 0.0 5.3
METAGGA = R2SCAN
LEFG = True
LHYPERFINE = True
NGYROMAG = 1 1

       N       E                     dE             d eps       ncg     rms          rms(c)
DAV:  36    -0.725111881730E+03   -0.69494E-05   -0.82291E-05  6300   0.128E-02    0.440E-02
DAV:  37    -0.725111886357E+03   -0.46269E-05   -0.64097E-05  7035   0.121E-02    0.545E-02
DAV:  38    -0.725111889346E+03   -0.29893E-05   -0.47389E-05  6210   0.115E-02
   1 F= -.72511189E+03 E0= -.72511189E+03  d E =-.243468E-16  mag=    70.0000

Electric field gradients (V/A^2)
---------------------------------------------------------------------
 ion       V_xx      V_yy      V_zz      V_xy      V_xz      V_yz
---------------------------------------------------------------------
   1      16.170    16.170   -32.340    -0.000     0.000     0.000
   2      16.170    16.170   -32.340    -0.000    -0.000    -0.000
   3      11.192    11.192   -22.383     0.000    -0.000    -0.000
   4      11.192    11.192   -22.383    -0.000     0.000     0.000
   5     -47.148    36.600    10.548   -15.393    -7.532     7.213
   6      36.600   -47.148    10.548    15.393     7.213     7.532
   7      36.600   -47.148    10.548    15.393    -7.213    -7.532
   8     -47.148    36.600    10.548   -15.393     7.532    -7.213
   9     -47.148    36.600    10.548   -15.393    -7.532     7.213
  10      36.600   -47.148    10.548    15.393     7.213     7.532
  11     -47.636    45.218     2.419    17.582   -66.025    34.954
  12      45.218   -47.636     2.419   -17.582    34.954    66.025
  13      45.218   -47.636     2.419   -17.582   -34.954   -66.025
  14     -47.636    45.218     2.419    17.582    66.025   -34.954
  15     -47.636    45.218     2.419    17.582   -66.025    34.954
  16      45.218   -47.636     2.419   -17.582    34.954    66.025
  17      45.218   -47.636     2.419   -17.582   -34.954   -66.025
  18     -47.636    45.218     2.419    17.582    66.025   -34.954
  19     -47.148    36.600    10.548   -15.393     7.532    -7.213
  20      36.600   -47.148    10.548    15.393    -7.213    -7.532
  21     -11.150   -11.150    22.300     0.000    -0.000     0.000
  22     -11.150   -11.150    22.300    -0.000    -0.000    -0.000
  23       1.124    -3.771     2.647   -51.494   -31.373    31.289
  24      -3.771     1.124     2.647    51.494    31.289    31.373
  25      -3.771     1.124     2.647    51.494   -31.289   -31.373
  26       1.124    -3.771     2.647   -51.494    31.373   -31.289
  27       1.124    -3.771     2.647   -51.494   -31.373    31.289
  28      -3.771     1.124     2.647    51.494    31.289    31.373
  29      -3.771     1.124     2.647    51.494   -31.289   -31.373
  30       1.124    -3.771     2.647   -51.494    31.373   -31.289
```

For an error bar it is repeated in LAK+U, on a 4×2×2 mesh of k-points. Its settings, its last cycles and its gradients are:

```
ENCUT = 600
LASPH = True
EDIFF = 6e-06
ISMEAR = 0
SIGMA = 0.03
ISPIN = 2
LDAU = True
LDAUL = -1 3
LDAUU = 0.0 5.3
METAGGA = LAK
LEFG = True
LHYPERFINE = True
NGYROMAG = 1 1

       N       E                     dE             d eps       ncg     rms          rms(c)
DAV:  42     0.653064287707E+03   -0.73750E-05   -0.47719E-05  5895   0.106E-02    0.486E-02
DAV:  43     0.653064279884E+03   -0.78231E-05   -0.35248E-05  6840   0.114E-02    0.513E-02
DAV:  44     0.653064276782E+03   -0.31027E-05   -0.26793E-05  5805   0.994E-03
   1 F= 0.65306428E+03 E0= 0.65306428E+03  d E =-.856578E-22  mag=    70.0000

Electric field gradients (V/A^2)
---------------------------------------------------------------------
 ion       V_xx      V_yy      V_zz      V_xy      V_xz      V_yz
---------------------------------------------------------------------
   1      17.100    17.100   -34.201    -0.000     0.000     0.000
   2      17.100    17.100   -34.201    -0.000    -0.000    -0.000
   3      12.070    12.070   -24.140    -0.000    -0.000    -0.000
   4      12.070    12.070   -24.140    -0.000     0.000     0.000
   5     -45.919    34.114    11.805   -13.851    -5.977     8.584
   6      34.114   -45.919    11.805    13.851     8.584     5.977
   7      34.114   -45.919    11.805    13.851    -8.584    -5.977
   8     -45.919    34.114    11.805   -13.851     5.977    -8.584
   9     -45.919    34.114    11.805   -13.851    -5.977     8.584
  10      34.114   -45.919    11.805    13.851     8.584     5.977
  11     -46.231    42.696     3.535    16.166   -58.730    32.965
  12      42.696   -46.231     3.535   -16.166    32.965    58.730
  13      42.696   -46.231     3.535   -16.166   -32.965   -58.730
  14     -46.231    42.696     3.535    16.166    58.730   -32.965
  15     -46.231    42.696     3.535    16.166   -58.730    32.965
  16      42.696   -46.231     3.535   -16.166    32.965    58.730
  17      42.696   -46.231     3.535   -16.166   -32.965   -58.730
  18     -46.231    42.696     3.535    16.166    58.730   -32.965
  19     -45.919    34.114    11.805   -13.851     5.977    -8.584
  20      34.114   -45.919    11.805    13.851    -8.584    -5.977
  21     -11.419   -11.419    22.838     0.000    -0.000     0.000
  22     -11.419   -11.419    22.838     0.000    -0.000    -0.000
  23       1.638    -3.505     1.868   -57.982   -34.601    34.374
  24      -3.505     1.638     1.868    57.982    34.374    34.601
  25      -3.505     1.638     1.868    57.982   -34.374   -34.601
  26       1.638    -3.505     1.868   -57.982    34.601   -34.374
  27       1.638    -3.505     1.868   -57.982   -34.601    34.374
  28      -3.505     1.638     1.868    57.982    34.374    34.601
  29      -3.505     1.638     1.868    57.982   -34.374   -34.601
  30       1.638    -3.505     1.868   -57.982    34.601   -34.374
```

In r²SCAN, every nucleus was given a gyromagnetic ratio of 1 MHz/T, so a coupling in MHz, times half of the cell's moment of 70.000 μB, is a field in tesla.

```
Fermi contact (isotropic) hyperfine coupling parameter (MHz)
 -------------------------------------------------------------
  ion      A_pw      A_1PS     A_1AE     A_1c      A_tot
 -------------------------------------------------------------
   1       0.002     0.002    -0.091     0.001    -0.091
   2       0.002     0.002    -0.091     0.001    -0.091
   3       0.002     0.002    -0.086     0.001    -0.086
   4       0.002     0.002    -0.086     0.001    -0.086
   5       0.002     0.002    -0.071     0.001    -0.071
   6       0.002     0.002    -0.071     0.001    -0.071
   7       0.002     0.002    -0.071     0.001    -0.071
   8       0.002     0.002    -0.071     0.001    -0.071
   9       0.002     0.002    -0.071     0.001    -0.071
  10       0.002     0.002    -0.071     0.001    -0.071
  11       0.002     0.002    -0.070     0.001    -0.070
  12       0.002     0.002    -0.070     0.001    -0.070
  13       0.002     0.002    -0.070     0.001    -0.070
  14       0.002     0.002    -0.070     0.001    -0.070
  15       0.002     0.002    -0.070     0.001    -0.070
  16       0.002     0.002    -0.070     0.001    -0.070
  17       0.002     0.002    -0.070     0.001    -0.070
  18       0.002     0.002    -0.070     0.001    -0.070
  19       0.002     0.002    -0.071     0.001    -0.071
  20       0.002     0.002    -0.071     0.001    -0.071
  21       2.831     2.833    14.786    -9.484    14.784
  22       2.831     2.833    14.786    -9.484    14.784
  23       2.833     2.835    14.803    -9.489    14.801
  24       2.833     2.835    14.803    -9.489    14.801
  25       2.833     2.835    14.803    -9.489    14.801
  26       2.833     2.835    14.803    -9.489    14.801
  27       2.833     2.835    14.803    -9.489    14.801
  28       2.833     2.835    14.803    -9.489    14.801
  29       2.833     2.835    14.803    -9.489    14.801
  30       2.833     2.835    14.803    -9.489    14.801

Dipolar hyperfine coupling parameters (MHz)
 ---------------------------------------------------------------------
  ion      A_xx      A_yy      A_zz      A_xy      A_xz      A_yz
 ---------------------------------------------------------------------
   1      -0.002    -0.002     0.004    -0.000    -0.000    -0.000
   2      -0.002    -0.002     0.004    -0.000    -0.000    -0.000
   3      -0.001    -0.001     0.001     0.000    -0.000    -0.000
   4      -0.001    -0.001     0.001     0.000    -0.000    -0.000
   5       0.003    -0.002    -0.001    -0.001    -0.001    -0.000
   6      -0.002     0.003    -0.001     0.001    -0.000     0.001
   7      -0.002     0.003    -0.001     0.001     0.000    -0.001
   8       0.003    -0.002    -0.001    -0.001     0.001     0.000
   9       0.003    -0.002    -0.001    -0.001    -0.001    -0.000
  10      -0.002     0.003    -0.001     0.001    -0.000     0.001
  11       0.003    -0.005     0.002     0.001     0.011    -0.002
  12      -0.005     0.003     0.002    -0.001    -0.002    -0.011
  13      -0.005     0.003     0.002    -0.001     0.002     0.011
  14       0.003    -0.005     0.002     0.001    -0.011     0.002
  15       0.003    -0.005     0.002     0.001     0.011    -0.002
  16      -0.005     0.003     0.002    -0.001    -0.002    -0.011
  17      -0.005     0.003     0.002    -0.001     0.002     0.011
  18       0.003    -0.005     0.002     0.001    -0.011     0.002
  19       0.003    -0.002    -0.001    -0.001     0.001     0.000
  20      -0.002     0.003    -0.001     0.001     0.000    -0.001
  21       0.000     0.000    -0.001    -0.000     0.000     0.000
  22       0.000     0.000    -0.001    -0.000     0.000     0.000
  23      -0.001    -0.000     0.001     0.001    -0.000    -0.000
  24      -0.000    -0.001     0.001    -0.001    -0.000     0.000
  25      -0.000    -0.001     0.001    -0.001     0.000    -0.000
  26      -0.001    -0.000     0.001     0.001     0.000     0.000
  27      -0.001    -0.000     0.001     0.001    -0.000    -0.000
  28      -0.000    -0.001     0.001    -0.001    -0.000     0.000
  29      -0.000    -0.001     0.001    -0.001     0.000    -0.000
  30      -0.001    -0.000     0.001     0.001     0.000     0.000
```

In LAK, every nucleus was given a gyromagnetic ratio of 1 MHz/T, so a coupling in MHz, times half of the cell's moment of 70.000 μB, is a field in tesla.

```
Fermi contact (isotropic) hyperfine coupling parameter (MHz)
 -------------------------------------------------------------
  ion      A_pw      A_1PS     A_1AE     A_1c      A_tot
 -------------------------------------------------------------
   1       0.003     0.002    -0.160     0.001    -0.160
   2       0.003     0.002    -0.160     0.001    -0.160
   3       0.003     0.002    -0.152     0.001    -0.152
   4       0.003     0.002    -0.152     0.001    -0.152
   5       0.002     0.002    -0.132     0.001    -0.132
   6       0.002     0.002    -0.132     0.001    -0.132
   7       0.002     0.002    -0.132     0.001    -0.132
   8       0.002     0.002    -0.132     0.001    -0.132
   9       0.002     0.002    -0.132     0.001    -0.132
  10       0.002     0.002    -0.132     0.001    -0.132
  11       0.002     0.002    -0.128     0.001    -0.128
  12       0.002     0.002    -0.128     0.001    -0.128
  13       0.002     0.002    -0.128     0.001    -0.128
  14       0.002     0.002    -0.128     0.001    -0.128
  15       0.002     0.002    -0.128     0.001    -0.128
  16       0.002     0.002    -0.128     0.001    -0.128
  17       0.002     0.002    -0.128     0.001    -0.128
  18       0.002     0.002    -0.128     0.001    -0.128
  19       0.002     0.002    -0.132     0.001    -0.132
  20       0.002     0.002    -0.132     0.001    -0.132
  21       2.818     2.823    19.421    -9.464    19.416
  22       2.818     2.823    19.421    -9.464    19.416
  23       2.819     2.824    19.457    -9.468    19.452
  24       2.819     2.824    19.457    -9.468    19.452
  25       2.819     2.824    19.457    -9.468    19.452
  26       2.819     2.824    19.457    -9.468    19.452
  27       2.819     2.824    19.457    -9.468    19.452
  28       2.819     2.824    19.457    -9.468    19.452
  29       2.819     2.824    19.457    -9.468    19.452
  30       2.819     2.824    19.457    -9.468    19.452

Dipolar hyperfine coupling parameters (MHz)
 ---------------------------------------------------------------------
  ion      A_xx      A_yy      A_zz      A_xy      A_xz      A_yz
 ---------------------------------------------------------------------
   1      -0.003    -0.003     0.005    -0.000    -0.000    -0.000
   2      -0.003    -0.003     0.005    -0.000    -0.000    -0.000
   3      -0.001    -0.001     0.002     0.000    -0.000    -0.000
   4      -0.001    -0.001     0.002     0.000    -0.000    -0.000
   5       0.003    -0.003    -0.000    -0.000    -0.001    -0.000
   6      -0.003     0.003    -0.000     0.000    -0.000     0.001
   7      -0.003     0.003    -0.000     0.000     0.000    -0.001
   8       0.003    -0.003    -0.000    -0.000     0.001     0.000
   9       0.003    -0.003    -0.000    -0.000    -0.001    -0.000
  10      -0.003     0.003    -0.000     0.000    -0.000     0.001
  11       0.004    -0.006     0.003    -0.000     0.013    -0.003
  12      -0.006     0.004     0.003     0.000    -0.003    -0.013
  13      -0.006     0.004     0.003     0.000     0.003     0.013
  14       0.004    -0.006     0.003    -0.000    -0.013     0.003
  15       0.004    -0.006     0.003    -0.000     0.013    -0.003
  16      -0.006     0.004     0.003     0.000    -0.003    -0.013
  17      -0.006     0.004     0.003     0.000     0.003     0.013
  18       0.004    -0.006     0.003    -0.000    -0.013     0.003
  19       0.003    -0.003    -0.000    -0.000     0.001     0.000
  20      -0.003     0.003    -0.000     0.000     0.000    -0.001
  21      -0.002    -0.002     0.003    -0.000     0.000     0.000
  22      -0.002    -0.002     0.003    -0.000     0.000     0.000
  23      -0.000    -0.000     0.001    -0.003    -0.002     0.001
  24      -0.000    -0.000     0.001     0.003     0.001     0.002
  25      -0.000    -0.000     0.001     0.003    -0.001    -0.002
  26      -0.000    -0.000     0.001    -0.003     0.002    -0.001
  27      -0.000    -0.000     0.001    -0.003    -0.002     0.001
  28      -0.000    -0.000     0.001     0.003     0.001     0.002
  29      -0.000    -0.000     0.001     0.003    -0.001    -0.002
  30      -0.000    -0.000     0.001    -0.003     0.002    -0.001
```

At Br4, atom 11 of the table, the tensor's principal values are 32.24, 69.15 and -101.39 V/Å². As 1 V/Å² is 10²⁰ V/m², Vzz = -10.139×10²¹ V/m², and η = |3.224 − (6.915)|/10.139 = 0.36. Its coupling is C_Q = eQVzz/h = 0.02418 × (308.7) × (-10.139) = -75.679 MHz.

| Site | Atoms | Vzz (10²¹ V/m²) | η |
| --- | --- | --- | --- |
| Br1 | 2 | -3.234 ± 0.186 | 0.00 ± <0.01 |
| Br2 | 2 | -2.238 ± 0.176 | 0.00 ± <0.01 |
| Br3 | 8 | -5.052 ± 0.193 | 0.65 ± 0.02 |
| Br4 | 8 | -10.139 ± 0.870 | 0.36 ± 0.03 |

| Site | Nucleus | C_Q (MHz) | Lines with no applied or hyperfine field (MHz) |
| --- | --- | --- | --- |
| Br1 | ⁷⁹Br | -24.14 ± 1.39 | 12.07 |
| Br2 | ⁷⁹Br | -16.71 ± 1.31 | 8.35 |
| Br3 | ⁷⁹Br | -37.7 ± 1.4 | 20.1 |
| Br4 | ⁷⁹Br | -75.7 ± 6.5 | 38.7 |

A contact field is the valence coupling A_tot and the core's A_1c together. The table's values are r²SCAN's, but for its last column. At Br1 the field is (-0.091 + (0.001)) × 35.000 = -3.15 T. A negative field opposes the cell's net magnetic moment. Moments are those inside a sphere round each atom.

| Site | Moment (μB) | Valence part (T) | Core part (T) | Contact field (T) | Largest dipolar part (T) | Contact field in LAK (T) |
| --- | --- | --- | --- | --- | --- | --- |
| Br1 | -0.032 | -3.19 | +0.04 | -3.15 ± 2.42 | +0.14 | -5.57 |
| Br2 | -0.031 | -3.01 | +0.04 | -2.98 ± 2.31 | +0.04 | -5.29 |
| Br3 | -0.030 | -2.49 | +0.04 | -2.45 ± 2.14 | +0.12 | -4.59 |
| Br4 | -0.027 | -2.45 | +0.04 | -2.42 ± 2.03 | +0.47 | -4.45 |

### Mössbauer parameters from our DFT code

A Mössbauer spectrum senses three things at a nucleus. The electrons' density there moves the centre of the lines, which is the isomer shift. An electric field gradient splits them through the nucleus's quadrupole moment, and a magnetic field splits them through its magnetic moment.

The VASP runs don't give the electrons' total density at a nucleus, so a second plane-wave program, our DFT code, was given the same cell and atomic positions for S267, BaZnBr4 and EuBr2. It was set to use r²SCAN and HSE06, a cutoff of 500 eV, Gaussian smearing and no spin–orbit coupling, with the atoms held still. Its PAW datasets are its own defaults, not VASP's. It was given no Hubbard U, since a value found for VASP doesn't carry over to it, so for S267 and EuBr2 the two programs also differ in that. Spins in S267 and EuBr2 were collinear and started from the same moments as in VASP's runs for the field gradients.

Our DFT code returns values at every nucleus. Those at Zn and Eu, which this study treats as Mössbauer elements, are listed below, rounded and with the atoms numbered as in VASP's tables. The column 'density' is the electrons' density at the nucleus in e/Å³. The column 'spin' is the density of spin-up minus spin-down electrons there, inner shells included, in the same unit, and 'moment' is the atom's spin moment in μB. The last six columns are the Cartesian components of the electric field gradient in 10²¹ V/m².

```
S267, r²SCAN, 3×3×2 k-points, smearing of 0.03 eV
warnings on these values: gradients_without_spin_orbit, stability_check_not_made
atom site       density      spin  moment       xx       yy       zz       xy       xz       yz
   1 Zn1     166443.549    0.0983   0.000   -1.330   -0.450    1.780   -0.062   -0.387    0.372
   2 Zn2     166442.849    0.2824   0.002    0.072    1.162   -1.234   -0.894   -0.330    1.352
  17 Eu1    3675769.245   22.8189   6.889    1.352    0.043   -1.395    0.344    0.303   -5.562
  18 Eu2    3675769.063   22.7890   6.891    3.298   -1.854   -1.444   -2.733    1.457    5.549

S267, HSE06, 3×3×2 k-points, smearing of 0.03 eV
warnings on these values: gradients_without_spin_orbit, stability_check_not_made
atom site       density      spin  moment       xx       yy       zz       xy       xz       yz
   1 Zn1     166402.820    0.0322   0.000   -1.375   -0.476    1.851   -0.079   -0.410    0.392
   2 Zn2     166402.037    0.0876   0.000    0.066    1.211   -1.277   -0.954   -0.352    1.425
  17 Eu1    3670877.252    3.7077   6.905    1.340    0.039   -1.378    0.321    0.286   -5.307
  18 Eu2    3670876.987    3.6898   6.908    3.241   -1.814   -1.427   -2.686    1.380    5.379
```

```
BaZnBr4, r²SCAN, 3×2×2 k-points, smearing of 0.03 eV
warnings on these values: gradients_without_spin_orbit
atom site       density       xx       yy       zz       xy       xz       yz
   1 Zn1     166442.812   -0.236   -0.412    0.649   -1.060    0.000    0.000
   2 Zn1     166442.812   -0.236   -0.412    0.649    1.060    0.000    0.000
   3 Zn1     166442.812   -0.236   -0.412    0.649   -1.060    0.000    0.000
   4 Zn1     166442.812   -0.236   -0.412    0.649    1.060    0.000    0.000

BaZnBr4, HSE06, 3×2×2 k-points, smearing of 0.03 eV
warnings on these values: gradients_without_spin_orbit
atom site       density       xx       yy       zz       xy       xz       yz
   1 Zn1     166402.164   -0.245   -0.426    0.671   -1.127    0.000    0.000
   2 Zn1     166402.164   -0.245   -0.426    0.671    1.127    0.000    0.000
   3 Zn1     166402.164   -0.245   -0.426    0.671   -1.127    0.000    0.000
   4 Zn1     166402.164   -0.245   -0.426    0.671    1.127    0.000    0.000
```

```
EuBr2, r²SCAN, 3×2×2 k-points, smearing of 0.03 eV
warnings on these values: gradients_without_spin_orbit, stability_check_not_made
atom site       density      spin  moment       xx       yy       zz       xy       xz       yz
  21 Eu1    3675770.344   22.5619   6.914   -1.141   -1.141    2.283    0.000    0.000    0.000
  22 Eu1    3675770.344   22.5619   6.914   -1.141   -1.141    2.283    0.000    0.000    0.000
  23 Eu2    3675766.463   22.7256   6.915    0.081   -0.410    0.329   -5.532   -3.387    3.357
  24 Eu2    3675766.463   22.7256   6.915   -0.410    0.081    0.329    5.532    3.357    3.387
  25 Eu2    3675766.463   22.7256   6.915   -0.410    0.081    0.329    5.532   -3.357   -3.387
  26 Eu2    3675766.463   22.7256   6.915    0.081   -0.410    0.329   -5.532    3.387   -3.357
  27 Eu2    3675766.463   22.7256   6.915    0.081   -0.410    0.329   -5.532   -3.387    3.357
  28 Eu2    3675766.463   22.7256   6.915   -0.410    0.081    0.329    5.532    3.357    3.387
  29 Eu2    3675766.463   22.7256   6.915   -0.410    0.081    0.329    5.532   -3.357   -3.387
  30 Eu2    3675766.463   22.7256   6.915    0.081   -0.410    0.329   -5.532    3.387   -3.357

EuBr2, HSE06, 3×2×2 k-points, smearing of 0.03 eV
warnings on these values: gradients_without_spin_orbit, stability_check_not_made
atom site       density      spin  moment       xx       yy       zz       xy       xz       yz
  21 Eu1    3670877.156    3.5975   6.932   -1.167   -1.167    2.335    0.000    0.000    0.000
  22 Eu1    3670877.156    3.5975   6.932   -1.167   -1.167    2.335    0.000    0.000    0.000
  23 Eu2    3670874.021    3.6622   6.930    0.068   -0.437    0.369   -5.373   -3.302    3.296
  24 Eu2    3670874.021    3.6622   6.930   -0.437    0.068    0.369    5.373    3.296    3.302
  25 Eu2    3670874.021    3.6622   6.930   -0.437    0.068    0.369    5.373   -3.296   -3.302
  26 Eu2    3670874.021    3.6622   6.930    0.068   -0.437    0.369   -5.373    3.302   -3.296
  27 Eu2    3670874.021    3.6622   6.930    0.068   -0.437    0.369   -5.373   -3.302    3.296
  28 Eu2    3670874.021    3.6622   6.930   -0.437    0.068    0.369    5.373    3.296    3.302
  29 Eu2    3670874.021    3.6622   6.930   -0.437    0.068    0.369    5.373   -3.296   -3.302
  30 Eu2    3670874.021    3.6622   6.930    0.068   -0.437    0.369   -5.373    3.302   -3.296
```

The warning gradients_without_spin_orbit means that spin–orbit coupling, which was left out, can change the field gradients at and near heavy atoms. The warning stability_check_not_made means that the run didn't test whether a lower electronic state lies close to the one that it found.

Where a site has several atoms, its value is their mean. Where r²SCAN gives a and HSE06 gives b, the result is (a + b)/2 ± |a − b|/2. That ± shows how much the choice of functional matters. It leaves out any error that both runs share, such as from the structure or from the atoms' vibrations.

The isomer shift between two sites of one isotope is δ = α Δρ, where Δρ is the difference between the electrons' densities at their nuclei. The factor α depends on how the nucleus's size changes when it is excited, and can have either sign. These runs don't give α, so no shift is stated in mm/s, and whether a spectrometer would resolve two sites is left open. The ratios between one element's differences in density are still those between its differences in isomer shift. A measured line also moves with the atoms' vibrations (the second-order Doppler shift), which isn't included.

Nearly all of the density at a nucleus comes from the innermost shells, which bonding hardly changes, and its total depends on the functional. So a difference is only taken within one functional, from a calculated site that serves as the element's zero. The zero for Zn is Zn1 of BaZnBr4. There r²SCAN's total minus HSE06's is 166442.812 − 166402.164 = +40.648 e/Å³. The zero for Eu is Eu1 of EuBr2. There r²SCAN's total minus HSE06's is 3675770.344 − 3670877.156 = +4893.188 e/Å³.

| Phase | Site | Atoms | r²SCAN | HSE06 | Density difference Δρ (e/Å³) |
| --- | --- | --- | --- | --- | --- |
| S267 | Zn1 | 1 | 166443.549 − 166442.812 = +0.737 | 166402.820 − 166402.164 = +0.656 | +0.70 ± 0.04 |
| S267 | Zn2 | 1 | 166442.849 − 166442.812 = +0.037 | 166402.037 − 166402.164 = -0.127 | -0.04 ± 0.08 |
| BaZnBr4 | Zn1 | 4 | 166442.812 − 166442.812 = +0.000 | 166402.164 − 166402.164 = +0.000 | 0 (by definition) |
| S267 | Eu1 | 1 | 3675769.245 − 3675770.344 = -1.099 | 3670877.252 − 3670877.156 = +0.096 | -0.50 ± 0.60 |
| S267 | Eu2 | 1 | 3675769.063 − 3675770.344 = -1.281 | 3670876.987 − 3670877.156 = -0.169 | -0.72 ± 0.56 |
| EuBr2 | Eu1 | 2 | 3675770.344 − 3675770.344 = +0.000 | 3670877.156 − 3670877.156 = +0.000 | 0 (by definition) |
| EuBr2 | Eu2 | 8 | 3675766.463 − 3675770.344 = -3.881 | 3670874.021 − 3670877.156 = -3.135 | -3.51 ± 0.37 |

Between S267 and a competing phase, the two sites of Zn in the table that an isomer shift would separate least are Zn2 of S267 and Zn1 of BaZnBr4. Their difference is 166442.849 − 166442.812 = +0.037 e/Å³ in r²SCAN and 166402.037 − 166402.164 = -0.127 e/Å³ in HSE06, or -0.04 ± 0.08 e/Å³, so the runs disagree about which is the higher.

Between S267 and a competing phase, the two sites of Eu in the table that an isomer shift would separate least are Eu1 of S267 and Eu1 of EuBr2. Their difference is 3675769.245 − 3675770.344 = -1.099 e/Å³ in r²SCAN and 3670877.252 − 3670877.156 = +0.096 e/Å³ in HSE06, or -0.50 ± 0.60 e/Å³, so the runs disagree about which is the higher.

The field gradient sets the quadrupole splitting, and our DFT code's is a second program's value to set beside VASP's. Each atom's tensor above is diagonalised by itself, and the site's eigenvalues are named so that |Vzz| ≥ |Vyy| ≥ |Vxx|. The asymmetry is η = (Vxx − Vyy)/Vzz. The eigenvalues are in 10²¹ V/m².

| Phase | Site | Functional | Vxx | Vyy | Vzz | η |
| --- | --- | --- | --- | --- | --- | --- |
| S267 | Zn1 | r²SCAN | -0.510 | -1.378 | +1.888 | (-0.510 − (-1.378))/1.888 = 0.460 |
| S267 | Zn1 | HSE06 | -0.540 | -1.427 | +1.967 | (-0.540 − (-1.427))/1.967 = 0.451 |
| S267 | Zn2 | r²SCAN | -0.351 | -1.845 | +2.196 | (-0.351 − (-1.845))/2.196 = 0.680 |
| S267 | Zn2 | HSE06 | -0.388 | -1.928 | +2.316 | (-0.388 − (-1.928))/2.316 = 0.665 |
| BaZnBr4 | Zn1 | r²SCAN | +0.649 | +0.740 | -1.388 | (0.649 − 0.740)/(-1.388) = 0.066 |
| BaZnBr4 | Zn1 | HSE06 | +0.671 | +0.795 | -1.466 | (0.671 − 0.795)/(-1.466) = 0.085 |
| S267 | Eu1 | r²SCAN | +1.378 | +4.933 | -6.311 | (1.378 − 4.933)/(-6.311) = 0.563 |
| S267 | Eu1 | HSE06 | +1.364 | +4.685 | -6.048 | (1.364 − 4.685)/(-6.048) = 0.549 |
| S267 | Eu2 | r²SCAN | +3.172 | +4.820 | -7.992 | (3.172 − 4.820)/(-7.992) = 0.206 |
| S267 | Eu2 | HSE06 | +3.032 | +4.734 | -7.767 | (3.032 − 4.734)/(-7.767) = 0.219 |
| EuBr2 | Eu1 | r²SCAN | -1.141 | -1.141 | +2.283 | (-1.141 − (-1.141))/2.283 = 0.000 |
| EuBr2 | Eu1 | HSE06 | -1.167 | -1.167 | +2.335 | (-1.167 − (-1.167))/2.335 = 0.000 |
| EuBr2 | Eu2 | r²SCAN | -2.541 | -5.704 | +8.245 | (-2.541 − (-5.704))/8.245 = 0.384 |
| EuBr2 | Eu2 | HSE06 | -2.467 | -5.566 | +8.033 | (-2.467 − (-5.566))/8.033 = 0.386 |

Taken together, the runs give these gradients.

| Phase | Site | Atoms | Vzz (10²¹ V/m²) | η |
| --- | --- | --- | --- | --- |
| S267 | Zn1 | 1 | +1.93 ± 0.04 | 0.46 ± <0.01 |
| S267 | Zn2 | 1 | +2.26 ± 0.06 | 0.67 ± 0.01 |
| BaZnBr4 | Zn1 | 4 | -1.43 ± 0.04 | 0.08 ± 0.01 |
| S267 | Eu1 | 1 | -6.18 ± 0.13 | 0.56 ± 0.01 |
| S267 | Eu2 | 1 | -7.88 ± 0.11 | 0.21 ± 0.01 |
| EuBr2 | Eu1 | 2 | +2.31 ± 0.03 | 0.00 ± <0.01 |
| EuBr2 | Eu2 | 8 | +8.14 ± 0.11 | 0.39 ± <0.01 |

A spin density s at the nucleus makes the Fermi contact field B = (2/3) μ₀ μB s, which splits the lines magnetically while the spins are ordered. With SciPy's physical constants, 1 e/Å³ gives (2/3) × 1.25664×10⁻⁶ T m/A × 9.27401×10⁻²⁴ A m² × 10³⁰ m⁻³ = 7.769 T. Where a site's atoms have moments of at least 0.5 μB in every run, s is multiplied by the sign of the atom's moment, so that a negative field opposes that moment. At other sites only the size of s is used, and the field is written with no sign.

| Phase | Site | Atoms | Cell's starting spins | r²SCAN | HSE06 | Contact field (T) |
| --- | --- | --- | --- | --- | --- | --- |
| S267 | Zn1 | 1 | parallel | 7.769 × 0.0983 = 0.76 | 7.769 × 0.0322 = 0.25 | 0.5 ± 0.3 |
| S267 | Zn2 | 1 | parallel | 7.769 × 0.2824 = 2.19 | 7.769 × 0.0876 = 0.68 | 1.4 ± 0.8 |
| S267 | Eu1 | 1 | parallel | 7.769 × 22.8189 = +177.28 | 7.769 × 3.7077 = +28.81 | +103.0 ± 74.2 |
| S267 | Eu2 | 1 | parallel | 7.769 × 22.7890 = +177.05 | 7.769 × 3.6898 = +28.67 | +102.9 ± 74.2 |
| EuBr2 | Eu1 | 2 | parallel | 7.769 × 22.5619 = +175.28 | 7.769 × 3.5975 = +27.95 | +101.6 ± 73.7 |
| EuBr2 | Eu2 | 8 | parallel | 7.769 × 22.7256 = +176.56 | 7.769 × 3.6622 = +28.45 | +102.5 ± 74.1 |

This is only the contact part of the hyperfine field. A measured splitting also holds the orbital and dipolar parts, which aren't included here. There is no row for BaZnBr4, which ran without spin. At Eu the contact field, which includes the inner shells' polarisation, hangs so strongly on the functional that neither its size nor its sign predicts a measured field.

### Pictures

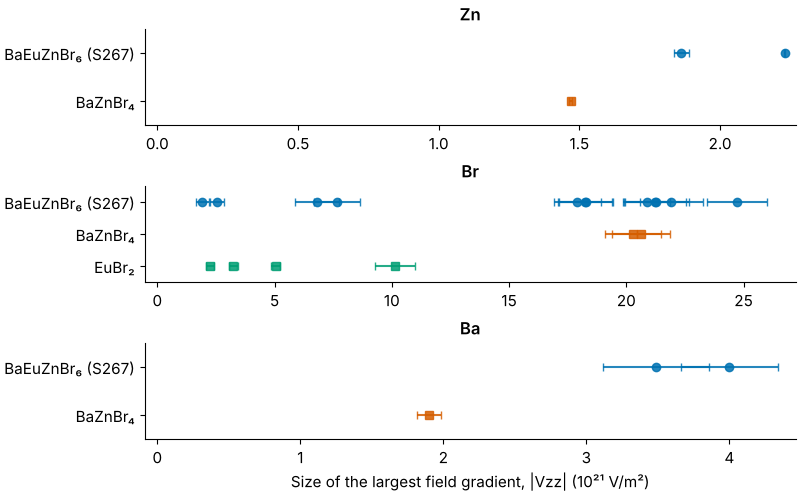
The size of the largest principal field gradient, |Vzz|, at each site of BaEuZnBr6 (S267), as circles, and of its competing phases, as squares, in VASP's r²SCAN+U. A bar is the change to LAK. Each element has its own scale.


Each is the whole time from the start to the converged result. Like runs can differ several times over from one machine to another.

```
Our DFT code, r²SCAN, densities at the nuclei, BaEuZnBr6 (S267), 18 atoms, 500 eV, 3×3×2 k-points: 0.70 min on 16 virtual CPU cores (Intel(R) Xeon(R) Processor @ 2.30GHz)
Our DFT code, HSE06, densities at the nuclei, BaEuZnBr6 (S267), 18 atoms, 500 eV, 3×3×2 k-points: 9.3 min on 16 virtual CPU cores (Intel(R) Xeon(R) Processor @ 2.30GHz)
Our DFT code, r²SCAN, densities at the nuclei, BaZnBr4, 24 atoms, 500 eV, 3×2×2 k-points: 0.20 min on 16 virtual CPU cores (Intel(R) Xeon(R) Processor @ 2.30GHz)
Our DFT code, HSE06, densities at the nuclei, BaZnBr4, 24 atoms, 500 eV, 3×2×2 k-points: 2.0 min on 16 virtual CPU cores (Intel(R) Xeon(R) Processor @ 2.30GHz)
Our DFT code, r²SCAN, densities at the nuclei, EuBr2, 30 atoms, 500 eV, 3×2×2 k-points: 0.93 min on 16 virtual CPU cores (Intel(R) Xeon(R) Processor @ 2.30GHz)
Our DFT code, HSE06, densities at the nuclei, EuBr2, 30 atoms, 500 eV, 3×2×2 k-points: 11.2 min on 16 virtual CPU cores (Intel(R) Xeon(R) Processor)
```

Further known sources of error: the PAW files or their frozen cores.

## Valence photoemission of BaEuZnBr6, polymorph S267

An X-ray ejects a valence electron from close to a nucleus, where its orbital is much as in the free atom. So the spectrum is the density of filled states, with each element's s, p, d and f parts weighted by that atomic shell's cross-section: I(E) = Σ (σ/s) × D(E), with s the share that is explained below. The weights fall at different rates as the photons harden, so two photon energies tell the orbitals apart.

The states are from r²SCAN+U, at a cutoff of 500 eV, on the structure that r²SCAN+rVV10 relaxed, and are repeated in LAK, a meta-GGA of another design, for an error bar. Their energies are Kohn–Sham levels, which put localised bands at too small a binding energy. Spin–orbit splitting, satellites, lifetimes and the angle of emission are left out. Spectra are broadened to 0.6 eV at half height.

A cross-section is for a whole electron, while D(E) counts only the part of each state that lies inside the atoms' spheres. So each cross-section is divided by the share of the free atom's orbital that lies inside the same sphere. That is rough where the share is small, as for a cation's empty outer shells.

Nothing bound by more than 34 eV is shown.

Polymorph S267 has the space group P1 and 18 atoms in its cell.

Spins in S267 are parallel (ferromagnetic), the lowest order found in this cell, though all that were tried are within 1 meV a cell; in EuBr2 are parallel (ferromagnetic), as relaxed, which need not be the lowest order. U − J is 5.3 eV on Eu (set by HSE06's gap), in r²SCAN and LAK alike. The orbitals' filling isn't controlled, so a shell that can be filled in several ways need not be in the lowest, or in the same one in every run.

For reference, BaZnBr4 and EuBr2 are relaxed in the same way and put through the same calculation. They made up the lowest mixture of competing phases at 0 K in the learned potential of the structure search. DFT may favour another mixture, so a sample that split could hold other phases, with other spectra.

The cross-sections are calculated for free atoms in their ground configurations, in the Hartree–Fock–Slater model, without relativity. For each electron of a shell l they are σ = (4π²αω/3)[l R(l − 1)² + (l + 1) R(l + 1)²]/(2l + 1), with R the radial dipole integral to the continuum. Each orbital is given the cross-section of the element's outermost shell of that kind. Where the filled s or p shell beneath is in the valence too, states within 6 eV of that deep band's peak are given the deep shell's cross-section instead. A d or f part with no such shell in the valence is mostly the neighbours' tails, and gets no weight.

| Shell | Level in the free atom (eV) | Barns per electron at 1.5 keV | Barns per electron at 6 keV | Radius set for the sphere (Å) | Share inside it |
| --- | --- | --- | --- | --- | --- |
| Zn 4s | -8.4 | 408 | 22.3 | 1.22 | 0.432 |
| Zn 4p | -3.8 | 107 | 2.31 | 1.22 | 0.129 |
| Zn 3d | -17.1 | 1080 | 5.15 | 1.22 | 0.985 |
| Br 4s | -23.4 | 1240 | 75.1 | 1.2 | 0.854 |
| Br 4p | -11.2 | 868 | 23.5 | 1.2 | 0.684 |
| Ba 6s | -4.5 | 146 | 10.2 | 1.45 | 0.0748 |
| Ba 5s | -36.0 | 1490 | 103 | 1.45 | 0.961 |
| Ba 6p | -2.7 | 70.7 | 3.51 | 1.45 | 0.0259 |
| Ba 5p | -22.9 | 1370 | 68.1 | 1.45 | 0.907 |
| Ba 5d | -4.9 | 552 | 9.43 | 1.45 | 0.538 |
| Eu 6p | -2.8 | 72.8 | 4.1 | 1.45 | 0.03 |
| Eu 5p | -27.3 | 1750 | 98.2 | 1.45 | 0.957 |
| Eu 5d | -4.6 | 692 | 15.1 | 1.45 | 0.615 |
| Eu 4f | -13.7 | 2410 | 10.2 | 1.45 | 0.995 |
| Eu 6s | -4.9 | 163 | 11.7 | 1.45 | 0.115 |

### BaEuZnBr6, polymorph S267

In r²SCAN+U, on a 4×4×3 mesh, the highest filled level is at 1.6401 eV. The settings and the last cycles are below, and then, as a sample of VASP's projections, those of the highest filled band of spin up at the first k-point. The atoms are 2 Zn, 12 Br, 2 Ba, 2 Eu, in that order.

```
ENCUT = 500
ISMEAR = 0
SIGMA = 0.03
ISPIN = 2
LDAU = True
LDAUL = -1 -1 -1 3
LDAUU = 0.0 0.0 0.0 5.3
METAGGA = R2SCAN
LORBIT = 1
RWIGS = 1.22 1.2 1.45 1.45

       N       E                     dE             d eps       ncg     rms          rms(c)
DAV:  24    -0.345679476930E+03   -0.26118E-04   -0.24858E-04  9970   0.358E-02    0.191E-02
DAV:  25    -0.345679490171E+03   -0.13241E-04   -0.16788E-04  9880   0.274E-02
   1 F= -.34567949E+03 E0= -.34567949E+03  d E =-.275399E-28  mag=    14.0000

band    88 # energy    1.63841653 # occ.  1.00000000
ion      s     py     pz     px    dxy    dyz    dz2    dxz  x2-y2  fy3x2   fxyz   fyz2    fz3   fxz2   fzx2    fx3    tot
    1  0.000  0.000  0.000  0.000  0.000  0.000  0.000  0.000  0.000  0.000  0.000  0.000  0.000  0.000  0.000  0.000  0.000
    2  0.000  0.000  0.000  0.000  0.000  0.000  0.000  0.000  0.000  0.000  0.000  0.000  0.000  0.000  0.000  0.000  0.000
    3  0.000  0.003  0.000  0.003  0.000  0.000  0.000  0.000  0.000  0.000  0.000  0.000  0.000  0.000  0.000  0.000  0.007
    4  0.000  0.000  0.000  0.000  0.000  0.000  0.000  0.000  0.000  0.000  0.000  0.000  0.000  0.000  0.000  0.000  0.000
    5  0.000  0.000  0.000  0.000  0.000  0.000  0.000  0.000  0.000  0.000  0.000  0.000  0.000  0.000  0.000  0.000  0.000
    6  0.000  0.000  0.000  0.000  0.000  0.000  0.000  0.000  0.000  0.000  0.000  0.000  0.000  0.000  0.000  0.000  0.000
    7  0.000  0.000  0.000  0.000  0.000  0.000  0.000  0.000  0.000  0.000  0.000  0.000  0.000  0.000  0.000  0.000  0.000
    8  0.000  0.002  0.001  0.000  0.000  0.000  0.000  0.000  0.000  0.000  0.000  0.000  0.000  0.000  0.000  0.000  0.003
    9  0.000  0.000  0.004  0.000  0.000  0.000  0.000  0.000  0.000  0.000  0.000  0.000  0.000  0.000  0.000  0.000  0.004
   10  0.000  0.000  0.001  0.000  0.000  0.000  0.000  0.000  0.000  0.000  0.000  0.000  0.000  0.000  0.000  0.000  0.002
   11  0.000  0.002  0.001  0.000  0.000  0.000  0.000  0.000  0.000  0.000  0.000  0.000  0.000  0.000  0.000  0.000  0.004
   12  0.000  0.000  0.000  0.000  0.000  0.000  0.000  0.000  0.000  0.000  0.000  0.000  0.000  0.000  0.000  0.000  0.001
   13  0.000  0.001  0.000  0.003  0.000  0.000  0.000  0.000  0.000  0.000  0.000  0.000  0.000  0.000  0.000  0.000  0.004
   14  0.000  0.000  0.000  0.000  0.000  0.000  0.000  0.000  0.000  0.000  0.000  0.000  0.000  0.000  0.000  0.000  0.000
   15  0.000  0.000  0.000  0.000  0.000  0.000  0.000  0.000  0.000  0.000  0.000  0.000  0.000  0.000  0.000  0.000  0.000
   16  0.000  0.000  0.000  0.000  0.000  0.000  0.000  0.000  0.000  0.000  0.000  0.000  0.000  0.000  0.000  0.000  0.000
   17  0.000  0.000  0.000  0.000  0.000  0.000  0.000  0.000  0.000  0.001  0.088  0.061  0.003  0.020  0.124  0.006  0.303
   18  0.000  0.000  0.000  0.000  0.000  0.000  0.000  0.000  0.000  0.022  0.296  0.061  0.025  0.038  0.185  0.010  0.639
tot    0.000  0.009  0.008  0.007  0.001  0.000  0.001  0.000  0.001  0.022  0.384  0.121  0.028  0.059  0.310  0.016  0.968
```

In LAK+U, on a 4×4×3 mesh, the highest filled level is at 1.6628 eV. The settings and the last cycles are below, and then, as a sample of VASP's projections, those of the highest filled band of spin up at the first k-point. The atoms are 2 Zn, 12 Br, 2 Ba, 2 Eu, in that order.

```
ENCUT = 500
ISMEAR = 0
SIGMA = 0.03
ISPIN = 2
LDAU = True
LDAUL = -1 -1 -1 3
LDAUU = 0.0 0.0 0.0 5.3
METAGGA = LAK
LORBIT = 1
RWIGS = 1.22 1.2 1.45 1.45

       N       E                     dE             d eps       ncg     rms          rms(c)
DAV:  29     0.349818381551E+03   -0.16325E-03   -0.87069E-05 10870   0.438E-02    0.756E-01
DAV:  30     0.349818373173E+03   -0.83785E-05   -0.51632E-05  9080   0.232E-02
   1 F= 0.34981837E+03 E0= 0.34981837E+03  d E =-.323609E-11  mag=    14.0000

band    88 # energy    1.66145891 # occ.  1.00000000
ion      s     py     pz     px    dxy    dyz    dz2    dxz  x2-y2  fy3x2   fxyz   fyz2    fz3   fxz2   fzx2    fx3    tot
    1  0.000  0.000  0.000  0.000  0.000  0.000  0.000  0.000  0.000  0.000  0.000  0.000  0.000  0.000  0.000  0.000  0.000
    2  0.000  0.000  0.000  0.000  0.000  0.000  0.000  0.000  0.000  0.000  0.000  0.000  0.000  0.000  0.000  0.000  0.000
    3  0.000  0.003  0.000  0.003  0.000  0.000  0.000  0.000  0.000  0.000  0.000  0.000  0.000  0.000  0.000  0.000  0.007
    4  0.000  0.000  0.000  0.000  0.000  0.000  0.000  0.000  0.000  0.000  0.000  0.000  0.000  0.000  0.000  0.000  0.000
    5  0.000  0.000  0.000  0.000  0.000  0.000  0.000  0.000  0.000  0.000  0.000  0.000  0.000  0.000  0.000  0.000  0.000
    6  0.000  0.000  0.000  0.000  0.000  0.000  0.000  0.000  0.000  0.000  0.000  0.000  0.000  0.000  0.000  0.000  0.000
    7  0.000  0.000  0.000  0.000  0.000  0.000  0.000  0.000  0.000  0.000  0.000  0.000  0.000  0.000  0.000  0.000  0.000
    8  0.000  0.002  0.001  0.000  0.000  0.000  0.000  0.000  0.000  0.000  0.000  0.000  0.000  0.000  0.000  0.000  0.003
    9  0.000  0.000  0.004  0.000  0.000  0.000  0.000  0.000  0.000  0.000  0.000  0.000  0.000  0.000  0.000  0.000  0.004
   10  0.000  0.000  0.001  0.000  0.000  0.000  0.000  0.000  0.000  0.000  0.000  0.000  0.000  0.000  0.000  0.000  0.002
   11  0.000  0.002  0.001  0.000  0.000  0.000  0.000  0.000  0.000  0.000  0.000  0.000  0.000  0.000  0.000  0.000  0.004
   12  0.000  0.000  0.000  0.000  0.000  0.000  0.000  0.000  0.000  0.000  0.000  0.000  0.000  0.000  0.000  0.000  0.001
   13  0.000  0.001  0.000  0.003  0.000  0.000  0.000  0.000  0.000  0.000  0.000  0.000  0.000  0.000  0.000  0.000  0.004
   14  0.000  0.000  0.000  0.000  0.000  0.000  0.000  0.000  0.000  0.000  0.000  0.000  0.000  0.000  0.000  0.000  0.000
   15  0.000  0.000  0.000  0.000  0.000  0.000  0.000  0.000  0.000  0.000  0.000  0.000  0.000  0.000  0.000  0.000  0.000
   16  0.000  0.000  0.000  0.000  0.000  0.000  0.000  0.000  0.000  0.000  0.000  0.000  0.000  0.000  0.000  0.000  0.000
   17  0.000  0.000  0.000  0.000  0.000  0.000  0.000  0.000  0.000  0.001  0.087  0.059  0.003  0.020  0.120  0.006  0.295
   18  0.000  0.000  0.000  0.000  0.000  0.000  0.000  0.000  0.000  0.022  0.303  0.061  0.028  0.038  0.183  0.011  0.647
tot    0.000  0.009  0.008  0.007  0.001  0.000  0.001  0.000  0.001  0.023  0.390  0.120  0.031  0.058  0.303  0.017  0.968
```

The filled states of r²SCAN+U, per eV and atom, summed from VASP's projections with a Gaussian of standard deviation 0.15 eV, and the two spectra in barns per eV and atom, are below. Rows with next to no filled states are left out.

| Binding energy (eV) | Zn s | Zn p | Zn d | Br s | Br p | Ba s | Ba p | Ba d | Eu p | Eu d | Eu f | At 1.5 keV | At 6 keV |
| --- | --- | --- | --- | --- | --- | --- | --- | --- | --- | --- | --- | --- | --- |
| -0.4 | 0.000 | 0.000 | 0.000 | 0.000 | 0.000 | 0.000 | 0.000 | 0.000 | 0.000 | 0.000 | 0.018 | 530 | 2.32 |
| -0.2 | 0.000 | 0.000 | 0.000 | 0.000 | 0.005 | 0.000 | 0.000 | 0.000 | 0.000 | 0.000 | 0.411 | 1630 | 7.13 |
| 0.0 | 0.000 | 0.000 | 0.000 | 0.000 | 0.017 | 0.000 | 0.000 | 0.000 | 0.000 | 0.001 | 1.760 | 2740 | 11.9 |
| 0.2 | 0.000 | 0.000 | 0.000 | 0.000 | 0.011 | 0.000 | 0.000 | 0.000 | 0.000 | 0.000 | 1.370 | 2500 | 10.9 |
| 0.4 | 0.000 | 0.000 | 0.000 | 0.000 | 0.001 | 0.000 | 0.000 | 0.000 | 0.000 | 0.000 | 0.192 | 1250 | 5.41 |
| 0.6 | 0.000 | 0.000 | 0.000 | 0.000 | 0.000 | 0.000 | 0.000 | 0.000 | 0.000 | 0.000 | 0.005 | 338 | 1.47 |
| 1.0 | 0.000 | 0.000 | 0.000 | 0.000 | 0.001 | 0.000 | 0.000 | 0.000 | 0.000 | 0.000 | 0.000 | 37 | 0.897 |
| 1.2 | 0.000 | 0.000 | 0.000 | 0.000 | 0.030 | 0.000 | 0.000 | 0.000 | 0.000 | 0.000 | 0.000 | 145 | 3.85 |
| 1.4 | 0.000 | 0.000 | 0.004 | 0.000 | 0.234 | 0.000 | 0.001 | 0.001 | 0.000 | 0.001 | 0.003 | 400 | 10.6 |
| 1.6 | 0.000 | 0.002 | 0.013 | 0.001 | 0.589 | 0.000 | 0.002 | 0.002 | 0.001 | 0.003 | 0.006 | 762 | 20.3 |
| 1.8 | 0.000 | 0.004 | 0.023 | 0.001 | 0.862 | 0.000 | 0.004 | 0.004 | 0.003 | 0.005 | 0.007 | 1110 | 29.5 |
| 2.0 | 0.001 | 0.006 | 0.029 | 0.002 | 1.053 | 0.000 | 0.007 | 0.007 | 0.003 | 0.007 | 0.008 | 1340 | 35.8 |
| 2.2 | 0.001 | 0.009 | 0.033 | 0.002 | 1.092 | 0.000 | 0.009 | 0.007 | 0.004 | 0.008 | 0.008 | 1410 | 37.9 |
| 2.4 | 0.001 | 0.010 | 0.034 | 0.002 | 0.984 | 0.001 | 0.009 | 0.007 | 0.004 | 0.009 | 0.007 | 1360 | 36.5 |
| 2.6 | 0.001 | 0.009 | 0.030 | 0.003 | 0.877 | 0.001 | 0.008 | 0.007 | 0.005 | 0.010 | 0.006 | 1270 | 34.2 |
| 2.8 | 0.001 | 0.009 | 0.028 | 0.003 | 0.848 | 0.001 | 0.008 | 0.008 | 0.006 | 0.012 | 0.004 | 1190 | 32.2 |
| 3.0 | 0.001 | 0.011 | 0.027 | 0.003 | 0.804 | 0.002 | 0.009 | 0.007 | 0.006 | 0.013 | 0.003 | 1100 | 30 |
| 3.2 | 0.001 | 0.012 | 0.025 | 0.003 | 0.696 | 0.002 | 0.008 | 0.006 | 0.006 | 0.010 | 0.002 | 957 | 26.3 |
| 3.4 | 0.001 | 0.014 | 0.021 | 0.003 | 0.529 | 0.002 | 0.005 | 0.004 | 0.004 | 0.006 | 0.001 | 792 | 21.8 |
| 3.6 | 0.001 | 0.018 | 0.018 | 0.002 | 0.428 | 0.002 | 0.003 | 0.003 | 0.003 | 0.004 | 0.001 | 662 | 18.2 |
| 3.8 | 0.001 | 0.023 | 0.015 | 0.002 | 0.421 | 0.001 | 0.003 | 0.002 | 0.003 | 0.005 | 0.001 | 569 | 15.6 |
| 4.0 | 0.001 | 0.021 | 0.011 | 0.002 | 0.362 | 0.001 | 0.002 | 0.001 | 0.002 | 0.004 | 0.000 | 438 | 12 |
| 4.2 | 0.000 | 0.008 | 0.004 | 0.001 | 0.144 | 0.000 | 0.001 | 0.000 | 0.001 | 0.001 | 0.000 | 251 | 6.92 |
| 4.4 | 0.000 | 0.001 | 0.001 | 0.000 | 0.021 | 0.000 | 0.000 | 0.000 | 0.000 | 0.000 | 0.000 | 95.8 | 2.66 |
| 4.6 | 0.000 | 0.000 | 0.000 | 0.000 | 0.001 | 0.000 | 0.000 | 0.000 | 0.000 | 0.000 | 0.000 | 25.8 | 0.742 |
| 4.8 | 0.000 | 0.000 | 0.000 | 0.000 | 0.000 | 0.000 | 0.000 | 0.000 | 0.000 | 0.000 | 0.000 | 24.1 | 0.82 |
| 5.0 | 0.007 | 0.000 | 0.000 | 0.001 | 0.015 | 0.000 | 0.000 | 0.000 | 0.000 | 0.000 | 0.000 | 81.3 | 2.84 |
| 5.2 | 0.048 | 0.000 | 0.002 | 0.007 | 0.110 | 0.000 | 0.001 | 0.000 | 0.000 | 0.000 | 0.000 | 179 | 6.25 |
| 5.4 | 0.084 | 0.000 | 0.005 | 0.012 | 0.192 | 0.000 | 0.001 | 0.000 | 0.001 | 0.001 | 0.000 | 223 | 7.78 |
| 5.6 | 0.035 | 0.000 | 0.002 | 0.005 | 0.080 | 0.000 | 0.000 | 0.000 | 0.000 | 0.000 | 0.000 | 157 | 5.48 |
| 5.8 | 0.003 | 0.000 | 0.000 | 0.000 | 0.007 | 0.000 | 0.000 | 0.000 | 0.000 | 0.000 | 0.000 | 62.8 | 2.18 |
| 6.2 | 0.000 | 0.000 | 0.001 | 0.000 | 0.000 | 0.000 | 0.000 | 0.000 | 0.000 | 0.000 | 0.000 | 54.6 | 0.352 |
| 6.4 | 0.000 | 0.000 | 0.034 | 0.000 | 0.001 | 0.000 | 0.000 | 0.000 | 0.000 | 0.000 | 0.000 | 277 | 1.56 |
| 6.6 | 0.000 | 0.000 | 0.482 | 0.001 | 0.010 | 0.000 | 0.000 | 0.000 | 0.000 | 0.000 | 0.000 | 846 | 4.84 |
| 6.8 | 0.000 | 0.001 | 1.781 | 0.005 | 0.050 | 0.000 | 0.001 | 0.000 | 0.000 | 0.000 | 0.000 | 1520 | 8.82 |
| 7.0 | 0.000 | 0.001 | 2.010 | 0.008 | 0.068 | 0.000 | 0.001 | 0.000 | 0.000 | 0.000 | 0.000 | 1600 | 9.48 |
| 7.2 | 0.000 | 0.000 | 0.679 | 0.003 | 0.027 | 0.000 | 0.000 | 0.000 | 0.000 | 0.000 | 0.000 | 996 | 5.98 |
| 7.4 | 0.000 | 0.000 | 0.059 | 0.000 | 0.003 | 0.000 | 0.000 | 0.000 | 0.000 | 0.000 | 0.000 | 362 | 2.2 |
| 7.6 | 0.000 | 0.000 | 0.001 | 0.000 | 0.000 | 0.000 | 0.000 | 0.000 | 0.000 | 0.000 | 0.000 | 75.9 | 0.467 |
| 12.0 | 0.000 | 0.000 | 0.000 | 0.000 | 0.000 | 0.000 | 0.002 | 0.000 | 0.000 | 0.000 | 0.000 | 92.9 | 4.67 |
| 12.2 | 0.000 | 0.000 | 0.000 | 0.007 | 0.000 | 0.000 | 0.073 | 0.000 | 0.000 | 0.000 | 0.000 | 373 | 18.7 |
| 12.4 | 0.000 | 0.000 | 0.000 | 0.043 | 0.002 | 0.000 | 0.534 | 0.000 | 0.001 | 0.000 | 0.000 | 874 | 43.7 |
| 12.6 | 0.000 | 0.000 | 0.000 | 0.061 | 0.005 | 0.000 | 1.120 | 0.000 | 0.001 | 0.000 | 0.000 | 1210 | 60.4 |
| 12.8 | 0.000 | 0.000 | 0.000 | 0.024 | 0.004 | 0.000 | 0.746 | 0.000 | 0.000 | 0.000 | 0.000 | 988 | 49.3 |
| 13.0 | 0.000 | 0.000 | 0.000 | 0.003 | 0.001 | 0.000 | 0.128 | 0.000 | 0.000 | 0.000 | 0.000 | 472 | 23.5 |
| 13.2 | 0.000 | 0.000 | 0.000 | 0.000 | 0.000 | 0.000 | 0.005 | 0.000 | 0.000 | 0.000 | 0.000 | 130 | 6.45 |
| 14.0 | 0.000 | 0.000 | 0.000 | 0.001 | 0.000 | 0.000 | 0.000 | 0.000 | 0.000 | 0.000 | 0.000 | 42.5 | 2.53 |
| 14.2 | 0.000 | 0.000 | 0.000 | 0.034 | 0.000 | 0.000 | 0.002 | 0.000 | 0.002 | 0.000 | 0.000 | 173 | 10.3 |
| 14.4 | 0.000 | 0.000 | 0.000 | 0.238 | 0.000 | 0.000 | 0.011 | 0.000 | 0.015 | 0.000 | 0.000 | 444 | 26.5 |
| 14.6 | 0.000 | 0.000 | 0.000 | 0.513 | 0.000 | 0.000 | 0.023 | 0.000 | 0.030 | 0.000 | 0.000 | 800 | 47.6 |
| 14.8 | 0.000 | 0.001 | 0.002 | 0.703 | 0.000 | 0.000 | 0.021 | 0.000 | 0.034 | 0.000 | 0.000 | 1160 | 69.2 |
| 15.0 | 0.001 | 0.005 | 0.007 | 1.021 | 0.001 | 0.000 | 0.020 | 0.000 | 0.035 | 0.000 | 0.000 | 1450 | 86.4 |
| 15.2 | 0.004 | 0.006 | 0.008 | 1.166 | 0.001 | 0.000 | 0.021 | 0.000 | 0.034 | 0.001 | 0.000 | 1460 | 86.8 |
| 15.4 | 0.008 | 0.003 | 0.003 | 0.724 | 0.001 | 0.000 | 0.013 | 0.000 | 0.021 | 0.000 | 0.000 | 1070 | 64 |
| 15.6 | 0.004 | 0.000 | 0.001 | 0.248 | 0.000 | 0.000 | 0.004 | 0.000 | 0.008 | 0.000 | 0.000 | 553 | 33 |
| 15.8 | 0.001 | 0.000 | 0.000 | 0.035 | 0.000 | 0.000 | 0.000 | 0.000 | 0.001 | 0.000 | 0.000 | 196 | 11.7 |
| 16.0 | 0.000 | 0.000 | 0.000 | 0.001 | 0.000 | 0.000 | 0.000 | 0.000 | 0.000 | 0.000 | 0.000 | 74 | 4.32 |
| 16.2 | 0.000 | 0.000 | 0.000 | 0.000 | 0.000 | 0.000 | 0.000 | 0.000 | 0.012 | 0.000 | 0.000 | 159 | 8.98 |
| 16.4 | 0.000 | 0.000 | 0.000 | 0.007 | 0.000 | 0.000 | 0.000 | 0.000 | 0.170 | 0.000 | 0.000 | 438 | 24.7 |
| 16.6 | 0.000 | 0.000 | 0.000 | 0.036 | 0.001 | 0.000 | 0.000 | 0.000 | 0.538 | 0.000 | 0.000 | 725 | 40.9 |
| 16.8 | 0.000 | 0.000 | 0.000 | 0.050 | 0.001 | 0.000 | 0.000 | 0.000 | 0.480 | 0.000 | 0.000 | 699 | 39.5 |
| 17.0 | 0.000 | 0.000 | 0.000 | 0.017 | 0.000 | 0.000 | 0.000 | 0.000 | 0.124 | 0.000 | 0.000 | 393 | 22.2 |
| 17.2 | 0.000 | 0.000 | 0.000 | 0.001 | 0.000 | 0.000 | 0.000 | 0.000 | 0.007 | 0.000 | 0.000 | 128 | 7.26 |
| 18.8 | 0.000 | 0.000 | 0.000 | 0.000 | 0.000 | 0.000 | 0.000 | 0.000 | 0.012 | 0.000 | 0.000 | 196 | 11 |
| 19.0 | 0.000 | 0.000 | 0.000 | 0.002 | 0.000 | 0.000 | 0.000 | 0.000 | 0.228 | 0.000 | 0.000 | 553 | 31.1 |
| 19.2 | 0.000 | 0.000 | 0.000 | 0.007 | 0.001 | 0.000 | 0.000 | 0.000 | 0.758 | 0.000 | 0.000 | 846 | 47.6 |
| 19.4 | 0.000 | 0.000 | 0.000 | 0.004 | 0.000 | 0.000 | 0.000 | 0.000 | 0.448 | 0.000 | 0.000 | 703 | 39.5 |
| 19.6 | 0.000 | 0.000 | 0.000 | 0.001 | 0.000 | 0.000 | 0.000 | 0.000 | 0.047 | 0.000 | 0.000 | 317 | 17.8 |
| 19.8 | 0.000 | 0.000 | 0.000 | 0.000 | 0.000 | 0.000 | 0.000 | 0.000 | 0.001 | 0.000 | 0.000 | 77.8 | 4.38 |
| 27.4 | 0.000 | 0.000 | 0.000 | 0.000 | 0.000 | 0.001 | 0.000 | 0.000 | 0.000 | 0.000 | 0.000 | 56.4 | 3.92 |
| 27.6 | 0.000 | 0.000 | 0.000 | 0.000 | 0.000 | 0.048 | 0.000 | 0.000 | 0.000 | 0.000 | 0.000 | 212 | 14.7 |
| 27.8 | 0.000 | 0.000 | 0.000 | 0.000 | 0.000 | 0.368 | 0.000 | 0.000 | 0.000 | 0.000 | 0.000 | 431 | 29.9 |
| 28.0 | 0.000 | 0.000 | 0.000 | 0.000 | 0.000 | 0.484 | 0.000 | 0.000 | 0.000 | 0.000 | 0.000 | 474 | 32.9 |
| 28.2 | 0.000 | 0.000 | 0.000 | 0.000 | 0.000 | 0.108 | 0.000 | 0.000 | 0.000 | 0.000 | 0.000 | 282 | 19.6 |
| 28.4 | 0.000 | 0.000 | 0.000 | 0.000 | 0.000 | 0.004 | 0.000 | 0.000 | 0.000 | 0.000 | 0.000 | 90.5 | 6.29 |

The peaks at 1.5 keV are below. A peak's place in LAK is the energy that has the same share of the electrons above it.

| Phase | Binding energy (eV) | In LAK (eV) | Height (b/eV per atom) | Made of |
| --- | --- | --- | --- | --- |
| S267 | 0.1 ± <0.1 | 0.1 | 2820 | Eu f 100% |
| S267 | 2.2 ± <0.1 | 2.2 | 1410 | Br p 92% |
| S267 | 5.4 ± 0.1 | 5.3 | 223 | Br p 69%, Zn s 23% |
| S267 | 6.9 ± 0.1 | 6.8 | 1660 | Zn d 96% |
| S267 | 12.6 ± 0.1 | 12.5 | 1210 | Ba p 95% |
| S267 | 15.1 ± <0.1 | 15.1 | 1500 | Br s 93% |
| S267 | 16.7 ± 0.4 | 16.3 | 762 | Eu p 94% |
| S267 | 19.2 ± 0.1 | 19.1 | 846 | Eu p 99% |
| S267 | 27.9 ± <0.1 | 27.9 | 488 | Ba s 100% |

### BaZnBr4, a competing phase

In r²SCAN, on a 4×3×3 mesh, the highest filled level is at 0.0203 eV. The settings and the last cycles are below, and then, as a sample of VASP's projections, those of the highest filled band at the first k-point. The atoms are 4 Zn, 16 Br, 4 Ba, in that order.

```
ENCUT = 500
ISMEAR = 0
SIGMA = 0.03
METAGGA = R2SCAN
LORBIT = 1
RWIGS = 1.22 1.2 1.45

       N       E                     dE             d eps       ncg     rms          rms(c)
DAV:   7    -0.401984474818E+03    0.34563E-04   -0.28233E-05  3180   0.391E-02    0.892E-03
DAV:   8    -0.401984474822E+03   -0.40363E-08   -0.14028E-05  2700   0.499E-02
   1 F= -.40198447E+03 E0= -.40198447E+03  d E =-.791480E-12

band   100 # energy    0.02032086 # occ.  2.00000000
ion      s     py     pz     px    dxy    dyz    dz2    dxz  x2-y2  fy3x2   fxyz   fyz2    fz3   fxz2   fzx2    fx3    tot
    1  0.000  0.000  0.001  0.000  0.002  0.000  0.000  0.000  0.008  0.000  0.000  0.000  0.000  0.000  0.000  0.000  0.011
    2  0.000  0.000  0.001  0.000  0.002  0.000  0.000  0.000  0.008  0.000  0.000  0.000  0.000  0.000  0.000  0.000  0.011
    3  0.000  0.000  0.001  0.000  0.002  0.000  0.000  0.000  0.008  0.000  0.000  0.000  0.000  0.000  0.000  0.000  0.011
    4  0.000  0.000  0.001  0.000  0.002  0.000  0.000  0.000  0.008  0.000  0.000  0.000  0.000  0.000  0.000  0.000  0.011
    5  0.000  0.000  0.045  0.000  0.000  0.000  0.000  0.000  0.000  0.000  0.000  0.000  0.000  0.000  0.000  0.000  0.045
    6  0.000  0.000  0.045  0.000  0.000  0.000  0.000  0.000  0.000  0.000  0.000  0.000  0.000  0.000  0.000  0.000  0.045
    7  0.000  0.000  0.045  0.000  0.000  0.000  0.000  0.000  0.000  0.000  0.000  0.000  0.000  0.000  0.000  0.000  0.045
    8  0.000  0.000  0.045  0.000  0.000  0.000  0.000  0.000  0.000  0.000  0.000  0.000  0.000  0.000  0.000  0.000  0.045
    9  0.000  0.000  0.045  0.000  0.000  0.000  0.000  0.000  0.000  0.000  0.000  0.000  0.000  0.000  0.000  0.000  0.045
   10  0.000  0.000  0.045  0.000  0.000  0.000  0.000  0.000  0.000  0.000  0.000  0.000  0.000  0.000  0.000  0.000  0.045
   11  0.000  0.000  0.045  0.000  0.000  0.000  0.000  0.000  0.000  0.000  0.000  0.000  0.000  0.000  0.000  0.000  0.045
   12  0.000  0.000  0.045  0.000  0.000  0.000  0.000  0.000  0.000  0.000  0.000  0.000  0.000  0.000  0.000  0.000  0.045
   13  0.000  0.000  0.030  0.001  0.000  0.000  0.000  0.000  0.000  0.000  0.000  0.000  0.000  0.000  0.000  0.000  0.032
   14  0.000  0.000  0.030  0.001  0.000  0.000  0.000  0.000  0.000  0.000  0.000  0.000  0.000  0.000  0.000  0.000  0.032
   15  0.000  0.000  0.030  0.001  0.000  0.000  0.000  0.000  0.000  0.000  0.000  0.000  0.000  0.000  0.000  0.000  0.032
   16  0.000  0.000  0.030  0.001  0.000  0.000  0.000  0.000  0.000  0.000  0.000  0.000  0.000  0.000  0.000  0.000  0.032
   17  0.000  0.000  0.030  0.001  0.000  0.000  0.000  0.000  0.000  0.000  0.000  0.000  0.000  0.000  0.000  0.000  0.032
   18  0.000  0.000  0.030  0.001  0.000  0.000  0.000  0.000  0.000  0.000  0.000  0.000  0.000  0.000  0.000  0.000  0.032
   19  0.000  0.000  0.030  0.001  0.000  0.000  0.000  0.000  0.000  0.000  0.000  0.000  0.000  0.000  0.000  0.000  0.032
   20  0.000  0.000  0.030  0.001  0.000  0.000  0.000  0.000  0.000  0.000  0.000  0.000  0.000  0.000  0.000  0.000  0.032
   21  0.000  0.000  0.001  0.000  0.000  0.000  0.000  0.000  0.000  0.000  0.000  0.000  0.000  0.000  0.000  0.000  0.001
   22  0.000  0.000  0.001  0.000  0.000  0.000  0.000  0.000  0.000  0.000  0.000  0.000  0.000  0.000  0.000  0.000  0.001
   23  0.000  0.000  0.001  0.000  0.000  0.000  0.000  0.000  0.000  0.000  0.000  0.000  0.000  0.000  0.000  0.000  0.001
   24  0.000  0.000  0.001  0.000  0.000  0.000  0.000  0.000  0.000  0.000  0.000  0.000  0.000  0.000  0.000  0.000  0.001
tot    0.001  0.001  0.606  0.012  0.007  0.000  0.000  0.000  0.032  0.000  0.000  0.001  0.001  0.000  0.000  0.000  0.663
```

In LAK, on a 4×3×3 mesh, the highest filled level is at 0.0804 eV. The settings and the last cycles are below, and then, as a sample of VASP's projections, those of the highest filled band at the first k-point. The atoms are 4 Zn, 16 Br, 4 Ba, in that order.

```
ENCUT = 500
ISMEAR = 0
SIGMA = 0.03
METAGGA = LAK
LORBIT = 1
RWIGS = 1.22 1.2 1.45

       N       E                     dE             d eps       ncg     rms          rms(c)
DAV:   6     0.437766551937E+03   -0.34388E-03   -0.19139E-03  4995   0.213E-01    0.342E-02
DAV:   7     0.437766560552E+03    0.86158E-05   -0.10155E-04  3660   0.687E-02
   1 F= 0.43776656E+03 E0= 0.43776656E+03  d E =-.182321E-23

band   100 # energy    0.08036057 # occ.  2.00000000
ion      s     py     pz     px    dxy    dyz    dz2    dxz  x2-y2  fy3x2   fxyz   fyz2    fz3   fxz2   fzx2    fx3    tot
    1  0.000  0.000  0.001  0.000  0.002  0.000  0.000  0.000  0.008  0.000  0.000  0.000  0.000  0.000  0.000  0.000  0.011
    2  0.000  0.000  0.001  0.000  0.002  0.000  0.000  0.000  0.008  0.000  0.000  0.000  0.000  0.000  0.000  0.000  0.011
    3  0.000  0.000  0.001  0.000  0.002  0.000  0.000  0.000  0.008  0.000  0.000  0.000  0.000  0.000  0.000  0.000  0.011
    4  0.000  0.000  0.001  0.000  0.002  0.000  0.000  0.000  0.008  0.000  0.000  0.000  0.000  0.000  0.000  0.000  0.011
    5  0.000  0.000  0.045  0.000  0.000  0.000  0.000  0.000  0.000  0.000  0.000  0.000  0.000  0.000  0.000  0.000  0.046
    6  0.000  0.000  0.045  0.000  0.000  0.000  0.000  0.000  0.000  0.000  0.000  0.000  0.000  0.000  0.000  0.000  0.046
    7  0.000  0.000  0.045  0.000  0.000  0.000  0.000  0.000  0.000  0.000  0.000  0.000  0.000  0.000  0.000  0.000  0.046
    8  0.000  0.000  0.045  0.000  0.000  0.000  0.000  0.000  0.000  0.000  0.000  0.000  0.000  0.000  0.000  0.000  0.046
    9  0.000  0.000  0.045  0.000  0.000  0.000  0.000  0.000  0.000  0.000  0.000  0.000  0.000  0.000  0.000  0.000  0.046
   10  0.000  0.000  0.045  0.000  0.000  0.000  0.000  0.000  0.000  0.000  0.000  0.000  0.000  0.000  0.000  0.000  0.046
   11  0.000  0.000  0.045  0.000  0.000  0.000  0.000  0.000  0.000  0.000  0.000  0.000  0.000  0.000  0.000  0.000  0.046
   12  0.000  0.000  0.045  0.000  0.000  0.000  0.000  0.000  0.000  0.000  0.000  0.000  0.000  0.000  0.000  0.000  0.046
   13  0.000  0.000  0.029  0.001  0.000  0.000  0.000  0.000  0.000  0.000  0.000  0.000  0.000  0.000  0.000  0.000  0.031
   14  0.000  0.000  0.029  0.001  0.000  0.000  0.000  0.000  0.000  0.000  0.000  0.000  0.000  0.000  0.000  0.000  0.031
   15  0.000  0.000  0.029  0.001  0.000  0.000  0.000  0.000  0.000  0.000  0.000  0.000  0.000  0.000  0.000  0.000  0.031
   16  0.000  0.000  0.029  0.001  0.000  0.000  0.000  0.000  0.000  0.000  0.000  0.000  0.000  0.000  0.000  0.000  0.031
   17  0.000  0.000  0.029  0.001  0.000  0.000  0.000  0.000  0.000  0.000  0.000  0.000  0.000  0.000  0.000  0.000  0.031
   18  0.000  0.000  0.029  0.001  0.000  0.000  0.000  0.000  0.000  0.000  0.000  0.000  0.000  0.000  0.000  0.000  0.031
   19  0.000  0.000  0.029  0.001  0.000  0.000  0.000  0.000  0.000  0.000  0.000  0.000  0.000  0.000  0.000  0.000  0.031
   20  0.000  0.000  0.029  0.001  0.000  0.000  0.000  0.000  0.000  0.000  0.000  0.000  0.000  0.000  0.000  0.000  0.031
   21  0.000  0.000  0.000  0.000  0.000  0.000  0.000  0.000  0.000  0.000  0.000  0.000  0.000  0.000  0.000  0.000  0.001
   22  0.000  0.000  0.000  0.000  0.000  0.000  0.000  0.000  0.000  0.000  0.000  0.000  0.000  0.000  0.000  0.000  0.001
   23  0.000  0.000  0.000  0.000  0.000  0.000  0.000  0.000  0.000  0.000  0.000  0.000  0.000  0.000  0.000  0.000  0.001
   24  0.000  0.000  0.000  0.000  0.000  0.000  0.000  0.000  0.000  0.000  0.000  0.000  0.000  0.000  0.000  0.000  0.001
tot    0.001  0.001  0.603  0.012  0.007  0.000  0.000  0.000  0.034  0.000  0.000  0.001  0.001  0.000  0.000  0.000  0.661
```

The filled states of r²SCAN, per eV and atom, summed from VASP's projections with a Gaussian of standard deviation 0.15 eV, and the two spectra in barns per eV and atom, are below. Rows with next to no filled states are left out.

| Binding energy (eV) | Zn s | Zn p | Zn d | Br s | Br p | Ba s | Ba p | Ba d | At 1.5 keV | At 6 keV |
| --- | --- | --- | --- | --- | --- | --- | --- | --- | --- | --- |
| -0.4 | 0.000 | 0.000 | 0.000 | 0.000 | 0.001 | 0.000 | 0.000 | 0.000 | 48.1 | 1.27 |
| -0.2 | 0.000 | 0.000 | 0.002 | 0.000 | 0.041 | 0.000 | 0.000 | 0.000 | 213 | 5.64 |
| 0.0 | 0.000 | 0.002 | 0.014 | 0.000 | 0.347 | 0.000 | 0.001 | 0.001 | 578 | 15.3 |
| 0.2 | 0.001 | 0.005 | 0.037 | 0.001 | 0.899 | 0.000 | 0.004 | 0.004 | 1030 | 27.2 |
| 0.4 | 0.001 | 0.009 | 0.048 | 0.001 | 1.082 | 0.000 | 0.007 | 0.005 | 1320 | 35.1 |
| 0.6 | 0.001 | 0.012 | 0.048 | 0.002 | 1.020 | 0.001 | 0.009 | 0.007 | 1430 | 38.1 |
| 0.8 | 0.001 | 0.016 | 0.052 | 0.002 | 1.084 | 0.001 | 0.013 | 0.011 | 1470 | 39.4 |
| 1.0 | 0.002 | 0.017 | 0.057 | 0.003 | 1.126 | 0.001 | 0.017 | 0.016 | 1440 | 38.6 |
| 1.2 | 0.002 | 0.012 | 0.055 | 0.003 | 0.935 | 0.002 | 0.015 | 0.015 | 1250 | 33.4 |
| 1.4 | 0.001 | 0.012 | 0.041 | 0.002 | 0.621 | 0.002 | 0.009 | 0.009 | 970 | 26 |
| 1.6 | 0.001 | 0.018 | 0.029 | 0.002 | 0.462 | 0.002 | 0.007 | 0.005 | 779 | 21 |
| 1.8 | 0.001 | 0.027 | 0.027 | 0.002 | 0.492 | 0.002 | 0.007 | 0.005 | 729 | 19.7 |
| 2.0 | 0.001 | 0.033 | 0.022 | 0.003 | 0.530 | 0.002 | 0.008 | 0.005 | 735 | 20 |
| 2.2 | 0.001 | 0.037 | 0.018 | 0.003 | 0.550 | 0.002 | 0.009 | 0.006 | 680 | 18.6 |
| 2.4 | 0.001 | 0.027 | 0.012 | 0.002 | 0.390 | 0.002 | 0.006 | 0.005 | 496 | 13.6 |
| 2.6 | 0.000 | 0.008 | 0.004 | 0.001 | 0.112 | 0.001 | 0.001 | 0.001 | 252 | 6.89 |
| 2.8 | 0.000 | 0.001 | 0.000 | 0.000 | 0.010 | 0.000 | 0.000 | 0.000 | 82.5 | 2.26 |
| 3.2 | 0.001 | 0.000 | 0.000 | 0.000 | 0.002 | 0.000 | 0.000 | 0.000 | 44.6 | 1.55 |
| 3.4 | 0.018 | 0.000 | 0.001 | 0.003 | 0.039 | 0.000 | 0.000 | 0.000 | 144 | 5.04 |
| 3.6 | 0.085 | 0.000 | 0.005 | 0.013 | 0.191 | 0.000 | 0.001 | 0.001 | 281 | 9.84 |
| 3.8 | 0.114 | 0.000 | 0.008 | 0.016 | 0.260 | 0.000 | 0.002 | 0.001 | 322 | 11.2 |
| 4.0 | 0.044 | 0.000 | 0.003 | 0.006 | 0.102 | 0.000 | 0.001 | 0.001 | 214 | 7.47 |
| 4.2 | 0.005 | 0.000 | 0.000 | 0.001 | 0.011 | 0.000 | 0.000 | 0.000 | 83.4 | 2.89 |
| 4.8 | 0.000 | 0.000 | 0.029 | 0.000 | 0.000 | 0.000 | 0.000 | 0.000 | 397 | 2.23 |
| 5.0 | 0.000 | 0.000 | 0.632 | 0.001 | 0.012 | 0.000 | 0.000 | 0.000 | 1290 | 7.38 |
| 5.2 | 0.001 | 0.001 | 2.905 | 0.008 | 0.077 | 0.000 | 0.001 | 0.000 | 2380 | 13.8 |
| 5.4 | 0.000 | 0.001 | 3.172 | 0.014 | 0.111 | 0.000 | 0.002 | 0.000 | 2470 | 14.6 |
| 5.6 | 0.000 | 0.000 | 0.796 | 0.004 | 0.033 | 0.000 | 0.001 | 0.000 | 1440 | 8.7 |
| 5.8 | 0.000 | 0.000 | 0.041 | 0.000 | 0.002 | 0.000 | 0.000 | 0.000 | 472 | 2.89 |
| 10.6 | 0.000 | 0.000 | 0.000 | 0.000 | 0.000 | 0.000 | 0.001 | 0.000 | 79 | 3.95 |
| 10.8 | 0.000 | 0.000 | 0.000 | 0.003 | 0.000 | 0.000 | 0.037 | 0.000 | 393 | 19.6 |
| 11.0 | 0.000 | 0.000 | 0.001 | 0.033 | 0.002 | 0.000 | 0.518 | 0.000 | 1110 | 55.4 |
| 11.2 | 0.001 | 0.000 | 0.001 | 0.083 | 0.007 | 0.000 | 1.654 | 0.000 | 1790 | 89.3 |
| 11.4 | 0.000 | 0.000 | 0.001 | 0.047 | 0.007 | 0.000 | 1.407 | 0.000 | 1660 | 82.8 |
| 11.6 | 0.000 | 0.000 | 0.000 | 0.007 | 0.002 | 0.000 | 0.313 | 0.000 | 888 | 44.2 |
| 11.8 | 0.000 | 0.000 | 0.000 | 0.000 | 0.000 | 0.000 | 0.015 | 0.000 | 272 | 13.5 |
| 13.0 | 0.000 | 0.000 | 0.000 | 0.005 | 0.000 | 0.000 | 0.000 | 0.000 | 152 | 9.07 |
| 13.2 | 0.000 | 0.001 | 0.001 | 0.147 | 0.000 | 0.000 | 0.001 | 0.000 | 582 | 34.7 |
| 13.4 | 0.001 | 0.006 | 0.008 | 0.929 | 0.001 | 0.000 | 0.014 | 0.000 | 1320 | 79 |
| 13.6 | 0.004 | 0.010 | 0.013 | 1.665 | 0.001 | 0.001 | 0.044 | 0.000 | 1860 | 111 |
| 13.8 | 0.010 | 0.006 | 0.007 | 1.298 | 0.001 | 0.001 | 0.052 | 0.000 | 1700 | 101 |
| 14.0 | 0.010 | 0.001 | 0.002 | 0.597 | 0.001 | 0.001 | 0.026 | 0.000 | 1040 | 61.9 |
| 14.2 | 0.002 | 0.000 | 0.000 | 0.110 | 0.000 | 0.000 | 0.005 | 0.000 | 423 | 25.2 |
| 14.4 | 0.000 | 0.000 | 0.000 | 0.005 | 0.000 | 0.000 | 0.000 | 0.000 | 110 | 6.56 |
| 26.0 | 0.000 | 0.000 | 0.000 | 0.000 | 0.000 | 0.001 | 0.000 | 0.000 | 59.1 | 4.11 |
| 26.2 | 0.000 | 0.000 | 0.000 | 0.000 | 0.000 | 0.037 | 0.000 | 0.000 | 254 | 17.6 |
| 26.4 | 0.000 | 0.000 | 0.000 | 0.000 | 0.000 | 0.418 | 0.000 | 0.000 | 587 | 40.8 |
| 26.6 | 0.000 | 0.000 | 0.000 | 0.000 | 0.000 | 0.796 | 0.000 | 0.000 | 734 | 51 |
| 26.8 | 0.000 | 0.000 | 0.000 | 0.000 | 0.000 | 0.256 | 0.000 | 0.000 | 495 | 34.4 |
| 27.0 | 0.000 | 0.000 | 0.000 | 0.000 | 0.000 | 0.014 | 0.000 | 0.000 | 181 | 12.6 |

The peaks at 1.5 keV are below. A peak's place in LAK is the energy that has the same share of the electrons above it.

| Phase | Binding energy (eV) | In LAK (eV) | Height (b/eV per atom) | Made of |
| --- | --- | --- | --- | --- |
| BaZnBr4 | 0.8 ± <0.1 | 0.8 | 1470 | Br p 92% |
| BaZnBr4 | 3.7 ± 0.1 | 3.6 | 322 | Br p 69%, Zn s 23% |
| BaZnBr4 | 5.3 ± 0.1 | 5.2 | 2600 | Zn d 96% |
| BaZnBr4 | 11.3 ± <0.1 | 11.3 | 1850 | Ba p 96% |
| BaZnBr4 | 13.7 ± <0.1 | 13.7 | 1870 | Br s 96% |
| BaZnBr4 | 26.6 ± <0.1 | 26.6 | 734 | Ba s 100% |

### EuBr2, a competing phase

In r²SCAN+U, on a 4×3×3 mesh, the highest filled level is at 2.7086 eV. The settings and the last cycles are below, and then, as a sample of VASP's projections, those of the highest filled band of spin up at the first k-point. The atoms are 20 Br, 10 Eu, in that order.

```
ENCUT = 500
ISMEAR = 0
SIGMA = 0.03
ISPIN = 2
LDAU = True
LDAUL = -1 3
LDAUU = 0.0 5.3
METAGGA = R2SCAN
LORBIT = 1
RWIGS = 1.2 1.45

       N       E                     dE             d eps       ncg     rms          rms(c)
DAV:  31    -0.724815467072E+03   -0.24645E-04   -0.31477E-04  6255   0.281E-02    0.206E-02
DAV:  32    -0.724815482898E+03   -0.15826E-04   -0.22263E-04  6255   0.210E-02
   1 F= -.72481548E+03 E0= -.72481548E+03  d E =-.290195E-17  mag=    70.0000

band   190 # energy    2.70857887 # occ.  1.00000000
ion      s     py     pz     px    dxy    dyz    dz2    dxz  x2-y2  fy3x2   fxyz   fyz2    fz3   fxz2   fzx2    fx3    tot
    1  0.000  0.000  0.000  0.000  0.000  0.000  0.000  0.000  0.000  0.000  0.000  0.000  0.000  0.000  0.000  0.000  0.000
    2  0.000  0.000  0.000  0.000  0.000  0.000  0.000  0.000  0.000  0.000  0.000  0.000  0.000  0.000  0.000  0.000  0.000
    3  0.000  0.000  0.000  0.000  0.000  0.000  0.000  0.000  0.000  0.000  0.000  0.000  0.000  0.000  0.000  0.000  0.000
    4  0.000  0.000  0.000  0.000  0.000  0.000  0.000  0.000  0.000  0.000  0.000  0.000  0.000  0.000  0.000  0.000  0.000
    5  0.000  0.001  0.000  0.001  0.000  0.000  0.000  0.000  0.000  0.000  0.000  0.000  0.000  0.000  0.000  0.000  0.002
    6  0.000  0.001  0.000  0.001  0.000  0.000  0.000  0.000  0.000  0.000  0.000  0.000  0.000  0.000  0.000  0.000  0.002
    7  0.000  0.001  0.000  0.001  0.000  0.000  0.000  0.000  0.000  0.000  0.000  0.000  0.000  0.000  0.000  0.000  0.002
    8  0.000  0.001  0.000  0.001  0.000  0.000  0.000  0.000  0.000  0.000  0.000  0.000  0.000  0.000  0.000  0.000  0.002
    9  0.000  0.001  0.000  0.001  0.000  0.000  0.000  0.000  0.000  0.000  0.000  0.000  0.000  0.000  0.000  0.000  0.002
   10  0.000  0.001  0.000  0.001  0.000  0.000  0.000  0.000  0.000  0.000  0.000  0.000  0.000  0.000  0.000  0.000  0.002
   11  0.000  0.001  0.000  0.001  0.000  0.000  0.000  0.000  0.000  0.000  0.000  0.000  0.000  0.000  0.000  0.000  0.002
   12  0.000  0.001  0.000  0.001  0.000  0.000  0.000  0.000  0.000  0.000  0.000  0.000  0.000  0.000  0.000  0.000  0.002
   13  0.000  0.001  0.000  0.001  0.000  0.000  0.000  0.000  0.000  0.000  0.000  0.000  0.000  0.000  0.000  0.000  0.002
   14  0.000  0.001  0.000  0.001  0.000  0.000  0.000  0.000  0.000  0.000  0.000  0.000  0.000  0.000  0.000  0.000  0.002
   15  0.000  0.001  0.000  0.001  0.000  0.000  0.000  0.000  0.000  0.000  0.000  0.000  0.000  0.000  0.000  0.000  0.002
   16  0.000  0.001  0.000  0.001  0.000  0.000  0.000  0.000  0.000  0.000  0.000  0.000  0.000  0.000  0.000  0.000  0.002
   17  0.000  0.001  0.000  0.001  0.000  0.000  0.000  0.000  0.000  0.000  0.000  0.000  0.000  0.000  0.000  0.000  0.002
   18  0.000  0.001  0.000  0.001  0.000  0.000  0.000  0.000  0.000  0.000  0.000  0.000  0.000  0.000  0.000  0.000  0.002
   19  0.000  0.001  0.000  0.001  0.000  0.000  0.000  0.000  0.000  0.000  0.000  0.000  0.000  0.000  0.000  0.000  0.002
   20  0.000  0.001  0.000  0.001  0.000  0.000  0.000  0.000  0.000  0.000  0.000  0.000  0.000  0.000  0.000  0.000  0.002
   21 -0.000  0.000  0.000  0.000  0.001  0.000  0.000  0.000  0.000  0.000  0.002  0.000  0.000  0.000  0.445  0.000  0.448
   22 -0.000  0.000  0.000  0.000  0.001  0.000  0.000  0.000  0.000  0.000  0.002  0.000  0.000  0.000  0.445  0.000  0.448
   23  0.000  0.000  0.000  0.000  0.000  0.000  0.000  0.000  0.000  0.000  0.000  0.000  0.005  0.000  0.000  0.000  0.006
   24  0.000  0.000  0.000  0.000  0.000  0.000  0.000  0.000  0.000  0.000  0.000  0.000  0.005  0.000  0.000  0.000  0.006
   25  0.000  0.000  0.000  0.000  0.000  0.000  0.000  0.000  0.000  0.000  0.000  0.000  0.005  0.000  0.000  0.000  0.006
   26  0.000  0.000  0.000  0.000  0.000  0.000  0.000  0.000  0.000  0.000  0.000  0.000  0.005  0.000  0.000  0.000  0.006
   27  0.000  0.000  0.000  0.000  0.000  0.000  0.000  0.000  0.000  0.000  0.000  0.000  0.005  0.000  0.000  0.000  0.006
   28  0.000  0.000  0.000  0.000  0.000  0.000  0.000  0.000  0.000  0.000  0.000  0.000  0.005  0.000  0.000  0.000  0.006
   29  0.000  0.000  0.000  0.000  0.000  0.000  0.000  0.000  0.000  0.000  0.000  0.000  0.005  0.000  0.000  0.000  0.006
   30  0.000  0.000  0.000  0.000  0.000  0.000  0.000  0.000  0.000  0.000  0.000  0.000  0.005  0.000  0.000  0.000  0.006
tot    0.000  0.013  0.001  0.013  0.001  0.000  0.000  0.000  0.000  0.002  0.005  0.002  0.037  0.002  0.891  0.002  0.973
```

In LAK+U, on a 4×3×3 mesh, the highest filled level is at 2.6925 eV. The settings and the last cycles are below, and then, as a sample of VASP's projections, those of the highest filled band of spin up at the first k-point. The atoms are 20 Br, 10 Eu, in that order.

```
ENCUT = 500
ISMEAR = 0
SIGMA = 0.03
ISPIN = 2
LDAU = True
LDAUL = -1 3
LDAUU = 0.0 5.3
METAGGA = LAK
LORBIT = 1
RWIGS = 1.2 1.45

       N       E                     dE             d eps       ncg     rms          rms(c)
DAV:  34     0.653382255725E+03   -0.33243E-04   -0.32326E-04  6225   0.271E-02    0.124E-01
DAV:  35     0.653382229398E+03   -0.26327E-04   -0.25638E-04  6225   0.244E-02
   1 F= 0.65338223E+03 E0= 0.65338223E+03  d E =-.270956E-20  mag=    70.0000

band   190 # energy    2.69246698 # occ.  1.00000000
ion      s     py     pz     px    dxy    dyz    dz2    dxz  x2-y2  fy3x2   fxyz   fyz2    fz3   fxz2   fzx2    fx3    tot
    1  0.000  0.000  0.000  0.000  0.000  0.000  0.000  0.000  0.000  0.000  0.000  0.000  0.000  0.000  0.000  0.000  0.000
    2  0.000  0.000  0.000  0.000  0.000  0.000  0.000  0.000  0.000  0.000  0.000  0.000  0.000  0.000  0.000  0.000  0.000
    3  0.000  0.000  0.000  0.000  0.000  0.000  0.000  0.000  0.000  0.000  0.000  0.000  0.000  0.000  0.000  0.000  0.000
    4  0.000  0.000  0.000  0.000  0.000  0.000  0.000  0.000  0.000  0.000  0.000  0.000  0.000  0.000  0.000  0.000  0.000
    5  0.000  0.001  0.000  0.001  0.000  0.000  0.000  0.000  0.000  0.000  0.000  0.000  0.000  0.000  0.000  0.000  0.002
    6  0.000  0.001  0.000  0.001  0.000  0.000  0.000  0.000  0.000  0.000  0.000  0.000  0.000  0.000  0.000  0.000  0.002
    7  0.000  0.001  0.000  0.001  0.000  0.000  0.000  0.000  0.000  0.000  0.000  0.000  0.000  0.000  0.000  0.000  0.002
    8  0.000  0.001  0.000  0.001  0.000  0.000  0.000  0.000  0.000  0.000  0.000  0.000  0.000  0.000  0.000  0.000  0.002
    9  0.000  0.001  0.000  0.001  0.000  0.000  0.000  0.000  0.000  0.000  0.000  0.000  0.000  0.000  0.000  0.000  0.002
   10  0.000  0.001  0.000  0.001  0.000  0.000  0.000  0.000  0.000  0.000  0.000  0.000  0.000  0.000  0.000  0.000  0.002
   11  0.000  0.001  0.000  0.001  0.000  0.000  0.000  0.000  0.000  0.000  0.000  0.000  0.000  0.000  0.000  0.000  0.002
   12  0.000  0.001  0.000  0.001  0.000  0.000  0.000  0.000  0.000  0.000  0.000  0.000  0.000  0.000  0.000  0.000  0.002
   13  0.000  0.001  0.000  0.001  0.000  0.000  0.000  0.000  0.000  0.000  0.000  0.000  0.000  0.000  0.000  0.000  0.002
   14  0.000  0.001  0.000  0.001  0.000  0.000  0.000  0.000  0.000  0.000  0.000  0.000  0.000  0.000  0.000  0.000  0.002
   15  0.000  0.001  0.000  0.001  0.000  0.000  0.000  0.000  0.000  0.000  0.000  0.000  0.000  0.000  0.000  0.000  0.002
   16  0.000  0.001  0.000  0.001  0.000  0.000  0.000  0.000  0.000  0.000  0.000  0.000  0.000  0.000  0.000  0.000  0.002
   17  0.000  0.001  0.000  0.001  0.000  0.000  0.000  0.000  0.000  0.000  0.000  0.000  0.000  0.000  0.000  0.000  0.002
   18  0.000  0.001  0.000  0.001  0.000  0.000  0.000  0.000  0.000  0.000  0.000  0.000  0.000  0.000  0.000  0.000  0.002
   19  0.000  0.001  0.000  0.001  0.000  0.000  0.000  0.000  0.000  0.000  0.000  0.000  0.000  0.000  0.000  0.000  0.002
   20  0.000  0.001  0.000  0.001  0.000  0.000  0.000  0.000  0.000  0.000  0.000  0.000  0.000  0.000  0.000  0.000  0.002
   21 -0.000  0.000  0.000  0.000  0.001  0.000  0.000  0.000  0.000  0.000  0.002  0.000  0.000  0.000  0.444  0.000  0.447
   22 -0.000  0.000  0.000  0.000  0.001  0.000  0.000  0.000  0.000  0.000  0.002  0.000  0.000  0.000  0.444  0.000  0.447
   23  0.000  0.000  0.000  0.000  0.000  0.000  0.000  0.000  0.000  0.000  0.000  0.000  0.005  0.000  0.000  0.000  0.006
   24  0.000  0.000  0.000  0.000  0.000  0.000  0.000  0.000  0.000  0.000  0.000  0.000  0.005  0.000  0.000  0.000  0.006
   25  0.000  0.000  0.000  0.000  0.000  0.000  0.000  0.000  0.000  0.000  0.000  0.000  0.005  0.000  0.000  0.000  0.006
   26  0.000  0.000  0.000  0.000  0.000  0.000  0.000  0.000  0.000  0.000  0.000  0.000  0.005  0.000  0.000  0.000  0.006
   27  0.000  0.000  0.000  0.000  0.000  0.000  0.000  0.000  0.000  0.000  0.000  0.000  0.005  0.000  0.000  0.000  0.006
   28  0.000  0.000  0.000  0.000  0.000  0.000  0.000  0.000  0.000  0.000  0.000  0.000  0.005  0.000  0.000  0.000  0.006
   29  0.000  0.000  0.000  0.000  0.000  0.000  0.000  0.000  0.000  0.000  0.000  0.000  0.005  0.000  0.000  0.000  0.006
   30  0.000  0.000  0.000  0.000  0.000  0.000  0.000  0.000  0.000  0.000  0.000  0.000  0.005  0.000  0.000  0.000  0.006
tot    0.000  0.014  0.001  0.014  0.001  0.000  0.000  0.000  0.000  0.002  0.005  0.003  0.037  0.003  0.889  0.002  0.972
```

The filled states of r²SCAN+U, per eV and atom, summed from VASP's projections with a Gaussian of standard deviation 0.15 eV, and the two spectra in barns per eV and atom, are below. Rows with next to no filled states are left out.

| Binding energy (eV) | Br s | Br p | Eu s | Eu p | Eu d | Eu f | At 1.5 keV | At 6 keV |
| --- | --- | --- | --- | --- | --- | --- | --- | --- |
| -0.4 | 0.000 | 0.000 | 0.000 | 0.000 | 0.000 | 0.016 | 599 | 2.63 |
| -0.2 | 0.000 | 0.005 | 0.000 | 0.000 | 0.000 | 0.362 | 2340 | 10.2 |
| 0.0 | 0.000 | 0.025 | 0.000 | 0.000 | 0.001 | 2.115 | 5560 | 24.3 |
| 0.2 | 0.000 | 0.043 | 0.000 | 0.000 | 0.002 | 4.848 | 7950 | 34.6 |
| 0.4 | 0.000 | 0.020 | 0.000 | 0.000 | 0.001 | 3.418 | 6680 | 28.9 |
| 0.6 | 0.000 | 0.002 | 0.000 | 0.000 | 0.000 | 0.502 | 3210 | 13.9 |
| 0.8 | 0.000 | 0.000 | 0.000 | 0.000 | 0.000 | 0.014 | 863 | 3.73 |
| 1.2 | 0.000 | 0.001 | 0.000 | 0.000 | 0.000 | 0.000 | 43.2 | 0.914 |
| 1.4 | 0.000 | 0.025 | 0.000 | 0.000 | 0.000 | 0.000 | 153 | 4.03 |
| 1.6 | 0.000 | 0.236 | 0.000 | 0.002 | 0.004 | 0.006 | 437 | 11.5 |
| 1.8 | 0.001 | 0.678 | 0.000 | 0.005 | 0.011 | 0.019 | 816 | 21.5 |
| 2.0 | 0.001 | 0.897 | 0.001 | 0.007 | 0.016 | 0.025 | 1090 | 28.8 |
| 2.2 | 0.002 | 0.867 | 0.001 | 0.007 | 0.020 | 0.023 | 1190 | 31.5 |
| 2.4 | 0.002 | 0.850 | 0.001 | 0.008 | 0.023 | 0.019 | 1210 | 32.4 |
| 2.6 | 0.003 | 0.939 | 0.002 | 0.010 | 0.029 | 0.018 | 1220 | 32.9 |
| 2.8 | 0.003 | 0.867 | 0.002 | 0.011 | 0.028 | 0.015 | 1180 | 31.9 |
| 3.0 | 0.003 | 0.760 | 0.002 | 0.012 | 0.026 | 0.011 | 1090 | 29.9 |
| 3.2 | 0.003 | 0.722 | 0.003 | 0.013 | 0.024 | 0.008 | 1020 | 28.4 |
| 3.4 | 0.004 | 0.698 | 0.004 | 0.016 | 0.022 | 0.006 | 991 | 27.9 |
| 3.6 | 0.004 | 0.711 | 0.005 | 0.019 | 0.022 | 0.004 | 972 | 27.7 |
| 3.8 | 0.003 | 0.696 | 0.006 | 0.018 | 0.023 | 0.003 | 915 | 26.2 |
| 4.0 | 0.003 | 0.576 | 0.008 | 0.014 | 0.019 | 0.002 | 796 | 22.9 |
| 4.2 | 0.002 | 0.454 | 0.011 | 0.008 | 0.013 | 0.001 | 643 | 18.6 |
| 4.4 | 0.002 | 0.379 | 0.013 | 0.005 | 0.009 | 0.001 | 466 | 13.6 |
| 4.6 | 0.001 | 0.163 | 0.006 | 0.002 | 0.004 | 0.000 | 265 | 7.74 |
| 4.8 | 0.000 | 0.025 | 0.001 | 0.000 | 0.001 | 0.000 | 103 | 3.02 |
| 5.0 | 0.000 | 0.001 | 0.000 | 0.000 | 0.000 | 0.000 | 25.5 | 0.745 |
| 14.2 | 0.001 | 0.000 | 0.000 | 0.000 | 0.000 | 0.000 | 63.7 | 3.8 |
| 14.4 | 0.030 | 0.000 | 0.000 | 0.007 | 0.000 | 0.000 | 315 | 18.8 |
| 14.6 | 0.356 | 0.000 | 0.000 | 0.064 | 0.000 | 0.000 | 936 | 55.9 |
| 14.8 | 1.263 | 0.000 | 0.000 | 0.147 | 0.001 | 0.000 | 1710 | 102 |
| 15.0 | 1.663 | 0.000 | 0.001 | 0.127 | 0.002 | 0.000 | 1970 | 118 |
| 15.2 | 0.929 | 0.000 | 0.001 | 0.065 | 0.001 | 0.000 | 1480 | 88.6 |
| 15.4 | 0.326 | 0.000 | 0.001 | 0.023 | 0.000 | 0.000 | 766 | 46 |
| 15.6 | 0.102 | 0.000 | 0.000 | 0.006 | 0.000 | 0.000 | 295 | 17.7 |
| 15.8 | 0.016 | 0.000 | 0.000 | 0.001 | 0.000 | 0.000 | 92.6 | 5.54 |
| 16.0 | 0.001 | 0.000 | 0.000 | 0.000 | 0.000 | 0.000 | 68.3 | 3.91 |
| 16.2 | 0.000 | 0.000 | 0.000 | 0.017 | 0.000 | 0.000 | 272 | 15.3 |
| 16.4 | 0.005 | 0.001 | 0.000 | 0.275 | 0.000 | 0.000 | 859 | 48.3 |
| 16.6 | 0.023 | 0.002 | 0.000 | 1.079 | 0.000 | 0.000 | 1660 | 93.7 |
| 16.8 | 0.064 | 0.003 | 0.000 | 1.425 | 0.000 | 0.000 | 2040 | 115 |
| 17.0 | 0.098 | 0.001 | 0.000 | 0.913 | 0.000 | 0.000 | 1650 | 93.2 |
| 17.2 | 0.057 | 0.000 | 0.000 | 0.342 | 0.000 | 0.000 | 905 | 51.2 |
| 17.4 | 0.009 | 0.000 | 0.000 | 0.047 | 0.000 | 0.000 | 331 | 18.8 |
| 17.6 | 0.000 | 0.000 | 0.000 | 0.002 | 0.000 | 0.000 | 77.2 | 4.38 |
| 18.8 | 0.000 | 0.000 | 0.000 | 0.012 | 0.000 | 0.000 | 250 | 14 |
| 19.0 | 0.001 | 0.000 | 0.000 | 0.224 | 0.000 | 0.000 | 890 | 50.1 |
| 19.2 | 0.006 | 0.001 | 0.000 | 1.118 | 0.000 | 0.000 | 1900 | 107 |
| 19.4 | 0.015 | 0.001 | 0.000 | 2.026 | 0.000 | 0.000 | 2420 | 136 |
| 19.6 | 0.010 | 0.000 | 0.000 | 1.000 | 0.000 | 0.000 | 1780 | 100 |
| 19.8 | 0.001 | 0.000 | 0.000 | 0.104 | 0.000 | 0.000 | 750 | 42.2 |
| 20.0 | 0.000 | 0.000 | 0.000 | 0.002 | 0.000 | 0.000 | 177 | 9.96 |

The peaks at 1.5 keV are below. A peak's place in LAK is the energy that has the same share of the electrons above it.

| Phase | Binding energy (eV) | In LAK (eV) | Height (b/eV per atom) | Made of |
| --- | --- | --- | --- | --- |
| EuBr2 | 0.2 ± <0.1 | 0.2 | 7950 | Eu f 100% |
| EuBr2 | 2.6 ± 0.1 | 2.5 | 1220 | Br p 92% |
| EuBr2 | 15.0 ± 0.1 | 14.9 | 1970 | Br s 90% |
| EuBr2 | 16.8 ± 0.4 | 16.4 | 2040 | Eu p 96% |
| EuBr2 | 19.4 ± 0.1 | 19.3 | 2420 | Eu p 99% |

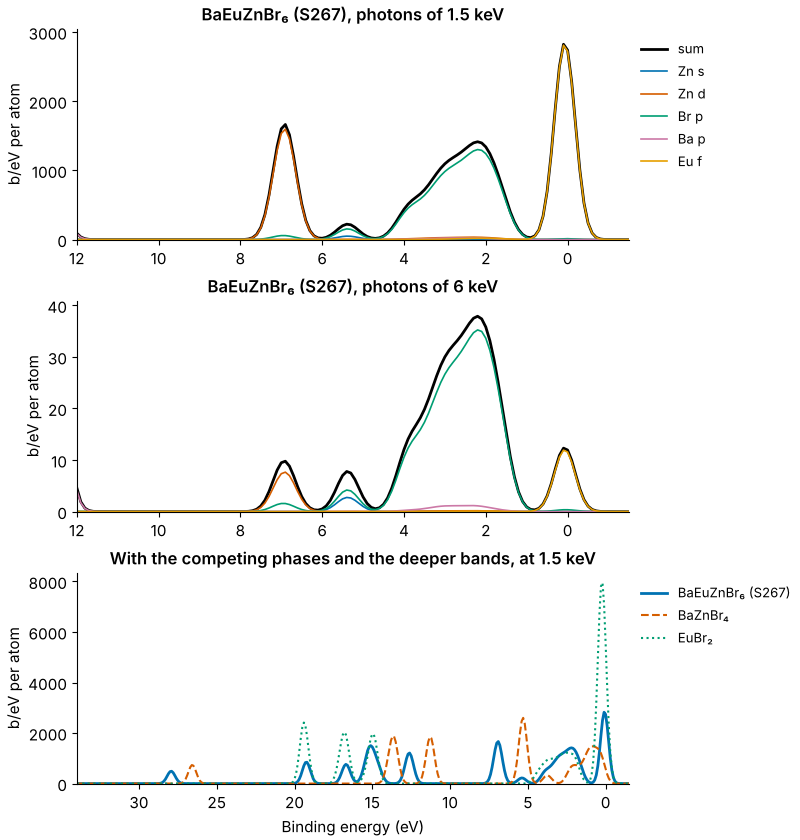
The valence photoemission of BaEuZnBr6 (S267) in r²SCAN+U without spin–orbit coupling, by orbital at two photon energies, and beside its competing phases. Each crystal's energies are counted from its own valence top, or Fermi level if it has no gap, and lines are drawn 0.6 eV wide. The first two panels are scaled to the upper band, so a deeper peak may run off them.


Each is the whole time from the start to the converged result. Like runs can differ several times over from one machine to another.

```
```

## Surface energies, cleavage and equilibrium shape of BaEuZnBr₆, polymorph S267

### Set-up

The slabs are cut from polymorph S267, as DFT relaxed it. All the spins start parallel, as in the crystal's lowest order. No other order or filling of the orbitals was tried in the slabs. U is 5.3 eV on Eu, as calculated for this crystal. The crystal's cell and atoms were relaxed without U, and are kept. Miller indices refer to the conventional P1 cell with a = 7.550, b = 7.598 and c = 10.807 Å, α = 79.0°, β = 76.0° and γ = 89.1°.

A face's energy γ is what it costs to make a unit of its area, found from a slab with two faces: γ = (E_slab − N e_crystal)/2A, where the slab has N atoms and A is the area of one side. It sets which faces a crystal shows, where it cleaves, and how much small particles or thin films pay for their surface.

The many faces and cuts are ranked first in PET-OMat, an open machine-learned potential trained on PBE and PBE+U, with the D3 dispersion correction added. The faces tried are the lattice's densest planes and those whose planes of atoms lie furthest apart. Each is cut between every two planes of atoms, through a plane whose atoms can be shared between the two sides, and along the path that breaks the weakest bonds, which needn't be flat. Every slab has the crystal's own composition. The lowest cuts are relaxed with their middle held, first in their own symmetry and then after a random shake of 0.1 Å.

### The ranking in PET-OMat

| Face | Spacing of lattice planes (Å) | Widest empty space between planes of atoms (Å) | Faces of its kind, with their opposites |
| --- | --- | --- | --- |
| (001) | 10.29 | 1.82 | 2 |
| (010) | 7.46 | 0.94 | 2 |
| (100) | 7.32 | 0.90 | 2 |
| (101) | 6.80 | 0.61 | 2 |
| (011) | 6.68 | 1.00 | 2 |
| (0 1 −1) | 5.55 | 1.18 | 2 |
| (1 0 −1) | 5.38 | 1.24 | 2 |
| (1 −1 0) | 5.31 | 1.75 | 2 |
| (111) | 5.29 | 0.70 | 2 |
| (110) | 5.14 | 1.04 | 2 |
| (3 −1 1) | 2.37 | 1.16 | 2 |

For the cuts that were relaxed the program returned the following, with energies in J/m². Each relaxation has at most 90 steps, and a shake is kept only if it gains over 0.02 J/m² and 4%. A result is rejected if an atom moves over 3 Å, atoms come too close, the slab swells by 2.4 Å or its surface energy falls below −0.03 J/m², which may also drop a real reconstruction. Broken bonds are counted for one surface cell, whose area is given. A bond's cutoff is put in the widest gap among that pair's distances in the crystal, between 1.15 and 1.4 times the shortest, which gives 4.05 Å for Ba–Br, 3.70 Å for Eu–Br and 3.04 Å for Zn–Br.

| Face | Atoms | Area (Å²) | Like sides | Broken bonds | Largest move (Å) | As cut | Relaxed | Shaken |
| --- | --- | --- | --- | --- | --- | --- | --- | --- |
| (1 −1 0) | 54 | 111.2 | no | 3 Eu–Br, 4 Ba–Br | 0.85 | 0.311 | 0.257 | 0.257 |
| (010) | 36 | 79.2 | no | 4 Ba–Br, 2 Eu–Br | 1.03 | 0.342 | 0.277 | 0.277 |
| (1 0 −1) | 54 | 109.7 | no | 4 Ba–Br, 4 Eu–Br | 0.61 | 0.343 | 0.279 | 0.279 |
| (001) | 36 | 57.4 | no | 2 Zn–Br | 0.95 | 0.420 | 0.281 | 0.281 |
| (0 1 −1) | 54 | 106.3 | no | 4 Ba–Br, 3 Eu–Br, 1 Zn–Br | 1.08 | 0.371 | 0.285 | 0.285 |
| (101) | 36 | 86.8 | no | 3 Eu–Br, 4 Ba–Br | 0.82 | 0.349 | 0.289 | 0.289 |
| (011) | 36 | 88.4 | no | 4 Ba–Br, 4 Eu–Br | 1.62 | 0.434 | 0.294 | 0.294 |
| (101) | 36 | 86.8 | no | 4 Ba–Br, 3 Eu–Br | 0.86 | 0.369 | 0.297 | 0.297 |
| (111) | 54 | 111.7 | no | 3 Eu–Br, 2 Zn–Br, 4 Ba–Br | 0.99 | 0.426 | 0.304 | 0.304 |
| (111) | 54 | 111.7 | no | 4 Ba–Br, 3 Eu–Br, 2 Zn–Br | 1.20 | 0.429 | 0.307 | 0.307 |
| (100) | 36 | 80.6 | no | 3 Eu–Br, 4 Ba–Br | 0.93 | 0.404 | 0.312 | 0.312 |
| (1 0 −1) | 54 | 109.7 | no | 3 Eu–Br, 2 Zn–Br, 4 Ba–Br | 2.83 | 0.480 | 0.314 | 0.314 |
| (110) | 54 | 114.8 | no | 2 Zn–Br, 4 Ba–Br, 4 Eu–Br | 1.12 | 0.455 | 0.323 | 0.323 |
| (0 1 −1) | 54 | 106.3 | no | 2 Eu–Br, 2 Zn–Br, 4 Ba–Br | 1.49 | 0.439 | 0.328 | 0.329 |
| (011) | 36 | 88.4 | no | 6 Ba–Br, 2 Eu–Br | 1.89 | 0.437 | 0.329 (cut to 40 steps, as more were rejected) | rejected |
| (1 0 −1) | 108 | 219.4 | no | 8 Eu–Br, 1 Zn–Br, 8 Ba–Br | 1.20 | 0.428 | 0.330 | 0.330 |
| (011) | 72 | 176.8 | no | 8 Ba–Br, 8 Eu–Br | 1.68 | 0.488 | 0.333 | 0.333 |
| (0 1 −1) | 108 | 212.6 | no | 8 Ba–Br, 3 Zn–Br, 6 Eu–Br | 1.99 | 0.434 | 0.339 | 0.339 |
| (011) | 72 | 176.8 | no | 7 Eu–Br, 8 Ba–Br | 1.37 | 0.478 | 0.339 | 0.339 |
| (111) | 108 | 223.3 | no | 8 Ba–Br, 7 Eu–Br, 4 Zn–Br | 1.97 | 0.504 | 0.341 | 0.340 |
| (101) | 72 | 173.7 | no | 1 Zn–Br, 8 Ba–Br, 6 Eu–Br | 1.12 | 0.434 | 0.342 | 0.342 |
| (100) | 36 | 80.6 | no | 1 Zn–Br, 4 Ba–Br, 3 Eu–Br | 1.02 | 0.500 | 0.342 | 0.342 |
| (110) | 54 | 114.8 | no | 6 Ba–Br, 5 Eu–Br | 2.59 | 0.513 | 0.344 | 0.344 |
| (1 0 −1) | 108 | 219.4 | no | 1 Zn–Br, 8 Ba–Br, 8 Eu–Br | 0.70 | 0.429 | 0.351 | 0.351 |
| (3 −1 1) | 72 | 248.7 | no | 12 Ba–Br, 10 Eu–Br, 2 Zn–Br | 2.38 | 0.531 | 0.351 | 0.351 |
| (3 −1 1) | 72 | 248.7 | no | 12 Ba–Br, 9 Eu–Br | 0.79 | 0.419 | 0.353 | 0.353 |
| (1 −1 0) | 54 | 111.2 | no | 4 Ba–Br, 4 Eu–Br, 2 Zn–Br | 0.78 | 0.497 | 0.353 | 0.353 |
| (0 1 −1) | 108 | 212.6 | no | 10 Ba–Br, 7 Eu–Br, 1 Zn–Br | 1.56 | 0.464 | 0.354 | 0.354 |
| (010) | 36 | 79.2 | no | 1 Zn–Br, 4 Ba–Br, 3 Eu–Br | 0.69 | 0.483 | 0.354 | 0.354 |
| (3 −1 1) | 72 | 248.7 | no | 12 Ba–Br, 9 Eu–Br | 0.94 | 0.419 | 0.357 (cut to 40 steps, as more were rejected) | rejected |
| (110) | 54 | 114.8 | no | 8 Ba–Br, 3 Eu–Br, 1 Zn–Br | 1.83 | 0.498 | 0.357 | 0.357 |
| (010) | 72 | 158.3 | no | 4 Eu–Br, 1 Zn–Br, 8 Ba–Br | 1.88 | 0.449 | 0.359 | 0.358 |
| (001) | 72 | 114.7 | no | 6 Zn–Br | 1.45 | 0.561 | 0.359 | 0.359 |
| (111) | 54 | 111.7 | no | 8 Ba–Br, 1 Zn–Br, 3 Eu–Br | 1.87 | 0.512 | 0.360 | 0.360 |
| (100) | 36 | 80.6 | no | 4 Ba–Br, 4 Eu–Br | 1.28 | 0.543 | 0.362 | 0.362 |
| (110) | 54 | 114.8 | no | 3 Eu–Br, 2 Zn–Br, 4 Ba–Br | 1.03 | 0.460 | 0.362 | 0.362 |
| (3 −1 1) | 72 | 248.7 | no | 12 Ba–Br, 9 Eu–Br, 1 Zn–Br | 1.32 | 0.461 | 0.371 | 0.371 |
| (010) | 72 | 158.3 | no | 8 Ba–Br, 1 Zn–Br, 4 Eu–Br | 1.13 | 0.460 | 0.373 | 0.373 |
| (011) | 72 | 176.8 | no | 1 Zn–Br, 8 Ba–Br, 6 Eu–Br | 1.01 | 0.490 | 0.383 | 0.383 |
| (1 −1 0) | 54 | 111.2 | no | 5 Eu–Br, 4 Ba–Br | 1.45 | 0.501 | 0.383 | 0.383 |
| (100) | 36 | 80.6 | no | 3 Eu–Br, 1 Zn–Br, 4 Ba–Br | 1.30 | 0.570 | 0.385 | 0.385 |
| (1 −1 0) | 108 | 222.4 | no | 10 Ba–Br, 1 Zn–Br, 6 Eu–Br | 1.22 | 0.469 | 0.385 | 0.385 |
| (101) | 72 | 173.7 | no | 6 Eu–Br, 1 Zn–Br, 8 Ba–Br | 2.11 | 0.495 | 0.387 | 0.387 |
| (1 0 −1) | 54 | 109.7 | no | 6 Ba–Br, 3 Eu–Br | 0.91 | 0.478 | 0.389 | 0.389 |
| (011) | 36 | 88.4 | no | 3 Eu–Br, 4 Ba–Br | 0.68 | 0.498 | 0.407 | 0.407 |
| (3 −1 1) | 72 | 248.7 | no | 9 Eu–Br, 3 Zn–Br, 12 Ba–Br | 2.15 | 0.563 | 0.407 | 0.407 |
| (001) | 36 | 57.4 | no | 4 Ba–Br, 2 Eu–Br | 0.74 | 0.522 | 0.414 | 0.414 |
| (001) | 36 | 57.4 | no | 8 Ba–Br | 1.13 | 0.592 | 0.428 | 0.428 |
| (0 1 −1) | 54 | 106.3 | no | 10 Ba–Br, 2 Eu–Br | 2.38 | 0.667 | 0.449 | 0.449 |
| (0 1 −1) | 54 | 106.3 | no | 4 Ba–Br, 5 Eu–Br | 1.08 | 0.582 | 0.466 | 0.466 |
| (100) | 36 | 80.6 | no | 3 Eu–Br, 4 Ba–Br | 1.20 | 0.630 | 0.480 | 0.480 |
| (111) | 54 | 111.7 | no | 6 Ba–Br, 5 Eu–Br | 2.29 | 0.754 | 0.611 | 0.596 |
| (111) | 54 | 111.7 | no | 5 Eu–Br, 6 Ba–Br | 2.40 | 0.850 | 0.649 | 0.646 |
| (100) | 36 | 80.6 | no | 3 Eu–Br, 4 Ba–Br | 0.83 | 0.862 | 0.759 | 0.759 |
| (001) | 36 | 57.4 | no | 8 Ba–Br | 1.29 | 1.278 | 1.108 | 1.108 |

A face's best cut is its lowest, though a tie within 5% goes to one with like sides, and then to the one with fewest atoms.

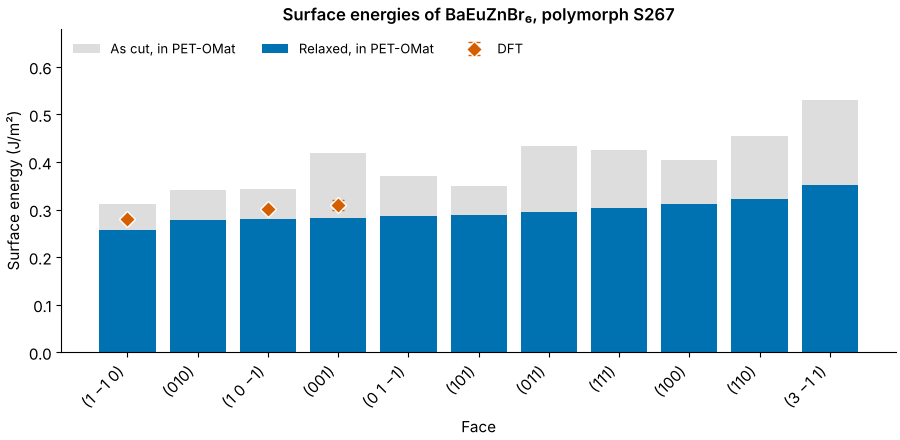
The energy of each face's best cut, before and after relaxing in PET-OMat, and in DFT for the faces that were run there, with their numerical errors where those are larger than the markers.

### The equilibrium shape

By Wulff's construction, the shape of least surface energy for its volume has each face at a distance from the centre in proportion to its γ. A face whose plane lies outside the others' doesn't appear. Where a slab's sides differ, both get their mean energy.

| Face | γ (J/m²) | Share of the area |
| --- | --- | --- |
| (1 −1 0) | 0.257 | 16% |
| (010) | 0.277 | 9% |
| (1 0 −1) | 0.279 | 13% |
| (001) | 0.281 | 15% |
| (0 1 −1) | 0.285 | 10% |
| (101) | 0.289 | 13% |
| (011) | 0.294 | 10% |
| (111) | 0.304 | 9% |
| (100) | 0.312 | 3% |
| (110) | 0.323 | 3% |
| (3 −1 1) | 0.351 | none |

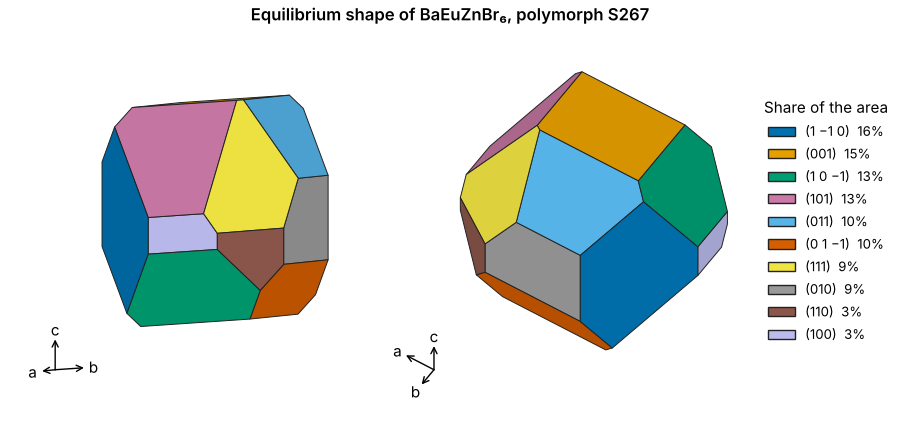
The equilibrium shape by Wulff's construction from PET-OMat's surface energies, seen from two directions. Faces that symmetry makes equal share a colour with their opposites, and the arrows are the cell's edges.

The mean over the area is Σ share × γ = 0.284 J/m², and the faces' spread about it is 6% of that. With the distances in units of γ, the shape has an area of 1.259 and a volume of 0.119, so its shape factor A/V^(2/3) is 5.20, against (36π)^(1/3) = 4.84 for a sphere. The crystal has 32.79 Å³ an atom, so a particle whose volume is that of a cube of side L has a surface energy per atom of 17.70 meV/Å² × 5.20 × 32.79 Å³/L, which is 60 meV for 5 nm, 15 meV for 20 nm and 3 meV for 100 nm.

### Slabs in DFT

The faces (1 −1 0), (1 0 −1) and (001) are calculated in r²SCAN+rVV10+U, in VASP with a 600 eV cutoff. Each run starts from PET-OMat's slab. After each DFT point, the next geometry is the least of PET-OMat's energy with its slope corrected to DFT's forces, within 0.2 Å.

#### The (1 −1 0) face

The slab has 54 atoms in 3 repeats of the crystal, and as cut is 14.2 Å thick between its outermost atoms, with 15.8 Å of vacuum. Its surface cell is 10.795 by 10.807 Å at 72.4°, with an area of 111.18 Å², and its k-mesh is 3×3×1. The cut breaks 3 Eu–Br bonds and 4 Ba–Br bonds in each surface cell. For speed the projectors are applied in real space, here and in the crystal's run. Its two sides differ, so a dipole correction is applied, and the energy is the mean of the two. The 18 atoms nearest the middle are held.

The crystal itself is calculated first, in a cell with the same surface vectors and a 3×3×5 mesh, so that errors of the mesh cancel. VASP printed:

```
  FREE ENERGIE OF THE ION-ELECTRON SYSTEM (eV)
  ---------------------------------------------------
  free  energy   TOTEN  =      -340.18865712 eV

  energy  without entropy=     -340.18865712  energy(sigma->0) =     -340.18865712

 POSITION                                       TOTAL-FORCE (eV/Angst)
 -----------------------------------------------------------------------------------
      8.15967      0.96364      2.19012        -0.007465     -0.013775      0.003026
     16.86047      9.77989      2.98435         0.004089     -0.013685      0.008892
     11.31518      8.82908      2.28640        -0.001441      0.061762      0.040225
     13.60562      1.87552      2.89787        -0.006951     -0.001525     -0.001090
     13.51321      5.66939      4.13890        -0.006686     -0.056819     -0.006868
     11.42899      5.53469      0.87822        -0.000755     -0.050292     -0.006781
      6.12840      1.60295      1.12431        -0.001068     -0.008464     -0.003843
      8.04785      8.87552      4.00668        -0.017878      0.038124     -0.017422
      4.63880      5.00547      0.91653         0.047656     -0.060251     -0.020325
      8.13938      5.10461      2.79209        -0.015533     -0.059617      0.043546
      5.98226      8.57901      0.87539        -0.007073      0.040091     -0.004286
      8.18614      1.80116      4.43369        -0.005555     -0.003506     -0.004706
     14.68218      9.24435      3.91719         0.030706      0.064612     -0.004879
     10.22265      1.55652      1.10767        -0.001766     -0.002858     -0.000831
      5.44929      3.62949      3.71829         0.001692      0.001037     -0.000870
     10.90287      3.61664      3.63201        -0.004236      0.001446      0.002345
      8.85325      7.40077      1.16243        -0.005212      0.033344     -0.007206
     13.86936      7.39283      1.53422        -0.002522      0.030375     -0.018927
 -----------------------------------------------------------------------------------
    total drift:                                0.045436     -0.018452      0.008159
```

Its 18 atoms have −340.1887 eV, or −18.89937 eV each, and its largest force is 0.079 eV/Å. Those leftover forces are taken off the slab's, and the work that they do is added back to its energy, so that only the face moves the atoms.

The slab's point 1:

```
       N       E                     dE             d eps       ncg     rms          rms(c)
DAV:   1    -0.101660817825E+04   -0.10166E+04   -0.12431E+01  8970   0.128E+01    0.155E+01
DAV:   2    -0.101669219721E+04   -0.84019E-01   -0.22884E+00 11070   0.588E+00    0.177E+01
DAV:   3    -0.101677959560E+04   -0.87398E-01   -0.41866E-01 11625   0.222E+00    0.212E+01
DAV:   4    -0.101667864757E+04    0.10095E+00   -0.22711E-01  9915   0.252E+00    0.142E+01
DAV:   5    -0.101664761010E+04    0.31037E-01   -0.18653E-01 10410   0.124E+00    0.939E+00
DAV:   6    -0.101664492898E+04    0.26811E-02   -0.91917E-02 12105   0.728E-01    0.496E+00
DAV:   7    -0.101664362125E+04    0.13077E-02   -0.33577E-02 12330   0.564E-01    0.153E+00
DAV:   8    -0.101664541139E+04   -0.17901E-02   -0.22894E-02 11880   0.497E-01    0.140E+00
DAV:   9    -0.101664574562E+04   -0.33423E-03   -0.12594E-02 11955   0.294E-01    0.573E-01
DAV:  10    -0.101664694706E+04   -0.12014E-02   -0.88007E-03 12090   0.185E-01    0.373E-01
DAV:  11    -0.101664749230E+04   -0.54524E-03   -0.57218E-03 12180   0.174E-01    0.967E-02
DAV:  12    -0.101664814270E+04   -0.65040E-03   -0.42346E-03 11940   0.125E-01    0.100E-01
DAV:  13    -0.101664882590E+04   -0.68320E-03   -0.28601E-03 11700   0.106E-01    0.696E-02
DAV:  14    -0.101664922625E+04   -0.40035E-03   -0.17238E-03  9630   0.763E-02    0.363E-02
DAV:  15    -0.101664954542E+04   -0.31918E-03   -0.12020E-03 10005   0.587E-02    0.664E-02
DAV:  16    -0.101664999801E+04   -0.45259E-03   -0.79033E-04  7965   0.657E-02    0.597E-02
DAV:  17    -0.101665037428E+04   -0.37627E-03   -0.60856E-04  9735   0.689E-02    0.407E-02
DAV:  18    -0.101665048015E+04   -0.10587E-03   -0.40579E-04  8070   0.369E-02    0.238E-02
DAV:  19    -0.101665062325E+04   -0.14310E-03   -0.24654E-04  6225   0.362E-02    0.117E-02
DAV:  20    -0.101665073719E+04   -0.11394E-03   -0.19290E-04  6720   0.290E-02    0.719E-03
DAV:  21    -0.101665084580E+04   -0.10860E-03   -0.12956E-04  6330   0.322E-02    0.416E-03
DAV:  22    -0.101665094895E+04   -0.10316E-03   -0.12676E-04  7560   0.261E-02    0.460E-03
DAV:  23    -0.101665097536E+04   -0.26401E-04   -0.65007E-05  6480   0.222E-02    0.257E-03
DAV:  24    -0.101665099318E+04   -0.17822E-04   -0.45427E-05  5850   0.206E-02    0.391E-03
DAV:  25    -0.101665101049E+04   -0.17314E-04   -0.34776E-05  5865   0.192E-02    0.334E-03
DAV:  26    -0.101665103174E+04   -0.21245E-04   -0.25219E-05  5880   0.197E-02    0.450E-03
DAV:  27    -0.101665103916E+04   -0.74248E-05   -0.21380E-05  5850   0.166E-02
   1 F= -.10166510E+04 E0= -.10166510E+04  d E =-.615084E-35  mag=    42.0000

  FREE ENERGIE OF THE ION-ELECTRON SYSTEM (eV)
  ---------------------------------------------------
  free  energy   TOTEN  =     -1016.65103916 eV

  energy  without entropy=    -1016.65103916  energy(sigma->0) =    -1016.65103916

 dipolmoment           0.000000      0.000000     -0.871133 electrons x Angstroem

 POSITION                                       TOTAL-FORCE (eV/Angst)
 -----------------------------------------------------------------------------------
      8.09156      0.85661      9.17164         0.025919     -0.043570     -0.072808
      6.11831      9.87082      9.95031        -0.031919     -0.005391     -0.013865
      2.72785      1.17295     14.52381        -0.060796     -0.011020     -0.213834
     11.42865      9.98920     15.31804         0.053030     -0.054072     -0.099250
      8.11095      1.34372     19.90464        -0.020982      0.004273     -0.073751
      5.92957     10.12167     20.63124         0.028466     -0.015830      0.007722
      6.04683      8.61141      7.87625        -0.017480      0.066504      0.032533
     11.29148      5.86785      7.76614        -0.027432     -0.077995      0.073155
      4.64121      4.86455      7.81191         0.052947     -0.120908      0.053549
      9.99274      1.62660      7.99638        -0.071543     -0.029506      0.070967
      5.94866      0.77173      8.06621         0.120875      0.076394      0.095208
     11.59721      8.77661      9.76286        -0.017404      0.121284      0.012987
      8.03338      5.44438      9.78716        -0.015578     -0.101631      0.071383
      2.71544      1.94561      9.81316         0.006104     -0.039751      0.002338
      4.04976      9.13771     10.97592         0.071711      0.054574     -0.020023
      8.06914      9.10139     11.18524        -0.051945      0.050455     -0.002854
      2.68195      5.56036     11.23719        -0.005582     -0.093426      0.064675
      8.08650      1.93605     11.35470        -0.010655     -0.011855      0.002812
     11.34573      8.78832     13.20908        -0.011382      0.148516      0.243702
      5.99717      5.74400     13.21191        -0.046889     -0.117917     -0.023120
     10.00227      5.21478     13.25022         0.069116     -0.141366     -0.066797
      4.79083      1.76583     13.44135        -0.031137      0.120635      0.075329
      0.69658      1.81226     13.45800         0.020580      0.053490     -0.010104
      5.88335      9.03839     14.62009         0.013850      0.038836      0.105546
      2.70756      5.31392     15.12578        -0.025689     -0.111818      0.175415
      8.17380      2.08483     15.23156        -0.012286      0.022484      0.045503
      9.25036      9.45366     16.25088        -0.022241      0.065918      0.119797
     13.41132      9.08483     16.34037        -0.041985      0.004032      0.149851
      8.08138      5.87870     16.47258        -0.032488     -0.056606      0.212272
      2.75432      2.01047     16.76738         0.029280      0.078316      0.181128
      5.82898      9.03460     18.44146        -0.005024      0.048246      0.034539
     11.30316      5.98934     18.53247         0.011555     -0.023969      0.038455
      4.63656      5.46731     18.54807         0.027024     -0.042613      0.067376
     10.14574      2.01190     18.79472        -0.006399      0.003440      0.055784
      6.11363      2.06188     18.79398         0.023570     -0.004338      0.053686
     11.26602      9.24408     19.91116        -0.021832      0.064557      0.079028
      8.05262      5.72079     20.80455        -0.016481     -0.048816      0.060684
      2.66920      2.28354     20.69630         0.003739      0.003358     -0.007507
      3.88241      9.52347     21.69131         0.053526      0.040417      0.022727
      8.05800      9.50192     21.47301        -0.069150      0.059397      0.037924
      2.67974      5.89647     21.81979         0.014639     -0.059897      0.060217
      8.14787      2.24634     22.15308        -0.001567      0.004954      0.026597
     10.73800      3.72070     10.41657         0.013814      0.020275     -0.084752
      5.41695      3.63723     10.62248        -0.021954      0.027149     -0.120100
      5.47105      3.82595     15.96569        -0.010010     -0.027523     -0.334600
     10.81276      3.83880     16.05198         0.027519     -0.020903     -0.312529
     10.84432      4.13307     21.12108        -0.005071     -0.000342     -0.119739
      5.33217      4.02271     21.22973         0.007705     -0.020222     -0.142348
      9.04156      7.89929      8.53583         0.020538     -0.025156     -0.192127
      3.14074      7.12840      8.72589         0.016304      0.123617     -0.165238
      3.42143      7.61008     13.49612         0.027569      0.037520     -0.010408
      8.43754      7.60213     13.86791        -0.021800     -0.034768     -0.093330
      8.67369      7.89148     18.82902         0.038550      0.005565     -0.052754
      3.05136      7.83784     19.28679        -0.043229     -0.003003     -0.101054
 -----------------------------------------------------------------------------------
    total drift:                                0.046323     -0.000038     -0.014276
```

The slab's point 2, which is its lowest:

```
       N       E                     dE             d eps       ncg     rms          rms(c)
DAV:   1    -0.101196407576E+04   -0.10120E+04   -0.35434E+02  8310   0.314E+01    0.235E+01
DAV:   2    -0.101604285478E+04   -0.40788E+01   -0.16813E+01 10215   0.107E+01    0.805E+00
DAV:   3    -0.101653522634E+04   -0.49237E+00   -0.18962E+00 11265   0.400E+00    0.841E+00
DAV:   4    -0.101658880527E+04   -0.53579E-01   -0.42062E-01 12060   0.141E+00    0.644E+00
DAV:   5    -0.101664230752E+04   -0.53502E-01   -0.24803E-01 12150   0.849E-01    0.215E+00
DAV:   6    -0.101666619920E+04   -0.23892E-01   -0.11605E-01 12735   0.560E-01    0.156E+00
DAV:   7    -0.101667512082E+04   -0.89216E-02   -0.73470E-02 11865   0.401E-01    0.922E-01
DAV:   8    -0.101667900557E+04   -0.38847E-02   -0.39390E-02 12135   0.298E-01    0.107E+00
DAV:   9    -0.101668164715E+04   -0.26416E-02   -0.25364E-02 11595   0.242E-01    0.446E-01
DAV:  10    -0.101668340967E+04   -0.17625E-02   -0.16569E-02 12585   0.184E-01    0.438E-01
DAV:  11    -0.101668483601E+04   -0.14263E-02   -0.10936E-02 10755   0.174E-01    0.208E-01
DAV:  12    -0.101668586335E+04   -0.10273E-02   -0.74189E-03 11370   0.167E-01    0.141E-01
DAV:  13    -0.101668651437E+04   -0.65102E-03   -0.53024E-03 10530   0.160E-01    0.194E-01
DAV:  14    -0.101668709490E+04   -0.58052E-03   -0.36960E-03 12060   0.108E-01    0.713E-02
DAV:  15    -0.101668741410E+04   -0.31920E-03   -0.22190E-03 10065   0.742E-02    0.787E-02
DAV:  16    -0.101668758779E+04   -0.17369E-03   -0.14325E-03  8385   0.544E-02    0.765E-02
DAV:  17    -0.101668766265E+04   -0.74860E-04   -0.92893E-04  7335   0.436E-02    0.959E-02
DAV:  18    -0.101668782285E+04   -0.16020E-03   -0.60832E-04  6420   0.444E-02    0.955E-02
DAV:  19    -0.101668789560E+04   -0.72759E-04   -0.39940E-04  7035   0.322E-02    0.988E-02
DAV:  20    -0.101668805942E+04   -0.16381E-03   -0.26859E-04  6150   0.456E-02    0.860E-02
DAV:  21    -0.101668847564E+04   -0.41622E-03   -0.30644E-04  8820   0.723E-02    0.507E-02
DAV:  22    -0.101668887922E+04   -0.40358E-03   -0.26899E-04 10050   0.707E-02    0.386E-02
DAV:  23    -0.101668907829E+04   -0.19906E-03   -0.19901E-04  9270   0.332E-02    0.359E-02
DAV:  24    -0.101668917490E+04   -0.96619E-04   -0.70616E-05  6660   0.247E-02    0.381E-02
DAV:  25    -0.101668939890E+04   -0.22399E-03   -0.56220E-05  6540   0.236E-02    0.385E-02
DAV:  26    -0.101668960109E+04   -0.20219E-03   -0.47771E-05  7305   0.236E-02    0.280E-02
DAV:  27    -0.101668974154E+04   -0.14045E-03   -0.34608E-05  6600   0.210E-02    0.219E-02
DAV:  28    -0.101668987341E+04   -0.13188E-03   -0.27310E-05  6795   0.212E-02    0.153E-02
DAV:  29    -0.101668996183E+04   -0.88412E-04   -0.20387E-05  6390   0.203E-02    0.125E-02
DAV:  30    -0.101669013075E+04   -0.16892E-03   -0.27437E-05  6480   0.227E-02    0.157E-02
DAV:  31    -0.101669030164E+04   -0.17089E-03   -0.40685E-05  7155   0.199E-02    0.240E-02
DAV:  32    -0.101669038431E+04   -0.82661E-04   -0.12418E-05  5985   0.189E-02    0.204E-02
DAV:  33    -0.101669041723E+04   -0.32927E-04   -0.95142E-06  5760   0.168E-02    0.143E-02
DAV:  34    -0.101669045206E+04   -0.34829E-04   -0.74448E-06  5685   0.155E-02    0.101E-02
DAV:  35    -0.101669050727E+04   -0.55207E-04   -0.16711E-05  5640   0.158E-02    0.693E-03
DAV:  36    -0.101669051452E+04   -0.72555E-05   -0.77464E-06  6090   0.167E-02
   1 F= -.10166905E+04 E0= -.10166905E+04  d E =-.548562E-28  mag=    42.0000

  FREE ENERGIE OF THE ION-ELECTRON SYSTEM (eV)
  ---------------------------------------------------
  free  energy   TOTEN  =     -1016.69051452 eV

  energy  without entropy=    -1016.69051452  energy(sigma->0) =    -1016.69051452

 dipolmoment           0.000000      0.000000     -0.623220 electrons x Angstroem

 POSITION                                       TOTAL-FORCE (eV/Angst)
 -----------------------------------------------------------------------------------
      8.14915      0.86628      9.22084        -0.004689     -0.004397      0.033235
      6.11318      9.86859      9.94569        -0.000725     -0.005107      0.023541
      2.72785      1.17295     14.52381        -0.054291     -0.000585     -0.213970
     11.42865      9.98920     15.31804         0.043586     -0.038119     -0.097052
      8.11971      1.33962     19.89877        -0.005519     -0.021369      0.023648
      5.93032     10.12204     20.65539         0.001737     -0.021716      0.023168
      6.05220      8.64960      7.84358         0.007124      0.034521      0.001716
     11.29488      5.84283      7.78256        -0.000940     -0.001922     -0.020085
      4.61342      4.86074      7.79792         0.044456     -0.033845     -0.014017
     10.05326      1.57540      8.03448         0.002461     -0.000315     -0.016156
      5.99639      0.89584      8.16061         0.025463      0.001394      0.004345
     11.57950      8.77635      9.74330        -0.007404      0.018341     -0.007581
      8.05087      5.42818      9.74810        -0.006787     -0.011388      0.013091
      2.72123      1.93775      9.82386        -0.002943     -0.012318      0.004047
      4.05362      9.12012     10.95649         0.033304      0.069951     -0.004139
      8.06248      9.07370     11.15473        -0.005427      0.022655     -0.043629
      2.70848      5.57148     11.21841        -0.008235     -0.028323     -0.050776
      8.13062      1.95977     11.39053         0.002496     -0.009900     -0.000435
     11.34573      8.78832     13.20908        -0.009369      0.146094      0.212766
      5.99717      5.74400     13.21191        -0.036749     -0.132076     -0.057173
     10.00227      5.21478     13.25022         0.078219     -0.142352     -0.098208
      4.79083      1.76583     13.44135        -0.023863      0.116343      0.037822
      0.69658      1.81226     13.45800         0.027556      0.046834     -0.017930
      5.88335      9.03839     14.62009         0.010429      0.036131      0.098550
      2.70756      5.31392     15.12578        -0.031239     -0.105001      0.159759
      8.17380      2.08483     15.23156        -0.007245      0.018532      0.050099
      9.25036      9.45366     16.25088        -0.008962      0.060296      0.115574
     13.41132      9.08483     16.34037        -0.045760      0.008562      0.146060
      8.08138      5.87870     16.47258        -0.022915     -0.046545      0.231060
      2.75432      2.01047     16.76738         0.028806      0.068789      0.173220
      5.83953      9.02462     18.46947        -0.006930      0.034826     -0.005852
     11.30817      6.02316     18.52080         0.002476     -0.060433     -0.011042
      4.60927      5.47287     18.55174         0.056177     -0.061529     -0.033246
     10.15853      1.97868     18.79153        -0.012590     -0.009780     -0.007474
      6.12535      2.03862     18.78236        -0.008578      0.000929     -0.013418
     11.25535      9.23949     20.00840         0.000292      0.073790      0.011754
      8.05987      5.74769     20.82655        -0.008746     -0.056554      0.023313
      2.67015      2.28332     20.64972        -0.022448     -0.009784      0.006640
      3.89218      9.49603     21.71017         0.042262      0.048202     -0.010721
      8.04485      9.53190     21.52951        -0.031498      0.013813     -0.023865
      2.69429      5.86877     21.85173        -0.010461     -0.026018     -0.033148
      8.16716      2.27076     22.14105        -0.017933     -0.014243     -0.012994
     10.77134      3.74311     10.39730         0.000956      0.007012      0.031563
      5.43454      3.62134     10.56440         0.002978      0.000284      0.024428
      5.47105      3.82595     15.96569        -0.016761     -0.010450     -0.326961
     10.81276      3.83880     16.05198         0.026449     -0.024892     -0.313934
     10.85622      4.13914     21.07028         0.000988      0.009896      0.018738
      5.34258      4.00642     21.18571        -0.002059      0.006722      0.017060
      9.04140      7.89128      8.46053        -0.007732      0.020427      0.022500
      3.15245      7.17974      8.66063        -0.010616     -0.002692      0.025018
      3.42143      7.61008     13.49612         0.041336      0.011768     -0.020850
      8.43754      7.60213     13.86791        -0.037565     -0.039808     -0.095908
      8.69153      7.90415     18.84169        -0.016644      0.031179      0.008300
      3.03043      7.84810     19.27730         0.014069      0.024173      0.009550
 -----------------------------------------------------------------------------------
    total drift:                                0.053541      0.021448      0.069318

 magnetization (x)

# of ion       s       p       d       f       tot
--------------------------------------------------
    1        0.000  -0.000  -0.000   0.000   0.000
    2        0.000  -0.000  -0.000   0.000  -0.000
    3        0.000  -0.000  -0.000   0.000   0.000
    4        0.001  -0.000  -0.000   0.000   0.000
    5        0.000   0.000  -0.000   0.000   0.000
    6        0.000  -0.000   0.000   0.000   0.000
    7       -0.001  -0.015   0.000   0.000  -0.015
    8       -0.001  -0.022   0.001   0.000  -0.022
    9       -0.001  -0.019   0.001   0.000  -0.019
   10        0.000  -0.000   0.000   0.000  -0.000
   11       -0.000  -0.007   0.000   0.000  -0.007
   12       -0.001  -0.020   0.001   0.000  -0.020
   13       -0.001  -0.013   0.001   0.000  -0.014
   14       -0.000  -0.001   0.000   0.000  -0.001
   15       -0.001  -0.017   0.001   0.000  -0.017
   16       -0.001  -0.016   0.001   0.000  -0.016
   17       -0.001  -0.018   0.001   0.000  -0.018
   18       -0.000  -0.000   0.000   0.000  -0.001
   19       -0.001  -0.016   0.001   0.000  -0.016
   20       -0.001  -0.015   0.001   0.000  -0.015
   21       -0.001  -0.013   0.001   0.000  -0.013
   22       -0.000  -0.000   0.000   0.000  -0.000
   23       -0.000  -0.001  -0.000   0.000  -0.001
   24       -0.001  -0.018   0.001   0.000  -0.018
   25       -0.001  -0.013   0.001   0.000  -0.013
   26        0.000  -0.000   0.000   0.000  -0.000
   27       -0.001  -0.017   0.001   0.000  -0.017
   28       -0.001  -0.012   0.000   0.000  -0.013
   29       -0.001  -0.015   0.001   0.000  -0.015
   30       -0.000  -0.001  -0.000   0.000  -0.001
   31       -0.001  -0.017   0.001   0.000  -0.017
   32       -0.001  -0.013   0.001   0.000  -0.013
   33       -0.001  -0.011   0.001   0.000  -0.011
   34        0.000  -0.000   0.000   0.000  -0.000
   35       -0.000  -0.001   0.000   0.000  -0.001
   36       -0.001  -0.017   0.001   0.000  -0.017
   37       -0.001  -0.011   0.001   0.000  -0.011
   38        0.000  -0.000   0.000   0.000  -0.000
   39       -0.000  -0.011   0.000   0.000  -0.011
   40       -0.000  -0.008   0.000   0.000  -0.008
   41       -0.000  -0.007   0.000   0.000  -0.007
   42       -0.000  -0.000  -0.000   0.000  -0.000
   43       -0.000  -0.000  -0.000  -0.000  -0.000
   44       -0.000  -0.000  -0.000  -0.000  -0.000
   45        0.000  -0.000  -0.000  -0.000  -0.000
   46        0.000  -0.000  -0.000  -0.000  -0.000
   47        0.000  -0.000   0.000   0.000  -0.000
   48       -0.000  -0.000   0.000  -0.000  -0.000
   49       -0.025  -0.175   0.018   6.809   6.627
   50       -0.025  -0.175   0.019   6.807   6.625
   51       -0.026  -0.175   0.017   6.804   6.621
   52       -0.026  -0.175   0.017   6.804   6.620
   53       -0.025  -0.176   0.016   6.807   6.623
   54       -0.026  -0.175   0.017   6.806   6.622
--------------------------------------------------
tot         -0.170  -1.418   0.120  40.837  39.369
```

For each point the relaxation's driver returned the following. Its force is the largest on a free atom, after the crystal's are taken off.

| Point | Energy (eV) | Work added back (eV) | Largest force (eV/Å) | Surface energy (J/m²) | Expected further fall (J/m²) | Electronic cycles |
| --- | --- | --- | --- | --- | --- | --- |
| 1 | −1016.6510 | 0.0173 | 0.191 | 0.2833 | 0.0032 | 27 |
| 2 | −1016.6905 | 0.0178 | 0.050 | 0.2805 | 0.0005 | 36 |

At the lowest point, γ = (E_slab + W − N e_crystal)/2A = (−1016.6905 + (0.0178) − 54 × (−18.89937))/(2 × 111.18) = 0.01751 eV/Å², or 0.281 J/m². PET-OMat gave 0.257. The largest force on a held atom is 0.33 eV/Å. The relaxation ends here, since a further step is expected to gain under 0.004 J/m².

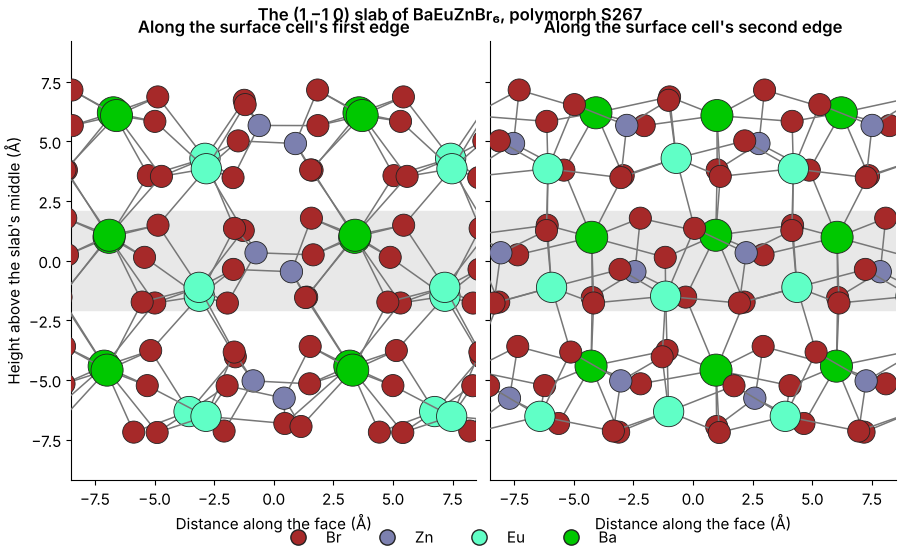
The (1 −1 0) slab at its lowest point in DFT, seen edge on from two directions, with vacuum above and below. The grey band spans the atoms that were held where the crystal has them.

To test the thickness, the same cut is relaxed in PET-OMat with more repeats and a deeper skin of free atoms, in the cut's own symmetry. It returned:

| Atoms | Thickness (Å) | Energy (eV) | Crystal's energy per atom (eV) | γ (J/m²) |
| --- | --- | --- | --- | --- |
| 54 | 14.18 | −241.0347 | −4.529627 | 0.2569 |
| 72 | 19.49 | −322.5764 | −4.529627 | 0.2563 |
| 90 | 24.79 | −404.1440 | −4.529627 | 0.2538 |

Once relaxed it has Br outermost. The atom that moved most is Br 11, by 0.72 Å. The atoms are numbered in the order of VASP's output. In the table x and y lie in the face and z is the height above the slab's middle, all in Å. The move is from the atom's place in the crystal, and a positive outward move is away from the middle. Neighbours are counted out to the bonds' cutoffs.

| Atom | x | y | z | Move | Outward | Neighbours in the crystal, as cut and relaxed |
| --- | --- | --- | --- | --- | --- | --- |
| Zn 1 | 8.149 | 0.866 | −5.767 | 0.098 | −0.006 | 4, 4, 4 |
| Zn 2 | 6.113 | 9.869 | −5.043 | 0.119 | +0.063 | 4, 4, 4 |
| Zn 3 | 2.728 | 1.173 | −0.464 | held |  | 4, 4, 4 |
| Zn 4 | 11.429 | 9.989 | 0.330 | held |  | 4, 4, 4 |
| Zn 5 | 8.120 | 1.340 | 4.911 | 0.083 | +0.066 | 4, 4, 4 |
| Zn 6 | 5.930 | 10.122 | 5.667 | 0.105 | +0.028 | 4, 4, 4 |
| Br 7 | 6.052 | 8.650 | −7.145 | 0.114 | +0.056 | 3, 3, 3 |
| Br 8 | 11.295 | 5.843 | −7.206 | 0.357 | +0.120 | 4, 3, 3 |
| Br 9 | 4.613 | 4.861 | −7.190 | 0.205 | +0.143 | 3, 2, 2 |
| Br 10 | 10.053 | 1.575 | −6.954 | 0.197 | +0.098 | 3, 2, 2 |
| Br 11 | 5.996 | 0.896 | −6.828 | 0.719 | −0.012 | 3, 2, 3 |
| Br 12 | 11.579 | 8.776 | −5.245 | 0.509 | −0.432 | 3, 3, 3 |
| Br 13 | 8.051 | 5.428 | −5.240 | 0.342 | +0.069 | 3, 3, 3 |
| Br 14 | 2.721 | 1.938 | −5.164 | 0.147 | +0.099 | 3, 3, 3 |
| Br 15 | 4.054 | 9.120 | −4.032 | 0.208 | −0.015 | 3, 3, 3 |
| Br 16 | 8.062 | 9.074 | −3.833 | 0.234 | −0.123 | 3, 3, 3 |
| Br 17 | 2.708 | 5.571 | −3.770 | 0.113 | −0.055 | 4, 4, 4 |
| Br 18 | 8.131 | 1.960 | −3.598 | 0.181 | +0.068 | 3, 3, 3 |
| Br 19 | 11.346 | 8.788 | −1.779 | held |  | 3, 3, 3 |
| Br 20 | 5.997 | 5.744 | −1.776 | held |  | 4, 4, 4 |
| Br 21 | 10.002 | 5.215 | −1.738 | held |  | 3, 3, 3 |
| Br 22 | 4.791 | 1.766 | −1.547 | held |  | 3, 3, 3 |
| Br 23 | 0.697 | 1.812 | −1.530 | held |  | 3, 3, 3 |
| Br 24 | 5.883 | 9.038 | −0.368 | held |  | 3, 3, 3 |
| Br 25 | 2.708 | 5.314 | 0.138 | held |  | 3, 3, 3 |
| Br 26 | 8.174 | 2.085 | 0.243 | held |  | 3, 3, 3 |
| Br 27 | 9.250 | 9.454 | 1.263 | held |  | 3, 3, 3 |
| Br 28 | 13.411 | 9.085 | 1.352 | held |  | 3, 3, 3 |
| Br 29 | 8.081 | 5.879 | 1.484 | held |  | 4, 4, 4 |
| Br 30 | 2.754 | 2.010 | 1.779 | held |  | 3, 3, 3 |
| Br 31 | 5.840 | 9.025 | 3.481 | 0.093 | −0.049 | 3, 3, 3 |
| Br 32 | 11.308 | 6.023 | 3.533 | 0.087 | 0.000 | 4, 4, 4 |
| Br 33 | 4.609 | 5.473 | 3.564 | 0.063 | −0.008 | 3, 3, 3 |
| Br 34 | 10.159 | 1.979 | 3.803 | 0.041 | +0.041 | 3, 3, 3 |
| Br 35 | 6.125 | 2.039 | 3.794 | 0.069 | +0.015 | 3, 3, 3 |
| Br 36 | 11.255 | 9.239 | 5.020 | 0.080 | +0.079 | 3, 3, 3 |
| Br 37 | 8.060 | 5.748 | 5.838 | 0.452 | +0.392 | 3, 3, 3 |
| Br 38 | 2.670 | 2.283 | 5.661 | 0.131 | +0.109 | 3, 3, 3 |
| Br 39 | 3.892 | 9.496 | 6.722 | 0.236 | +0.150 | 3, 2, 2 |
| Br 40 | 8.045 | 9.532 | 6.541 | 0.274 | −0.120 | 3, 2, 2 |
| Br 41 | 2.694 | 5.869 | 6.864 | 0.234 | +0.070 | 4, 3, 3 |
| Br 42 | 8.167 | 2.271 | 7.153 | 0.096 | +0.065 | 3, 3, 3 |
| Ba 43 | 10.771 | 3.743 | −4.591 | 0.317 | +0.259 | 8, 8, 8 |
| Ba 44 | 5.435 | 3.621 | −4.424 | 0.179 | +0.178 | 8, 8, 8 |
| Ba 45 | 5.471 | 3.826 | 0.977 | held |  | 8, 8, 8 |
| Ba 46 | 10.813 | 3.839 | 1.064 | held |  | 8, 8, 8 |
| Ba 47 | 10.856 | 4.139 | 6.082 | 0.230 | −0.204 | 8, 6, 6 |
| Ba 48 | 5.343 | 4.006 | 6.197 | 0.184 | −0.175 | 8, 6, 6 |
| Eu 49 | 9.041 | 7.891 | −6.528 | 0.592 | −0.273 | 7, 5, 6 |
| Eu 50 | 3.152 | 7.180 | −6.328 | 0.249 | −0.102 | 7, 6, 6 |
| Eu 51 | 3.421 | 7.610 | −1.492 | held |  | 7, 7, 7 |
| Eu 52 | 8.438 | 7.602 | −1.120 | held |  | 7, 7, 7 |
| Eu 53 | 8.692 | 7.904 | 3.853 | 0.131 | +0.036 | 7, 7, 7 |
| Eu 54 | 3.030 | 7.848 | 4.289 | 0.110 | +0.100 | 7, 7, 7 |

These are the cut slab's bonds that have an atom within 2 Å of the outermost ones, with the same pairs of atoms after relaxing.

| Bond | Count | Mean and range as cut (Å) | Relaxed (Å) |
| --- | --- | --- | --- |
| Ba–Br | 18 | 3.313 (3.20 to 3.43) | 3.286 (3.10 to 3.68) |
| Eu–Br | 15 | 3.108 (2.90 to 3.30) | 3.093 (2.87 to 3.35) |
| Zn–Br | 10 | 2.410 (2.38 to 2.44) | 2.414 (2.35 to 2.46) |

The surface stress f is the face's pull on the crystal along it. VASP printed these stresses for the slab's lowest point and then for the crystal, where a negative one is tension. x and y are those of the coordinates above, in which the surface cell's edges are (10.795, 0.000) and (3.274, 10.299) Å.

```
  Direction    XX          YY          ZZ          XY          YZ          ZX
  in kB      -1.27139    -0.94069    -0.43135    -0.44889    -0.07225    -0.19611

  Direction    XX          YY          ZZ          XY          YZ          ZX
  in kB       0.93469     1.01202     0.88116    -0.06046    -0.08123    -0.09247
```

With the slab's cell of 3332.9 Å³, and the 1770.9 Å³ that its atoms fill in the crystal, f = −0.01 (σ_slab V_slab − σ_crystal V_crystal)/2A in N/m. So f_xx = −0.01 × (−1.271 × 3332.9 − (0.935) × 1770.9)/(2 × 111.18) = 0.26 N/m, and likewise f_yy = 0.22 and f_xy = 0.06. Its principal values are 0.18 and 0.31 N/m. A positive value means that the face would shrink, and each is the mean of the slab's two sides.

At point 1, one step from the lowest, the slab's stress was:

```
  Direction    XX          YY          ZZ          XY          YZ          ZX
  in kB      -1.48717    -0.54786    -0.29926    -0.47675    -0.00732    -0.31712
```

That step changes a principal value by at most 0.04 N/m.

The error bar of this face's principal stresses, in N/m, is 0.042 for the last step and 0.005 for the mesh, as tested on (001), which combine as √(0.042² + 0.005²) = 0.042. It leaves out the thickness and the held atoms.

By Tersoff and Hamann's rule, an STM's current follows the density of the states between the Fermi level and the bias, at the tip. The tip is set to follow the density that those states have on average 2.5 Å above the outermost atom, or 8 times their largest near 5 Å if that is more. From VASP's partial densities the program returned:

| States | Window on the slab's zero (eV) | Levels in it | Density followed (e/Å³) | Lowest and highest tip (Å) | Corrugation (Å) |
| --- | --- | --- | --- | --- | --- |
| empty | 1.28 to 1.79 | 16 | 4.97e−04 | −1.81 and 3.49 | at least 5.30 |

The tip is kept between −2.0 and 5 Å. An image that rests on few levels depends on the k-mesh. A crystal with a gap would have to be doped, or be a thin film on a conductor, to be imaged.

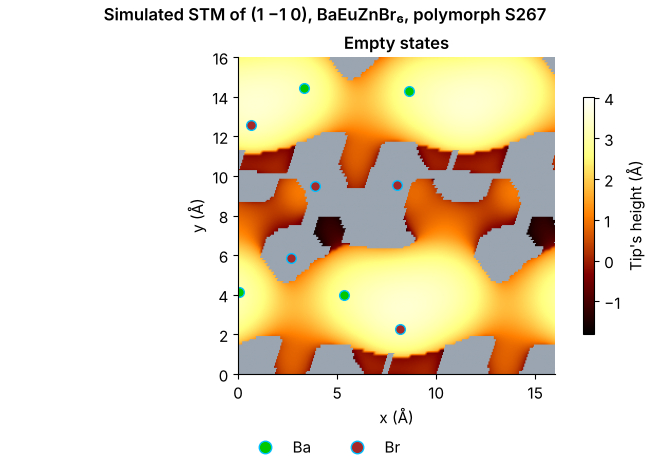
The (1 −1 0) slab's upper side in a simulated constant-current STM, from its empty states within 0.5 eV of the gap. Heights are from the outermost atom, and the atoms within 1.2 Å of that are marked up to x = 9 Å. In the grey areas the tip came within 1.5 Å of an atom, or within 0.15 Å of its lowest allowed height, before it reached that current, and gaps of under about 1 Å between such areas are grey too.

#### The (1 0 −1) face

The slab has 54 atoms in 3 repeats of the crystal, and as cut is 15.3 Å thick between its outermost atoms, with 15.8 Å of vacuum. Its surface cell is 7.598 by 14.602 Å at 81.4°, with an area of 109.71 Å², and its k-mesh is 3×2×1. The cut breaks 4 Ba–Br bonds and 4 Eu–Br bonds in each surface cell. For speed the projectors are applied in real space, here and in the crystal's run. Its two sides differ, so a dipole correction is applied, and the energy is the mean of the two. The 20 atoms nearest the middle are held.

The crystal itself is calculated first, in a cell with the same surface vectors and a 3×2×4 mesh, so that errors of the mesh cancel. VASP printed:

```
  FREE ENERGIE OF THE ION-ELECTRON SYSTEM (eV)
  ---------------------------------------------------
  free  energy   TOTEN  =      -340.18860090 eV

  energy  without entropy=     -340.18860090  energy(sigma->0) =     -340.18860090

 POSITION                                       TOTAL-FORCE (eV/Angst)
 -----------------------------------------------------------------------------------
      2.29787      7.08257      0.61980        -0.002466     -0.012923     -0.000069
      5.66318      9.03441      4.76041        -0.011575     -0.004667     -0.005222
      2.21288      5.28850      2.26943        -0.020418      0.051156     -0.034731
      5.67137     10.75589      3.09304         0.003042     -0.007386      0.012233
      4.63368     14.07439      1.13017        -0.013053     -0.046123      0.033374
      5.54460     16.70625      3.81319         0.014114     -0.038708      0.032163
      1.69174     11.34502      3.98034        -0.007206      0.003510      0.004098
      6.27225      4.53355      1.53278         0.001789      0.001388     -0.058365
      8.27666     13.00654      0.80992         0.044103     -0.040157      0.059643
      9.46591     15.68316      3.49377        -0.040606     -0.036173      0.060157
      7.11054      7.11731      4.40469         0.002909      0.029712     -0.024376
      8.32445      8.76969      1.26703         0.005965     -0.005779      0.005182
      3.46895      8.01522      4.54009         0.015863      0.060490     -0.030706
      4.51262      8.01641      0.66331        -0.010806      0.006934      0.000718
      6.93633     13.72209      3.65449         0.005503      0.003182      0.001093
      3.17834     11.05184      0.95470        -0.003274      0.001829     -0.000408
      1.27760      2.50393      1.41156         0.003563      0.019796     -0.026997
      4.60391      5.13428      4.11649         0.012554      0.013918     -0.027786
 -----------------------------------------------------------------------------------
    total drift:                               -0.010642     -0.020367      0.005751
```

Its 18 atoms have −340.1886 eV, or −18.89937 eV each, and its largest force is 0.084 eV/Å. Those leftover forces are taken off the slab's, and the work that they do is added back to its energy, so that only the face moves the atoms.

The slab's point 1:

```
       N       E                     dE             d eps       ncg     rms          rms(c)
DAV:   1    -0.101639975960E+04   -0.10164E+04   -0.12833E+01  7005   0.120E+01    0.154E+01
DAV:   2    -0.101644197901E+04   -0.42219E-01   -0.18262E+00  9255   0.600E+00    0.177E+01
DAV:   3    -0.101651248646E+04   -0.70507E-01   -0.35461E-01  9345   0.178E+00    0.205E+01
DAV:   4    -0.101642912011E+04    0.83366E-01   -0.20530E-01  8460   0.220E+00    0.154E+01
DAV:   5    -0.101639405779E+04    0.35062E-01   -0.20440E-01  8565   0.140E+00    0.993E+00
DAV:   6    -0.101639910497E+04   -0.50472E-02   -0.68136E-02  9450   0.501E-01    0.779E+00
DAV:   7    -0.101640096407E+04   -0.18591E-02   -0.28556E-02 10305   0.303E-01    0.714E+00
DAV:   8    -0.101639722393E+04    0.37401E-02   -0.24012E-02  8130   0.544E-01    0.268E+00
DAV:   9    -0.101639819017E+04   -0.96624E-03   -0.13108E-02  9570   0.231E-01    0.176E+00
DAV:  10    -0.101639866649E+04   -0.47631E-03   -0.73448E-03  9975   0.146E-01    0.104E+00
DAV:  11    -0.101639902066E+04   -0.35417E-03   -0.50391E-03  9525   0.173E-01    0.204E-01
DAV:  12    -0.101639942702E+04   -0.40636E-03   -0.39546E-03  9045   0.102E-01    0.137E-01
DAV:  13    -0.101639980664E+04   -0.37962E-03   -0.21765E-03  8235   0.926E-02    0.902E-02
DAV:  14    -0.101640040064E+04   -0.59401E-03   -0.16308E-03  8490   0.646E-02    0.724E-02
DAV:  15    -0.101640066598E+04   -0.26533E-03   -0.98261E-04  7185   0.577E-02    0.486E-02
DAV:  16    -0.101640110026E+04   -0.43428E-03   -0.66923E-04  5730   0.521E-02    0.237E-02
DAV:  17    -0.101640141048E+04   -0.31022E-03   -0.48269E-04  6480   0.499E-02    0.131E-02
DAV:  18    -0.101640173859E+04   -0.32811E-03   -0.33795E-04  5820   0.452E-02    0.180E-02
DAV:  19    -0.101640198755E+04   -0.24896E-03   -0.25556E-04  6570   0.383E-02    0.123E-02
DAV:  20    -0.101640205925E+04   -0.71701E-04   -0.14473E-04  4800   0.285E-02    0.131E-02
DAV:  21    -0.101640215475E+04   -0.95503E-04   -0.10110E-04  5070   0.290E-02    0.914E-03
DAV:  22    -0.101640224976E+04   -0.95005E-04   -0.85819E-05  4950   0.255E-02    0.474E-03
DAV:  23    -0.101640232481E+04   -0.75057E-04   -0.55487E-05  5175   0.256E-02    0.420E-03
DAV:  24    -0.101640238947E+04   -0.64656E-04   -0.49694E-05  4845   0.231E-02    0.314E-03
DAV:  25    -0.101640242518E+04   -0.35715E-04   -0.31592E-05  5115   0.218E-02    0.226E-03
DAV:  26    -0.101640245122E+04   -0.26033E-04   -0.24961E-05  4710   0.205E-02    0.379E-03
DAV:  27    -0.101640246193E+04   -0.10711E-04   -0.19465E-05  5055   0.185E-02
   1 F= -.10164025E+04 E0= -.10164025E+04  d E =-.304208E-32  mag=    42.0000

  FREE ENERGIE OF THE ION-ELECTRON SYSTEM (eV)
  ---------------------------------------------------
  free  energy   TOTEN  =     -1016.40246193 eV

  energy  without entropy=    -1016.40246193  energy(sigma->0) =    -1016.40246193

 dipolmoment           0.000000      0.000000      0.022835 electrons x Angstroem

 POSITION                                       TOTAL-FORCE (eV/Angst)
 -----------------------------------------------------------------------------------
      5.67699      9.14356      9.38676        -0.025822     -0.011493      0.031420
      2.42763     12.34023     10.72862         0.000964     -0.047972      0.062704
      5.78205     14.32932     14.94759         0.007784      0.064811      0.067968
      7.95827      3.23316     16.18720         0.026783     -0.070628     -0.068660
      3.78677      5.12042     20.25864        -0.041707     -0.035282      0.002071
      8.17125      8.35157     21.82808         0.022577     -0.005643     -0.007999
      5.56244     10.87274      7.80798         0.034402     -0.015899      0.002692
      7.38462      1.12379      8.16758        -0.004335     -0.015628     -0.022184
      3.49019      2.38802      8.63639        -0.036397     -0.134338     -0.009420
      9.28072     11.39742      8.71133        -0.028621      0.014258      0.033263
      7.09279      7.15042      9.02985        -0.032220      0.038096     -0.035477
      3.46754      7.96412      9.29777         0.019452      0.055695     -0.027944
      4.66642     13.25000     10.93228        -0.026251      0.002459     -0.029110
      6.35613      3.97412     11.05382         0.075892     -0.066675      0.064877
      2.52281      4.93409     11.40292        -0.003049     -0.053797      0.033683
      8.51549     14.04587     11.55341         0.007049     -0.003299     -0.056739
      6.33871      9.71833     11.66044        -0.013474      0.015618     -0.080608
      2.33175     10.58341     12.45660        -0.068531      0.059703     -0.098312
      3.61455      1.61158     13.28022        -0.050330      0.023926     -0.091418
      7.40909      6.53884     13.68094         0.006071      0.035448      0.043592
      3.48778      7.56193     14.00037        -0.055432     -0.031229     -0.000028
      7.23326      2.20070     14.16752         0.034543      0.025641     -0.028380
      7.22942     12.41222     14.59187        -0.014168     -0.021447     -0.031240
      3.58783     13.31013     14.72726         0.013769      0.025701      0.015220
      2.57468      4.16701     16.23070         0.028696      0.047473     -0.103831
      6.33872      9.15713     16.37732         0.051093     -0.058355      0.238564
      2.69573     10.22499     16.69757         0.002577     -0.062669      0.111441
      6.38650      4.92029     16.83442         0.011053      0.072708     -0.004676
      4.33431      0.68415     17.10017        -0.107853     -0.020104     -0.017618
      0.27493      1.43909     17.83682         0.083204     -0.077341      0.002131
      3.73342      6.90649     18.66044         0.046077      0.065006     -0.053879
      7.40227     11.89848     19.03732        -0.046650     -0.018926      0.085399
      3.53728     12.81217     19.40530        -0.008096     -0.043954      0.035504
      7.40097      7.47284     19.69100         0.008600     -0.028636      0.042983
      5.10354      3.12437     19.75644         0.010688      0.063513      0.022209
      1.59307      4.14090     19.83365         0.081931      0.035343     -0.032507
      2.65352      9.65025     21.69520        -0.019591     -0.028247     -0.001560
      6.17568     14.33699     22.10635         0.103986     -0.064463      0.048886
      0.31948      1.32058     22.00222        -0.027987     -0.062383      0.001283
      6.58711     10.11886     22.37277         0.030371     -0.047205     -0.002874
      4.52894      5.78751     22.40607        -0.057877      0.056786     -0.027292
      8.42875      6.45165     23.28930        -0.018656      0.202455     -0.014019
      7.05047     13.75269      8.67344         0.026147      0.034399      0.084765
      1.13803      1.83109     10.96551         0.007212      0.027317      0.038164
      4.87951      4.57777     13.84166         0.004159     -0.059438      0.214491
      1.24040      7.20244     16.52209        -0.013570     -0.035846     -0.009576
      5.00133      9.79670     19.31087         0.004672      0.030671      0.002556
      8.80176     12.65898     21.74841        -0.066451      0.026799     -0.053341
      4.53032      5.10473      9.20954         0.023953      0.076004     -0.131431
      1.34805      7.84802     11.56295         0.003953     -0.015280     -0.023512
      4.72279     10.42919     14.30366         0.017043      0.025749     -0.082465
      9.11370     13.09376     16.97896        -0.034226      0.079620     -0.152485
      2.61406      1.16687     19.84015         0.029535      0.007238     -0.036602
      7.02987      4.23999     21.82458        -0.022942     -0.076258      0.049318
 -----------------------------------------------------------------------------------
    total drift:                                0.035357     -0.009065      0.024233
```

The slab's point 2, which is its lowest:

```
       N       E                     dE             d eps       ncg     rms          rms(c)
DAV:   1    -0.101167946476E+04   -0.10117E+04   -0.33467E+02  6765   0.293E+01    0.279E+01
DAV:   2    -0.101570944550E+04   -0.40300E+01   -0.16445E+01  7920   0.969E+00    0.845E+00
DAV:   3    -0.101623642141E+04   -0.52698E+00   -0.19983E+00  9255   0.363E+00    0.101E+01
DAV:   4    -0.101630856726E+04   -0.72146E-01   -0.48387E-01  9975   0.131E+00    0.628E+00
DAV:   5    -0.101637202745E+04   -0.63460E-01   -0.23409E-01 10110   0.723E-01    0.409E+00
DAV:   6    -0.101639794177E+04   -0.25914E-01   -0.13521E-01 10305   0.530E-01    0.219E+00
DAV:   7    -0.101641211187E+04   -0.14170E-01   -0.87547E-02  9150   0.408E-01    0.110E+00
DAV:   8    -0.101641707536E+04   -0.49635E-02   -0.48696E-02 10065   0.285E-01    0.636E-01
DAV:   9    -0.101641977305E+04   -0.26977E-02   -0.26700E-02 10095   0.200E-01    0.824E-01
DAV:  10    -0.101642154848E+04   -0.17754E-02   -0.17359E-02  9765   0.148E-01    0.576E-01
DAV:  11    -0.101642265470E+04   -0.11062E-02   -0.11074E-02  9570   0.122E-01    0.603E-01
DAV:  12    -0.101642323926E+04   -0.58456E-03   -0.68631E-03  8640   0.911E-02    0.718E-01
DAV:  13    -0.101642392972E+04   -0.69046E-03   -0.46625E-03  8160   0.812E-02    0.573E-01
DAV:  14    -0.101642437889E+04   -0.44918E-03   -0.30981E-03  8310   0.640E-02    0.732E-01
DAV:  15    -0.101642464546E+04   -0.26656E-03   -0.20155E-03  7080   0.509E-02    0.768E-01
DAV:  16    -0.101642475514E+04   -0.10968E-03   -0.12710E-03  5820   0.415E-02    0.774E-01
DAV:  17    -0.101642505079E+04   -0.29565E-03   -0.11451E-03  7530   0.525E-02    0.880E-01
DAV:  18    -0.101642535493E+04   -0.30415E-03   -0.10968E-03  8415   0.544E-02    0.105E+00
DAV:  19    -0.101642564980E+04   -0.29487E-03   -0.64888E-04  7545   0.444E-02    0.983E-01
DAV:  20    -0.101642601196E+04   -0.36216E-03   -0.57086E-04  7500   0.469E-02    0.931E-01
DAV:  21    -0.101642628959E+04   -0.27763E-03   -0.40616E-04  7185   0.411E-02    0.832E-01
DAV:  22    -0.101642648756E+04   -0.19797E-03   -0.28801E-04  7065   0.312E-02    0.763E-01
DAV:  23    -0.101642660269E+04   -0.11514E-03   -0.17179E-04  5730   0.271E-02    0.659E-01
DAV:  24    -0.101642670047E+04   -0.97774E-04   -0.10438E-04  5130   0.232E-02    0.604E-01
DAV:  25    -0.101642680693E+04   -0.10647E-03   -0.69848E-05  4800   0.226E-02    0.537E-01
DAV:  26    -0.101642692109E+04   -0.11416E-03   -0.52462E-05  5040   0.241E-02    0.477E-01
DAV:  27    -0.101642707183E+04   -0.15074E-03   -0.59409E-05  5820   0.241E-02    0.400E-01
DAV:  28    -0.101642721608E+04   -0.14425E-03   -0.37201E-05  5280   0.222E-02    0.331E-01
DAV:  29    -0.101642732050E+04   -0.10442E-03   -0.26404E-05  5160   0.221E-02    0.265E-01
DAV:  30    -0.101642748580E+04   -0.16531E-03   -0.42382E-05  5565   0.228E-02    0.166E-01
DAV:  31    -0.101642753848E+04   -0.52673E-04   -0.12527E-05  5010   0.187E-02    0.135E-01
DAV:  32    -0.101642763643E+04   -0.97955E-04   -0.22429E-05  4965   0.207E-02    0.683E-02
DAV:  33    -0.101642768361E+04   -0.47179E-04   -0.17094E-05  4890   0.202E-02    0.365E-02
DAV:  34    -0.101642769307E+04   -0.94598E-05   -0.82171E-06  4515   0.164E-02
   1 F= -.10164277E+04 E0= -.10164277E+04  d E =-.863819E-30  mag=    42.0000

  FREE ENERGIE OF THE ION-ELECTRON SYSTEM (eV)
  ---------------------------------------------------
  free  energy   TOTEN  =     -1016.42769307 eV

  energy  without entropy=    -1016.42769307  energy(sigma->0) =    -1016.42769307

 dipolmoment           0.000000      0.000000      0.003886 electrons x Angstroem

 POSITION                                       TOTAL-FORCE (eV/Angst)
 -----------------------------------------------------------------------------------
      5.65027      9.14932      9.38688        -0.020044     -0.001735     -0.018110
      2.43727     12.33974     10.75617         0.001953     -0.010143     -0.039050
      5.78205     14.32932     14.94759         0.003158      0.068793      0.061054
      7.95827      3.23316     16.18720         0.019589     -0.081758     -0.068713
      3.76828      5.14022     20.29028        -0.015623      0.015596     -0.018861
      8.16551      8.38176     21.80406        -0.008857      0.018258      0.014213
      5.60541     10.87601      7.80292         0.000932     -0.005743      0.012950
      7.38554      1.18668      8.11331        -0.046098     -0.033998      0.045920
      3.46259      2.36513      8.56691         0.019407     -0.034123      0.031661
      9.27987     11.40587      8.73897        -0.006460      0.004462      0.019861
      7.06773      7.15268      9.00601         0.012366      0.018958     -0.028353
      3.45781      7.95346      9.27186         0.020240      0.066517     -0.024785
      4.66998     13.26566     10.90994         0.011432      0.009564     -0.003997
      6.34365      3.96342     11.03317         0.037136     -0.030778      0.046428
      2.55525      4.93465     11.35667        -0.010226     -0.057283      0.028127
      8.53910     14.07883     11.54099         0.000086     -0.003531      0.018470
      6.32787      9.71575     11.65311         0.000634      0.009560     -0.055288
      2.33175     10.58341     12.45660        -0.084272     -0.007251     -0.055929
      3.61455      1.61158     13.28022        -0.054430      0.027754     -0.094591
      7.40909      6.53884     13.68094         0.019941      0.026274      0.023050
      3.48778      7.56193     14.00037        -0.066298     -0.037997     -0.011211
      7.23326      2.20070     14.16752         0.039770      0.037814     -0.037806
      7.22942     12.41222     14.59187        -0.008777     -0.017124     -0.047669
      3.58783     13.31013     14.72726         0.019309      0.020359      0.010538
      2.57468      4.16701     16.23070         0.027095      0.050358     -0.081575
      6.33872      9.15713     16.37732         0.061183     -0.063141      0.245693
      2.69573     10.22499     16.69757        -0.005949     -0.064010      0.113779
      6.38650      4.92029     16.83442         0.006704      0.066562      0.003799
      4.33431      0.68415     17.10017        -0.103320      0.013489     -0.006905
      0.27493      1.43909     17.83682         0.100892     -0.064102      0.024781
      3.73342      6.90649     18.66044         0.029318      0.031318     -0.028663
      7.36419     11.93839     19.02574        -0.025782     -0.042511      0.066037
      3.52398     12.80936     19.40114         0.022581     -0.039661      0.039576
      7.39294      7.42547     19.70893        -0.019693      0.014155     -0.001321
      5.11767      3.15777     19.81313        -0.004055      0.024207     -0.008463
      1.59697      4.12294     19.88375         0.005069      0.052851     -0.006016
      2.65197      9.64908     21.67237        -0.025227      0.006779     -0.006359
      6.18401     14.34040     22.12797         0.036688     -0.019245      0.031464
      0.30549      1.30988     21.98751        -0.017199     -0.019432      0.032412
      6.57393     10.14247     22.33707        -0.002970     -0.000687      0.006190
      4.47574      5.82775     22.44224        -0.004963      0.011650     -0.060948
      8.32625      6.57183     23.36648         0.004513     -0.000944     -0.026065
      7.08275     13.78421      8.68999         0.002956      0.003738     -0.009364
      1.15355      1.85697     10.94026        -0.003463      0.001415     -0.007363
      4.87951      4.57777     13.84166         0.013834     -0.069973      0.167137
      1.24040      7.20244     16.52209        -0.010845     -0.045902      0.001902
      5.00195      9.79764     19.30671         0.006201      0.004386     -0.001709
      8.78272     12.66644     21.72381        -0.009468      0.003720     -0.000291
      4.55943      5.09637      9.12409        -0.000157     -0.008005     -0.010802
      1.34655      7.82727     11.54851         0.004075      0.023615     -0.028996
      4.72279     10.42919     14.30366         0.021813      0.025264     -0.084240
      9.11370     13.09376     16.97896        -0.024888      0.091869     -0.168437
      2.62865      1.15885     19.84251         0.016878      0.009020     -0.021519
      7.01665      4.26408     21.89648         0.013309      0.000769      0.018355
 -----------------------------------------------------------------------------------
    total drift:                               -0.009208      0.067164     -0.040093

 magnetization (x)

# of ion       s       p       d       f       tot
--------------------------------------------------
    1        0.001  -0.000  -0.000   0.000   0.000
    2        0.000   0.000  -0.000   0.000   0.000
    3        0.001  -0.000  -0.000   0.000   0.000
    4        0.000  -0.000  -0.000   0.000  -0.000
    5        0.000  -0.000  -0.000   0.000   0.000
    6        0.000  -0.000  -0.000   0.000  -0.000
    7        0.000  -0.000   0.000   0.000  -0.000
    8       -0.000  -0.000  -0.000   0.000  -0.000
    9       -0.001  -0.014   0.000   0.000  -0.014
   10       -0.000  -0.001   0.000   0.000  -0.001
   11       -0.001  -0.015   0.000   0.000  -0.015
   12       -0.001  -0.019   0.001   0.000  -0.019
   13        0.000  -0.000   0.000   0.000  -0.000
   14       -0.001  -0.016   0.001   0.000  -0.016
   15       -0.001  -0.020   0.001   0.000  -0.020
   16       -0.000  -0.000   0.000   0.000  -0.000
   17       -0.001  -0.014   0.001   0.000  -0.014
   18       -0.001  -0.018   0.001   0.000  -0.019
   19       -0.000  -0.000   0.000   0.000  -0.000
   20       -0.001  -0.013   0.001   0.000  -0.013
   21       -0.001  -0.014   0.001   0.000  -0.014
   22       -0.000  -0.001  -0.000   0.000  -0.001
   23       -0.001  -0.016   0.001   0.000  -0.016
   24       -0.001  -0.017   0.001   0.000  -0.017
   25       -0.000  -0.000   0.000   0.000  -0.000
   26       -0.001  -0.012   0.001   0.000  -0.012
   27       -0.001  -0.016   0.001   0.000  -0.016
   28       -0.000  -0.001  -0.000   0.000  -0.001
   29       -0.001  -0.012   0.000   0.000  -0.012
   30       -0.001  -0.017   0.001   0.000  -0.017
   31        0.000  -0.000   0.000   0.000  -0.000
   32       -0.001  -0.012   0.001   0.000  -0.012
   33       -0.001  -0.015   0.001   0.000  -0.015
   34        0.000  -0.002   0.000   0.000  -0.002
   35       -0.001  -0.017   0.001   0.000  -0.018
   36       -0.001  -0.019   0.001   0.000  -0.019
   37       -0.000  -0.000   0.000   0.000  -0.000
   38       -0.001  -0.014   0.000   0.000  -0.015
   39       -0.001  -0.019   0.001   0.000  -0.020
   40       -0.000  -0.000  -0.000   0.000  -0.000
   41       -0.000  -0.013   0.000   0.000  -0.013
   42       -0.001  -0.013   0.000   0.000  -0.013
   43       -0.000  -0.000  -0.000  -0.000  -0.000
   44       -0.000  -0.000  -0.000  -0.000  -0.000
   45       -0.000  -0.000  -0.000  -0.000  -0.000
   46       -0.000  -0.000  -0.000  -0.000  -0.000
   47        0.000  -0.000  -0.000  -0.000  -0.000
   48       -0.000  -0.000  -0.000  -0.000  -0.000
   49       -0.025  -0.175   0.020   6.808   6.628
   50       -0.025  -0.176   0.017   6.808   6.623
   51       -0.026  -0.175   0.017   6.805   6.621
   52       -0.026  -0.175   0.017   6.805   6.621
   53       -0.025  -0.176   0.017   6.807   6.623
   54       -0.025  -0.175   0.017   6.810   6.627
--------------------------------------------------
tot         -0.170  -1.416   0.118  40.842  39.374
```

For each point the relaxation's driver returned the following. Its force is the largest on a free atom, after the crystal's are taken off.

| Point | Energy (eV) | Work added back (eV) | Largest force (eV/Å) | Surface energy (J/m²) | Expected further fall (J/m²) | Electronic cycles |
| --- | --- | --- | --- | --- | --- | --- |
| 1 | −1016.4025 | 0.0087 | 0.193 | 0.3046 | 0.0028 | 27 |
| 2 | −1016.4277 | −0.0021 | 0.039 | 0.3020 | 0.0002 | 34 |

At the lowest point, γ = (E_slab + W − N e_crystal)/2A = (−1016.4277 + (−0.0021) − 54 × (−18.89937))/(2 × 109.71) = 0.01885 eV/Å², or 0.302 J/m². PET-OMat gave 0.279. The largest force on a held atom is 0.26 eV/Å. The relaxation ends here, since the forces on free atoms are under 0.04 eV/Å.

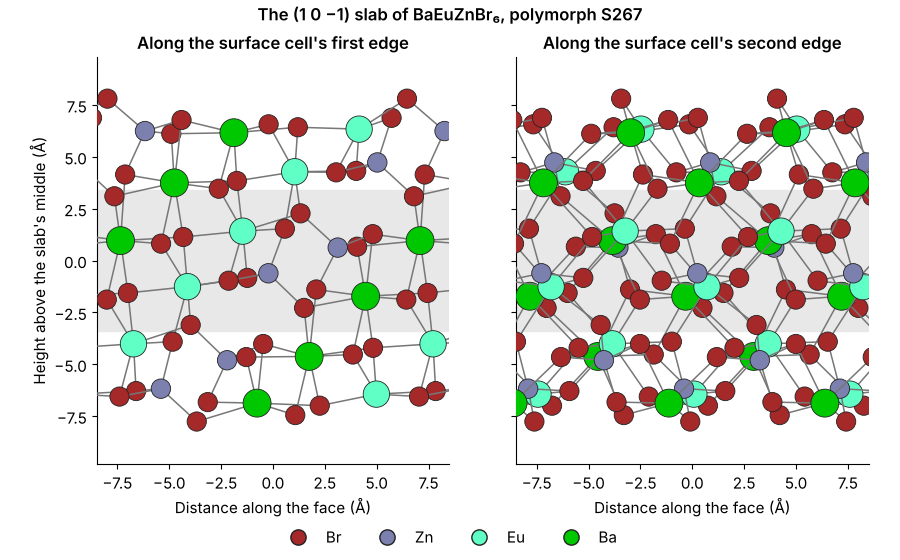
The (1 0 −1) slab at its lowest point in DFT, seen edge on from two directions, with vacuum above and below. The grey band spans the atoms that were held where the crystal has them.

To test the thickness, the same cut is relaxed in PET-OMat with more repeats and a deeper skin of free atoms, in the cut's own symmetry. It returned:

| Atoms | Thickness (Å) | Energy (eV) | Crystal's energy per atom (eV) | γ (J/m²) |
| --- | --- | --- | --- | --- |
| 54 | 15.32 | −240.7834 | −4.529734 | 0.2791 |
| 72 | 20.70 | −322.3500 | −4.529734 | 0.2768 |
| 90 | 26.08 | −403.9111 | −4.529734 | 0.2749 |

Once relaxed it has Br outermost. The atom that moved most is Eu 54, by 0.56 Å. The atoms are numbered in the order of VASP's output. In the table x and y lie in the face and z is the height above the slab's middle, all in Å. The move is from the atom's place in the crystal, and a positive outward move is away from the middle. Neighbours are counted out to the bonds' cutoffs.

| Atom | x | y | z | Move | Outward | Neighbours in the crystal, as cut and relaxed |
| --- | --- | --- | --- | --- | --- | --- |
| Zn 1 | 5.650 | 9.149 | −6.172 | 0.214 | +0.180 | 4, 4, 4 |
| Zn 2 | 2.437 | 12.340 | −4.802 | 0.067 | +0.051 | 4, 4, 4 |
| Zn 3 | 5.782 | 14.329 | −0.611 | held |  | 4, 4, 4 |
| Zn 4 | 7.958 | 3.233 | 0.629 | held |  | 4, 4, 4 |
| Zn 5 | 3.768 | 5.140 | 4.732 | 0.073 | −0.038 | 4, 4, 4 |
| Zn 6 | 8.166 | 8.382 | 6.246 | 0.292 | +0.237 | 4, 4, 4 |
| Br 7 | 5.605 | 10.876 | −7.756 | 0.168 | +0.097 | 3, 2, 2 |
| Br 8 | 7.386 | 1.187 | −7.445 | 0.218 | +0.187 | 3, 2, 2 |
| Br 9 | 3.463 | 2.365 | −6.992 | 0.146 | +0.053 | 4, 3, 3 |
| Br 10 | 9.280 | 11.406 | −6.820 | 0.078 | +0.048 | 3, 2, 2 |
| Br 11 | 7.068 | 7.153 | −6.553 | 0.213 | +0.206 | 3, 3, 3 |
| Br 12 | 3.458 | 7.953 | −6.287 | 0.098 | +0.075 | 3, 3, 3 |
| Br 13 | 4.670 | 13.266 | −4.649 | 0.084 | −0.059 | 3, 3, 3 |
| Br 14 | 6.344 | 3.963 | −4.525 | 0.164 | −0.036 | 3, 3, 3 |
| Br 15 | 2.555 | 4.935 | −4.202 | 0.045 | −0.039 | 4, 4, 4 |
| Br 16 | 8.539 | 14.079 | −4.018 | 0.130 | −0.087 | 3, 3, 3 |
| Br 17 | 6.328 | 9.716 | −3.905 | 0.146 | +0.067 | 3, 3, 3 |
| Br 18 | 2.332 | 10.583 | −3.102 | held |  | 3, 3, 3 |
| Br 19 | 3.615 | 1.612 | −2.278 | held |  | 3, 3, 3 |
| Br 20 | 7.409 | 6.539 | −1.878 | held |  | 3, 3, 3 |
| Br 21 | 3.488 | 7.562 | −1.558 | held |  | 4, 4, 4 |
| Br 22 | 7.233 | 2.201 | −1.391 | held |  | 3, 3, 3 |
| Br 23 | 7.229 | 12.412 | −0.967 | held |  | 3, 3, 3 |
| Br 24 | 3.588 | 13.310 | −0.831 | held |  | 3, 3, 3 |
| Br 25 | 2.575 | 4.167 | 0.672 | held |  | 3, 3, 3 |
| Br 26 | 6.339 | 9.157 | 0.819 | held |  | 3, 3, 3 |
| Br 27 | 2.696 | 10.225 | 1.139 | held |  | 4, 4, 4 |
| Br 28 | 6.386 | 4.920 | 1.276 | held |  | 3, 3, 3 |
| Br 29 | 4.334 | 0.684 | 1.542 | held |  | 3, 3, 3 |
| Br 30 | 0.275 | 1.439 | 2.278 | held |  | 3, 3, 3 |
| Br 31 | 3.733 | 6.906 | 3.102 | held |  | 3, 3, 3 |
| Br 32 | 7.364 | 11.938 | 3.467 | 0.198 | −0.035 | 3, 3, 3 |
| Br 33 | 3.524 | 12.809 | 3.843 | 0.098 | +0.021 | 4, 4, 4 |
| Br 34 | 7.393 | 7.425 | 4.150 | 0.180 | +0.161 | 3, 3, 3 |
| Br 35 | 5.118 | 3.158 | 4.255 | 0.201 | −0.159 | 3, 3, 3 |
| Br 36 | 1.597 | 4.123 | 4.325 | 0.237 | −0.224 | 3, 3, 3 |
| Br 37 | 2.652 | 9.649 | 6.114 | 0.201 | +0.061 | 3, 3, 3 |
| Br 38 | 4.008 | −0.099 | 6.569 | 0.474 | +0.370 | 3, 2, 2 |
| Br 39 | 0.305 | 1.310 | 6.429 | 0.415 | −0.090 | 4, 3, 3 |
| Br 40 | 6.574 | 10.142 | 6.779 | 0.158 | +0.122 | 3, 3, 3 |
| Br 41 | 4.476 | 5.828 | 6.884 | 0.158 | −0.038 | 3, 2, 2 |
| Br 42 | 8.326 | 6.572 | 7.808 | 0.400 | +0.149 | 3, 2, 2 |
| Ba 43 | 7.083 | 13.784 | −6.869 | 0.278 | −0.229 | 8, 6, 6 |
| Ba 44 | 1.154 | 1.857 | −4.618 | 0.210 | +0.202 | 8, 8, 8 |
| Ba 45 | 4.880 | 4.578 | −1.717 | held |  | 8, 8, 8 |
| Ba 46 | 1.240 | 7.202 | 0.964 | held |  | 8, 8, 8 |
| Ba 47 | 5.002 | 9.798 | 3.748 | 0.113 | +0.085 | 8, 8, 8 |
| Ba 48 | 8.783 | 12.666 | 6.165 | 0.302 | −0.178 | 8, 6, 6 |
| Eu 49 | 4.559 | 5.096 | −6.434 | 0.209 | −0.201 | 7, 5, 5 |
| Eu 50 | 1.347 | 7.827 | −4.010 | 0.076 | +0.050 | 7, 7, 7 |
| Eu 51 | 4.723 | 10.429 | −1.255 | held |  | 7, 7, 7 |
| Eu 52 | 9.114 | 13.094 | 1.420 | held |  | 7, 7, 7 |
| Eu 53 | 2.629 | 1.159 | 4.284 | 0.206 | +0.159 | 7, 7, 7 |
| Eu 54 | 7.017 | 4.264 | 6.338 | 0.561 | −0.463 | 7, 5, 5 |

These are the cut slab's bonds that have an atom within 2 Å of the outermost ones, with the same pairs of atoms after relaxing.

| Bond | Count | Mean and range as cut (Å) | Relaxed (Å) |
| --- | --- | --- | --- |
| Ba–Br | 16 | 3.318 (3.18 to 3.40) | 3.290 (3.12 to 3.43) |
| Eu–Br | 14 | 3.103 (2.92 to 3.30) | 3.055 (2.85 to 3.25) |
| Zn–Br | 10 | 2.407 (2.38 to 2.44) | 2.417 (2.34 to 2.50) |

The surface stress f is the face's pull on the crystal along it. VASP printed these stresses for the slab's lowest point and then for the crystal, where a negative one is tension. x and y are those of the coordinates above, in which the surface cell's edges are (7.598, 0.000) and (2.176, 14.439) Å.

```
  Direction    XX          YY          ZZ          XY          YZ          ZX
  in kB      -0.78905    -3.64115    -0.66736    -0.41362     0.01949    -0.04750

  Direction    XX          YY          ZZ          XY          YZ          ZX
  in kB       1.12067     0.87445     1.14424     0.01792    -0.05547    -0.00338
```

With the slab's cell of 3414.0 Å³, and the 1770.9 Å³ that its atoms fill in the crystal, f = −0.01 (σ_slab V_slab − σ_crystal V_crystal)/2A in N/m. So f_xx = −0.01 × (−0.789 × 3414.0 − (1.121) × 1770.9)/(2 × 109.71) = 0.21 N/m, and likewise f_yy = 0.64 and f_xy = 0.07. Its principal values are 0.20 and 0.65 N/m. A positive value means that the face would shrink, and each is the mean of the slab's two sides.

At point 1, one step from the lowest, the slab's stress was:

```
  Direction    XX          YY          ZZ          XY          YZ          ZX
  in kB      -0.64898    -3.31904    -0.36667    -0.41330     0.21664    -0.14554
```

That step changes a principal value by at most 0.05 N/m.

The error bar of this face's principal stresses, in N/m, is 0.049 for the last step and 0.005 for the mesh, as tested on (001), which combine as √(0.049² + 0.005²) = 0.049. It leaves out the thickness and the held atoms.

By Tersoff and Hamann's rule, an STM's current follows the density of the states between the Fermi level and the bias, at the tip. The tip is set to follow the density that those states have on average 2.5 Å above the outermost atom, or 8 times their largest near 5 Å if that is more. From VASP's partial densities the program returned:

| States | Window on the slab's zero (eV) | Levels in it | Density followed (e/Å³) | Lowest and highest tip (Å) | Corrugation (Å) |
| --- | --- | --- | --- | --- | --- |
| filled | −2.26 to −1.75 | 148 | 4.65e−05 | −1.85 and 2.21 | at least 4.06 |
| empty | 1.18 to 1.69 | 14 | 6.82e−05 | −1.65 and 3.49 | at least 5.14 |

The tip is kept between −2.0 and 5 Å. An image that rests on few levels depends on the k-mesh. A crystal with a gap would have to be doped, or be a thin film on a conductor, to be imaged.

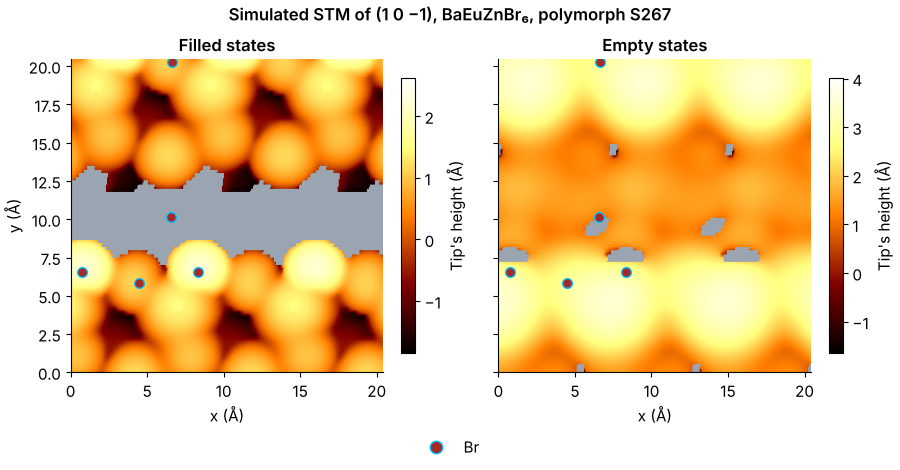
The (1 0 −1) slab's upper side in a simulated constant-current STM, from its filled and empty states within 0.5 eV of the gap. Heights are from the outermost atom, and the atoms within 1.2 Å of that are marked in the left half. In the grey areas the tip came within 1.5 Å of an atom, or within 0.15 Å of its lowest allowed height, before it reached that current, and gaps of under about 1 Å between such areas are grey too.

#### The (001) face

The slab has 36 atoms in 2 repeats of the crystal, and as cut is 19.1 Å thick between its outermost atoms, with 15.8 Å of vacuum. Its surface cell is 7.550 by 7.598 Å at 89.1°, with an area of 57.36 Å², and its k-mesh is 3×3×1. The cut breaks 2 Zn–Br bonds in each surface cell. Its two sides differ, so a dipole correction is applied, and the energy is the mean of the two. The 14 atoms nearest the middle are held.

The crystal itself is calculated first, in a cell with the same surface vectors and a 3×3×3 mesh, so that errors of the mesh cancel. VASP printed:

```
  FREE ENERGIE OF THE ION-ELECTRON SYSTEM (eV)
  ---------------------------------------------------
  free  energy   TOTEN  =      -340.17817621 eV

  energy  without entropy=     -340.17817621  energy(sigma->0) =     -340.17817621

 POSITION                                       TOTAL-FORCE (eV/Angst)
 -----------------------------------------------------------------------------------
      4.41680      4.16678      4.75366         0.002192     -0.005542     -0.004654
      1.23987      7.46364      3.24044         0.006153     -0.000733      0.001311
      4.33280      4.08310      2.31786         0.023113     -0.027627      0.063451
      8.80874      7.47154      5.63695        -0.004683      0.002191     -0.008773
      9.72099      6.41935      9.37899        -0.009855     -0.007121     -0.054234
      5.94359      7.27098      9.37284        -0.010219      0.004140     -0.050860
      2.24196      3.47593      5.43446         0.000467      0.001243     -0.003059
      3.22262      0.56118      2.29650        -0.030010      0.000162      0.038705
      8.68155      2.47987      8.84252         0.016906      0.044900     -0.067555
      4.94051      3.60928      8.86770         0.017154     -0.045340     -0.068328
      7.09459      1.33860      2.12357        -0.007562     -0.007367      0.040831
      6.03656      2.56931      5.50215        -0.001828      0.001523     -0.004019
      7.88313      5.28342      2.66857         0.017013      0.026158      0.060476
      5.13763      6.37046      5.38872        -0.001579     -0.000675     -0.003298
      3.75947      8.69728      7.35724         0.002563      0.003536     -0.000675
      7.45317      4.99955      7.34779        -0.000056     -0.003920     -0.000315
      1.75377      3.18833      0.93494        -0.006609      0.003241      0.031976
      5.57859      6.45481      0.91235        -0.013160      0.011231      0.029019
 -----------------------------------------------------------------------------------
    total drift:                                0.006944      0.001482      0.007298
```

Its 18 atoms have −340.1782 eV, or −18.89879 eV each, and its largest force is 0.084 eV/Å. Those leftover forces are taken off the slab's, and the work that they do is added back to its energy, so that only the face moves the atoms.

The slab's point 1:

```
       N       E                     dE             d eps       ncg     rms          rms(c)
DAV:   1    -0.678054859290E+03   -0.67805E+03   -0.78240E+00  6525   0.134E+01    0.121E+01
DAV:   2    -0.678137404516E+03   -0.82545E-01   -0.17867E+00  7680   0.565E+00    0.149E+01
DAV:   3    -0.678199848657E+03   -0.62444E-01   -0.28273E-01  8100   0.215E+00    0.172E+01
DAV:   4    -0.678117986320E+03    0.81862E-01   -0.15814E-01  7110   0.258E+00    0.105E+01
DAV:   5    -0.678101867023E+03    0.16119E-01   -0.92994E-02  7740   0.103E+00    0.767E+00
DAV:   6    -0.678092739050E+03    0.91280E-02   -0.42030E-02  8385   0.841E-01    0.420E+00
DAV:   7    -0.678088513764E+03    0.42253E-02   -0.23595E-02  8385   0.671E-01    0.153E+00
DAV:   8    -0.678087757030E+03    0.75673E-03   -0.17311E-02  7965   0.535E-01    0.114E+00
DAV:   9    -0.678087212506E+03    0.54452E-03   -0.79974E-03  8490   0.359E-01    0.316E-01
DAV:  10    -0.678087582454E+03   -0.36995E-03   -0.62386E-03  8640   0.237E-01    0.953E-02
DAV:  11    -0.678087893300E+03   -0.31085E-03   -0.39995E-03  8730   0.138E-01    0.904E-02
DAV:  12    -0.678088111576E+03   -0.21828E-03   -0.22637E-03  7935   0.106E-01    0.982E-02
DAV:  13    -0.678088419011E+03   -0.30744E-03   -0.16566E-03  7470   0.881E-02    0.681E-02
DAV:  14    -0.678088568225E+03   -0.14921E-03   -0.96649E-04  6345   0.888E-02    0.265E-02
DAV:  15    -0.678088724244E+03   -0.15602E-03   -0.69871E-04  6480   0.721E-02    0.303E-02
DAV:  16    -0.678088826761E+03   -0.10252E-03   -0.52560E-04  6990   0.479E-02    0.407E-02
DAV:  17    -0.678088912750E+03   -0.85989E-04   -0.28589E-04  4515   0.483E-02    0.287E-02
DAV:  18    -0.678089013370E+03   -0.10062E-03   -0.22287E-04  6345   0.563E-02    0.211E-02
DAV:  19    -0.678089048714E+03   -0.35344E-04   -0.16604E-04  6240   0.291E-02    0.132E-02
DAV:  20    -0.678089080017E+03   -0.31303E-04   -0.88262E-05  4320   0.253E-02    0.975E-03
DAV:  21    -0.678089123058E+03   -0.43042E-04   -0.63615E-05  4305   0.220E-02    0.581E-03
DAV:  22    -0.678089149731E+03   -0.26672E-04   -0.45805E-05  4470   0.202E-02    0.275E-03
DAV:  23    -0.678089168436E+03   -0.18706E-04   -0.32568E-05  4260   0.193E-02    0.218E-03
DAV:  24    -0.678089177171E+03   -0.87350E-05   -0.22584E-05  4470   0.173E-02
   1 F= -.67808918E+03 E0= -.67808918E+03  d E =-.318111E-39  mag=    28.0000

  FREE ENERGIE OF THE ION-ELECTRON SYSTEM (eV)
  ---------------------------------------------------
  free  energy   TOTEN  =      -678.08917717 eV

  energy  without entropy=     -678.08917717  energy(sigma->0) =     -678.08917717

 dipolmoment           0.000000      0.000000     -0.730109 electrons x Angstroem

 POSITION                                       TOTAL-FORCE (eV/Angst)
 -----------------------------------------------------------------------------------
      4.30504      4.24010      8.83680         0.026878     -0.025679     -0.037771
      3.73176      1.88219     16.67812        -0.037681     -0.016013     -0.289368
      7.02834      6.18273     18.19134        -0.010805     -0.001351     -0.316701
      6.66891      3.90549     26.30804        -0.019183      0.029688     -0.088255
      5.15762      6.39108      8.50466        -0.005810     -0.055673      0.098976
      2.16220      3.42813      8.44829         0.062693      0.013810      0.107015
      5.96628      2.55836      8.61471        -0.041664      0.040691      0.045188
      1.34409      7.30532      8.69282         0.008164     -0.017462      0.152854
      1.03129      2.53471     12.04449         0.025277      0.061080     -0.102096
      4.70787      3.81184     11.76652         0.000617     -0.028899     -0.144812
      5.85356      7.33297     12.60845        -0.005503      0.015108     -0.071116
      2.09910      6.41369     12.65780        -0.002998     -0.029073     -0.085328
      2.15649      3.35455     15.56125         0.044592     -0.034680      0.157611
      5.83416      2.57713     15.73418        -0.096817      0.039882      0.072526
      6.94433      6.09905     15.75554         0.034931     -0.063789      0.339774
      2.94503      7.29937     16.10625         0.081129      0.070198      0.236780
      0.07988      0.78901     18.82641         0.019244      0.033235      0.140090
      4.85349      5.49188     18.87214        -0.047045     -0.028486      0.158862
      1.09846      4.58526     18.93983         0.005889      0.005766      0.178140
      3.75100      1.89008     19.07463         0.019812     -0.008292      0.249771
      3.85479      4.55944     22.40856        -0.014384     -0.025093      0.060895
      0.11512      5.55137     22.46752        -0.006880     -0.004833      0.066768
      0.98344      1.74176     22.74965         0.006696     -0.000075      0.069829
      4.77845      0.82193     22.85472         0.034482      0.009431      0.067549
      5.01258      5.55432     25.94449         0.089891     -0.115678      0.049178
      1.29082      4.72318     26.24535        -0.253930     -0.056139     -0.004038
      1.82862      0.76072     26.37546         0.020022      0.005397      0.040948
      5.58622      1.84197     26.57579         0.096503      0.143424     -0.001672
      7.55024      5.09764     10.39435         0.004471      0.007386     -0.030449
      3.45002      0.98674     10.42649        -0.013724      0.000975     -0.035634
      2.51507      7.01550     20.78548         0.114368     -0.162351     -0.201464
      6.25136      3.11583     20.79492        -0.036419      0.137202     -0.229850
      0.52084      0.87336     14.35003        -0.093008      0.048063     -0.115457
      4.36531      5.20428     14.37262         0.011390     -0.021508     -0.308667
      3.18160      2.73968     24.66435         0.021046      0.062213     -0.119616
      7.25297      7.39800     24.71006        -0.042247     -0.028477     -0.110459
 -----------------------------------------------------------------------------------
    total drift:                               -0.007083      0.004454      0.025342
```

The slab's point 2, which is its lowest:

```
       N       E                     dE             d eps       ncg     rms          rms(c)
DAV:   1    -0.675571732785E+03   -0.67557E+03   -0.73873E+02  6240   0.729E+01    0.831E+00
DAV:   2    -0.677968887765E+03   -0.23972E+01   -0.16181E+01  6525   0.103E+01    0.316E+00
DAV:   3    -0.678096769108E+03   -0.12788E+00   -0.76021E-01  7620   0.326E+00    0.238E+00
DAV:   4    -0.678107446237E+03   -0.10677E-01   -0.10125E-01  8250   0.996E-01    0.170E+00
DAV:   5    -0.678112575590E+03   -0.51294E-02   -0.39518E-02  7560   0.418E-01    0.712E-01
DAV:   6    -0.678115916484E+03   -0.33409E-02   -0.21033E-02  8340   0.316E-01    0.519E-01
DAV:   7    -0.678118244231E+03   -0.23277E-02   -0.12160E-02  7020   0.273E-01    0.245E-01
DAV:   8    -0.678119219419E+03   -0.97519E-03   -0.65877E-03  8595   0.160E-01    0.176E-01
DAV:   9    -0.678119993922E+03   -0.77450E-03   -0.36621E-03  7065   0.127E-01    0.116E-01
DAV:  10    -0.678120390127E+03   -0.39621E-03   -0.25225E-03  8310   0.924E-02    0.882E-02
DAV:  11    -0.678120716327E+03   -0.32620E-03   -0.15783E-03  7065   0.837E-02    0.548E-02
DAV:  12    -0.678120958305E+03   -0.24198E-03   -0.10873E-03  7800   0.652E-02    0.488E-02
DAV:  13    -0.678121062024E+03   -0.10372E-03   -0.64926E-04  7575   0.435E-02    0.536E-02
DAV:  14    -0.678121130894E+03   -0.68869E-04   -0.37192E-04  5625   0.308E-02    0.449E-02
DAV:  15    -0.678121144065E+03   -0.13171E-04   -0.23363E-04  5190   0.252E-02    0.585E-02
DAV:  16    -0.678121179244E+03   -0.35179E-04   -0.15347E-04  4560   0.224E-02    0.574E-02
DAV:  17    -0.678121245604E+03   -0.66361E-04   -0.10233E-04  4650   0.209E-02    0.670E-02
DAV:  18    -0.678121334348E+03   -0.88744E-04   -0.79069E-05  5445   0.252E-02    0.625E-02
DAV:  19    -0.678121408116E+03   -0.73768E-04   -0.64028E-05  6060   0.249E-02    0.594E-02
DAV:  20    -0.678121442718E+03   -0.34602E-04   -0.36643E-05  4755   0.168E-02    0.484E-02
DAV:  21    -0.678121510054E+03   -0.67336E-04   -0.28926E-05  4605   0.200E-02    0.397E-02
DAV:  22    -0.678121538982E+03   -0.28928E-04   -0.20512E-05  4935   0.152E-02    0.311E-02
DAV:  23    -0.678121580546E+03   -0.41564E-04   -0.13969E-05  4080   0.156E-02    0.204E-02
DAV:  24    -0.678121613707E+03   -0.33161E-04   -0.14212E-05  4650   0.141E-02    0.108E-02
DAV:  25    -0.678121643840E+03   -0.30133E-04   -0.90700E-06  4260   0.130E-02    0.407E-03
DAV:  26    -0.678121659535E+03   -0.15695E-04   -0.53548E-06  4245   0.118E-02    0.360E-03
DAV:  27    -0.678121688198E+03   -0.28664E-04   -0.65084E-06  3810   0.123E-02    0.883E-03
DAV:  28    -0.678121703020E+03   -0.14821E-04   -0.38878E-06  4125   0.119E-02    0.979E-03
DAV:  29    -0.678121718737E+03   -0.15717E-04   -0.35253E-06  3810   0.101E-02    0.982E-03
DAV:  30    -0.678121729637E+03   -0.10900E-04   -0.32286E-06  3915   0.107E-02    0.932E-03
DAV:  31    -0.678121736335E+03   -0.66986E-05   -0.22983E-06  3915   0.910E-03
   1 F= -.67812174E+03 E0= -.67812174E+03  d E =-.144392E-12  mag=    28.0000

  FREE ENERGIE OF THE ION-ELECTRON SYSTEM (eV)
  ---------------------------------------------------
  free  energy   TOTEN  =      -678.12173634 eV

  energy  without entropy=     -678.12173634  energy(sigma->0) =     -678.12173634

 dipolmoment           0.000000      0.000000     -0.650298 electrons x Angstroem

 POSITION                                       TOTAL-FORCE (eV/Angst)
 -----------------------------------------------------------------------------------
      4.34403      4.22048      8.88799        -0.002083     -0.013204      0.026366
      3.73176      1.88219     16.67812        -0.043569     -0.017782     -0.286224
      7.02834      6.18273     18.19134        -0.011352     -0.002835     -0.315319
      6.59580      3.92512     26.14138         0.010021     -0.000441      0.043148
      5.17282      6.37993      8.58411         0.000984     -0.000857     -0.004039
      2.19286      3.43051      8.53135         0.002671     -0.000287     -0.003884
      5.99550      2.54399      8.64748         0.000995      0.002296      0.001338
      1.32921      7.33243      8.82743        -0.001976      0.002211     -0.002366
      1.05397      2.53288     12.06122         0.018589      0.048060     -0.072996
      4.70441      3.82796     11.75042         0.016409     -0.032407     -0.055431
      5.87116      7.33277     12.61705        -0.015299      0.004959     -0.056528
      2.11248      6.40485     12.67066        -0.015672     -0.005267     -0.054033
      2.15649      3.35455     15.56125         0.053934     -0.031329      0.169861
      5.83416      2.57713     15.73418        -0.096162      0.042651      0.066813
      6.94433      6.09905     15.75554         0.034645     -0.069019      0.352062
      2.94503      7.29937     16.10625         0.087900      0.073630      0.245368
      0.07988      0.78901     18.82641         0.020715      0.035712      0.141421
      4.85349      5.49188     18.87214        -0.049115     -0.027168      0.159770
      1.09846      4.58526     18.93983         0.005392      0.009482      0.184312
      3.75100      1.89008     19.07463         0.020250     -0.010935      0.253319
      3.82519      4.54338     22.39894         0.020038      0.051521     -0.079236
      7.62984      5.56343     22.47099         0.015014     -0.049048     -0.069861
      0.97768      1.74376     22.77295        -0.017789      0.010937     -0.057285
      4.77656      0.83803     22.89091        -0.013258     -0.005790     -0.067162
      4.93449      5.56019     25.89060        -0.009950      0.003143      0.001010
      1.18807      4.76897     26.14080        -0.003313     -0.006053     -0.003274
      1.80024      0.81541     26.37692         0.007611     -0.025201      0.025130
      5.58704      1.86701     26.53308        -0.007792      0.020037      0.007795
      7.56259      5.07897     10.43523         0.003990      0.000151      0.009042
      3.48373      0.98694     10.46527        -0.000528      0.000887      0.010232
      2.51507      7.01550     20.78548         0.094022     -0.147303     -0.154859
      6.25136      3.11583     20.79492        -0.039793      0.128888     -0.198223
      0.52084      0.87336     14.35003        -0.071848      0.025556     -0.070692
      4.36531      5.20428     14.37262         0.020752     -0.025543     -0.278693
      3.16840      2.77119     24.64972        -0.025314      0.007014      0.069531
      7.23577      7.40631     24.69514        -0.009118      0.003332      0.063588
 -----------------------------------------------------------------------------------
    total drift:                               -0.000425     -0.019325      0.011050

 magnetization (x)

# of ion       s       p       d       f       tot
--------------------------------------------------
    1        0.000  -0.000  -0.000   0.000  -0.000
    2        0.001  -0.000  -0.000   0.000   0.000
    3        0.000   0.000  -0.000   0.000   0.000
    4        0.001   0.000  -0.000   0.000   0.001
    5        0.000  -0.000   0.000   0.000  -0.000
    6       -0.000  -0.000  -0.000   0.000  -0.000
    7       -0.000  -0.001  -0.000   0.000  -0.001
    8       -0.000  -0.000   0.000   0.000  -0.000
    9       -0.001  -0.014   0.001   0.000  -0.014
   10       -0.001  -0.012   0.001   0.000  -0.012
   11       -0.001  -0.017   0.001   0.000  -0.017
   12       -0.001  -0.018   0.001   0.000  -0.019
   13       -0.001  -0.015   0.001   0.000  -0.015
   14       -0.001  -0.013   0.001   0.000  -0.013
   15       -0.001  -0.017   0.001   0.000  -0.017
   16       -0.001  -0.015   0.001   0.000  -0.016
   17        0.000  -0.000   0.000   0.000  -0.000
   18       -0.000  -0.001   0.000   0.000  -0.001
   19       -0.000  -0.001   0.000   0.000  -0.001
   20        0.000  -0.000   0.000   0.000  -0.000
   21       -0.001  -0.012   0.001   0.000  -0.012
   22       -0.001  -0.013   0.001   0.000  -0.013
   23       -0.001  -0.017   0.001   0.000  -0.017
   24       -0.001  -0.017   0.001   0.000  -0.017
   25       -0.000  -0.011   0.000   0.000  -0.011
   26       -0.000  -0.011   0.001   0.000  -0.011
   27       -0.001  -0.028   0.001   0.000  -0.028
   28       -0.001  -0.014   0.001   0.000  -0.014
   29       -0.000  -0.000  -0.000  -0.000  -0.000
   30        0.000  -0.000  -0.000  -0.000  -0.000
   31       -0.000  -0.000  -0.000  -0.000  -0.000
   32       -0.000  -0.000  -0.000  -0.000  -0.000
   33       -0.026  -0.175   0.019   6.800   6.618
   34       -0.026  -0.175   0.018   6.804   6.621
   35       -0.026  -0.175   0.018   6.803   6.621
   36       -0.026  -0.175   0.018   6.802   6.620
--------------------------------------------------
tot         -0.114  -0.948   0.083  27.210  26.231
```

For each point the relaxation's driver returned the following. Its force is the largest on a free atom, after the crystal's are taken off.

| Point | Energy (eV) | Work added back (eV) | Largest force (eV/Å) | Surface energy (J/m²) | Expected further fall (J/m²) | Electronic cycles |
| --- | --- | --- | --- | --- | --- | --- |
| 1 | −678.0892 | 0.0002 | 0.247 | 0.3167 | 0.0065 | 24 |
| 2 | −678.1217 | −0.0148 | 0.043 | 0.3100 | 0.0005 | 31 |

At the lowest point, γ = (E_slab + W − N e_crystal)/2A = (−678.1217 + (−0.0148) − 36 × (−18.89879))/(2 × 57.36) = 0.01935 eV/Å², or 0.310 J/m². PET-OMat gave 0.281. The largest force on a held atom is 0.36 eV/Å. The relaxation ends here, since a further step is expected to gain under 0.004 J/m².

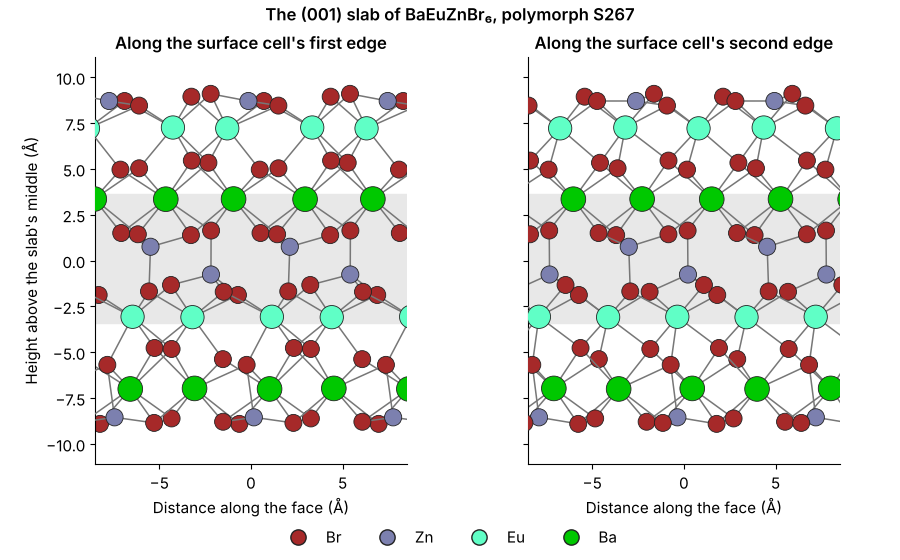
The (001) slab at its lowest point in DFT, seen edge on from two directions, with vacuum above and below. The grey band spans the atoms that were held where the crystal has them.

To test the thickness, the same cut is relaxed in PET-OMat with more repeats and a deeper skin of free atoms, in the cut's own symmetry. It returned:

| Atoms | Thickness (Å) | Energy (eV) | Crystal's energy per atom (eV) | γ (J/m²) |
| --- | --- | --- | --- | --- |
| 36 | 19.07 | −161.0567 | −4.529729 | 0.2812 |
| 54 | 29.36 | −242.6437 | −4.529729 | 0.2740 |
| 72 | 39.65 | −324.1995 | −4.529729 | 0.2711 |

To test the mesh, the first point is run again on 4×4×1, with the crystal on 4×4×3. The crystal's energy and then the slab's:

```
  FREE ENERGIE OF THE ION-ELECTRON SYSTEM (eV)
  ---------------------------------------------------
  free  energy   TOTEN  =      -340.17842110 eV

  energy  without entropy=     -340.17842110  energy(sigma->0) =     -340.17842110

  FREE ENERGIE OF THE ION-ELECTRON SYSTEM (eV)
  ---------------------------------------------------
  free  energy   TOTEN  =      -678.08988120 eV

  energy  without entropy=     -678.08988120  energy(sigma->0) =     -678.08988120
```

With −0.0005 eV of work added back, they give 0.3165 J/m² against 0.3167, a change of −0.0002.

Once relaxed it has Br and Zn outermost. The atom that moved most is Zn 1, by 0.99 Å. The atoms are numbered in the order of VASP's output. In the table x and y lie in the face and z is the height above the slab's middle, all in Å. The move is from the atom's place in the crystal, and a positive outward move is away from the middle. Neighbours are counted out to the bonds' cutoffs.

| Atom | x | y | z | Move | Outward | Neighbours in the crystal, as cut and relaxed |
| --- | --- | --- | --- | --- | --- | --- |
| Zn 1 | 4.344 | 4.220 | −8.547 | 0.992 | −0.988 | 4, 3, 4 |
| Zn 2 | 3.732 | 1.882 | −0.757 | held |  | 4, 4, 4 |
| Zn 3 | 7.028 | 6.183 | 0.757 | held |  | 4, 4, 4 |
| Zn 4 | 6.596 | 3.925 | 8.707 | 0.866 | −0.828 | 4, 3, 3 |
| Br 5 | 5.173 | 6.380 | −8.851 | 0.061 | −0.049 | 3, 3, 3 |
| Br 6 | 2.193 | 3.431 | −8.903 | 0.083 | +0.049 | 3, 3, 3 |
| Br 7 | 5.995 | 2.544 | −8.787 | 0.048 | +0.001 | 3, 3, 3 |
| Br 8 | 1.329 | 7.332 | −8.607 | 0.162 | −0.044 | 3, 2, 2 |
| Br 9 | 1.054 | 2.533 | −5.374 | 0.119 | −0.072 | 3, 3, 3 |
| Br 10 | 4.704 | 3.828 | −5.684 | 0.416 | +0.264 | 3, 3, 4 |
| Br 11 | 5.871 | 7.333 | −4.818 | 0.137 | −0.098 | 4, 4, 4 |
| Br 12 | 2.112 | 6.405 | −4.764 | 0.157 | −0.145 | 4, 4, 4 |
| Br 13 | 2.156 | 3.355 | −1.873 | held |  | 3, 3, 3 |
| Br 14 | 5.834 | 2.577 | −1.701 | held |  | 3, 3, 3 |
| Br 15 | 6.944 | 6.099 | −1.679 | held |  | 3, 3, 3 |
| Br 16 | 2.945 | 7.299 | −1.328 | held |  | 3, 3, 3 |
| Br 17 | 0.080 | 0.789 | 1.392 | held |  | 3, 3, 3 |
| Br 18 | 4.853 | 5.492 | 1.437 | held |  | 3, 3, 3 |
| Br 19 | 1.098 | 4.585 | 1.505 | held |  | 3, 3, 3 |
| Br 20 | 3.751 | 1.890 | 1.640 | held |  | 3, 3, 3 |
| Br 21 | 3.825 | 4.543 | 4.964 | 0.152 | +0.119 | 3, 3, 3 |
| Br 22 | 7.630 | 5.563 | 5.036 | 0.193 | +0.166 | 3, 3, 3 |
| Br 23 | 0.978 | 1.744 | 5.338 | 0.113 | −0.038 | 4, 4, 4 |
| Br 24 | 4.777 | 0.838 | 5.456 | 0.135 | +0.074 | 4, 4, 4 |
| Br 25 | 4.934 | 5.560 | 8.456 | 0.255 | +0.038 | 3, 3, 3 |
| Br 26 | 1.188 | 4.769 | 8.706 | 0.360 | +0.115 | 3, 3, 3 |
| Br 27 | 1.800 | 0.815 | 8.942 | 0.453 | +0.330 | 3, 2, 2 |
| Br 28 | 5.587 | 1.867 | 9.098 | 0.251 | +0.135 | 3, 3, 3 |
| Ba 29 | 7.563 | 5.079 | −6.999 | 0.147 | +0.059 | 8, 8, 8 |
| Ba 30 | 3.484 | 0.987 | −6.969 | 0.196 | +0.038 | 8, 8, 8 |
| Ba 31 | 2.515 | 7.016 | 3.351 | held |  | 8, 8, 8 |
| Ba 32 | 6.251 | 3.116 | 3.360 | held |  | 8, 8, 8 |
| Eu 33 | 0.521 | 0.873 | −3.085 | held |  | 7, 7, 7 |
| Eu 34 | 4.365 | 5.204 | −3.062 | held |  | 7, 7, 7 |
| Eu 35 | 3.168 | 2.771 | 7.215 | 0.124 | +0.008 | 7, 7, 7 |
| Eu 36 | 7.236 | 7.406 | 7.260 | 0.320 | +0.031 | 7, 7, 7 |

These are the cut slab's bonds that have an atom within 2 Å of the outermost ones, with the same pairs of atoms after relaxing.

| Bond | Count | Mean and range as cut (Å) | Relaxed (Å) |
| --- | --- | --- | --- |
| Ba–Br | 16 | 3.317 (3.18 to 3.43) | 3.332 (3.07 to 3.56) |
| Eu–Br | 14 | 3.104 (2.90 to 3.30) | 3.122 (2.92 to 3.53) |
| Zn–Br | 6 | 2.408 (2.38 to 2.43) | 2.332 (2.30 to 2.37) |

The surface stress f is the face's pull on the crystal along it. VASP printed these stresses for the slab's lowest point and then for the crystal, where a negative one is tension. x and y are those of the coordinates above, in which the surface cell's edges are (7.550, 0.000) and (0.120, 7.597) Å.

```
  Direction    XX          YY          ZZ          XY          YZ          ZX
  in kB       0.93407     1.04184    -0.07108    -0.00007     0.01079    -0.15685

  Direction    XX          YY          ZZ          XY          YZ          ZX
  in kB       0.88280     1.03308     1.00887     0.00223    -0.00419    -0.12899
```

With the slab's cell of 2000.0 Å³, and the 1180.6 Å³ that its atoms fill in the crystal, f = −0.01 (σ_slab V_slab − σ_crystal V_crystal)/2A in N/m. So f_xx = −0.01 × (0.934 × 2000.0 − (0.883) × 1180.6)/(2 × 57.36) = −0.07 N/m, and likewise f_yy = −0.08 and f_xy = 0.00. Its principal values are −0.08 and −0.07 N/m. A positive value means that the face would shrink, and each is the mean of the slab's two sides.

At point 1, one step from the lowest, the slab's stress was:

```
  Direction    XX          YY          ZZ          XY          YZ          ZX
  in kB      -0.48936    -0.22627    -1.93016    -0.15802     0.30590    -0.48952
```

That step changes a principal value by at most 0.26 N/m.

At the starting geometry the slab's stress and the crystal's on the finer mesh were:

```
  Direction    XX          YY          ZZ          XY          YZ          ZX
  in kB      -0.45135    -0.18844    -1.90013    -0.15839     0.30560    -0.48991

  Direction    XX          YY          ZZ          XY          YZ          ZX
  in kB       0.90014     1.05270     1.04167     0.00128    -0.00247    -0.13061
```

There f_xx, f_yy and f_xy are 0.18, 0.15 and 0.03 N/m on the usual mesh, and 0.17, 0.14 and 0.03 on the finer. The largest change of a principal value is 0.00 N/m.

The error bar of this face's principal stresses, in N/m, is 0.265 for the last step and 0.005 for the mesh, which combine as √(0.265² + 0.005²) = 0.265. It leaves out the thickness and the held atoms.

By Tersoff and Hamann's rule, an STM's current follows the density of the states between the Fermi level and the bias, at the tip. The tip is set to follow the density that those states have on average 2.5 Å above the outermost atom, or 8 times their largest near 5 Å if that is more. From VASP's partial densities the program returned:

| States | Window on the slab's zero (eV) | Levels in it | Density followed (e/Å³) | Lowest and highest tip (Å) | Corrugation (Å) |
| --- | --- | --- | --- | --- | --- |
| empty | 0.49 to 1.00 | 10 | 2.09e−04 | −0.81 and 3.08 | at least 3.89 |

The tip is kept between −2.0 and 5 Å. An image that rests on few levels depends on the k-mesh. A crystal with a gap would have to be doped, or be a thin film on a conductor, to be imaged.

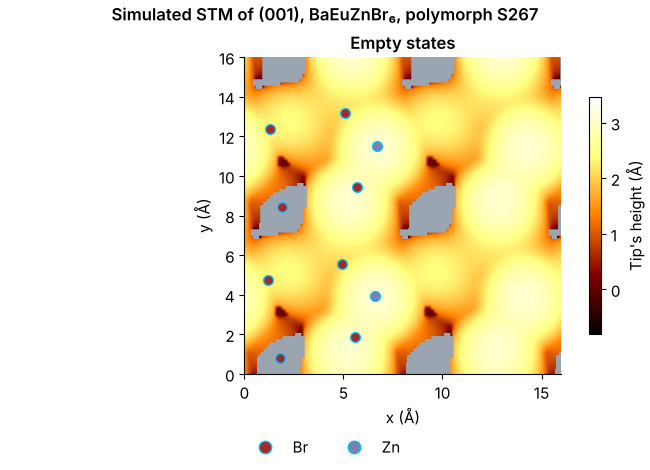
The (001) slab's upper side in a simulated constant-current STM, from its empty states within 0.5 eV of the gap. Heights are from the outermost atom, and the atoms within 1.2 Å of that are marked in the left half. In the grey areas the tip came within 1.5 Å of an atom, or within 0.15 Å of its lowest allowed height, before it reached that current, and gaps of under about 1 Å between such areas are grey too.

### What the slabs give

| Face | DFT (J/m²) | PET-OMat (J/m²) | Ratio | 2γ in DFT (meV/Å²) |
| --- | --- | --- | --- | --- |
| (1 −1 0) | 0.281 | 0.257 | 1.09 | 35.0 |
| (1 0 −1) | 0.302 | 0.279 | 1.08 | 37.7 |
| (001) | 0.310 | 0.281 | 1.10 | 38.7 |

The errors of (1 −1 0) in J/m² are 0.000 for further relaxation, 0.003 for the thickness and 0.000 for the mesh, which combine as √(0.000² + 0.003² + 0.000²) = 0.003 (rounded up to 0.01). The errors of (1 0 −1) in J/m² are 0.000 for further relaxation, 0.004 for the thickness and 0.000 for the mesh, which combine as √(0.000² + 0.004² + 0.000²) = 0.004 (rounded up to 0.01). The errors of (001) in J/m² are 0.000 for further relaxation, 0.010 for the thickness and 0.000 for the mesh, which combine as √(0.000² + 0.010² + 0.000²) = 0.010. The mesh's was found on (001), and is taken for every face. The error bars cover further relaxation, the thickness and the mesh. They don't cover any difference between the slab's and the crystal's filling of the orbitals or the functional's own error.

The least work that parts the crystal along (1 −1 0) is that of making two faces, 2γ = 0.561 J/m². A real crack takes more.

### Result

Of the 3 faces calculated in r²SCAN+rVV10+U, the lowest is (1 −1 0) at 0.28 ± 0.01 J/m², with Br outermost. Its cut breaks 3 Eu–Br bonds and 4 Ba–Br bonds in each surface cell. Making two such faces takes 2γ = 0.56 J/m², or 35 meV/Å². Next come (1 0 −1) at 0.30 ± 0.01 and (001) at 0.31 ± 0.01 J/m². PET-OMat gives 0.26, 0.28 and 0.28 for these. The error bars cover further relaxation, the thickness and the mesh. They don't cover any difference between the slab's and the crystal's filling of the orbitals or the functional's own error. In PET-OMat the 11 faces run from 0.26 to 0.35 J/m².

By PET-OMat's energies the equilibrium crystal has the most area on (1 −1 0) (16% of its area), (001) (15%) and (1 0 −1) (13%), with a mean of 0.28 J/m².

### Limits

The faces are clean, in vacuum and at 0 K, and have the crystal's own composition. A rearrangement that one shake missed, a reconstruction in a larger cell, another termination or adsorbed molecules could lower them. The two sides of (1 −1 0) differ, so its energy is their mean. The two sides of (1 0 −1) differ, so its energy is their mean. The two sides of (001) differ, so its energy is their mean. In PET-OMat an atom moves over 2 Å on (3 −1 1), which may be a reaction. DFT didn't check that, and the ranking depends on it.

On (001) the slab's unlike sides leave an electric field in its middle, so γ in DFT may change with the thickness by more than PET-OMat's test and the ± show.

Further known sources of error: the cell's limited size.

## Band edges against the vacuum of BaEuZnBr₆, polymorph S267

### Set-up

The slabs are cut from polymorph S267, as DFT relaxed it. All the spins start parallel, as in the crystal's lowest order. No other order or filling of the orbitals was tried in the slabs. U is 5.3 eV on Eu, as calculated for this crystal. The crystal's cell and atoms were relaxed without U, and are kept. The slabs are those of the surface energies, with the same indices.

A crystal's levels have no zero of their own, so a slab ties them to the vacuum. A thin slab's own levels are moved by its faces and by confinement, so the crystal's edges are carried into it instead, by the potential at the cores of the atoms in its middle. The ionisation energy runs from the valence top to the vacuum, and the electron affinity from the conduction bottom. Both depend on the face, through its dipole.

### The crystal

In r²SCAN+rVV10+U on a 3×3×3 mesh, VASP printed the potential at each atom's core, and the levels at the k-points of the two edges:

```
 average (electrostatic) potential at core
       1 -72.0235       2 -72.1881       3 -68.4514       4 -68.3256       5 -68.0718
       6 -68.0794       7 -68.2261       8 -68.4355       9 -67.7440      10 -67.7486
      11 -68.4006      12 -68.1420      13 -68.5520      14 -68.3584      15 -90.7572
      16 -90.7842      17 -92.7323      18 -92.7186

 spin component 1
 k-point     7 :       0.3333    0.0000    0.3333
  band No.  band energies     occupation 
     86       1.5819      1.00000
     87       1.6098      1.00000
     88       1.6263      1.00000
     89       5.0384      0.00000
     90       5.3350      0.00000
     91       5.6062      0.00000

 spin component 1
 k-point     1 :       0.0000    0.0000    0.0000
  band No.  band energies     occupation 
     86       1.5864      1.00000
     87       1.6060      1.00000
     88       1.6243      1.00000
     89       4.5133      0.00000
     90       5.1908      0.00000
     91       5.5646      0.00000
```

The highest filled level is 1.626 eV and the lowest empty one 4.513, on the crystal's own zero. The gap on this mesh is 2.887 eV.

### The (1 −1 0) face

The slab has 54 atoms in 3 repeats of the crystal, and as cut is 14.2 Å thick. No thicker one was run in DFT.

This is VASP's electrostatic energy of an electron, averaged over planes, on the slab's own zero. Each pair is a height above the slab's middle in Å and the energy in eV.

```
−14.49 4.234; −13.99 4.233; −13.49 4.233; −12.99 4.233; −12.49 4.233; −11.99 4.233; −11.49 4.233; −10.99 4.233; −10.49 4.232; −9.99 4.230; −9.49 4.218; −8.99 4.161; −8.49 3.882; −7.99 2.522; −7.49 −1.738; −6.99 −4.693; −6.49 −3.988; −5.99 −2.551; −5.49 −4.293; −4.99 −5.364; −4.49 −4.987; −3.99 −4.488; −3.49 −1.966; −2.99 1.407; −2.49 0.961; −1.99 −3.795; −1.49 −5.807; −0.99 −3.778; −0.49 −2.640; 0.01 −3.727; 0.51 −4.433; 1.01 −5.551; 1.51 −4.763; 2.01 −1.103; 2.51 1.340; 3.01 −1.221; 3.51 −5.314; 4.01 −5.780; 4.51 −3.307; 5.01 −3.190; 5.51 −5.122; 6.01 −6.220; 6.51 −5.739; 7.01 −3.252; 7.51 0.318; 8.01 2.533; 8.51 3.077; 9.01 3.191; 9.51 3.215; 10.01 3.220; 10.51 3.221; 11.01 3.221; 11.51 3.221; 12.01 3.221; 12.51 3.221; 13.01 3.221; 13.51 3.221; 14.01 3.221; 14.51 3.221
```

The vacuum level, read 1.5 Å from the cell's edge, is 4.233 eV below the slab and 3.221 above it. It changes by 0.000 eV over the next 0.7 Å inward.

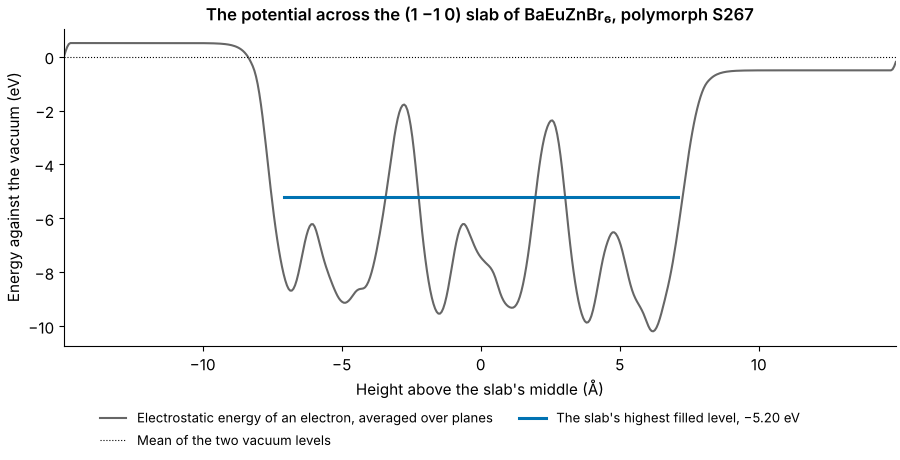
The potential across the (1 −1 0) slab in r²SCAN+rVV10+U, with the slab's own highest filled level. The step at the cell's edge is the dipole correction.

VASP printed the potential at each atom's core, and the levels at the k-points of the slab's highest filled one and its lowest empty one:

```
 average (electrostatic) potential at core
       1 -74.8577       2 -75.2747       3 -75.1317       4 -75.4221       5 -75.7670
       6 -75.2793       7 -71.5320       8 -70.7124       9 -70.1694      10 -70.8616
      11 -71.0967      12 -71.3939      13 -70.7636      14 -71.3291      15 -71.5736
      16 -71.6047      17 -71.2257      18 -71.2067      19 -71.5702      20 -71.1174
      21 -70.8137      22 -71.3981      23 -71.1932      24 -71.5752      25 -70.9863
      26 -71.5837      27 -71.8676      28 -71.6699      29 -71.4219      30 -71.4541
      31 -71.7333      32 -71.7587      33 -71.4367      34 -72.0759      35 -71.9712
      36 -72.0236      37 -71.5944      38 -71.8506      39 -71.4007      40 -71.2794
      41 -71.3165      42 -72.0037      43 -93.9287      44 -93.8829      45 -94.1281
      46 -94.1215      47 -94.9055      48 -94.8529      49 -96.0798      50 -95.8470
      51 -95.8833      52 -95.8825      53 -96.2742      54 -96.1968

 spin component 1
 k-point     4 :       0.3333    0.3333    0.0000
  band No.  band energies     occupation 
    262      -1.5367      1.00000
    263      -1.5103      1.00000
    264      -1.4734      1.00000
    265       1.5425      0.00000
    266       1.8132      0.00000
    267       1.9436      0.00000

 spin component 1
 k-point     1 :       0.0000    0.0000    0.0000
  band No.  band energies     occupation 
    262      -1.5365      1.00000
    263      -1.5092      1.00000
    264      -1.4743      1.00000
    265       1.2875      0.00000
    266       1.6555      0.00000
    267       1.8615      0.00000
```

The potential at each atom's core, in eV, is compared with that at the same site of the crystal. The atoms marked as inner give the shift between the two zeros, and the others show how far the face's influence reaches.

| Atom | Height (Å) | In the slab | In the crystal | Shift | Inner |
| --- | --- | --- | --- | --- | --- |
| Br 8 | −7.21 | −70.712 | −68.079 | −2.633 |  |
| Br 9 | −7.19 | −70.169 | −67.744 | −2.425 |  |
| Br 7 | −7.14 | −71.532 | −68.401 | −3.131 |  |
| Br 10 | −6.95 | −70.862 | −68.358 | −2.503 |  |
| Br 11 | −6.83 | −71.097 | −68.226 | −2.871 |  |
| Eu 49 | −6.53 | −96.080 | −92.732 | −3.348 |  |
| Eu 50 | −6.33 | −95.847 | −92.719 | −3.128 |  |
| Zn 1 | −5.77 | −74.858 | −72.023 | −2.834 |  |
| Br 12 | −5.24 | −71.394 | −68.451 | −2.942 |  |
| Br 13 | −5.24 | −70.764 | −67.749 | −3.015 |  |
| Br 14 | −5.16 | −71.329 | −68.326 | −3.004 |  |
| Zn 2 | −5.04 | −75.275 | −72.188 | −3.087 |  |
| Ba 43 | −4.59 | −93.929 | −90.784 | −3.145 |  |
| Ba 44 | −4.42 | −93.883 | −90.757 | −3.126 |  |
| Br 15 | −4.03 | −71.574 | −68.552 | −3.022 |  |
| Br 16 | −3.83 | −71.605 | −68.436 | −3.169 |  |
| Br 17 | −3.77 | −71.226 | −68.072 | −3.154 |  |
| Br 18 | −3.60 | −71.207 | −68.142 | −3.065 |  |
| Br 19 | −1.78 | −71.570 | −68.401 | −3.170 | yes |
| Br 20 | −1.78 | −71.117 | −68.079 | −3.038 | yes |
| Br 21 | −1.74 | −70.814 | −67.744 | −3.070 | yes |
| Br 22 | −1.55 | −71.398 | −68.358 | −3.040 | yes |
| Br 23 | −1.53 | −71.193 | −68.226 | −2.967 | yes |
| Eu 51 | −1.49 | −95.883 | −92.732 | −3.151 | yes |
| Eu 52 | −1.12 | −95.882 | −92.719 | −3.164 | yes |
| Zn 3 | −0.46 | −75.132 | −72.023 | −3.108 | yes |
| Br 24 | −0.37 | −71.575 | −68.451 | −3.124 | yes |
| Br 25 | 0.14 | −70.986 | −67.749 | −3.238 | yes |
| Br 26 | 0.24 | −71.584 | −68.326 | −3.258 | yes |
| Zn 4 | 0.33 | −75.422 | −72.188 | −3.234 | yes |
| Ba 45 | 0.98 | −94.128 | −90.784 | −3.344 | yes |
| Ba 46 | 1.06 | −94.121 | −90.757 | −3.364 | yes |
| Br 27 | 1.26 | −71.868 | −68.552 | −3.316 | yes |
| Br 28 | 1.35 | −71.670 | −68.436 | −3.234 | yes |
| Br 29 | 1.48 | −71.422 | −68.072 | −3.350 | yes |
| Br 30 | 1.78 | −71.454 | −68.142 | −3.312 | yes |
| Br 31 | 3.48 | −71.733 | −68.401 | −3.333 |  |
| Br 32 | 3.53 | −71.759 | −68.079 | −3.679 |  |
| Br 33 | 3.56 | −71.437 | −67.744 | −3.693 |  |
| Br 35 | 3.79 | −71.971 | −68.226 | −3.745 |  |
| Br 34 | 3.80 | −72.076 | −68.358 | −3.718 |  |
| Eu 53 | 3.85 | −96.274 | −92.732 | −3.542 |  |
| Eu 54 | 4.29 | −96.197 | −92.719 | −3.478 |  |
| Zn 5 | 4.91 | −75.767 | −72.023 | −3.743 |  |
| Br 36 | 5.02 | −72.024 | −68.451 | −3.572 |  |
| Br 38 | 5.66 | −71.851 | −68.326 | −3.525 |  |
| Zn 6 | 5.67 | −75.279 | −72.188 | −3.091 |  |
| Br 37 | 5.84 | −71.594 | −67.749 | −3.846 |  |
| Ba 47 | 6.08 | −94.906 | −90.784 | −4.121 |  |
| Ba 48 | 6.20 | −94.853 | −90.757 | −4.096 |  |
| Br 40 | 6.54 | −71.279 | −68.436 | −2.844 |  |
| Br 39 | 6.72 | −71.401 | −68.552 | −2.849 |  |
| Br 41 | 6.86 | −71.317 | −68.072 | −3.245 |  |
| Br 42 | 7.15 | −72.004 | −68.142 | −3.862 |  |

The 18 inner atoms' mean shift is −3.193 eV, with a scatter of 0.057 about a slope that, if it went on, would drop 0.57 eV from the middle to a side.

No band edges are taken from this face, since its two sides differ, and its middle holds a field of about 0.08 V/Å, in a slab 14 Å thick. Its own highest filled level lies 5.71 and 4.69 eV under the vacuum below and above.

### The (1 0 −1) face

The slab has 54 atoms in 3 repeats of the crystal, and as cut is 15.3 Å thick. No thicker one was run in DFT.

This is VASP's electrostatic energy of an electron, averaged over planes, on the slab's own zero. Each pair is a height above the slab's middle in Å and the energy in eV.

```
−15.06 3.647; −14.56 3.647; −14.06 3.647; −13.56 3.647; −13.06 3.647; −12.56 3.647; −12.06 3.647; −11.56 3.647; −11.06 3.647; −10.56 3.646; −10.06 3.641; −9.56 3.615; −9.06 3.495; −8.56 2.914; −8.06 0.920; −7.56 −2.023; −7.06 −5.199; −6.56 −6.057; −6.06 −3.361; −5.56 −0.774; −5.06 −2.768; −4.56 −6.202; −4.06 −5.969; −3.56 −2.790; −3.06 −0.072; −2.56 −0.812; −2.06 −3.458; −1.56 −5.736; −1.06 −5.295; −0.56 −2.317; −0.06 −0.596; 0.44 −3.286; 0.94 −6.534; 1.44 −5.333; 1.94 −2.075; 2.44 −0.137; 2.94 −1.196; 3.44 −4.030; 3.94 −6.655; 4.44 −5.444; 4.94 −1.828; 5.44 −1.026; 5.94 −4.631; 6.44 −7.100; 6.94 −4.220; 7.44 −0.341; 7.94 1.675; 8.44 2.787; 8.94 3.482; 9.44 3.618; 9.94 3.645; 10.44 3.651; 10.94 3.652; 11.44 3.652; 11.94 3.652; 12.44 3.653; 12.94 3.653; 13.44 3.653; 13.94 3.653; 14.44 3.653; 14.94 3.653
```

The vacuum level, read 1.5 Å from the cell's edge, is 3.647 eV below the slab and 3.653 above it. It changes by 0.000 eV over the next 0.7 Å inward.

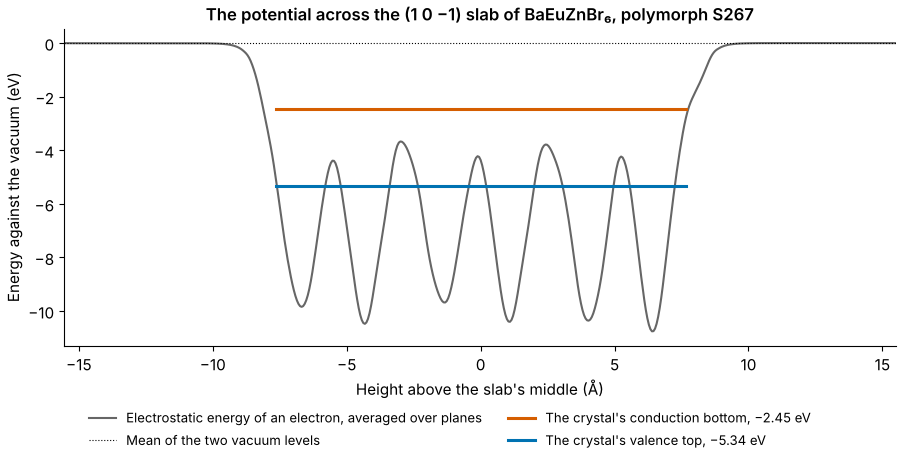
The potential across the (1 0 −1) slab in r²SCAN+rVV10+U, with the crystal's band edges placed on it.

VASP printed the potential at each atom's core, and the levels at the k-points of the slab's highest filled one and its lowest empty one:

```
 average (electrostatic) potential at core
       1 -75.4568       2 -75.2844       3 -75.4499       4 -75.2856       5 -75.5282
       6 -75.3317       7 -71.1845       8 -70.2848       9 -71.1498      10 -71.2039
      11 -71.8130      12 -71.9125      13 -71.6634      14 -71.3306      15 -71.6775
      16 -71.5397      17 -71.7552      18 -71.7765      19 -71.5641      20 -71.1069
      21 -71.3975      22 -71.3957      23 -71.7188      24 -71.8358      25 -71.6157
      26 -71.1371      27 -71.4508      28 -71.4893      29 -71.6392      30 -71.6911
      31 -71.7371      32 -71.3948      33 -71.6535      34 -71.6817      35 -71.8094
      36 -71.9685      37 -71.6640      38 -70.7119      39 -71.2040      40 -71.5239
      41 -71.5511      42 -71.3917      43 -94.3314      44 -94.1012      45 -94.1168
      46 -94.1981      47 -94.3267      48 -94.5763      49 -96.5748      50 -96.2418
      51 -96.0932      52 -96.1318      53 -96.1151      54 -96.4789

 spin component 1
 k-point     3 :       0.0000    0.5000    0.0000
  band No.  band energies     occupation 
    262      -1.7846      1.00000
    263      -1.7762      1.00000
    264      -1.7574      1.00000
    265       1.3911      0.00000
    266       1.4611      0.00000
    267       1.5794      0.00000

 spin component 1
 k-point     1 :       0.0000    0.0000    0.0000
  band No.  band energies     occupation 
    262      -1.7851      1.00000
    263      -1.7766      1.00000
    264      -1.7580      1.00000
    265       1.1856      0.00000
    266       1.4150      0.00000
    267       1.6667      0.00000
```

The potential at each atom's core, in eV, is compared with that at the same site of the crystal. The atoms marked as inner give the shift between the two zeros, and the others show how far the face's influence reaches.

| Atom | Height (Å) | In the slab | In the crystal | Shift | Inner |
| --- | --- | --- | --- | --- | --- |
| Br 7 | −7.76 | −71.184 | −68.326 | −2.859 |  |
| Br 8 | −7.45 | −70.285 | −67.749 | −2.536 |  |
| Br 9 | −6.99 | −71.150 | −68.079 | −3.070 |  |
| Ba 43 | −6.87 | −94.331 | −90.757 | −3.574 |  |
| Br 10 | −6.82 | −71.204 | −68.226 | −2.978 |  |
| Br 11 | −6.55 | −71.813 | −68.401 | −3.412 |  |
| Eu 49 | −6.43 | −96.575 | −92.719 | −3.856 |  |
| Br 12 | −6.29 | −71.912 | −68.552 | −3.360 |  |
| Zn 1 | −6.17 | −75.457 | −72.188 | −3.269 |  |
| Zn 2 | −4.80 | −75.284 | −72.023 | −3.261 |  |
| Br 13 | −4.65 | −71.663 | −68.358 | −3.305 |  |
| Ba 44 | −4.62 | −94.101 | −90.784 | −3.317 |  |
| Br 14 | −4.53 | −71.331 | −67.744 | −3.587 |  |
| Br 15 | −4.20 | −71.677 | −68.072 | −3.606 |  |
| Br 16 | −4.02 | −71.540 | −68.142 | −3.398 |  |
| Eu 50 | −4.01 | −96.242 | −92.732 | −3.510 |  |
| Br 17 | −3.91 | −71.755 | −68.436 | −3.320 |  |
| Br 18 | −3.10 | −71.776 | −68.451 | −3.325 | yes |
| Br 19 | −2.28 | −71.564 | −68.326 | −3.239 | yes |
| Br 20 | −1.88 | −71.107 | −67.749 | −3.358 | yes |
| Ba 45 | −1.72 | −94.117 | −90.757 | −3.360 | yes |
| Br 21 | −1.56 | −71.397 | −68.079 | −3.318 | yes |
| Br 22 | −1.39 | −71.396 | −68.226 | −3.170 | yes |
| Eu 51 | −1.25 | −96.093 | −92.719 | −3.375 | yes |
| Br 23 | −0.97 | −71.719 | −68.401 | −3.318 | yes |
| Br 24 | −0.83 | −71.836 | −68.552 | −3.284 | yes |
| Zn 3 | −0.61 | −75.450 | −72.188 | −3.262 | yes |
| Zn 4 | 0.63 | −75.286 | −72.023 | −3.262 | yes |
| Br 25 | 0.67 | −71.616 | −68.358 | −3.257 | yes |
| Br 26 | 0.82 | −71.137 | −67.744 | −3.393 | yes |
| Ba 46 | 0.96 | −94.198 | −90.784 | −3.414 | yes |
| Br 27 | 1.14 | −71.451 | −68.072 | −3.379 | yes |
| Br 28 | 1.28 | −71.489 | −68.142 | −3.347 | yes |
| Eu 52 | 1.42 | −96.132 | −92.732 | −3.400 | yes |
| Br 29 | 1.54 | −71.639 | −68.436 | −3.204 | yes |
| Br 30 | 2.28 | −71.691 | −68.451 | −3.240 | yes |
| Br 31 | 3.10 | −71.737 | −68.326 | −3.412 | yes |
| Br 32 | 3.47 | −71.395 | −67.749 | −3.646 |  |
| Ba 47 | 3.75 | −94.327 | −90.757 | −3.570 |  |
| Br 33 | 3.84 | −71.653 | −68.079 | −3.574 |  |
| Br 34 | 4.15 | −71.682 | −68.226 | −3.456 |  |
| Br 35 | 4.25 | −71.809 | −68.401 | −3.409 |  |
| Eu 53 | 4.28 | −96.115 | −92.719 | −3.397 |  |
| Br 36 | 4.33 | −71.969 | −68.552 | −3.416 |  |
| Zn 5 | 4.73 | −75.528 | −72.188 | −3.340 |  |
| Br 37 | 6.11 | −71.664 | −68.358 | −3.306 |  |
| Ba 48 | 6.17 | −94.576 | −90.784 | −3.792 |  |
| Zn 6 | 6.25 | −75.332 | −72.023 | −3.308 |  |
| Eu 54 | 6.34 | −96.479 | −92.732 | −3.747 |  |
| Br 39 | 6.43 | −71.204 | −68.072 | −3.132 |  |
| Br 38 | 6.57 | −70.712 | −67.744 | −2.968 |  |
| Br 40 | 6.78 | −71.524 | −68.142 | −3.382 |  |
| Br 41 | 6.88 | −71.551 | −68.436 | −3.116 |  |
| Br 42 | 7.81 | −71.392 | −68.451 | −2.940 |  |

The 20 inner atoms' mean shift is −3.316 eV, with a scatter of 0.069 about a slope that, if it went on, would drop 0.06 eV from the middle to a side.

So the crystal's valence top lies at 1.626 + (−3.316) = −1.690 eV on the slab's zero. The ionisation energy is 3.650 − (−1.690) = 5.340 eV, as the mean of 5.34 below and 5.34 above. The electron affinity is that less the gap, 5.340 − 2.887 = 2.453 eV.

At each point of the relaxation the driver returned the mean vacuum level and the held cores' mean potential, in eV.

| Point | Vacuum | Cores | Difference |
| --- | --- | --- | --- |
| 1 | 3.637 | −76.625 | 80.262 |
| 2 | 3.650 | −76.642 | 80.292 |

For both energies the error in eV is 0.069 for the inner cores' scatter, 0.063 for the field inside, 0.030 for the last step of the relaxation and 0.005 for the mesh, which combine as √(0.069² + 0.063² + 0.030² + 0.005²) = 0.098, with the mesh's taken from (001). The slab's highest filled level lies 0.07 eV below the crystal's valence top. Within the atoms' spheres it is 97% Eu f and 2% Br p, with under 1% on the 33% of the atoms that lie within 2.5 Å of the outermost. The slab's lowest empty level lies 0.01 eV below the crystal's conduction bottom. Within the atoms' spheres it is 40% Zn s, 24% Br s and 19% Br p, with 40% on the 33% of the atoms that lie within 2.5 Å of the outermost.

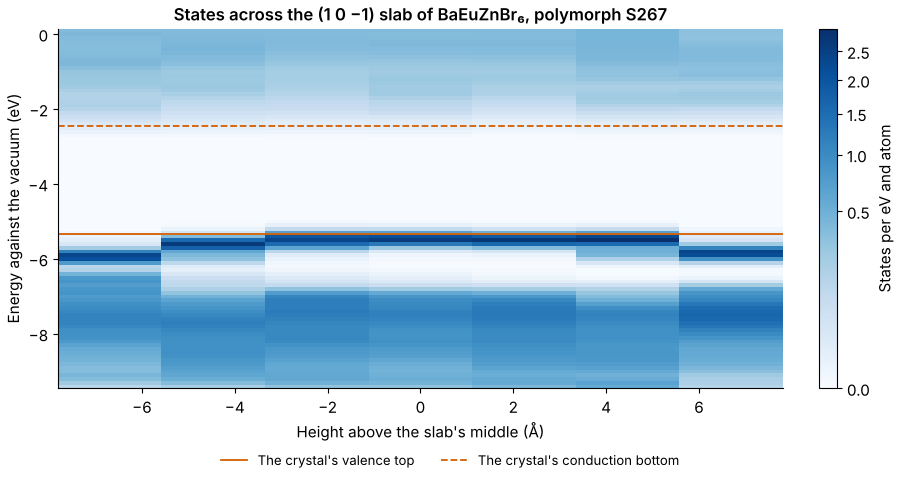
The density of states in slices across the (1 0 −1) slab in r²SCAN+rVV10+U, counting only what lies within the atoms' spheres, with each atom shared between its two nearest slices. It comes from a 3×2×1 mesh with each level broadened by a Gaussian of 0.1 eV, so edges are blurred and a wide band can show false dips. The colour scale is stretched at its low end, so that faint states show.

These are the states per eV and atom near the edges, by slices of height in Å. Energies are in eV from the crystal's valence top.

| Energy | −7.8 to −5.6 | −5.6 to −3.3 | −3.3 to −1.1 | −1.1 to 1.1 | 1.1 to 3.3 | 3.3 to 5.6 | 5.6 to 7.8 |
| --- | --- | --- | --- | --- | --- | --- | --- |
| −2.47 | 1.056 | 1.157 | 1.049 | 0.979 | 1.131 | 0.948 | 1.307 |
| −2.27 | 1.136 | 1.146 | 1.158 | 1.127 | 1.265 | 1.091 | 1.602 |
| −2.07 | 1.068 | 0.957 | 1.265 | 1.159 | 1.290 | 1.097 | 1.595 |
| −1.87 | 0.934 | 0.780 | 1.211 | 1.015 | 1.211 | 0.709 | 1.306 |
| −1.67 | 0.765 | 0.481 | 1.093 | 0.851 | 0.807 | 0.383 | 0.955 |
| −1.47 | 0.836 | 0.182 | 0.324 | 0.245 | 0.220 | 0.164 | 0.586 |
| −1.27 | 0.866 | 0.105 | 0.045 | 0.022 | 0.011 | 0.010 | 0.042 |
| −1.07 | 0.470 | 0.028 | 0.007 | 0.002 | 0.000 | 0.000 | 0.000 |
| −0.87 | 0.137 | 0.018 | 0.000 | 0.000 | 0.000 | 0.002 | 0.010 |
| −0.67 | 2.120 | 0.327 | 0.003 | 0.000 | 0.001 | 0.178 | 0.895 |
| −0.47 | 1.139 | 0.598 | 0.135 | 0.022 | 0.034 | 0.495 | 2.364 |
| −0.27 | 0.029 | 2.633 | 1.567 | 1.299 | 1.601 | 1.529 | 0.243 |
| −0.07 | 0.003 | 0.383 | 1.948 | 2.122 | 1.858 | 2.303 | 0.017 |
| 0.13 | 0.000 | 0.002 | 0.106 | 0.099 | 0.057 | 0.091 | 0.001 |
| 0.33 | 0.000 | 0.000 | 0.000 | 0.000 | 0.000 | 0.000 | 0.000 |
| 0.53 | 0.000 | 0.000 | 0.000 | 0.000 | 0.000 | 0.000 | 0.000 |
| 0.73 | 0.000 | 0.000 | 0.000 | 0.000 | 0.000 | 0.000 | 0.000 |
| 0.93 | 0.000 | 0.000 | 0.000 | 0.000 | 0.000 | 0.000 | 0.000 |
| 1.53 | 0.000 | 0.000 | 0.000 | 0.000 | 0.000 | 0.000 | 0.000 |
| 1.73 | 0.000 | 0.000 | 0.000 | 0.000 | 0.000 | 0.000 | 0.000 |
| 1.93 | 0.000 | 0.000 | 0.000 | 0.000 | 0.000 | 0.000 | 0.000 |
| 2.13 | 0.000 | 0.000 | 0.000 | 0.000 | 0.000 | 0.000 | 0.000 |
| 2.33 | 0.000 | 0.000 | 0.000 | 0.000 | 0.000 | 0.000 | 0.000 |
| 2.53 | 0.000 | 0.000 | 0.000 | 0.000 | 0.000 | 0.000 | 0.000 |
| 2.73 | 0.003 | 0.002 | 0.002 | 0.002 | 0.001 | 0.001 | 0.001 |
| 2.93 | 0.023 | 0.014 | 0.010 | 0.012 | 0.007 | 0.009 | 0.008 |
| 3.13 | 0.070 | 0.039 | 0.028 | 0.034 | 0.021 | 0.041 | 0.035 |
| 3.33 | 0.147 | 0.080 | 0.081 | 0.105 | 0.060 | 0.113 | 0.107 |
| 3.53 | 0.172 | 0.118 | 0.101 | 0.137 | 0.098 | 0.219 | 0.218 |
| 3.73 | 0.161 | 0.203 | 0.151 | 0.238 | 0.175 | 0.240 | 0.260 |
| 3.93 | 0.251 | 0.267 | 0.191 | 0.245 | 0.192 | 0.188 | 0.196 |
| 4.13 | 0.271 | 0.257 | 0.219 | 0.273 | 0.256 | 0.291 | 0.300 |
| 4.33 | 0.291 | 0.254 | 0.216 | 0.244 | 0.244 | 0.315 | 0.346 |
| 4.53 | 0.412 | 0.347 | 0.278 | 0.273 | 0.279 | 0.369 | 0.353 |
| 4.73 | 0.391 | 0.391 | 0.331 | 0.333 | 0.345 | 0.419 | 0.396 |
| 4.93 | 0.361 | 0.436 | 0.372 | 0.384 | 0.386 | 0.427 | 0.393 |
| 5.13 | 0.365 | 0.415 | 0.392 | 0.402 | 0.401 | 0.450 | 0.345 |
| 5.33 | 0.409 | 0.393 | 0.387 | 0.380 | 0.383 | 0.450 | 0.328 |

### The (001) face

The slab has 36 atoms in 2 repeats of the crystal, and as cut is 19.1 Å thick. No thicker one was run in DFT.

This is VASP's electrostatic energy of an electron, averaged over planes, on the slab's own zero. Each pair is a height above the slab's middle in Å and the energy in eV.

```
−16.93 5.501; −16.43 5.501; −15.93 5.501; −15.43 5.501; −14.93 5.501; −14.43 5.501; −13.93 5.501; −13.43 5.501; −12.93 5.501; −12.43 5.500; −11.93 5.499; −11.43 5.492; −10.93 5.455; −10.43 5.267; −9.93 4.329; −9.43 −0.405; −8.93 −6.470; −8.43 −6.444; −7.93 −1.624; −7.43 −2.585; −6.93 −3.963; −6.43 −2.450; −5.93 −1.995; −5.43 −3.510; −4.93 −3.569; −4.43 −1.327; −3.93 0.282; −3.43 −2.267; −2.93 −3.519; −2.43 −3.903; −1.93 −6.412; −1.43 −6.669; −0.93 −2.314; −0.43 1.078; 0.07 1.819; 0.57 −0.038; 1.07 −5.904; 1.57 −7.330; 2.07 −4.005; 2.57 −1.672; 3.07 −4.431; 3.57 −4.785; 4.07 −2.238; 4.57 −3.378; 5.07 −6.481; 5.57 −5.002; 6.07 −0.947; 6.57 −1.457; 7.07 −4.189; 7.57 −4.455; 8.07 −5.221; 8.57 −8.626; 9.07 −7.354; 9.57 −1.436; 10.07 2.437; 10.57 3.245; 11.07 3.411; 11.57 3.444; 12.07 3.451; 12.57 3.452; 13.07 3.452; 13.57 3.452; 14.07 3.451; 14.57 3.451; 15.07 3.451; 15.57 3.451; 16.07 3.451; 16.57 3.451; 17.07 3.451
```

The vacuum level, read 1.5 Å from the cell's edge, is 5.501 eV below the slab and 3.451 above it. It changes by 0.000 eV over the next 0.7 Å inward.

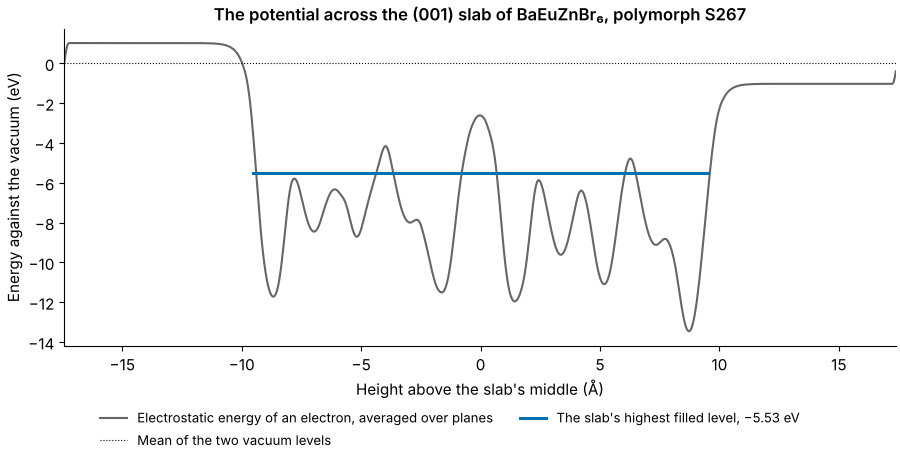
The potential across the (001) slab in r²SCAN+rVV10+U, with the slab's own highest filled level. The step at the cell's edge is the dipole correction.

VASP printed the potential at each atom's core, and the levels at the k-points of the slab's highest filled one and its lowest empty one:

```
 average (electrostatic) potential at core
       1 -74.5311       2 -75.2712       3 -75.3232       4 -76.6122       5 -70.7604
       6 -70.6377       7 -70.3896       8 -69.2310       9 -70.2318      10 -70.5820
      11 -70.5799      12 -70.6921      13 -71.3500      14 -71.4590      15 -71.4291
      16 -71.5239      17 -71.7574      18 -71.6167      19 -71.5657      20 -71.6942
      21 -71.3400      22 -71.4282      23 -72.0148      24 -71.8154      25 -72.4786
      26 -72.6815      27 -71.1052      28 -72.8353      29 -92.9648      30 -93.0122
      31 -94.4696      32 -94.3864      33 -95.3886      34 -95.5995      35 -96.4464
      36 -96.4252

 spin component 1
 k-point     2 :       0.3333    0.0000    0.0000
  band No.  band energies     occupation 
    174      -1.0921      1.00000
    175      -1.0826      1.00000
    176      -1.0505      1.00000
    177       0.7864      0.00000
    178       1.4046      0.00000
    179       1.7807      0.00000

 spin component 1
 k-point     1 :       0.0000    0.0000    0.0000
  band No.  band energies     occupation 
    174      -1.0892      1.00000
    175      -1.0800      1.00000
    176      -1.0525      1.00000
    177       0.5014      0.00000
    178       1.2515      0.00000
    179       1.5578      0.00000
```

The potential at each atom's core, in eV, is compared with that at the same site of the crystal. The atoms marked as inner give the shift between the two zeros, and the others show how far the face's influence reaches.

| Atom | Height (Å) | In the slab | In the crystal | Shift | Inner |
| --- | --- | --- | --- | --- | --- |
| Br 6 | −8.90 | −70.638 | −68.226 | −2.412 |  |
| Br 5 | −8.85 | −70.760 | −68.358 | −2.402 |  |
| Br 7 | −8.79 | −70.390 | −68.142 | −2.248 |  |
| Br 8 | −8.61 | −69.231 | −68.326 | −0.905 |  |
| Zn 1 | −8.55 | −74.531 | −72.023 | −2.508 |  |
| Ba 29 | −7.00 | −92.965 | −90.784 | −2.181 |  |
| Ba 30 | −6.97 | −93.012 | −90.757 | −2.255 |  |
| Br 10 | −5.68 | −70.582 | −67.749 | −2.833 |  |
| Br 9 | −5.37 | −70.232 | −67.744 | −2.488 |  |
| Br 11 | −4.82 | −70.580 | −68.079 | −2.500 |  |
| Br 12 | −4.76 | −70.692 | −68.072 | −2.620 |  |
| Eu 33 | −3.08 | −95.389 | −92.719 | −2.670 | yes |
| Eu 34 | −3.06 | −95.600 | −92.732 | −2.867 | yes |
| Br 13 | −1.87 | −71.350 | −68.401 | −2.949 | yes |
| Br 14 | −1.70 | −71.459 | −68.436 | −3.023 | yes |
| Br 15 | −1.68 | −71.429 | −68.451 | −2.978 | yes |
| Br 16 | −1.33 | −71.524 | −68.552 | −2.972 | yes |
| Zn 2 | −0.76 | −75.271 | −72.188 | −3.083 | yes |
| Zn 3 | 0.76 | −75.323 | −72.023 | −3.300 | yes |
| Br 17 | 1.39 | −71.757 | −68.358 | −3.399 | yes |
| Br 18 | 1.44 | −71.617 | −68.226 | −3.391 | yes |
| Br 19 | 1.51 | −71.566 | −68.142 | −3.424 | yes |
| Br 20 | 1.64 | −71.694 | −68.326 | −3.369 | yes |
| Ba 31 | 3.35 | −94.470 | −90.784 | −3.685 | yes |
| Ba 32 | 3.36 | −94.386 | −90.757 | −3.629 | yes |
| Br 21 | 4.96 | −71.340 | −67.744 | −3.596 |  |
| Br 22 | 5.04 | −71.428 | −67.749 | −3.680 |  |
| Br 23 | 5.34 | −72.015 | −68.079 | −3.935 |  |
| Br 24 | 5.46 | −71.815 | −68.072 | −3.744 |  |
| Eu 35 | 7.21 | −96.446 | −92.719 | −3.728 |  |
| Eu 36 | 7.26 | −96.425 | −92.732 | −3.693 |  |
| Br 25 | 8.46 | −72.479 | −68.401 | −4.078 |  |
| Br 26 | 8.71 | −72.681 | −68.436 | −4.246 |  |
| Zn 4 | 8.71 | −76.612 | −72.188 | −4.424 |  |
| Br 27 | 8.94 | −71.105 | −68.451 | −2.654 |  |
| Br 28 | 9.10 | −72.835 | −68.552 | −4.283 |  |

The 14 inner atoms' mean shift is −3.196 eV, with a scatter of 0.046 about a slope that, if it went on, would drop 1.30 eV from the middle to a side.

No band edges are taken from this face, since its two sides differ, and its middle holds a field of about 0.1 V/Å, in a slab 19 Å thick. Its own highest filled level lies 6.55 and 4.50 eV under the vacuum below and above.

### The hybrid's correction

A semilocal functional usually puts a crystal's filled levels too high and its gap too narrow. The effect of the hybrid HSE06 is found on a thin slab of 18 atoms cut on (010) and relaxed in PET-OMat, and on the crystal. Each is run in both functionals at one geometry, cutoff (500 eV) and mesh, so that those errors cancel. The slab gives the move of the valence top against the vacuum, and the crystal the change of the gap. The hybrid has no U.

The thin slab in r²SCAN+rVV10+U, with its cycles, its levels at the two edges and its planar average:

```
       N       E                     dE             d eps       ncg     rms          rms(c)
DAV:   1    -0.337478334674E+03   -0.33748E+03   -0.73816E+00  3255   0.233E+01    0.199E+01
DAV:   2    -0.337368680272E+03    0.10965E+00   -0.16276E+00  3165   0.766E+00    0.143E+01
DAV:   3    -0.337188140025E+03    0.18054E+00   -0.13785E+00  2790   0.113E+01    0.110E+01
DAV:   4    -0.337201550013E+03   -0.13410E-01   -0.21836E-01  3390   0.246E+00    0.115E+01
DAV:   5    -0.337207315218E+03   -0.57652E-02   -0.36624E-02  3420   0.758E-01    0.166E+01
DAV:   6    -0.337182949698E+03    0.24366E-01   -0.14164E-01  2820   0.353E+00    0.893E+00
DAV:   7    -0.337167739910E+03    0.15210E-01   -0.47776E-02  3000   0.122E+00    0.657E+00
DAV:   8    -0.337168177929E+03   -0.43802E-03   -0.23007E-02  3390   0.569E-01    0.455E+00
DAV:   9    -0.337167931063E+03    0.24687E-03   -0.56800E-03  3420   0.435E-01    0.247E+00
DAV:  10    -0.337170604695E+03   -0.26736E-02   -0.65213E-03  2805   0.552E-01    0.201E+00
DAV:  11    -0.337171873362E+03   -0.12687E-02   -0.20983E-03  3135   0.247E-01    0.127E+00
DAV:  12    -0.337173071786E+03   -0.11984E-02   -0.12925E-03  2970   0.186E-01    0.404E-01
DAV:  13    -0.337174217727E+03   -0.11459E-02   -0.10825E-03  2865   0.188E-01    0.279E-01
DAV:  14    -0.337174829622E+03   -0.61190E-03   -0.62984E-04  3060   0.889E-02    0.468E-01
DAV:  15    -0.337175164067E+03   -0.33444E-03   -0.24020E-04  3180   0.574E-02    0.435E-01
DAV:  16    -0.337175470633E+03   -0.30657E-03   -0.15556E-04  3060   0.565E-02    0.241E-01
DAV:  17    -0.337175991880E+03   -0.52125E-03   -0.23115E-04  2445   0.600E-02    0.859E-02
DAV:  18    -0.337176191669E+03   -0.19979E-03   -0.12209E-04  3300   0.418E-02    0.412E-02
DAV:  19    -0.337176416135E+03   -0.22447E-03   -0.80100E-05  2535   0.350E-02    0.108E-01
DAV:  20    -0.337176574533E+03   -0.15840E-03   -0.80419E-05  2835   0.342E-02    0.577E-02
DAV:  21    -0.337176657995E+03   -0.83462E-04   -0.45774E-05  2805   0.241E-02    0.361E-02
DAV:  22    -0.337176700048E+03   -0.42053E-04   -0.14824E-05  2295   0.167E-02    0.167E-02
DAV:  23    -0.337176761241E+03   -0.61193E-04   -0.15973E-05  2325   0.154E-02    0.494E-03
DAV:  24    -0.337176802146E+03   -0.40905E-04   -0.98093E-06  2325   0.140E-02    0.397E-03
DAV:  25    -0.337176836595E+03   -0.34448E-04   -0.89112E-06  2055   0.125E-02    0.592E-03
DAV:  26    -0.337176856571E+03   -0.19977E-04   -0.73047E-06  2220   0.137E-02    0.154E-02
DAV:  27    -0.337176865988E+03   -0.94166E-05   -0.28829E-06  1890   0.111E-02    0.929E-03
DAV:  28    -0.337176876427E+03   -0.10439E-04   -0.25451E-06  1755   0.100E-02    0.250E-03
DAV:  29    -0.337176883791E+03   -0.73635E-05   -0.15135E-06  1995   0.101E-02    0.212E-03
DAV:  30    -0.337176897441E+03   -0.13650E-04   -0.16344E-06  1755   0.793E-03    0.478E-03
DAV:  31    -0.337176907436E+03   -0.99952E-05   -0.14309E-06  1935   0.863E-03    0.414E-03
DAV:  32    -0.337176913684E+03   -0.62479E-05   -0.11561E-06  1935   0.743E-03    0.180E-03
DAV:  33    -0.337176917834E+03   -0.41501E-05   -0.86898E-07  1905   0.672E-03
   1 F= -.33717692E+03 E0= -.33717692E+03  d E =-.565821E-33  mag=    14.0000

 spin component 1
 k-point     3 :       0.0000    0.5000    0.0000
  band No.  band energies     occupation 
     86      -3.3975      1.00000
     87      -3.3784      1.00000
     88      -3.3444      1.00000
     89      -0.0400      0.00000
     90       0.1688      0.00000
     91       0.4224      0.00000

 spin component 1
 k-point     1 :       0.0000    0.0000    0.0000
  band No.  band energies     occupation 
     86      -3.3971      1.00000
     87      -3.3787      1.00000
     88      -3.3453      1.00000
     89      -0.3240      0.00000
     90       0.1583      0.00000
     91       0.2451      0.00000

−10.85 2.817; −10.35 2.817; −9.85 2.817; −9.35 2.817; −8.85 2.817; −8.35 2.817; −7.85 2.817; −7.35 2.817; −6.85 2.817; −6.35 2.817; −5.85 2.816; −5.35 2.806; −4.85 2.759; −4.35 2.519; −3.85 1.285; −3.35 −1.560; −2.85 −3.427; −2.35 −3.199; −1.85 −4.649; −1.35 −6.835; −0.85 −6.664; −0.35 −5.207; 0.15 −4.878; 0.65 −4.238; 1.15 −5.052; 1.65 −6.680; 2.15 −7.013; 2.65 −5.073; 3.15 −4.275; 3.65 −2.583; 4.15 −0.384; 4.65 1.679; 5.15 2.098; 5.65 2.185; 6.15 2.203; 6.65 2.207; 7.15 2.208; 7.65 2.208; 8.15 2.208; 8.65 2.208; 9.15 2.208; 9.65 2.208; 10.15 2.208; 10.65 2.208
```

The crystal in r²SCAN+rVV10+U:

```
       N       E                     dE             d eps       ncg     rms          rms(c)
DAV:   1    -0.340222247764E+03   -0.34022E+03   -0.52283E+00  6465   0.233E+01    0.176E+01
DAV:   2    -0.340203620154E+03    0.18628E-01   -0.13380E+00  6225   0.771E+00    0.130E+01
DAV:   3    -0.340108724601E+03    0.94896E-01   -0.75282E-01  5745   0.107E+01    0.833E+00
DAV:   4    -0.340114167651E+03   -0.54431E-02   -0.16346E-01  6150   0.445E+00    0.547E+00
DAV:   5    -0.340095052570E+03    0.19115E-01   -0.71840E-02  6930   0.176E+00    0.409E+00
DAV:   6    -0.340100998195E+03   -0.59456E-02   -0.41582E-02  6105   0.962E-01    0.724E-01
DAV:   7    -0.340100253427E+03    0.74477E-03   -0.10745E-02  7410   0.412E-01    0.708E-01
DAV:   8    -0.340099098222E+03    0.11552E-02   -0.10091E-02  6255   0.104E+00    0.250E-01
DAV:   9    -0.340099357356E+03   -0.25913E-03   -0.46607E-03  6885   0.218E-01    0.148E-01
DAV:  10    -0.340099489655E+03   -0.13230E-03   -0.17536E-03  7665   0.109E-01    0.183E-01
DAV:  11    -0.340099479279E+03    0.10376E-04   -0.91560E-04  7005   0.116E-01    0.340E-02
DAV:  12    -0.340099494499E+03   -0.15220E-04   -0.45080E-04  7500   0.596E-02    0.506E-02
DAV:  13    -0.340099512856E+03   -0.18357E-04   -0.24918E-04  6960   0.398E-02    0.220E-02
DAV:  14    -0.340099519097E+03   -0.62406E-05   -0.12091E-04  5010   0.236E-02    0.212E-02
DAV:  15    -0.340099524689E+03   -0.55927E-05   -0.76363E-05  3585   0.183E-02    0.818E-03
DAV:  16    -0.340099527834E+03   -0.31444E-05   -0.44398E-05  3315   0.170E-02
   1 F= -.34009953E+03 E0= -.34009953E+03  d E =-.146143E-32  mag=    14.0000

 spin component 1
 k-point     6 :       0.5000    0.0000    0.5000
  band No.  band energies     occupation 
     86       1.6043      1.00000
     87       1.6329      1.00000
     88       1.6477      1.00000
     89       5.1798      0.00000
     90       5.3699      0.00000
     91       5.6376      0.00000

 spin component 1
 k-point     1 :       0.0000    0.0000    0.0000
  band No.  band energies     occupation 
     86       1.6082      1.00000
     87       1.6278      1.00000
     88       1.6460      1.00000
     89       4.5140      0.00000
     90       5.1913      0.00000
     91       5.5640      0.00000
```

The thin slab in HSE06, with its cycles, its levels at the two edges and its planar average:

```
       N       E                     dE             d eps       ncg     rms          rms(c)
DAV:   1    -0.114286294644E+03   -0.11429E+03   -0.61777E+00  3015   0.267E+01    0.728E+00
DAV:   2    -0.114300811748E+03   -0.14517E-01   -0.93514E-01  3405   0.660E+00    0.919E+00
DAV:   3    -0.114404332956E+03   -0.10352E+00   -0.14354E-01  3015   0.357E+00    0.119E+01
DAV:   4    -0.114289435517E+03    0.11490E+00   -0.14703E-01  3015   0.373E+00    0.813E+00
DAV:   5    -0.114238708188E+03    0.50727E-01   -0.44419E-01  2955   0.551E+00    0.612E-01
DAV:   6    -0.114247783790E+03   -0.90756E-02   -0.55861E-02  3480   0.110E+00    0.915E-01
DAV:   7    -0.114247421836E+03    0.36195E-03   -0.13664E-02  3315   0.704E-01    0.564E-01
DAV:   8    -0.114247891373E+03   -0.46954E-03   -0.50677E-03  3570   0.326E-01    0.259E-01
DAV:   9    -0.114248086770E+03   -0.19540E-03   -0.21815E-03  3525   0.214E-01    0.110E-01
DAV:  10    -0.114248293502E+03   -0.20673E-03   -0.96945E-04  3480   0.861E-02    0.168E-01
DAV:  11    -0.114248400119E+03   -0.10662E-03   -0.53924E-04  3690   0.638E-02    0.747E-02
DAV:  12    -0.114248477877E+03   -0.77758E-04   -0.29126E-04  3480   0.484E-02    0.223E-02
DAV:  13    -0.114248524350E+03   -0.46473E-04   -0.15478E-04  3495   0.290E-02    0.412E-02
DAV:  14    -0.114248548547E+03   -0.24197E-04   -0.98085E-05  3180   0.205E-02    0.278E-02
DAV:  15    -0.114248581048E+03   -0.32501E-04   -0.61708E-05  2700   0.235E-02    0.873E-03
DAV:  16    -0.114248596384E+03   -0.15336E-04   -0.29648E-05  2520   0.120E-02    0.702E-03
DAV:  17    -0.114248616065E+03   -0.19681E-04   -0.17847E-05  2130   0.963E-03    0.675E-03
DAV:  18    -0.114248633298E+03   -0.17233E-04   -0.10880E-05  2370   0.723E-03    0.262E-03
DAV:  19    -0.114248643157E+03   -0.98592E-05   -0.65807E-06  2475   0.693E-03    0.266E-03
DAV:  20    -0.114248652139E+03   -0.89814E-05   -0.39647E-06  2190   0.596E-03    0.253E-03
DAV:  21    -0.114248660910E+03   -0.87719E-05   -0.28871E-06  2370   0.507E-03    0.131E-03
DAV:  22    -0.114248665881E+03   -0.49701E-05   -0.16643E-06  2325   0.434E-03    0.690E-04
DAV:  23    -0.114248669480E+03   -0.35999E-05   -0.10145E-06  2175   0.367E-03    0.702E-04
DAV:  24    -0.114248672043E+03   -0.25623E-05   -0.59954E-07  2025   0.353E-03    0.557E-04
DAV:  25    -0.114248675187E+03   -0.31443E-05   -0.47482E-07  1980   0.335E-03    0.401E-04
DAV:  26    -0.114248677405E+03   -0.22181E-05   -0.35694E-07  2070   0.317E-03    0.692E-04
DAV:  27    -0.114248679308E+03   -0.19025E-05   -0.29932E-07  1935   0.290E-03    0.332E-04
DAV:  28    -0.114248680210E+03   -0.90210E-06   -0.20122E-07  1965   0.289E-03
   1 F= -.11424868E+03 E0= -.11424868E+03  d E =-.780880E-11  mag=    14.0000

 spin component 1
 k-point     3 :       0.0000    0.5000    0.0000
  band No.  band energies     occupation 
     86      -3.2304      1.00000
     87      -3.2133      1.00000
     88      -3.1785      1.00000
     89       0.2138      0.00000
     90       0.3966      0.00000
     91       0.4438      0.00000

 spin component 1
 k-point     1 :       0.0000    0.0000    0.0000
  band No.  band energies     occupation 
     86      -3.2302      1.00000
     87      -3.2140      1.00000
     88      -3.1792      1.00000
     89      -0.1878      0.00000
     90       0.4087      0.00000
     91       0.4407      0.00000

−10.85 2.831; −10.35 2.831; −9.85 2.831; −9.35 2.831; −8.85 2.831; −8.35 2.831; −7.85 2.831; −7.35 2.831; −6.85 2.831; −6.35 2.830; −5.85 2.828; −5.35 2.818; −4.85 2.770; −4.35 2.527; −3.85 1.292; −3.35 −1.561; −2.85 −3.431; −2.35 −3.206; −1.85 −4.658; −1.35 −6.853; −0.85 −6.687; −0.35 −5.236; 0.15 −4.900; 0.65 −4.265; 1.15 −5.079; 1.65 −6.697; 2.15 −7.026; 2.65 −5.080; 3.15 −4.287; 3.65 −2.593; 4.15 −0.389; 4.65 1.677; 5.15 2.098; 5.65 2.187; 6.15 2.206; 6.65 2.210; 7.15 2.211; 7.65 2.211; 8.15 2.211; 8.65 2.211; 9.15 2.211; 9.65 2.211; 10.15 2.211; 10.65 2.211
```

The crystal in HSE06:

```
       N       E                     dE             d eps       ncg     rms          rms(c)
DAV:   1    -0.115803824216E+03   -0.11580E+03   -0.59485E+00  6120   0.273E+01    0.725E+00
DAV:   2    -0.115818524158E+03   -0.14700E-01   -0.88975E-01  6855   0.641E+00    0.935E+00
DAV:   3    -0.115908979567E+03   -0.90455E-01   -0.12231E-01  6090   0.332E+00    0.118E+01
DAV:   4    -0.115806314686E+03    0.10266E+00   -0.13078E-01  6195   0.356E+00    0.798E+00
DAV:   5    -0.115762013066E+03    0.44302E-01   -0.38469E-01  5910   0.540E+00    0.753E-01
DAV:   6    -0.115769243834E+03   -0.72308E-02   -0.45613E-02  6975   0.116E+00    0.840E-01
DAV:   7    -0.115769274855E+03   -0.31021E-04   -0.11981E-02  6450   0.699E-01    0.464E-01
DAV:   8    -0.115769516120E+03   -0.24126E-03   -0.35544E-03  7065   0.460E-01    0.295E-01
DAV:   9    -0.115769694553E+03   -0.17843E-03   -0.15475E-03  7155   0.166E-01    0.154E-01
DAV:  10    -0.115769743363E+03   -0.48810E-04   -0.71056E-04  6930   0.132E-01    0.136E-01
DAV:  11    -0.115769784259E+03   -0.40896E-04   -0.36285E-04  7305   0.671E-02    0.248E-02
DAV:  12    -0.115769805840E+03   -0.21581E-04   -0.17836E-04  6945   0.240E-02    0.470E-02
DAV:  13    -0.115769817581E+03   -0.11741E-04   -0.99797E-05  6000   0.281E-02    0.178E-02
DAV:  14    -0.115769823156E+03   -0.55757E-05   -0.54330E-05  3990   0.135E-02    0.903E-03
DAV:  15    -0.115769826402E+03   -0.32455E-05   -0.29504E-05  3375   0.115E-02    0.100E-02
DAV:  16    -0.115769828572E+03   -0.21698E-05   -0.16926E-05  3360   0.718E-03    0.864E-03
DAV:  17    -0.115769830055E+03   -0.14831E-05   -0.92071E-06  3360   0.794E-03
   1 F= -.11576983E+03 E0= -.11576983E+03  d E =-.441143E-40  mag=    14.0000

 spin component 1
 k-point     6 :       0.5000    0.0000    0.5000
  band No.  band energies     occupation 
     86       1.8024      1.00000
     87       1.8312      1.00000
     88       1.8447      1.00000
     89       5.5433      0.00000
     90       5.7271      0.00000
     91       5.9927      0.00000

 spin component 1
 k-point     1 :       0.0000    0.0000    0.0000
  band No.  band energies     occupation 
     86       1.8046      1.00000
     87       1.8249      1.00000
     88       1.8409      1.00000
     89       4.7918      0.00000
     90       5.5262      0.00000
     91       5.8818      0.00000
```

| eV | r²SCAN+rVV10+U | HSE06 |
| --- | --- | --- |
| Slab (2×2×1): vacuum level | 2.513 | 2.521 |
| Slab: highest filled level | −3.344 | −3.179 |
| Slab: their difference | 5.857 | 5.700 |
| Crystal (2×2×2): highest filled level | 1.648 | 1.845 |
| Crystal: lowest empty level | 4.514 | 4.792 |
| Crystal: gap on that mesh | 2.866 | 2.947 |

HSE06 changes the ionisation energy by 5.700 − 5.857 = −0.157 eV, and the gap by +0.081 eV, to 2.97. The electron affinity therefore changes by −0.238 eV. These changes are applied to every face, which assumes that the thin slab's levels respond as the crystal's do. As a test, the thin slab's own gap goes from 3.020 to 2.991 eV, a change that differs from the crystal's by 0.110 eV. That is taken as the error of the shift, though it tests the gap and not the valence top alone.

### The alignment

| Face | Ionisation energy, r²SCAN+rVV10+U (eV) | Electron affinity (eV) | Ionisation energy, shifted by HSE06 (eV) | Electron affinity (eV) |
| --- | --- | --- | --- | --- |
| (1 0 −1) | 5.34 | 2.45 | 5.18 | 2.22 |

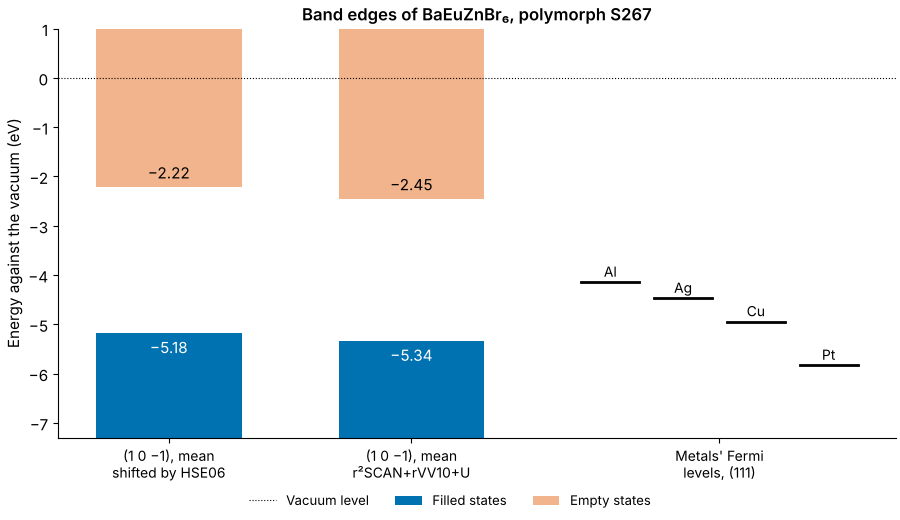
The band edges against the vacuum, face by face, beside the Fermi levels of metals as calculated in r²SCAN+rVV10. A mean is that of a slab's two unlike sides.

In r²SCAN+rVV10+U the (1 0 −1) slab has no state as much as 0.15 eV inside the crystal's gap, on its k-mesh.

By the Schottky–Mott rule a metal of work function Φ has a barrier of Φ less the affinity for electrons, and of the ionisation energy less Φ for holes. A negative barrier means that carriers spill in. Real interfaces have states of their own, which draw the barriers toward a common value. The metals' work functions come from (111) slabs, calculated in r²SCAN+rVV10 by the same method. For each, the Fermi level and the planar average were:

```
Al, 9 layers, 20×20×1 mesh

 E-fermi :   4.0038     XC(G=0):  -7.6679     alpha+bet : -9.9940

−14.64 8.146; −13.14 8.146; −11.64 8.032; −10.14 3.371; −8.64 −3.695; −7.14 −11.490; −5.64 3.044; −4.14 −6.661; −2.64 −9.401; −1.14 3.188; 0.36 −9.142; 1.86 −6.858; 3.36 3.047; 4.86 −11.383; 6.36 −4.547; 7.86 2.814; 9.36 −13.411; 10.86 7.278; 12.36 8.130; 13.86 8.147; 15.36 8.145
```

So Al has 8.146 − (4.004) = 4.14 eV.

```
Ag, 9 layers, 20×20×1 mesh

 E-fermi :   3.0705     XC(G=0):  -8.9833     alpha+bet : -6.3007

−15.12 7.538; −13.62 7.537; −12.12 7.489; −10.62 5.384; −9.12 −10.134; −7.62 −4.396; −6.12 2.654; −4.62 −13.264; −3.12 0.235; −1.62 −0.237; −0.12 −13.071; 1.38 2.918; 2.88 −5.026; 4.38 −9.917; 5.88 3.656; 7.38 −9.875; 8.88 −4.741; 10.38 3.585; 11.88 7.450; 13.38 7.536; 14.88 7.538
```

So Ag has 7.538 − (3.070) = 4.47 eV.

```
Cu, 10 layers, 22×22×1 mesh

 E-fermi :   1.7365     XC(G=0):  -9.4817     alpha+bet : -7.3724

−14.81 6.679; −13.31 6.674; −11.81 6.627; −10.31 4.255; −8.81 −5.879; −7.31 −8.695; −5.81 −1.137; −4.31 0.255; −2.81 −7.567; −1.31 −7.301; 0.19 0.661; 1.69 −1.623; 3.19 −9.003; 4.69 −5.147; 6.19 1.355; 7.69 −3.765; 9.19 −9.046; 10.69 5.743; 12.19 6.656; 13.69 6.675; 15.19 6.680
```

So Cu has 6.679 − (1.736) = 4.94 eV.

```
Pt, 9 layers, 20×20×1 mesh

 E-fermi :   4.3449     XC(G=0): -10.1580     alpha+bet : -9.2344

−14.69 10.172; −13.19 10.170; −11.69 10.127; −10.19 6.765; −8.69 −10.223; −7.19 −10.721; −5.69 3.965; −4.19 −12.144; −2.69 −10.215; −1.19 3.995; 0.31 −12.902; 1.81 −9.117; 3.31 3.831; 4.81 −13.684; 6.31 −8.427; 7.81 4.113; 9.31 −14.334; 10.81 9.616; 12.31 10.164; 13.81 10.171; 15.31 10.172
```

So Pt has 10.172 − (4.345) = 5.83 eV.

The barriers are those on (1 0 −1), as the mean of its two sides, in the HSE06-shifted levels, whose ionisation energy is 5.18 eV and affinity 2.22 eV.

| Metal | Φ on (111) (eV) | Barrier for electrons (eV) | Barrier for holes (eV) |
| --- | --- | --- | --- |
| Al | 4.14 | 1.93 | 1.04 |
| Ag | 4.47 | 2.25 | 0.71 |
| Cu | 4.94 | 2.73 | 0.24 |
| Pt | 5.83 | 3.61 | −0.64 |



### Result

On (1 0 −1), the lowest of the faces that give band edges in DFT, the ionisation energy is 5.18 ± 0.15 eV and the electron affinity 2.22 ± 0.15 eV in the HSE06-shifted levels, with a gap of 2.97 eV. These are the means of its two unlike sides. The error in eV is 0.069 for the inner cores' scatter, 0.063 for the field inside, 0.030 for the last step of the relaxation, 0.005 for the mesh and 0.110 for the hybrid's shift, which combine as √(0.069² + 0.063² + 0.030² + 0.005² + 0.110²) = 0.147, and leaves out the functional's own. In r²SCAN+rVV10+U they are 5.34 and 2.45 eV.

By the Schottky–Mott rule, which ignores the interface's own states, the barrier for electrons from Al is 1.93 eV, and that for holes from Pt is none. Water's redox levels weren't simulated, so nothing is claimed about splitting it.

### Limits

The faces are clean and in vacuum. Water, adsorbates or another termination add dipoles, which would move these levels. Spin–orbit coupling is left out, and would move an edge that lies on a heavy element. An edge that lies in a shell with a U moves with that U, whose own error isn't in the bar, and multiplets are left out. (1 −1 0) gives no band edges, since its two sides differ, and its middle holds a field of about 0.08 V/Å, in a slab 14 Å thick. (001) gives no band edges, since its two sides differ, and its middle holds a field of about 0.1 V/Å, in a slab 19 Å thick.

## Adsorption of small molecules on BaEuZnBr₆, polymorph S267

### Set-up

The slabs are cut from polymorph S267, as DFT relaxed it. Its indices are those of the surface energies.

The adsorption energy is E = E_both − E_slab − E_molecule, which is negative where the molecule binds. It bears on how the crystal takes to air, and on its use as a sensor or a catalyst.

The face is (1 −1 0), on its best cut. It is the upper side of the (1 −1 0) slab, whose other side differs and isn't searched. It is in a slab of 54 atoms whose surface cell is 10.80 by 10.81 Å at 72.4°, with one molecule in it. The sites are searched in PET-MAD, an open machine-learned potential trained on r²SCAN, with the D3 dispersion correction added. In each try the molecule is turned at random, lowered at a random place until it touches, and relaxed together with 8 of the slab's atoms. Those over 4 Å under the top are held. So are the magnetic atoms and their nearest neighbours, out to 1.15 times each one's shortest distance, where PET-OMat had relaxed them, since PET-MAD has no spin. Any binding to them is therefore unsure, in either direction. Water is also started split, as OH and H. A molecule counts as split if its own bonds have changed. After each try the molecule is taken away and the face relaxed again. If that lies over 0.05 eV under the clean face, the molecule has also set off a change of the face, and E_slab is the changed face's energy. A try doesn't count if it gains over 6 eV, if it only swaps an H with the slab, or if the molecule or a piece of it ends over 4.5 Å from the slab.

### The search

PET-MAD returned −219.5359 eV for the clean slab, and the following for the molecules alone.

| Molecule | Energy (eV) | Bonds (Å) |
| --- | --- | --- |
| H₂O | −15.3019 | O–H 0.96, O–H 0.96 |
| CO₂ | −24.7570 | C–O 1.16, C–O 1.16 |
| CO | −16.0395 | O–C 1.13 |
| NH₃ | −20.7768 | N–H 1.01, N–H 1.01, N–H 1.01 |

#### H₂O

The contacts are the shortest distance from each of the molecule's elements to the slab, and name the molecule's atom first. The height is its mean above the face's outermost atom.

| Started | Ended | Energy (eV) | E_slab (eV) | Adsorption energy (eV) | Its bonds (Å) | Closest contacts (Å) | Height (Å) | Face's largest move (Å) | Counts |
| --- | --- | --- | --- | --- | --- | --- | --- | --- | --- |
| whole | whole | −235.8878 | −219.5359 | −1.050 | O–H 0.97, O–H 0.97 | H–Br 2.69, O–Ba 2.69 | 1.17 | 0.12 | yes |
| whole | whole | −235.8873 | −219.5359 | −1.049 | O–H 0.97, O–H 0.97 | H–Br 2.66, O–Ba 2.69 | 1.19 | 0.14 | yes |
| whole | whole | −235.8677 | −219.5359 | −1.030 | O–H 0.97, O–H 0.97 | O–Ba 2.69, H–Br 2.83 | 1.20 | 0.13 | yes |
| split | whole | −235.8676 | −219.5359 | −1.030 | O–H 0.97, O–H 0.97 | O–Ba 2.69, H–Br 2.85 | 1.22 | 0.13 | yes |
| split | whole | −235.8634 | −219.5359 | −1.026 | O–H 0.97, O–H 0.97 | O–Ba 2.70, H–Br 2.87 | 1.30 | 0.13 | yes |
| whole | whole | −235.8585 | −219.5359 | −1.021 | O–H 0.96, O–H 0.97 | H–Br 2.71, O–Ba 2.71 | 1.21 | 0.19 | yes |
| split | whole | −235.8303 | −219.5359 | −0.992 | O–H 0.96, O–H 0.96 | O–Ba 2.70, H–Br 3.28 | 2.16 | 0.15 | yes |
| whole | whole | −235.8293 | −219.5359 | −0.991 | O–H 0.96, O–H 0.96 | O–Ba 2.69, H–Ba 3.29 | 2.17 | 0.14 | yes |
| whole | whole | −235.8288 | −219.5359 | −0.991 | O–H 0.96, O–H 0.96 | O–Ba 2.68, H–Br 3.10 | 1.94 | 0.11 | yes |
| whole | whole | −235.8256 | −219.5359 | −0.988 | O–H 0.96, O–H 0.97 | O–Ba 2.72, H–Br 2.83 | 1.63 | 0.22 | yes |
| whole | whole | −235.8207 | −219.5359 | −0.983 | O–H 0.96, O–H 0.97 | O–Ba 2.69, H–Br 3.05 | 2.14 | 0.15 | yes |
| whole | whole | −235.8198 | −219.5359 | −0.982 | O–H 0.96, O–H 0.97 | O–Ba 2.70, H–Br 2.99 | 2.16 | 0.16 | yes |
| split | whole | −235.8177 | −219.5359 | −0.980 | O–H 0.96, O–H 0.96 | O–Ba 2.71, H–Br 3.14 | 2.20 | 0.14 | yes |
| whole | whole | −235.8174 | −219.5359 | −0.980 | O–H 0.96, O–H 0.96 | O–Ba 2.71, H–Br 3.12 | 2.20 | 0.12 | yes |
| whole | whole | −235.8023 | −219.5359 | −0.964 | O–H 0.96, O–H 0.97 | O–Ba 2.69, H–Br 2.84 | 2.03 | 0.15 | yes |
| whole | whole | −235.6087 | −219.5359 | −0.771 | O–H 0.96, O–H 0.97 | H–Br 2.73, O–Ba 2.75 | 0.09 | 0.19 | yes |
| whole | whole | −235.1261 | −219.5359 | −0.288 | O–H 0.96, O–H 0.96 | H–Br 3.79, O–Br 4.29 | 2.84 | 0.13 | yes, though still falling |
| split | whole | −235.0657 | −219.5359 | −0.228 | O–H 0.96, O–H 0.96 | H–Br 2.79, O–Br 3.39 | 1.74 | 0.08 | yes |
| whole | whole | −234.9938 | −219.5359 | −0.156 | O–H 0.96, O–H 0.96 | H–Br 2.70, O–Br 3.41 | 1.53 | 0.09 | yes |
| split | split | −233.5682 | −219.5359 | 1.270 | O–H 0.95 | H–Eu 1.80, O–Ba 2.24 | 0.96 | 0.59 | yes |
| split | split | −232.8835 | −219.5359 | 1.954 | O–H 0.96 | H–Br 1.51, O–Ba 2.29 | 1.51 | 1.06 | yes, though still falling |
| split | split | −232.8642 | −219.5359 | 1.974 | O–H 0.96 | O–Ba 2.24, H–Ba 2.35 | 1.94 | 0.55 | yes |
| split | split | −232.8144 | −219.5359 | 2.023 | O–H 0.97 | O–Zn 1.89, H–Zn 2.41 | 1.45 | 1.32 | yes, though still falling |
| split | split | −232.6054 | −219.5359 | 2.232 | O–H 0.96 | H–Br 1.48, O–Ba 2.34 | 0.05 | 1.02 | yes, though still falling |
| split | split | −232.5078 | −219.5359 | 2.330 | O–H 0.97 | H–Ba 2.43, O–Ba 2.48 | 1.87 | 1.25 | yes, though still falling |
| split | split | −232.3613 | −219.5359 | 2.477 | O–H 0.99 | O–Ba 2.32, H–Br 2.57 | 1.36 | 0.60 | yes, though still falling |
| split | split | −231.7356 | −219.5359 | 3.102 | O–H 0.97 | H–Zn 1.57, O–Br 2.63 | −1.19 | 2.17 | yes, though still falling |
| split | split | −231.5943 | −219.5359 | 3.244 | O–H 0.97 | H–Br 1.67, O–Br 2.10 | 0.15 | 0.23 | yes |

#### CO₂

| Started | Ended | Energy (eV) | E_slab (eV) | Adsorption energy (eV) | Its bonds (Å) | Closest contacts (Å) | Height (Å) | Face's largest move (Å) | Counts |
| --- | --- | --- | --- | --- | --- | --- | --- | --- | --- |
| whole | whole | −245.3514 | −219.5359 | −1.059 | C–O 1.16, C–O 1.16 | O–Ba 3.01, C–Br 3.31 | 1.57 | 0.21 | yes |
| whole | whole | −245.3470 | −219.5359 | −1.054 | C–O 1.15, C–O 1.17 | O–Ba 2.84, C–Br 3.57 | 2.20 | 0.11 | yes |
| whole | whole | −245.3304 | −219.5359 | −1.038 | C–O 1.16, C–O 1.16 | O–Ba 3.03, C–Br 3.24 | 1.84 | 0.11 | yes |
| whole | whole | −245.3289 | −219.5359 | −1.036 | C–O 1.15, C–O 1.17 | O–Ba 2.80, C–Br 3.60 | 2.31 | 0.12 | yes |
| whole | whole | −245.2460 | −219.5359 | −0.953 | C–O 1.15, C–O 1.17 | O–Ba 2.83, C–Ba 3.84 | 2.59 | 0.14 | yes |
| whole | whole | −245.2429 | −219.5359 | −0.950 | C–O 1.16, C–O 1.17 | O–Ba 2.81, C–Ba 3.87 | 2.23 | 0.11 | yes |
| whole | whole | −245.2212 | −219.5359 | −0.928 | C–O 1.15, C–O 1.17 | O–Ba 2.82, C–Br 3.59 | 2.76 | 0.09 | yes |
| whole | whole | −245.2088 | −219.5359 | −0.916 | C–O 1.16, C–O 1.17 | O–Ba 2.80, C–Ba 3.82 | 2.82 | 0.07 | yes |
| whole | whole | −245.1897 | −219.5359 | −0.897 | C–O 1.15, C–O 1.17 | O–Ba 2.79, C–Br 3.79 | 2.42 | 0.13 | yes |
| whole | whole | −245.1817 | −219.5359 | −0.889 | C–O 1.15, C–O 1.17 | O–Ba 2.88, C–Br 3.34 | 2.56 | 0.11 | yes |
| whole | whole | −245.0723 | −219.5359 | −0.779 | C–O 1.16, C–O 1.17 | O–Zn 3.42, C–Br 3.47 | 2.17 | 0.19 | yes |
| whole | whole | −245.0207 | −219.5359 | −0.728 | C–O 1.16, C–O 1.16 | C–Br 3.47, O–Br 3.49 | 2.60 | 0.08 | yes |
| whole | whole | −244.9412 | −219.5359 | −0.648 | C–O 1.16, C–O 1.17 | C–Br 3.51, O–Br 3.66 | 2.64 | 0.06 | yes |
| whole | whole | −244.4774 | −219.5359 | −0.184 | C–O 1.16, C–O 1.17 | O–Br 3.21, C–Br 3.59 | 1.58 | 0.08 | yes, though still falling |

#### CO

| Started | Ended | Energy (eV) | E_slab (eV) | Adsorption energy (eV) | Its bonds (Å) | Closest contacts (Å) | Height (Å) | Face's largest move (Å) | Counts |
| --- | --- | --- | --- | --- | --- | --- | --- | --- | --- |
| whole | whole | −236.2019 | −219.5359 | −0.627 | O–C 1.13 | C–Ba 3.08, O–Ba 4.21 | 2.71 | 0.10 | yes |
| whole | whole | −236.1966 | −219.5359 | −0.621 | O–C 1.13 | C–Ba 3.06, O–Ba 4.18 | 2.73 | 0.10 | yes |
| whole | whole | −236.1682 | −219.5359 | −0.593 | O–C 1.13 | C–Ba 3.10, O–Ba 4.21 | 2.27 | 0.15 | yes |
| whole | whole | −236.1629 | −219.5359 | −0.588 | O–C 1.13 | C–Ba 3.14, O–Br 3.89 | 1.88 | 0.23 | yes |
| whole | whole | −236.0769 | −219.5359 | −0.502 | O–C 1.14 | O–Ba 2.92, C–Br 3.67 | 1.95 | 0.09 | yes |
| whole | whole | −236.0365 | −219.5359 | −0.461 | O–C 1.14 | O–Ba 2.92, C–Br 3.49 | 1.83 | 0.14 | yes |
| whole | whole | −236.0312 | −219.5359 | −0.456 | O–C 1.14 | O–Ba 2.96, C–Br 3.58 | 1.69 | 0.19 | yes |
| whole | whole | −235.9957 | −219.5359 | −0.420 | O–C 1.14 | O–Ba 2.91, C–Ba 3.94 | 2.49 | 0.08 | yes |
| whole | whole | −235.9079 | −219.5359 | −0.333 | O–C 1.13 | C–Zn 3.78, O–Br 4.08 | 2.46 | 0.23 | yes |
| whole | whole | −235.8942 | −219.5359 | −0.319 | O–C 1.13 | O–Br 3.65, C–Br 3.69 | 2.40 | 0.11 | yes |
| whole | whole | −235.8902 | −219.5359 | −0.315 | O–C 1.13 | C–Br 3.93, O–Br 3.96 | 2.73 | 0.08 | yes |
| whole | whole | −235.8423 | −219.5359 | −0.267 | O–C 1.12 | C–Ba 2.99, O–Br 3.31 | 0.57 | 0.08 | yes |
| whole | whole | −235.7637 | −219.5359 | −0.188 | O–C 1.13 | C–Br 3.30, O–Br 3.60 | 3.30 | 0.14 | yes |
| whole | whole | −235.4428 | −219.5359 | 0.133 | O–C 1.14 | O–Br 3.36, C–Br 3.64 | 1.46 | 0.06 | yes, though still falling |

#### NH₃

| Started | Ended | Energy (eV) | E_slab (eV) | Adsorption energy (eV) | Its bonds (Å) | Closest contacts (Å) | Height (Å) | Face's largest move (Å) | Counts |
| --- | --- | --- | --- | --- | --- | --- | --- | --- | --- |
| whole | whole | −241.3462 | −219.5359 | −1.033 | N–H 1.01, N–H 1.02, N–H 1.02 | N–Ba 2.85, H–Br 2.98 | 1.73 | 0.16 | yes |
| whole | whole | −241.3459 | −219.5359 | −1.033 | N–H 1.02, N–H 1.02, N–H 1.02 | N–Ba 2.85, H–Br 2.99 | 1.72 | 0.14 | yes |
| whole | whole | −241.3392 | −219.5359 | −1.026 | N–H 1.02, N–H 1.02, N–H 1.02 | N–Ba 2.82, H–Br 3.24 | 2.03 | 0.16 | yes |
| whole | whole | −241.3358 | −219.5359 | −1.023 | N–H 1.02, N–H 1.02, N–H 1.02 | N–Ba 2.83, H–Br 2.94 | 1.69 | 0.18 | yes |
| whole | whole | −241.3330 | −219.5359 | −1.020 | N–H 1.02, N–H 1.02, N–H 1.02 | N–Ba 2.83, H–Br 2.93 | 1.69 | 0.18 | yes |
| whole | whole | −241.3321 | −219.5359 | −1.019 | N–H 1.02, N–H 1.02, N–H 1.02 | N–Ba 2.83, H–Br 3.22 | 2.04 | 0.17 | yes |
| whole | whole | −241.3271 | −219.5359 | −1.014 | N–H 1.02, N–H 1.02, N–H 1.02 | N–Ba 2.84, H–Ba 3.37 | 2.06 | 0.11 | yes, though still falling |
| whole | whole | −241.3178 | −219.5359 | −1.005 | N–H 1.02, N–H 1.02, N–H 1.02 | N–Ba 2.83, H–Br 3.30 | 1.92 | 0.10 | yes |
| whole | whole | −241.3134 | −219.5359 | −1.001 | N–H 1.02, N–H 1.02, N–H 1.02 | N–Ba 2.85, H–Ba 3.33 | 2.20 | 0.14 | yes |
| whole | whole | −241.3007 | −219.5359 | −0.988 | N–H 1.02, N–H 1.02, N–H 1.02 | N–Ba 2.84, H–Br 3.09 | 2.09 | 0.12 | yes, though still falling |
| whole | whole | −241.2885 | −219.5359 | −0.976 | N–H 1.02, N–H 1.02, N–H 1.02 | N–Ba 2.87, H–Ba 3.35 | 2.31 | 0.16 | yes |
| whole | whole | −241.2864 | −219.5359 | −0.974 | N–H 1.02, N–H 1.02, N–H 1.02 | N–Ba 2.85, H–Ba 3.37 | 2.26 | 0.14 | yes |
| whole | whole | −241.2726 | −219.5359 | −0.960 | N–H 1.02, N–H 1.02, N–H 1.02 | N–Ba 2.82, H–Br 3.13 | 1.97 | 0.12 | yes |
| whole | whole | −240.3654 | −219.5359 | −0.053 | N–H 1.01, N–H 1.01, N–H 1.01 | H–Br 3.11, N–Br 3.36 | 2.74 | 0.04 | yes |

For the most strongly bound try, CO₂, E = −245.3514 − (−219.5359) − (−24.7570) = −1.059 eV.

### The check in DFT

These lowest tries are run as they are in r²SCAN+rVV10+U, with a dipole correction, a 600 eV cutoff and a 2×2×1 mesh. Forces remain, since DFT relaxes nothing here and the held atoms never moved. All the spins start parallel, as in the crystal's lowest order. No other order or filling of the orbitals was tried in the slabs. U is 5.3 eV on Eu, as calculated for this crystal. The crystal's cell and atoms were relaxed without U, and are kept. For the clean slab VASP printed:

```
       N       E                     dE             d eps       ncg     rms          rms(c)
DAV:   1    -0.101654237345E+04   -0.10165E+04   -0.12726E+01  7155   0.122E+01    0.153E+01
DAV:   2    -0.101660055148E+04   -0.58178E-01   -0.20222E+00  8820   0.591E+00    0.177E+01
DAV:   3    -0.101668604181E+04   -0.85490E-01   -0.39616E-01  9300   0.204E+00    0.212E+01
DAV:   4    -0.101658447951E+04    0.10156E+00   -0.23283E-01  8130   0.251E+00    0.143E+01
DAV:   5    -0.101655427017E+04    0.30209E-01   -0.19504E-01  8460   0.123E+00    0.928E+00
DAV:   6    -0.101655391996E+04    0.35021E-03   -0.86694E-02  9630   0.659E-01    0.500E+00
DAV:   7    -0.101655442898E+04   -0.50902E-03   -0.32473E-02 10125   0.419E-01    0.246E+00
DAV:   8    -0.101655550605E+04   -0.10771E-02   -0.19713E-02  9555   0.447E-01    0.190E+00
DAV:   9    -0.101655553838E+04   -0.32330E-04   -0.12352E-02  9105   0.299E-01    0.616E-01
DAV:  10    -0.101655658833E+04   -0.10500E-02   -0.85661E-03  9525   0.167E-01    0.297E-01
DAV:  11    -0.101655727732E+04   -0.68898E-03   -0.56130E-03  8400   0.143E-01    0.928E-02
DAV:  12    -0.101655789757E+04   -0.62025E-03   -0.39975E-03  8160   0.103E-01    0.889E-02
DAV:  13    -0.101655844523E+04   -0.54767E-03   -0.25658E-03  7275   0.879E-02    0.542E-02
DAV:  14    -0.101655888026E+04   -0.43503E-03   -0.15621E-03  4905   0.719E-02    0.284E-02
DAV:  15    -0.101655931819E+04   -0.43793E-03   -0.11397E-03  5430   0.650E-02    0.466E-02
DAV:  16    -0.101655974870E+04   -0.43050E-03   -0.74639E-04  4905   0.652E-02    0.319E-02
DAV:  17    -0.101656000680E+04   -0.25810E-03   -0.60119E-04  5895   0.530E-02    0.125E-02
DAV:  18    -0.101656023507E+04   -0.22827E-03   -0.36532E-04  4830   0.492E-02    0.139E-02
DAV:  19    -0.101656043029E+04   -0.19522E-03   -0.28607E-04  5220   0.436E-02    0.914E-03
DAV:  20    -0.101656054346E+04   -0.11317E-03   -0.17888E-04  4845   0.406E-02    0.852E-03
DAV:  21    -0.101656067723E+04   -0.13378E-03   -0.14393E-04  4785   0.356E-02    0.920E-03
DAV:  22    -0.101656076492E+04   -0.87688E-04   -0.10212E-04  4860   0.391E-02    0.106E-02
DAV:  23    -0.101656083424E+04   -0.69322E-04   -0.81373E-05  4845   0.310E-02    0.590E-03
DAV:  24    -0.101656089657E+04   -0.62331E-04   -0.62164E-05  4845   0.344E-02    0.477E-03
DAV:  25    -0.101656092456E+04   -0.27992E-04   -0.44199E-05  4860   0.281E-02
   1 F= -.10165609E+04 E0= -.10165609E+04  d E =-.210923E-18  mag=    42.0000

  FREE ENERGIE OF THE ION-ELECTRON SYSTEM (eV)
  ---------------------------------------------------
  free  energy   TOTEN  =     -1016.56092456 eV

  energy  without entropy=    -1016.56092456  energy(sigma->0) =    -1016.56092456

 dipolmoment           0.000000      0.000000     -0.909502 electrons x Angstroem
```

With CO₂:

```
       N       E                     dE             d eps       ncg     rms          rms(c)
DAV:   1    -0.104221006171E+04   -0.10422E+04   -0.12637E+01  7440   0.119E+01    0.148E+01
DAV:   2    -0.104229161528E+04   -0.81554E-01   -0.23227E+00  9360   0.529E+00    0.173E+01
DAV:   3    -0.104238634829E+04   -0.94733E-01   -0.44620E-01  9840   0.203E+00    0.205E+01
DAV:   4    -0.104226870278E+04    0.11765E+00   -0.26435E-01  8715   0.204E+00    0.138E+01
DAV:   5    -0.104223172468E+04    0.36978E-01   -0.23081E-01  8940   0.125E+00    0.871E+00
DAV:   6    -0.104223269759E+04   -0.97291E-03   -0.11219E-01 10320   0.704E-01    0.497E+00
DAV:   7    -0.104223342167E+04   -0.72407E-03   -0.41631E-02 10830   0.438E-01    0.295E+00
DAV:   8    -0.104223320352E+04    0.21815E-03   -0.25250E-02 10530   0.385E-01    0.172E+00
DAV:   9    -0.104223289956E+04    0.30396E-03   -0.16795E-02 10275   0.346E-01    0.562E-01
DAV:  10    -0.104223428072E+04   -0.13812E-02   -0.12041E-02 10140   0.186E-01    0.193E-01
DAV:  11    -0.104223528865E+04   -0.10079E-02   -0.77156E-03 10095   0.149E-01    0.111E-01
DAV:  12    -0.104223615157E+04   -0.86293E-03   -0.52647E-03  8595   0.110E-01    0.686E-02
DAV:  13    -0.104223697097E+04   -0.81939E-03   -0.34146E-03  7185   0.109E-01    0.650E-02
DAV:  14    -0.104223763668E+04   -0.66571E-03   -0.23884E-03  7530   0.729E-02    0.323E-02
DAV:  15    -0.104223835465E+04   -0.71797E-03   -0.15020E-03  5820   0.792E-02    0.234E-02
DAV:  16    -0.104223883143E+04   -0.47678E-03   -0.11034E-03  6390   0.580E-02    0.473E-02
DAV:  17    -0.104223922899E+04   -0.39756E-03   -0.72895E-04  5595   0.541E-02    0.547E-02
DAV:  18    -0.104223967255E+04   -0.44357E-03   -0.58710E-04  6645   0.579E-02    0.243E-02
DAV:  19    -0.104223974741E+04   -0.74852E-04   -0.34712E-04  5235   0.433E-02    0.862E-03
DAV:  20    -0.104223993329E+04   -0.18589E-03   -0.24273E-04  4920   0.442E-02    0.819E-03
DAV:  21    -0.104224002142E+04   -0.88129E-04   -0.18075E-04  5040   0.358E-02    0.722E-03
DAV:  22    -0.104224012045E+04   -0.99032E-04   -0.12983E-04  4920   0.377E-02    0.553E-03
DAV:  23    -0.104224023152E+04   -0.11107E-03   -0.11058E-04  5040   0.310E-02    0.292E-03
DAV:  24    -0.104224027102E+04   -0.39498E-04   -0.73473E-05  5145   0.343E-02
   1 F= -.10422403E+04 E0= -.10422403E+04  d E =-.365231E-31  mag=    42.0000

  FREE ENERGIE OF THE ION-ELECTRON SYSTEM (eV)
  ---------------------------------------------------
  free  energy   TOTEN  =     -1042.24027102 eV

  energy  without entropy=    -1042.24027102  energy(sigma->0) =    -1042.24027102

 dipolmoment           0.000000      0.000000     -1.074716 electrons x Angstroem

 POSITION                                       TOTAL-FORCE (eV/Angst)
 -----------------------------------------------------------------------------------
      2.62479      3.14047     23.95864         0.027485      0.019411     -0.332734
      1.46549      3.10868     23.93355        -0.122024      0.017156      0.168207
      3.78509      3.15789     23.97574         0.100063     -0.040185      0.208891
      8.09156      0.85661      9.44120         0.026198     -0.039248     -0.076642
      6.11831      9.87082     10.21987        -0.036644      0.022986     -0.012929
      2.72785      1.17295     14.79337        -0.046406     -0.051386     -0.215733
     11.42865      9.98920     15.58760         0.067538     -0.054897     -0.082190
      8.10076      1.43015     20.07991        -0.012048     -0.503693     -0.084478
      5.93844     10.20618     20.94662        -0.057106     -0.388690     -0.302330
      6.04683      8.61141      8.14581        -0.011737      0.058072      0.051287
     11.29148      5.86785      8.03570        -0.031683     -0.068298      0.064696
      4.64121      4.86455      8.08147         0.062436     -0.113974      0.064641
      9.99274      1.62660      8.26594        -0.076319     -0.032073      0.056787
      5.94866      0.77173      8.33577         0.127025      0.081666      0.107002
     11.59721      8.77661     10.03242        -0.013317      0.122147      0.007589
      8.03338      5.44438     10.05672        -0.027691     -0.114655      0.064319
      2.71544      1.94561     10.08272         0.003709     -0.043088      0.009235
      4.04976      9.13771     11.24548         0.068303      0.056505     -0.022838
      8.06913      9.10139     11.45480        -0.058307      0.048941     -0.005253
      2.68195      5.56036     11.50675        -0.015368     -0.077289      0.067802
      8.08650      1.93605     11.62426         0.001706     -0.019561      0.012342
     11.34573      8.78832     13.47864        -0.011011      0.148602      0.251554
      5.99717      5.74400     13.48147        -0.035131     -0.117731     -0.010026
     10.00227      5.21478     13.51978         0.048052     -0.142622     -0.073133
      4.79083      1.76583     13.71091        -0.025018      0.111378      0.063300
      0.69658      1.81226     13.72756         0.014437      0.054267     -0.015996
      5.88335      9.03839     14.88965         0.009887      0.033409      0.081037
      2.70756      5.31392     15.39534        -0.036109     -0.111616      0.169255
      8.17380      2.08483     15.50112        -0.012264      0.011081      0.055233
      9.25036      9.45366     16.52044        -0.009354      0.030795      0.079299
     13.41132      9.08483     16.60993        -0.047808     -0.001878      0.121251
      8.08138      5.87870     16.74214        -0.027631     -0.081589      0.207699
      2.75432      2.01047     17.03694         0.026490      0.069541      0.122468
      5.82898      9.03460     18.71102         0.017387      0.163293      0.286754
     11.30316      5.98934     18.80203        -0.008079     -0.156963      0.131689
      4.63656      5.46731     18.81763         0.077517     -0.174121      0.183859
     10.19871      1.88959     19.02459        -0.107028      0.143793      0.095862
      6.03173      1.94114     19.02252         0.098302      0.144826      0.091222
     11.26602      9.24408     20.18072        -0.011321      0.338443      0.051936
      8.05262      5.72079     21.07411        -0.009225     -0.198910      0.126949
      2.67198      2.33195     20.75151         0.002951     -0.051417      0.021264
      3.88241      9.52347     21.96087         0.179375      0.196664      0.085210
      8.05800      9.50192     21.74257        -0.146198      0.179881      0.120146
      2.67974      5.89647     22.08935        -0.018869     -0.176639      0.063925
      8.14138      2.20545     22.38103        -0.010751      0.006799      0.034703
     10.73800      3.72070     10.68613         0.016907      0.021524     -0.086500
      5.41695      3.63723     10.89204        -0.022014      0.029148     -0.122593
      5.47105      3.82595     16.23525        -0.031553      0.008342     -0.339559
     10.81276      3.83880     16.32154         0.046549      0.014765     -0.308889
     10.82480      4.01601     21.42111        -0.062396      0.283462     -0.253381
      5.35029      3.91168     21.51950         0.054607      0.253026     -0.287120
      9.04156      7.89929      8.80539         0.024868     -0.022331     -0.193205
      3.14074      7.12840      8.99545         0.017677      0.121963     -0.164911
      3.42143      7.61008     13.76568         0.029606      0.037904     -0.005415
      8.43754      7.60213     14.13747        -0.022785     -0.029563     -0.093741
      8.67369      7.89148     19.09858         0.070533     -0.001442     -0.078541
      3.05136      7.83784     19.55635        -0.056413     -0.015932     -0.159276
 -----------------------------------------------------------------------------------
    total drift:                               -0.049861     -0.015165     -0.013713
```

For CO₂ alone:

```
  FREE ENERGIE OF THE ION-ELECTRON SYSTEM (eV)
  ---------------------------------------------------
  free  energy   TOTEN  =       -25.19075556 eV

  energy  without entropy=      -25.19075556  energy(sigma->0) =      -25.19075556
```

So E = −1042.2403 − (−1016.5609) − (−25.1908) = −0.489 eV, against PET-MAD's −1.059. The largest force on the molecule's atoms is 0.33 eV/Å.

With H₂O:

```
       N       E                     dE             d eps       ncg     rms          rms(c)
DAV:   1    -0.103241571061E+04   -0.10324E+04   -0.12478E+01  7740   0.123E+01    0.155E+01
DAV:   2    -0.103248553916E+04   -0.69829E-01   -0.21434E+00  9300   0.575E+00    0.176E+01
DAV:   3    -0.103256945314E+04   -0.83914E-01   -0.40007E-01  9870   0.199E+00    0.209E+01
DAV:   4    -0.103247320416E+04    0.96249E-01   -0.22185E-01  8580   0.237E+00    0.146E+01
DAV:   5    -0.103243661291E+04    0.36591E-01   -0.19658E-01  9255   0.133E+00    0.930E+00
DAV:   6    -0.103243537940E+04    0.12335E-02   -0.93873E-02 10200   0.660E-01    0.506E+00
DAV:   7    -0.103243517634E+04    0.20307E-03   -0.33375E-02 10770   0.413E-01    0.264E+00
DAV:   8    -0.103243569529E+04   -0.51896E-03   -0.20478E-02 10125   0.417E-01    0.162E+00
DAV:   9    -0.103243603963E+04   -0.34433E-03   -0.12799E-02 10230   0.305E-01    0.727E-01
DAV:  10    -0.103243701953E+04   -0.97990E-03   -0.85757E-03  9870   0.181E-01    0.148E-01
DAV:  11    -0.103243778763E+04   -0.76811E-03   -0.60831E-03  9555   0.133E-01    0.105E-01
DAV:  12    -0.103243842623E+04   -0.63859E-03   -0.38129E-03  7395   0.969E-02    0.150E-01
DAV:  13    -0.103243916159E+04   -0.73536E-03   -0.28250E-03  8355   0.919E-02    0.784E-02
DAV:  14    -0.103243963504E+04   -0.47345E-03   -0.15892E-03  5460   0.749E-02    0.373E-02
DAV:  15    -0.103244024812E+04   -0.61308E-03   -0.12638E-03  6705   0.692E-02    0.324E-02
DAV:  16    -0.103244050734E+04   -0.25922E-03   -0.75982E-04  5355   0.491E-02    0.358E-02
DAV:  17    -0.103244104988E+04   -0.54254E-03   -0.60587E-04  6195   0.669E-02    0.275E-02
DAV:  18    -0.103244127633E+04   -0.22645E-03   -0.43905E-04  6360   0.463E-02    0.226E-02
DAV:  19    -0.103244135659E+04   -0.80255E-04   -0.25872E-04  5175   0.425E-02    0.126E-02
DAV:  20    -0.103244150174E+04   -0.14515E-03   -0.18477E-04  4755   0.353E-02    0.730E-03
DAV:  21    -0.103244171770E+04   -0.21596E-03   -0.16091E-04  5205   0.368E-02    0.894E-03
DAV:  22    -0.103244180476E+04   -0.87058E-04   -0.10456E-04  5370   0.359E-02    0.497E-03
DAV:  23    -0.103244186990E+04   -0.65146E-04   -0.78487E-05  5010   0.300E-02    0.105E-02
DAV:  24    -0.103244194272E+04   -0.72810E-04   -0.66049E-05  4950   0.310E-02    0.409E-03
DAV:  25    -0.103244198853E+04   -0.45816E-04   -0.43260E-05  5055   0.280E-02
   1 F= -.10324420E+04 E0= -.10324420E+04  d E =-.172024E-19  mag=    42.0000

  FREE ENERGIE OF THE ION-ELECTRON SYSTEM (eV)
  ---------------------------------------------------
  free  energy   TOTEN  =     -1032.44198853 eV

  energy  without entropy=    -1032.44198853  energy(sigma->0) =    -1032.44198853

 dipolmoment           0.000000      0.000000     -1.062964 electrons x Angstroem

 POSITION                                       TOTAL-FORCE (eV/Angst)
 -----------------------------------------------------------------------------------
      4.43593      1.36896     23.30258         0.015785     -0.022003     -0.108203
      5.78471      1.72845     23.90386        -0.042860      0.043707     -0.106064
      4.98408      2.13023     23.54087         0.055798     -0.116698      0.242775
      8.09156      0.85661      9.44120         0.025995     -0.038278     -0.076821
      6.11831      9.87082     10.21987        -0.036957      0.024112     -0.013219
      2.72785      1.17295     14.79337        -0.046049     -0.047804     -0.215621
     11.42865      9.98920     15.58760         0.073351     -0.047874     -0.084411
      8.11890      1.43201     20.10341        -0.013402     -0.484544     -0.102557
      5.92327     10.20314     20.92610        -0.079378     -0.324587     -0.314576
      6.04683      8.61141      8.14581        -0.011815      0.059089      0.051510
     11.29148      5.86785      8.03570        -0.031886     -0.067681      0.064661
      4.64121      4.86455      8.08147         0.062301     -0.113177      0.064324
      9.99274      1.62660      8.26594        -0.076984     -0.031203      0.056815
      5.94866      0.77173      8.33577         0.127096      0.082504      0.107125
     11.59721      8.77661     10.03242        -0.013554      0.123067      0.007536
      8.03338      5.44438     10.05672        -0.027737     -0.113916      0.064113
      2.71544      1.94561     10.08272         0.003591     -0.042662      0.008984
      4.04976      9.13771     11.24548         0.068567      0.057543     -0.023072
      8.06913      9.10139     11.45480        -0.058565      0.049582     -0.005176
      2.68195      5.56036     11.50675        -0.015539     -0.076340      0.066802
      8.08650      1.93605     11.62426         0.001617     -0.018928      0.011672
     11.34573      8.78832     13.47864        -0.012760      0.149712      0.253126
      5.99717      5.74400     13.48147        -0.034235     -0.115853     -0.010665
     10.00227      5.21478     13.51978         0.046967     -0.141193     -0.073102
      4.79083      1.76583     13.71091        -0.027098      0.109536      0.061838
      0.69658      1.81226     13.72756         0.014951      0.054682     -0.015347
      5.88335      9.03839     14.88965         0.010300      0.033226      0.083719
      2.70756      5.31392     15.39534        -0.043704     -0.110346      0.162271
      8.17380      2.08483     15.50112        -0.011107      0.007911      0.058391
      9.25036      9.45366     16.52044        -0.013819      0.043595      0.102392
     13.41132      9.08483     16.60993        -0.049783     -0.000494      0.121491
      8.08138      5.87870     16.74214        -0.017959     -0.067663      0.213349
      2.75432      2.01047     17.03694         0.034122      0.071091      0.152298
      5.82898      9.03460     18.71102         0.046155      0.177044      0.278655
     11.30316      5.98934     18.80203        -0.021477     -0.131150      0.105765
      4.63656      5.46731     18.81763         0.045984     -0.131999      0.136588
     10.21613      1.88811     19.03532        -0.113210      0.147076      0.099692
      6.05475      1.97500     19.06917         0.070489      0.136827      0.110572
     11.26602      9.24408     20.18072        -0.025865      0.341197      0.068615
      8.05262      5.72079     21.07411         0.040028     -0.155924      0.128414
      2.66417      2.32895     20.85498         0.039870     -0.090213      0.037010
      3.88241      9.52347     21.96087         0.162896      0.139714      0.089593
      8.05800      9.50192     21.74257        -0.191499      0.130851      0.188833
      2.67974      5.89647     22.08935        -0.074075     -0.116039      0.075417
      8.25083      2.20073     22.40847        -0.021057      0.013635      0.058333
     10.73800      3.72070     10.68613         0.016900      0.022435     -0.086835
      5.41695      3.63723     10.89204        -0.022401      0.030046     -0.122485
      5.47105      3.82595     16.23525        -0.037182      0.012464     -0.282728
     10.81276      3.83880     16.32154         0.046511      0.001695     -0.306914
     10.83760      4.05602     21.40823         0.037811      0.278756     -0.286118
      5.33309      3.96554     21.59922         0.034198      0.277717     -0.352047
      9.04156      7.89929      8.80539         0.024473     -0.021634     -0.193299
      3.14074      7.12840      8.99545         0.017614      0.122729     -0.165900
      3.42143      7.61008     13.76568         0.028307      0.034220     -0.003284
      8.43754      7.60213     14.13747        -0.022873     -0.031873     -0.097350
      8.67369      7.89148     19.09858         0.087039     -0.040467     -0.142450
      3.05136      7.83784     19.55635        -0.043888     -0.075216     -0.144433
 -----------------------------------------------------------------------------------
    total drift:                               -0.040670     -0.058312     -0.000577
```

For H₂O alone:

```
  FREE ENERGIE OF THE ION-ELECTRON SYSTEM (eV)
  ---------------------------------------------------
  free  energy   TOTEN  =       -15.06444121 eV

  energy  without entropy=      -15.06444121  energy(sigma->0) =      -15.06444121
```

So E = −1032.4420 − (−1016.5609) − (−15.0644) = −0.817 eV, against PET-MAD's −1.050. The largest force on the molecule's atoms is 0.28 eV/Å.

With NH₃:

```
       N       E                     dE             d eps       ncg     rms          rms(c)
DAV:   1    -0.103751792932E+04   -0.10375E+04   -0.12348E+01  7695   0.120E+01    0.156E+01
DAV:   2    -0.103760955791E+04   -0.91629E-01   -0.23421E+00  9210   0.551E+00    0.176E+01
DAV:   3    -0.103769421754E+04   -0.84660E-01   -0.41824E-01  9750   0.199E+00    0.208E+01
DAV:   4    -0.103759785861E+04    0.96359E-01   -0.20790E-01  8520   0.215E+00    0.147E+01
DAV:   5    -0.103755291122E+04    0.44947E-01   -0.19927E-01  8910   0.134E+00    0.917E+00
DAV:   6    -0.103755028376E+04    0.26275E-02   -0.10426E-01  9945   0.687E-01    0.503E+00
DAV:   7    -0.103754878905E+04    0.14947E-02   -0.34118E-02 10680   0.439E-01    0.257E+00
DAV:   8    -0.103754895559E+04   -0.16654E-03   -0.20982E-02  9885   0.399E-01    0.158E+00
DAV:   9    -0.103754901217E+04   -0.56581E-04   -0.12983E-02  9960   0.312E-01    0.696E-01
DAV:  10    -0.103754981024E+04   -0.79807E-03   -0.87953E-03  9765   0.190E-01    0.111E-01
DAV:  11    -0.103755060984E+04   -0.79960E-03   -0.64447E-03  9615   0.138E-01    0.128E-01
DAV:  12    -0.103755124443E+04   -0.63459E-03   -0.38036E-03  6990   0.100E-01    0.196E-01
DAV:  13    -0.103755216108E+04   -0.91665E-03   -0.28903E-03  8115   0.955E-02    0.888E-02
DAV:  14    -0.103755267164E+04   -0.51056E-03   -0.15729E-03  5880   0.819E-02    0.485E-02
DAV:  15    -0.103755346272E+04   -0.79108E-03   -0.12928E-03  6780   0.745E-02    0.446E-02
DAV:  16    -0.103755374843E+04   -0.28571E-03   -0.76642E-04  5835   0.507E-02    0.279E-02
DAV:  17    -0.103755431937E+04   -0.57095E-03   -0.60885E-04  6495   0.654E-02    0.194E-02
DAV:  18    -0.103755462042E+04   -0.30104E-03   -0.41007E-04  6075   0.437E-02    0.147E-02
DAV:  19    -0.103755482152E+04   -0.20110E-03   -0.25297E-04  5010   0.436E-02    0.113E-02
DAV:  20    -0.103755513467E+04   -0.31315E-03   -0.27377E-04  6450   0.434E-02    0.155E-02
DAV:  21    -0.103755523447E+04   -0.99801E-04   -0.13031E-04  5490   0.352E-02    0.668E-03
DAV:  22    -0.103755531253E+04   -0.78053E-04   -0.91823E-05  5130   0.315E-02    0.562E-03
DAV:  23    -0.103755538022E+04   -0.67697E-04   -0.69624E-05  5010   0.292E-02    0.703E-03
DAV:  24    -0.103755543830E+04   -0.58072E-04   -0.50773E-05  5040   0.269E-02    0.457E-03
DAV:  25    -0.103755549000E+04   -0.51705E-04   -0.37776E-05  4920   0.280E-02
   1 F= -.10375555E+04 E0= -.10375555E+04  d E =-.239416E-32  mag=    42.0000

  FREE ENERGIE OF THE ION-ELECTRON SYSTEM (eV)
  ---------------------------------------------------
  free  energy   TOTEN  =     -1037.55549000 eV

  energy  without entropy=    -1037.55549000  energy(sigma->0) =    -1037.55549000

 dipolmoment           0.000000      0.000000     -1.319287 electrons x Angstroem

 POSITION                                       TOTAL-FORCE (eV/Angst)
 -----------------------------------------------------------------------------------
      5.80426      1.76988     24.05726         0.018854     -0.030280     -0.093737
      4.67819      2.66009     24.80026        -0.053748      0.061815     -0.011172
      4.24610      1.55314     23.69549         0.020658      0.007689     -0.090552
      4.93548      2.27443     23.89683        -0.002782     -0.093632      0.213698
      8.09156      0.85661      9.44120         0.025886     -0.039098     -0.076124
      6.11831      9.87082     10.21987        -0.037102      0.022806     -0.013123
      2.72785      1.17295     14.79337        -0.045686     -0.049316     -0.213991
     11.42865      9.98920     15.58760         0.072038     -0.050466     -0.084485
      8.10932      1.42839     20.08658         0.001154     -0.491161     -0.155089
      5.93152     10.21076     20.93539        -0.079649     -0.334407     -0.333697
      6.04683      8.61141      8.14581        -0.011895      0.057921      0.054256
     11.29148      5.86785      8.03570        -0.032026     -0.068445      0.067220
      4.64121      4.86455      8.08147         0.061982     -0.114022      0.066286
      9.99274      1.62660      8.26594        -0.077216     -0.032145      0.059512
      5.94866      0.77173      8.33577         0.127003      0.081262      0.109785
     11.59721      8.77661     10.03242        -0.013832      0.122298      0.008696
      8.03338      5.44438     10.05672        -0.027753     -0.114839      0.065630
      2.71544      1.94561     10.08272         0.003378     -0.043711      0.010677
      4.04976      9.13771     11.24548         0.068751      0.056625     -0.022442
      8.06913      9.10139     11.45480        -0.059014      0.048723     -0.004704
      2.68195      5.56036     11.50675        -0.015732     -0.077591      0.067795
      8.08650      1.93605     11.62426         0.001493     -0.019955      0.012228
     11.34573      8.78832     13.47864        -0.012611      0.148892      0.254088
      5.99717      5.74400     13.48147        -0.034441     -0.117002     -0.010354
     10.00227      5.21478     13.51978         0.047377     -0.143038     -0.071232
      4.79083      1.76583     13.71091        -0.027346      0.108817      0.062171
      0.69658      1.81226     13.72756         0.014021      0.054638     -0.014048
      5.88335      9.03839     14.88965         0.010030      0.033066      0.082820
      2.70756      5.31392     15.39534        -0.046739     -0.112282      0.162549
      8.17380      2.08483     15.50112        -0.011467      0.008380      0.056166
      9.25036      9.45366     16.52044        -0.011599      0.033185      0.091463
     13.41132      9.08483     16.60993        -0.051501     -0.007092      0.118538
      8.08138      5.87870     16.74214        -0.015285     -0.073561      0.213245
      2.75432      2.01047     17.03694         0.029687      0.069371      0.137128
      5.82898      9.03460     18.71102         0.038400      0.180054      0.301027
     11.30316      5.98934     18.80203        -0.021150     -0.134811      0.098811
      4.63656      5.46731     18.81763         0.050168     -0.147076      0.154621
     10.20966      1.86579     19.01858        -0.122688      0.189195      0.114335
      6.04130      1.94826     19.04779         0.089786      0.167851      0.119924
     11.26602      9.24408     20.18072        -0.025502      0.317627      0.074598
      8.05262      5.72079     21.07411        -0.000917     -0.172921      0.137247
      2.64779      2.33394     20.80817         0.018226     -0.097205      0.058522
      3.88241      9.52347     21.96087         0.175347      0.161609      0.105774
      8.05800      9.50192     21.74257        -0.156731      0.183884      0.179100
      2.67974      5.89647     22.08935        -0.077645     -0.171417      0.107296
      8.22559      2.21119     22.38528         0.011307     -0.006388      0.082100
     10.73800      3.72070     10.68613         0.016666      0.021445     -0.085945
      5.41695      3.63723     10.89204        -0.022480      0.029039     -0.121064
      5.47105      3.82595     16.23525        -0.042762      0.020547     -0.287351
     10.81276      3.83880     16.32154         0.048105     -0.001470     -0.321425
     10.82075      4.05335     21.38632         0.060061      0.278830     -0.314276
      5.32762      3.91012     21.59373         0.035707      0.274765     -0.378576
      9.04156      7.89929      8.80539         0.024033     -0.022723     -0.192202
      3.14074      7.12840      8.99545         0.017392      0.121474     -0.164603
      3.42143      7.61008     13.76568         0.029111      0.033381     -0.002336
      8.43754      7.60213     14.13747        -0.023978     -0.031492     -0.097036
      8.67369      7.89148     19.09858         0.062377     -0.021463     -0.126010
      3.05136      7.83784     19.55635        -0.017718     -0.076178     -0.161736
 -----------------------------------------------------------------------------------
    total drift:                               -0.031238     -0.002158     -0.013706
```

For NH₃ alone:

```
  FREE ENERGIE OF THE ION-ELECTRON SYSTEM (eV)
  ---------------------------------------------------
  free  energy   TOTEN  =       -20.19720939 eV

  energy  without entropy=      -20.19720939  energy(sigma->0) =      -20.19720939
```

So E = −1037.5555 − (−1016.5609) − (−20.1972) = −0.797 eV, against PET-MAD's −1.033. The largest force on the molecule's atoms is 0.23 eV/Å.

### Result

| Molecule | PET-MAD (eV) | DFT at that geometry, where checked (eV) | Closest contacts (Å) |
| --- | --- | --- | --- |
| CO₂ | −1.06 | −0.49 | O–Ba 3.01, C–Br 3.31 |
| H₂O | −1.05 | −0.82 | H–Br 2.69, O–Ba 2.69 |
| NH₃ | −1.03 | −0.80 | N–Ba 2.85, H–Br 2.98 |
| CO | −0.63 |  | C–Ba 3.08, O–Ba 4.21 |
| H₂O, split | 1.27 |  | H–Eu 1.80, O–Ba 2.24 |

DFT differs from PET-MAD by +0.57, +0.23 and +0.24 eV. The largest in size, 0.57 eV, is taken as PET-MAD's error bar for the molecules that were checked.

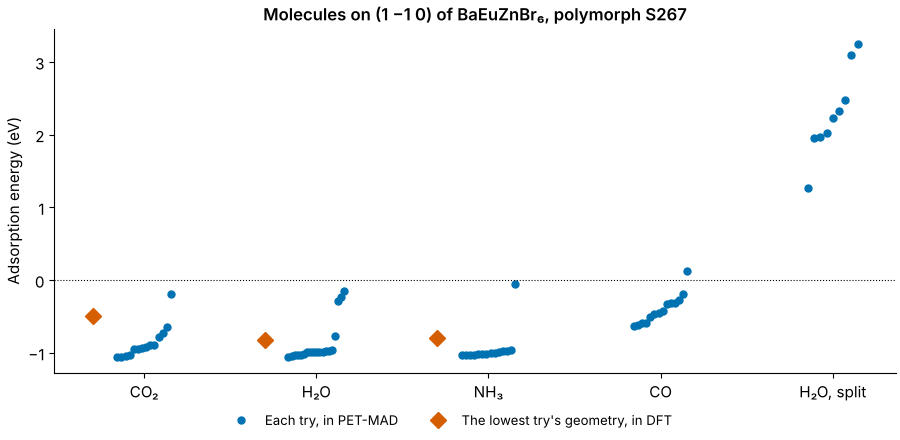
The adsorption energy at the end of each try that counts. Below zero the molecule is bound.

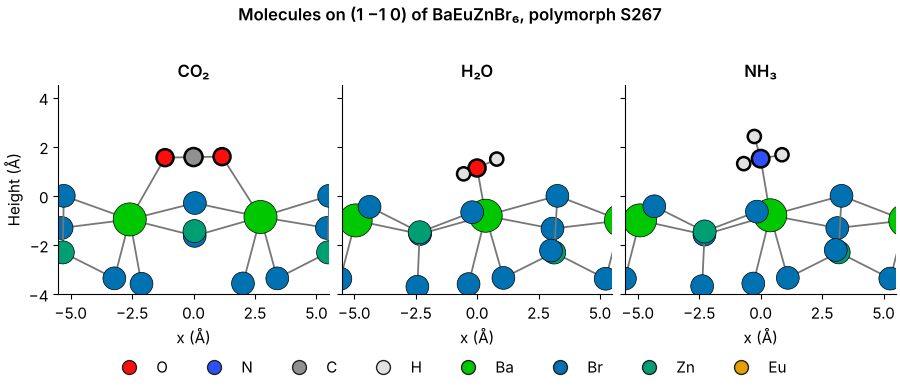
The geometries of the most strongly bound molecules in PET-MAD, seen along y, with a slice of the slab 7.2 Å deep. The molecule's atoms have heavy outlines and are drawn in front, and heights are from the face's outermost atom, which can lie outside the slice.

### Limits

These are static energies at 0 K for one molecule in each cell, with no zero-point energy or entropy. No barrier to splitting was calculated, and a search from random starts can miss the lowest site. Molecules with a spin, such as O₂, were left out, as PET-MAD has none. CO₂ was only started straight, and its lowest try stayed nearly so. Bent and bonded to the face, it might bind far more strongly.
